# Simulated properties of LiInAgAuI6, polymorph F1 (part 1 of 3)

The nominal charges in LiInAgAuI6 are Li +1, In +3, Ag +1, Au +1 and I -1. A structure search gave the polymorphs and their orderings their names. “The learned potential” is the interatomic potential of that search. PET-MAD and PET-OMat are open learned potentials, and are named wherever they're used. Our DFT code, like VASP, is a plane-wave DFT code. These logs supplement a report on the compound, whose other calculations supply the inputs that aren't derived here.

F1-1, one ordering of polymorph F1, as relaxed in r²SCAN+rVV10 with no U, in fractional coordinates:
P1; a 6.016, b 7.699, c 17.568, α 83.3, β 80.2, γ 67.7
Li 0.389 0.094 0.075
Li 0.058 0.432 0.402
In 0.050 0.926 0.914
In 0.724 0.263 0.237
Ag 0.965 0.615 0.584
Ag 0.694 0.747 0.740
Au 0.470 0.528 0.499
Au 0.336 0.685 0.657
I 0.808 0.790 0.038
I 0.502 0.946 0.603
I 0.112 0.760 0.432
I 0.474 0.623 0.881
I 0.134 0.230 0.952
I 0.483 0.129 0.363
I 0.871 0.289 0.541
I 0.465 0.401 0.115
I 0.812 0.057 0.787
I 0.143 0.960 0.200
I 0.159 0.437 0.725
I 0.803 0.567 0.276
Li has 4 I at 2.75–2.80 Å; In has 4 I at 2.74–2.75 Å; Ag has 4 I at 2.83–2.98 Å; Au has 2 I at 2.58–2.60 Å.
By those neighbours, no two Li share an anion; no two In share an anion; the Ag polyhedra share edges with one another and form isolated groups; no two Au share an anion. All the bonds between cations and anions together form sheets.

S9, one ordering of polymorph F1, as relaxed in r²SCAN+rVV10 with no U, in fractional coordinates:
P1; a 6.088, b 7.805, c 17.285, α 82.7, β 80.3, γ 68.1
Li 0.416 0.821 0.825
Li 0.724 0.495 0.499
In 0.069 0.654 0.662
In 0.380 0.334 0.337
Ag 0.027 0.160 0.167
Ag 0.176 0.012 0.007
Au 0.672 0.095 0.079
Au 0.827 0.922 0.923
I 0.827 0.517 0.788
I 0.466 0.633 0.374
I 0.136 0.469 0.210
I 0.479 0.358 0.625
I 0.140 0.957 0.703
I 0.472 0.858 0.137
I 0.791 0.033 0.304
I 0.442 0.144 0.869
I 0.805 0.796 0.539
I 0.215 0.661 0.958
I 0.137 0.195 0.462
I 0.809 0.373 0.032
Li has 4 I at 2.75–2.79 Å; In has 4 I at 2.74–2.75 Å; Ag has 4 I at 2.83–2.97 Å; Au has 2 I at 2.58–2.59 Å.
By those neighbours, no two Li share an anion; no two In share an anion; the Ag polyhedra share edges with one another and form isolated groups; no two Au share an anion. All the bonds between cations and anions together form sheets.

A calculation below may use another cell or other axes, or relax the structure again.

## Charges and bonding of LiInAgAuI6 in polymorph F1

Values are weighted means over 2 orderings of this polymorph, ordering F1-1 (P1) (69%) and ordering S9 (P1) (29%), which together stand for 98% of its weight at 300 K. Each one's share includes the orderings that it stands for, which have no DFT of their own.

Bader's analysis divides space at the surfaces across which the electron density has no gradient, so that each nucleus has a basin. The basins were found in the density of all electrons, rebuilt from the projector-augmented waves, with the weights of Yu and Trinkle in critic2. The smooth valence density was then added up in them, since a grid can't resolve the cusps at the nuclei.

### Ordering F1-1 (P1)

The cell has 20 atoms, and these vectors in Å, which fix the axes x, y and z and all fractional coordinates: a₁ = (6.0156, -0.0099, 0.0031); a₂ = (2.9361, 7.1170, -0.0247); a₃ = (2.9899, 1.0397, 17.2808). The density is that of r²SCAN+rVV10 in VASP at 600 eV, on a 4×3×2 mesh of k-points, and is tabulated on a grid of 108×144×300 points.

```
       N       E                     dE             d eps       ncg     rms          rms(c)
DAV:   1    -0.492709642718E+03   -0.49271E+03   -0.66051E+00  5700   0.179E+01    0.597E+00
DAV:   2    -0.492605902112E+03    0.10374E+00   -0.76435E-01  6600   0.108E+01    0.503E+00
DAV:   3    -0.492613449709E+03   -0.75476E-02   -0.31415E-01  6465   0.417E+00    0.291E+00
DAV:   4    -0.492613268586E+03    0.18112E-03   -0.95054E-02  5715   0.514E+00    0.559E-01
DAV:   5    -0.492611463950E+03    0.18046E-02   -0.25591E-02  6135   0.198E+00    0.314E-01
DAV:   6    -0.492611528887E+03   -0.64936E-04   -0.71905E-03  6300   0.801E-01    0.281E-01
DAV:   7    -0.492611559911E+03   -0.31024E-04   -0.76092E-04  6150   0.219E-01    0.147E-01
DAV:   8    -0.492611574808E+03   -0.14897E-04   -0.14888E-04  6060   0.129E-01    0.506E-02
DAV:   9    -0.492611559112E+03    0.15696E-04   -0.17568E-04  6045   0.120E-01    0.236E-02
DAV:  10    -0.492611565035E+03   -0.59232E-05   -0.86088E-06  2865   0.306E-02
   1 F= -.49261157E+03 E0= -.49261157E+03  d E =-.805280E-16
```

This is critic2's table, with the atoms in order of atomic number. Volumes are in bohr³, each of 0.14818 Å³. The last column has the valence electrons in each basin, and the columns cp, ncp and mult, which label the sites, aren't used. Nor are Pop and Lap, the sums of the whole density and its Laplacian, which the cusps spoil.

```
* Integrated atomic properties
# Integrable properties 1 to 4
# Id   cp   ncp   Name  Z   mult     Volume            Pop             Lap          electrons
  1    1    1      Li   3   --   2.81779781E+01  2.11165627E+00  1.71285818E-02  2.11201139E+00
  2    2    2      Li   3   --   2.83231065E+01  2.10690982E+00  2.59661479E-02  2.10715593E+00
  3    3    3      Ag   47  --   1.38693317E+02  4.53292808E+01  1.56715987E+00  1.86446052E+01
  4    4    4      Ag   47  --   1.51230673E+02  4.55552819E+01 -2.81849835E-01  1.86570336E+01
  5    5    5      In   49  --   1.49129778E+02  4.64068751E+01  3.33271062E-01  1.18615596E+01
  6    6    6      In   49  --   1.49441972E+02  4.94383347E+01  3.76425457E-01  1.18599291E+01
  7    7    7      I    53  --   3.58630249E+02  5.18898506E+01 -3.53666596E-02  7.50759629E+00
  8    8    8      I    53  --   2.81144834E+02  5.24999667E+01  3.54842670E-01  7.15140211E+00
  9    9    9      I    53  --   3.06722213E+02  5.15745499E+01  6.09180115E-02  7.28660122E+00
  10   10   10     I    53  --   3.22008356E+02  5.29053195E+01 -5.74564671E-01  7.35841122E+00
  11   11   11     I    53  --   3.57691752E+02  5.17812280E+01 -2.99351834E-01  7.51187155E+00
  12   12   12     I    53  --   3.51769175E+02  5.28567429E+01 -6.89532181E-02  7.50354588E+00
  13   13   13     I    53  --   3.05971299E+02  5.16300077E+01 -4.55577718E-01  7.30718815E+00
  14   14   14     I    53  --   3.59191980E+02  5.18171445E+01  1.62230518E-01  7.50670728E+00
  15   15   15     I    53  --   3.30596690E+02  5.44306378E+01  1.39988428E-01  7.38149124E+00
  16   16   16     I    53  --   3.57329854E+02  5.20420903E+01  4.31358447E-02  7.50745471E+00
  17   17   17     I    53  --   2.82421995E+02  5.17145708E+01 -4.41614188E-02  7.14332025E+00
  18   18   18     I    53  --   3.54297696E+02  5.20907271E+01 -5.52374986E-01  7.50175328E+00
  19   19   19     Au   79  --   1.99599037E+02  7.89319169E+01 -2.70365786E-01  1.90501241E+01
  20   20   20     Au   79  --   1.84358725E+02  7.67522553E+01 -4.98500468E-01  1.90402380E+01
------------------------------------------------------------------------------------------------
  Sum                            4.99673068E+03  9.73865347E+02  4.96019892E-12  1.92000000E+02
```

critic2 took 16.3 s, reading the grids included, with 16 threads (Intel(R) Xeon(R) Processor).

The basins hold 192.000 of the cell's 192 valence electrons, and fill 740.44 of its 740.44 Å³. An atom's charge is the valence count that the calculation gives it, less the electrons N in its basin. Its radius is that of a sphere of the basin's volume.

| Site | Atoms | Fractional position | Valence | N | Charge (e) | Volume (Å³) | Radius (Å) |
| --- | --- | --- | --- | --- | --- | --- | --- |
| Li1 | 1 | 0.389 0.094 0.075 | 3 | 2.112 | +0.888 | 4.18 | 1.00 |
| Li2 | 1 | 0.058 0.432 0.402 | 3 | 2.107 | +0.893 | 4.20 | 1.00 |
| In1 | 1 | 0.050 0.926 0.914 | 13 | 11.862 | +1.138 | 22.10 | 1.74 |
| In2 | 1 | 0.724 0.263 0.237 | 13 | 11.860 | +1.140 | 22.15 | 1.74 |
| Ag1 | 1 | 0.965 0.615 0.584 | 19 | 18.645 | +0.355 | 20.55 | 1.70 |
| Ag2 | 1 | 0.694 0.747 0.740 | 19 | 18.657 | +0.343 | 22.41 | 1.75 |
| Au1 | 1 | 0.470 0.528 0.499 | 19 | 19.050 | -0.050 | 29.58 | 1.92 |
| Au2 | 1 | 0.336 0.685 0.657 | 19 | 19.040 | -0.040 | 27.32 | 1.87 |
| I1 | 1 | 0.808 0.790 0.038 | 7 | 7.508 | -0.508 | 53.14 | 2.33 |
| I2 | 1 | 0.502 0.946 0.603 | 7 | 7.151 | -0.151 | 41.66 | 2.15 |
| I3 | 1 | 0.112 0.760 0.432 | 7 | 7.287 | -0.287 | 45.45 | 2.21 |
| I4 | 1 | 0.474 0.623 0.881 | 7 | 7.358 | -0.358 | 47.72 | 2.25 |
| I5 | 1 | 0.134 0.230 0.952 | 7 | 7.512 | -0.512 | 53.00 | 2.33 |
| I6 | 1 | 0.483 0.129 0.363 | 7 | 7.503 | -0.503 | 52.13 | 2.32 |
| I7 | 1 | 0.871 0.289 0.541 | 7 | 7.307 | -0.307 | 45.34 | 2.21 |
| I8 | 1 | 0.465 0.401 0.115 | 7 | 7.507 | -0.507 | 53.23 | 2.33 |
| I9 | 1 | 0.812 0.057 0.787 | 7 | 7.381 | -0.381 | 48.99 | 2.27 |
| I10 | 1 | 0.143 0.960 0.200 | 7 | 7.508 | -0.508 | 52.95 | 2.33 |
| I11 | 1 | 0.159 0.437 0.725 | 7 | 7.143 | -0.143 | 41.85 | 2.15 |
| I12 | 1 | 0.803 0.567 0.276 | 7 | 7.502 | -0.502 | 52.50 | 2.32 |

For an error bar the charges were found again in r²SCAN with lighter settings: 500 eV, a 2×2×1 mesh, a grid of 90×108×250 points and no rVV10.

```
* Integrated atomic properties
# Integrable properties 1 to 4
# Id   cp   ncp   Name  Z   mult     Volume            Pop             Lap          electrons
  1    1    1      Li   3   --   2.83765099E+01  2.11491876E+00  1.67384584E-02  2.11304215E+00
  2    2    2      Li   3   --   2.85449026E+01  2.10686025E+00 -6.30999425E+00  2.10766854E+00
  3    3    3      Ag   47  --   1.39308726E+02  4.56203034E+01 -2.72882537E+00  1.86462051E+01
  4    4    4      Ag   47  --   1.51697895E+02  4.51861913E+01  2.71363328E-01  1.86570335E+01
  5    5    5      In   49  --   1.48875383E+02  4.61131219E+01 -4.83197562E+00  1.18586197E+01
  6    6    6      In   49  --   1.49143724E+02  4.60278073E+01 -2.88463593E-02  1.18573628E+01
  7    7    7      I    53  --   3.58650269E+02  5.13499646E+01 -1.38327076E+00  7.50779706E+00
  8    8    8      I    53  --   2.80405768E+02  5.31361744E+01 -5.02654414E-01  7.15157312E+00
  9    9    9      I    53  --   3.06496390E+02  7.69080671E+01  8.64519089E+00  7.28767116E+00
  10   10   10     I    53  --   3.22228087E+02  5.18719372E+01 -1.41898786E+01  7.36024251E+00
  11   11   11     I    53  --   3.57728203E+02  8.71647867E+01  1.80265652E+01  7.51294240E+00
  12   12   12     I    53  --   3.51691408E+02  5.20111634E+01  5.45999230E-02  7.50358941E+00
  13   13   13     I    53  --   3.05488248E+02  5.12617406E+01  2.33594159E-01  7.30835792E+00
  14   14   14     I    53  --   3.59173995E+02  5.23623917E+01  2.32237858E+00  7.50648581E+00
  15   15   15     I    53  --   3.30569236E+02  5.29785319E+01 -8.55591956E-01  7.38254868E+00
  16   16   16     I    53  --   3.57402545E+02  5.27060880E+01 -9.96268879E-01  7.50801634E+00
  17   17   17     I    53  --   2.82052621E+02  5.17117226E+01  2.72869901E+00  7.14502090E+00
  18   18   18     I    53  --   3.54423750E+02  5.21790868E+01 -3.51824359E-02  7.50279135E+00
  19   19   19     Au   79  --   2.00090824E+02  8.16057893E+01 -1.40906880E+00  1.90481694E+01
  20   20   20     Au   79  --   1.84382192E+02  7.66751897E+01  9.72427892E-01  1.90348625E+01
------------------------------------------------------------------------------------------------
  Sum                            4.99673068E+03  1.03109184E+03 -4.49112969E-11  1.92000001E+02
```

critic2 took 6.5 s, reading the grids included, with 16 threads (AMD EPYC).

Then they were found with those settings in the hybrid HSE06.

```
       N       E                     dE             d eps       ncg     rms          rms(c)
DAV:   1    -0.499686322981E+02   -0.49969E+02   -0.25365E+00  1650   0.185E+01    0.600E+00
DAV:   2    -0.500286963781E+02   -0.60064E-01   -0.49944E-01  1740   0.350E+00    0.480E+00
DAV:   3    -0.500309627730E+02   -0.22664E-02   -0.50641E-02  1905   0.148E+00    0.363E+00
DAV:   4    -0.500295782948E+02    0.13845E-02   -0.93179E-03  1770   0.884E-01    0.264E+00
DAV:   5    -0.500290790958E+02    0.49920E-03   -0.16463E-03  1095   0.432E-01    0.190E+00
DAV:   6    -0.500289050146E+02    0.17408E-03   -0.11605E-03   900   0.301E-01    0.146E+00
DAV:   7    -0.500288312093E+02    0.73805E-04   -0.27471E-04   660   0.218E-01    0.113E+00
DAV:   8    -0.500287989653E+02    0.32244E-04   -0.22088E-04   660   0.233E-01    0.825E-01
DAV:   9    -0.500287898567E+02    0.91085E-05   -0.19043E-04   660   0.217E-01    0.644E-01
DAV:  10    -0.500287960544E+02   -0.61976E-05   -0.18449E-04   660   0.218E-01    0.475E-01
DAV:  11    -0.500288071432E+02   -0.11089E-04   -0.15501E-04   660   0.206E-01    0.373E-01
DAV:  12    -0.500288208886E+02   -0.13745E-04   -0.14041E-04   660   0.204E-01    0.283E-01
DAV:  13    -0.500288340798E+02   -0.13191E-04   -0.11749E-04   660   0.184E-01    0.221E-01
DAV:  14    -0.500288459559E+02   -0.11876E-04   -0.10035E-04   660   0.184E-01
   1 F= -.50028846E+02 E0= -.50028846E+02  d E =-.109497E-16
```

```
* Integrated atomic properties
# Integrable properties 1 to 4
# Id   cp   ncp   Name  Z   mult     Volume            Pop             Lap          electrons
  1    1    1      Li   3   --   2.88931234E+01  2.12285762E+00 -2.27366292E-02  2.12067415E+00
  2    2    2      Li   3   --   2.90868817E+01  2.11550021E+00 -4.52756682E+00  2.11598406E+00
  3    3    3      Ag   47  --   1.39395620E+02  4.56309754E+01 -2.57247693E+00  1.86563689E+01
  4    4    4      Ag   47  --   1.51593346E+02  4.51955631E+01  2.94521131E-01  1.86658400E+01
  5    5    5      In   49  --   1.48549266E+02  4.61021880E+01 -4.95142483E+00  1.18475118E+01
  6    6    6      In   49  --   1.48843571E+02  4.60179058E+01 -5.95613256E-03  1.18471700E+01
  7    7    7      I    53  --   3.58607121E+02  5.13501777E+01 -1.37535353E+00  7.50837797E+00
  8    8    8      I    53  --   2.80774016E+02  5.31408016E+01 -3.46918213E-01  7.15585682E+00
  9    9    9      I    53  --   3.06698075E+02  7.69119767E+01  7.52014453E+00  7.29109835E+00
  10   10   10     I    53  --   3.22384939E+02  5.18738160E+01 -1.43730794E+01  7.36212662E+00
  11   11   11     I    53  --   3.57692625E+02  8.71650476E+01  1.85585535E+01  7.51343313E+00
  12   12   12     I    53  --   3.51793431E+02  5.20126518E+01 -2.05220664E-01  7.50561752E+00
  13   13   13     I    53  --   3.05976015E+02  5.12699720E+01 -3.49340932E-02  7.31581024E+00
  14   14   14     I    53  --   3.59158293E+02  5.23624897E+01  2.27588966E+00  7.50762861E+00
  15   15   15     I    53  --   3.30917332E+02  5.29816669E+01 -8.85323210E-01  7.38562766E+00
  16   16   16     I    53  --   3.57374639E+02  5.27060384E+01 -1.08365868E+00  7.50897185E+00
  17   17   17     I    53  --   2.82344411E+02  5.17152625E+01  2.57010463E+00  7.14828187E+00
  18   18   18     I    53  --   3.54466660E+02  5.21796650E+01  7.85491379E-03  7.50429578E+00
  19   19   19     Au   79  --   1.98802246E+02  8.15826648E+01 -1.76224600E+00  1.90254778E+01
  20   20   20     Au   79  --   1.83379066E+02  7.66540176E+01  9.19826766E-01  1.90138474E+01
------------------------------------------------------------------------------------------------
  Sum                            4.99673068E+03  1.03109124E+03  1.27693411E-11  1.92000001E+02
```

The error bar is the root of the sum of the squares of the two changes in each element's mean. It covers the settings and the choice between these two functionals, and not the choice of how to divide space.

| Element | First run (e) | Lighter settings (e) | HSE06 (e) | ± |
| --- | --- | --- | --- | --- |
| Li | +0.890 | +0.890 | +0.882 | 0.008 |
| In | +1.139 | +1.142 | +1.153 | 0.011 |
| Ag | +0.349 | +0.348 | +0.339 | 0.010 |
| Au | -0.045 | -0.042 | -0.020 | 0.022 |
| I | -0.389 | -0.390 | -0.392 | 0.003 |

Hirshfeld's rule divides space otherwise. It shares the density at each point among the atoms in proportion to their free, neutral densities, and usually gives smaller charges. Here it was applied to the smooth valence density of the first run.

```
* Integrated atomic properties
# Integrable properties 1 to 4
# Id   cp   ncp   Name  Z   mult     Volume            Pop             Lap          electrons
  1    1    1      Li   3   --   1.54579622E+02  2.95130293E+00  1.36334767E+00  2.91038165E+00
  2    2    2      Li   3   --   1.40521539E+02  2.96299279E+00  1.49559055E+00  2.92367938E+00
  3    3    3      Ag   47  --   1.60050438E+02  4.55728898E+01 -1.09833544E-01  1.88687425E+01
  4    4    4      Ag   47  --   1.75335557E+02  4.57923319E+01 -1.59496543E-01  1.88724293E+01
  5    5    5      In   49  --   2.38565411E+02  4.72483903E+01  7.68341682E-01  1.26693938E+01
  6    6    6      In   49  --   2.37438623E+02  5.02652702E+01  7.09458838E-01  1.26535635E+01
  7    7    7      I    53  --   3.05851372E+02  5.14772846E+01 -5.07550931E-01  7.11350977E+00
  8    8    8      I    53  --   2.70263001E+02  5.24019106E+01  3.65392973E-01  7.07338603E+00
  9    9    9      I    53  --   2.79437123E+02  5.13506529E+01  6.28176852E-02  7.08737163E+00
  10   10   10     I    53  --   2.93259261E+02  5.26329887E+01 -1.37873027E-01  7.10096855E+00
  11   11   11     I    53  --   3.05585104E+02  5.13718624E+01 -5.01351520E-01  7.12092789E+00
  12   12   12     I    53  --   3.01279609E+02  5.24479052E+01 -4.98099342E-01  7.11290579E+00
  13   13   13     I    53  --   2.78207736E+02  5.13994136E+01  5.36570278E-02  7.10015322E+00
  14   14   14     I    53  --   3.05573892E+02  5.14019524E+01 -5.15115579E-01  7.11008062E+00
  15   15   15     I    53  --   2.99376597E+02  5.41551756E+01 -1.76858137E-01  7.11922326E+00
  16   16   16     I    53  --   3.04672859E+02  5.16269327E+01 -5.14093375E-01  7.11095831E+00
  17   17   17     I    53  --   2.73303022E+02  5.16244619E+01  3.92006438E-01  7.07374592E+00
  18   18   18     I    53  --   3.03333391E+02  5.16833666E+01 -4.95713090E-01  7.11275668E+00
  19   19   19     Au   79  --   1.90037177E+02  7.88250312E+01 -8.73769224E-01  1.89238761E+01
  20   20   20     Au   79  --   1.80059343E+02  7.66732302E+01 -7.20858552E-01  1.89419462E+01
------------------------------------------------------------------------------------------------
  Sum                            4.99673068E+03  9.73865347E+02 -7.63899055E-10  1.92000000E+02
```

critic2 took 26.2 s, reading the grids included, with 16 threads (Intel(R) Xeon(R) Processor).

| Element | Valence | Mean N | Hirshfeld charge (e) | Bader charge (e) |
| --- | --- | --- | --- | --- |
| Li | 3 | 2.917 | +0.083 | +0.890 |
| In | 13 | 12.662 | +0.338 | +1.139 |
| Ag | 19 | 18.871 | +0.129 | +0.349 |
| Au | 19 | 18.933 | +0.067 | -0.045 |
| I | 7 | 7.103 | -0.103 | -0.389 |

The nominal charges are oxidation states that were assumed with the composition, and not calculated, so they need not be this structure's. Against them the mean Bader charges are Li +0.89 for +1 (89%), In +1.14 for +3 (38%), Ag +0.35 for +1 (35%), Au -0.05 for +1 (the opposite sign) and I -0.39 for -1 (39%).

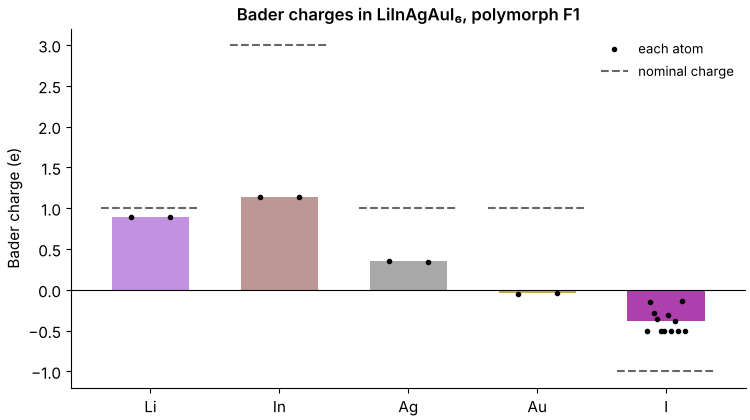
Ordering F1-1 (P1). The Bader charge of each atom (dots) and each element's mean (bars), with the assumed nominal charges (dashed).

Neighbours are pairs with no third atom in the sphere that they span, and within 1.2 times either atom's nearest distance, with each distance scaled by the two covalent radii. A contact with under a fifth of the density of the densest one between the same elements is left out, as is one whose line dips twice. Along each pair's straight line the density of all electrons was interpolated, and its least value found. That lies close to the bond critical point of an unbent bond. It is low where closed shells touch, and higher where electrons are shared. Its place divides the distance into two radii.

| Pair | Distance (Å) | In the cell | Least density (e/Å³) | First radius (Å) | Second radius (Å) |
| --- | --- | --- | --- | --- | --- |
| Au1–I3 | 2.585 | 1 | 0.557 | 1.27 | 1.32 |
| Au1–I7 | 2.586 | 1 | 0.556 | 1.27 | 1.32 |
| Au2–I2 | 2.591 | 1 | 0.553 | 1.27 | 1.32 |
| Au2–I11 | 2.596 | 1 | 0.548 | 1.27 | 1.32 |
| In2–I12 | 2.740 | 1 | 0.398 | 1.26 | 1.48 |
| In1–I9 | 2.741 | 1 | 0.398 | 1.26 | 1.48 |
| In2–I8 | 2.744 | 1 | 0.394 | 1.26 | 1.48 |
| In1–I1 | 2.745 | 1 | 0.394 | 1.26 | 1.48 |
| In2–I10 | 2.746 | 1 | 0.394 | 1.26 | 1.48 |
| In2–I6 | 2.748 | 1 | 0.392 | 1.26 | 1.48 |
| In1–I4 | 2.749 | 1 | 0.393 | 1.26 | 1.48 |
| In1–I5 | 2.749 | 1 | 0.391 | 1.26 | 1.48 |
| Ag2–I4 | 2.834 | 1 | 0.302 | 1.30 | 1.53 |
| Ag2–I2 | 2.868 | 1 | 0.284 | 1.35 | 1.52 |
| Ag1–I11 | 2.882 | 1 | 0.279 | 1.35 | 1.53 |
| Ag2–I11 | 2.899 | 1 | 0.271 | 1.33 | 1.57 |
| Ag1–I3 | 2.906 | 1 | 0.266 | 1.34 | 1.57 |
| Ag2–I9 | 2.968 | 1 | 0.234 | 1.37 | 1.60 |
| Ag1–I7 | 2.973 | 1 | 0.236 | 1.37 | 1.61 |
| Ag1–I2 | 2.978 | 1 | 0.233 | 1.37 | 1.61 |
| Au1–Au2 | 3.018 | 1 | 0.212 | 1.51 | 1.51 |
| Ag1–Au2 | 2.995 | 1 | 0.191 | 1.44 | 1.56 |
| Ag2–Au2 | 2.998 | 1 | 0.190 | 1.44 | 1.56 |
| Ag1–Au1 | 3.005 | 1 | 0.187 | 1.44 | 1.56 |
| Ag1–Ag2 | 3.014 | 1 | 0.155 | 1.51 | 1.51 |
| Li1–I5 | 2.748 | 1 | 0.096 | 0.85 | 1.90 |
| Li1–I10 | 2.749 | 1 | 0.095 | 0.85 | 1.90 |
| Li1–I1 | 2.753 | 1 | 0.095 | 0.85 | 1.90 |
| Li1–I8 | 2.756 | 1 | 0.094 | 0.85 | 1.90 |
| Li2–I12 | 2.774 | 1 | 0.090 | 0.86 | 1.91 |
| Li2–I6 | 2.775 | 1 | 0.090 | 0.86 | 1.91 |
| Li2–I3 | 2.781 | 1 | 0.091 | 0.86 | 1.92 |
| Li2–I7 | 2.800 | 1 | 0.087 | 0.87 | 1.93 |

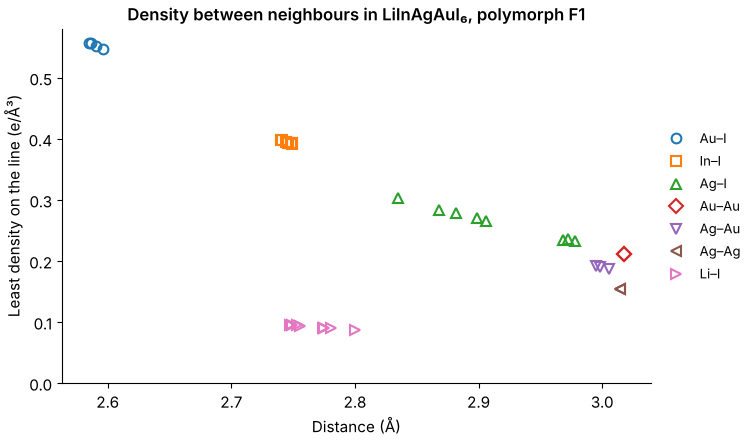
Ordering F1-1 (P1). The least electron density on the straight line between each pair of neighbours, against their distance.

This is the density in e/Å³ along the densest contact of each pair of elements, against the share of the way from the first atom to the second.

| Share | Au–I, 2.58 Å | In–I, 2.74 Å | Ag–I, 2.83 Å | Au–Au, 3.02 Å | Ag–Au, 3.00 Å | Ag–Ag, 3.01 Å | Li–I, 2.75 Å |
| --- | --- | --- | --- | --- | --- | --- | --- |
| 0.15 | 27.6 | 19.6 | 15.5 | 16.7 | 14 | 13.8 | 1.27 |
| 0.20 | 11.3 | 9.02 | 7.78 | 6.95 | 6.39 | 6.24 | 0.37 |
| 0.25 | 5.2 | 3.44 | 3.22 | 2.93 | 2.51 | 2.44 | 0.14 |
| 0.30 | 2.4 | 1.38 | 1.35 | 1.3 | 1.04 | 1 | 0.0962 |
| 0.35 | 1.23 | 0.682 | 0.639 | 0.643 | 0.486 | 0.467 | 0.108 |
| 0.40 | 0.757 | 0.453 | 0.379 | 0.361 | 0.276 | 0.259 | 0.144 |
| 0.45 | 0.587 | 0.398 | 0.305 | 0.244 | 0.202 | 0.177 | 0.201 |
| 0.50 | 0.559 | 0.421 | 0.32 | 0.212 | 0.195 | 0.155 | 0.285 |
| 0.55 | 0.614 | 0.495 | 0.397 | 0.244 | 0.242 | 0.178 | 0.406 |
| 0.60 | 0.741 | 0.625 | 0.536 | 0.36 | 0.367 | 0.261 | 0.578 |
| 0.65 | 0.983 | 0.838 | 0.759 | 0.641 | 0.655 | 0.47 | 0.834 |
| 0.70 | 1.57 | 1.28 | 1.17 | 1.3 | 1.33 | 1.01 | 1.3 |
| 0.75 | 3.52 | 2.65 | 2.31 | 2.92 | 3 | 2.44 | 2.67 |
| 0.80 | 10.4 | 7.92 | 6.75 | 6.95 | 7.16 | 6.24 | 7.83 |
| 0.85 | 28.1 | 24.1 | 21.9 | 16.7 | 17.1 | 13.8 | 24 |

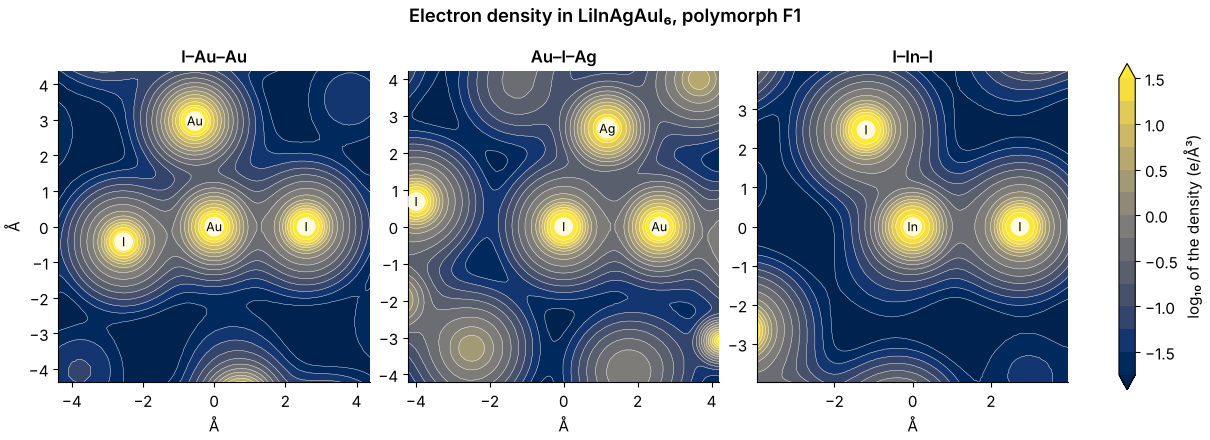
Ordering F1-1 (P1). The density of all electrons in planes through I–Au–Au, Au–I–Ag and I–In–I, with contours a quarter of a decade apart. Atoms within 0.35 Å of a plane are labelled.

The electron localisation function, ELF, is near 1 where electrons pair, 0.5 in a uniform gas, and near 0 between closed shells. It was found from the smooth valence orbitals on a grid of 36×48×108 points, so it is only qualitative near a nucleus, and means nothing inside the cores. These are its values along the same lines.

| Share | Au–I | In–I | Ag–I | Au–Au | Ag–Au | Ag–Ag | Li–I |
| --- | --- | --- | --- | --- | --- | --- | --- |
| 0.25 | 0.54 | 0.16 | 0.54 | 0.53 | 0.51 | 0.51 | 0.00 |
| 0.30 | 0.42 | 0.23 | 0.38 | 0.44 | 0.36 | 0.36 | 0.02 |
| 0.35 | 0.30 | 0.22 | 0.22 | 0.35 | 0.23 | 0.23 | 0.20 |
| 0.40 | 0.24 | 0.23 | 0.14 | 0.27 | 0.15 | 0.16 | 0.62 |
| 0.45 | 0.31 | 0.39 | 0.18 | 0.18 | 0.12 | 0.12 | 0.84 |
| 0.50 | 0.50 | 0.63 | 0.38 | 0.14 | 0.14 | 0.10 | 0.88 |
| 0.55 | 0.68 | 0.77 | 0.67 | 0.18 | 0.21 | 0.12 | 0.90 |
| 0.60 | 0.77 | 0.81 | 0.82 | 0.27 | 0.27 | 0.17 | 0.91 |
| 0.65 | 0.80 | 0.82 | 0.87 | 0.35 | 0.34 | 0.24 | 0.90 |
| 0.70 | 0.78 | 0.80 | 0.87 | 0.44 | 0.44 | 0.36 | 0.89 |
| 0.75 | 0.73 | 0.75 | 0.85 | 0.53 | 0.54 | 0.51 | 0.86 |

| Pair | Mean ELF where the density is least |
| --- | --- |
| Au–I | 0.46 |
| In–I | 0.43 |
| Ag–I | 0.19 |
| Au–Au | 0.14 |
| Ag–Au | 0.12 |
| Ag–Ag | 0.10 |
| Li–I | 0.03 |

Its maxima above 0.6 that lie over 0.45 Å from every nucleus mark bonding pairs, lone pairs, or the closed outer shell of an anion or a cation. One this close to a heavy atom can lie inside its core. In a void with almost no density the function is unreliable. Those over 0.5 Å beyond the nearest atom's covalent radius aren't listed. This is the highest beside each site.

| Nearest site | ELF | Fractional position | Distance (Å) | Next nearest | Its distance (Å) |
| --- | --- | --- | --- | --- | --- |
| I4 | 0.92 | 0.583 0.625 0.917 | 0.99 | Ag2 | 3.16 |
| I11 | 0.92 | 0.222 0.333 0.694 | 0.93 | Ag1 | 2.89 |
| I3 | 0.92 | 0.111 0.875 0.444 | 0.94 | Au1 | 2.91 |
| I7 | 0.92 | 0.833 0.229 0.593 | 0.99 | Au1 | 3.05 |
| I9 | 0.92 | 0.667 0.167 0.806 | 1.00 | In1 | 3.13 |
| I1 | 0.92 | 0.778 0.688 0.019 | 0.98 | In1 | 3.15 |
| I2 | 0.92 | 0.417 0.042 0.639 | 0.95 | Ag2 | 2.88 |
| I12 | 0.92 | 0.639 0.646 0.296 | 0.97 | In2 | 3.07 |
| I8 | 0.92 | 0.306 0.479 0.139 | 0.97 | In2 | 3.12 |
| I6 | 0.92 | 0.472 0.021 0.343 | 0.97 | In2 | 3.09 |
| I10 | 0.92 | 0.083 0.875 0.185 | 0.94 | In2 | 3.08 |
| I5 | 0.92 | 0.250 0.250 0.907 | 0.99 | In1 | 3.14 |
| Au2 | 0.64 | 0.361 0.729 0.667 | 0.48 | I2 | 2.25 |
| Au1 | 0.64 | 0.472 0.562 0.472 | 0.52 | I3 | 2.30 |
| Ag2 | 0.62 | 0.778 0.688 0.741 | 0.54 | I11 | 2.37 |
| Ag1 | 0.62 | 0.944 0.562 0.574 | 0.52 | I7 | 2.46 |

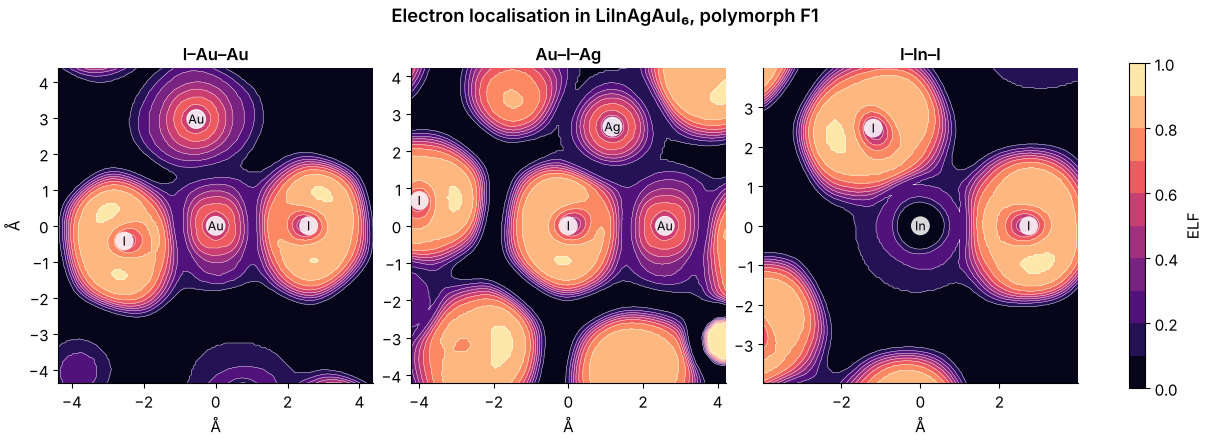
Ordering F1-1 (P1). The electron localisation function of the valence electrons in planes through I–Au–Au, Au–I–Ag and I–In–I. Atoms within 0.35 Å of a plane are labelled, and values inside their cores mean nothing. Any specks or ragged edges where the density is low are numerical noise.

VASP averages an electron's electrostatic energy in the smooth density over a small sphere round each nucleus. Between atoms of one element, a lower energy tends to bind the core electrons more tightly. It isn't a core level, which also feels exchange and correlation, and the true shape of the atom's own shells inside its sphere. So calculated core levels can split by more or less. These are VASP's values in eV, with the atoms in order of atomic number.

```
 average (electrostatic) potential at core
       1 -43.5453       2 -43.6396       3 -96.3924       4 -96.3481       5 -82.1741
       6 -82.1816       7 -98.1366       8 -98.4754       9 -98.3089      10 -98.2690
      11 -98.1275      12 -98.1638      13 -98.3265      14 -98.1487      15 -98.2232
      16 -98.1364      17 -98.4572      18 -98.1270      19 -96.4522      20 -96.5882
```

| Site | Energy at the core (eV) | Below the element's mean (eV) | Madelung potential of the Bader charges (V) | Of the nominal charges (V) |
| --- | --- | --- | --- | --- |
| Li1 | -43.545 | -0.05 | -5.73 | -7.89 |
| Li2 | -43.640 | +0.05 | -5.74 | -7.61 |
| In1 | -82.174 | 0.00 | -7.17 | -18.52 |
| In2 | -82.182 | 0.00 | -7.13 | -18.86 |
| Ag1 | -96.392 | +0.02 | -2.49 | -5.07 |
| Ag2 | -96.348 | -0.02 | -2.59 | -5.84 |
| Au1 | -96.452 | -0.07 | +0.08 | -5.87 |
| Au2 | -96.588 | +0.07 | -0.11 | -4.88 |
| I1 | -98.137 | -0.11 | +4.61 | +8.51 |
| I2 | -98.475 | +0.23 | +0.42 | +7.09 |
| I3 | -98.309 | +0.07 | +2.03 | +6.95 |
| I4 | -98.269 | +0.03 | +2.96 | +8.82 |
| I5 | -98.127 | -0.11 | +4.68 | +8.57 |
| I6 | -98.164 | -0.08 | +4.54 | +8.22 |
| I7 | -98.326 | +0.08 | +2.04 | +7.11 |
| I8 | -98.149 | -0.09 | +4.65 | +8.44 |
| I9 | -98.223 | -0.02 | +3.03 | +8.80 |
| I10 | -98.136 | -0.11 | +4.67 | +8.35 |
| I11 | -98.457 | +0.22 | +0.49 | +7.51 |
| I12 | -98.127 | -0.11 | +4.55 | +8.45 |

The Madelung potentials are Ewald sums over point charges at the other nuclei. A higher one binds electrons more tightly, but it leaves out the atom's own charge and the shapes of its neighbours, so it need not follow small shifts. Their energy, E = ½ Σ qV, is -1.15 eV per atom with the Bader charges and -6.15 with the nominal ones.

### Ordering S9 (P1)

The cell has 20 atoms, and these vectors in Å, which fix the axes x, y and z and all fractional coordinates: a₁ = (6.0876, -0.0152, -0.0061); a₂ = (2.9342, 7.2327, -0.0285); a₃ = (2.9178, 1.2612, 16.9906). The density is that of r²SCAN+rVV10 in VASP at 600 eV, on a 4×3×2 mesh of k-points, and is tabulated on a grid of 108×144×300 points.

```
       N       E                     dE             d eps       ncg     rms          rms(c)
DAV:   1    -0.492684814276E+03   -0.49268E+03   -0.67034E+00  5670   0.184E+01    0.600E+00
DAV:   2    -0.492576227950E+03    0.10859E+00   -0.73588E-01  6495   0.109E+01    0.499E+00
DAV:   3    -0.492585933763E+03   -0.97058E-02   -0.34027E-01  6510   0.444E+00    0.279E+00
DAV:   4    -0.492584048539E+03    0.18852E-02   -0.99625E-02  5475   0.532E+00    0.552E-01
DAV:   5    -0.492583126051E+03    0.92249E-03   -0.28441E-02  6045   0.202E+00    0.309E-01
DAV:   6    -0.492583187231E+03   -0.61180E-04   -0.69189E-03  6240   0.823E-01    0.285E-01
DAV:   7    -0.492583213339E+03   -0.26109E-04   -0.78407E-04  6150   0.218E-01    0.157E-01
DAV:   8    -0.492583208706E+03    0.46334E-05   -0.17129E-04  6270   0.157E-01    0.483E-02
DAV:   9    -0.492583199504E+03    0.92016E-05   -0.21758E-04  6045   0.122E-01    0.265E-02
DAV:  10    -0.492583203504E+03   -0.39994E-05   -0.78332E-06  2730   0.328E-02
   1 F= -.49258320E+03 E0= -.49258320E+03  d E =-.872821E-12
```

This is critic2's table, with the atoms in order of atomic number. Volumes are in bohr³, each of 0.14818 Å³. The last column has the valence electrons in each basin, and the columns cp, ncp and mult, which label the sites, aren't used. Nor are Pop and Lap, the sums of the whole density and its Laplacian, which the cusps spoil.

```
* Integrated atomic properties
# Integrable properties 1 to 4
# Id   cp   ncp   Name  Z   mult     Volume            Pop             Lap          electrons
  1    1    1      Li   3   --   2.84547792E+01  2.10720177E+00 -6.21563006E-03  2.10738829E+00
  2    2    2      Li   3   --   2.83641506E+01  2.11110741E+00  1.04118600E-02  2.11118227E+00
  3    3    3      Ag   47  --   1.53324207E+02  7.09921526E+01  5.48074939E+00  1.86615759E+01
  4    4    4      Ag   47  --   1.40324469E+02  4.72216577E+01 -2.67325250E+00  1.86495172E+01
  5    5    5      In   49  --   1.50014987E+02  4.62415793E+01 -1.55055284E-01  1.18585782E+01
  6    6    6      In   49  --   1.49622354E+02  5.03282297E+01 -8.88177442E-01  1.18603782E+01
  7    7    7      I    53  --   3.55413879E+02  5.18185948E+01  2.92491206E-01  7.50579342E+00
  8    8    8      I    53  --   3.66424931E+02  5.18749979E+01  7.10990036E-01  7.51001575E+00
  9    9    9      I    53  --   3.35830343E+02  5.19901710E+01 -8.13504817E+00  7.37931709E+00
  10   10   10     I    53  --   3.66181129E+02  5.17972710E+01 -2.76473788E-01  7.50516347E+00
  11   11   11     I    53  --   3.62430889E+02  5.49397528E+01 -7.06739429E-01  7.50116735E+00
  12   12   12     I    53  --   2.86272939E+02  5.19361437E+01  1.54333483E+00  7.16422932E+00
  13   13   13     I    53  --   3.29541784E+02  5.20854684E+01  6.65820044E-01  7.35674143E+00
  14   14   14     I    53  --   3.09803980E+02  5.16156716E+01  3.25444430E-01  7.30799829E+00
  15   15   15     I    53  --   3.67276502E+02  5.19720559E+01 -2.28243612E-01  7.50978088E+00
  16   16   16     I    53  --   2.97101112E+02  5.16941214E+01  9.03992606E-01  7.27861093E+00
  17   17   17     I    53  --   3.66490899E+02  5.21801221E+01  8.94461312E-01  7.50880174E+00
  18   18   18     I    53  --   2.75323230E+02  5.14927468E+01  6.49059284E-02  7.14020766E+00
  19   19   19     Au   79  --   1.87480297E+02  7.44682494E+01  2.07538718E+00  1.90354122E+01
  20   20   20     Au   79  --   2.00060634E+02  8.05098669E+01  1.01217035E-01  1.90481404E+01
------------------------------------------------------------------------------------------------
  Sum                            5.05573750E+03  9.99377162E+02  1.56598207E-11  1.92000000E+02
```

critic2 took 12.0 s, reading the grids included, with 16 threads (Intel(R) Xeon(R) Processor).

The basins hold 192.000 of the cell's 192 valence electrons, and fill 749.18 of its 749.18 Å³. An atom's charge is the valence count that the calculation gives it, less the electrons N in its basin. Its radius is that of a sphere of the basin's volume.

| Site | Atoms | Fractional position | Valence | N | Charge (e) | Volume (Å³) | Radius (Å) |
| --- | --- | --- | --- | --- | --- | --- | --- |
| Li1 | 1 | 0.416 0.821 0.825 | 3 | 2.107 | +0.893 | 4.22 | 1.00 |
| Li2 | 1 | 0.724 0.495 0.499 | 3 | 2.111 | +0.889 | 4.20 | 1.00 |
| In1 | 1 | 0.069 0.654 0.662 | 13 | 11.859 | +1.141 | 22.23 | 1.74 |
| In2 | 1 | 0.380 0.334 0.337 | 13 | 11.860 | +1.140 | 22.17 | 1.74 |
| Ag1 | 1 | 0.027 0.160 0.167 | 19 | 18.662 | +0.338 | 22.72 | 1.76 |
| Ag2 | 1 | 0.176 0.012 0.007 | 19 | 18.649 | +0.351 | 20.79 | 1.71 |
| Au1 | 1 | 0.672 0.095 0.079 | 19 | 19.035 | -0.035 | 27.78 | 1.88 |
| Au2 | 1 | 0.827 0.922 0.923 | 19 | 19.048 | -0.048 | 29.65 | 1.92 |
| I1 | 1 | 0.827 0.517 0.788 | 7 | 7.506 | -0.506 | 52.67 | 2.33 |
| I2 | 1 | 0.466 0.633 0.374 | 7 | 7.510 | -0.510 | 54.30 | 2.35 |
| I3 | 1 | 0.136 0.469 0.210 | 7 | 7.379 | -0.379 | 49.76 | 2.28 |
| I4 | 1 | 0.479 0.358 0.625 | 7 | 7.505 | -0.505 | 54.26 | 2.35 |
| I5 | 1 | 0.140 0.957 0.703 | 7 | 7.501 | -0.501 | 53.71 | 2.34 |
| I6 | 1 | 0.472 0.858 0.137 | 7 | 7.164 | -0.164 | 42.42 | 2.16 |
| I7 | 1 | 0.791 0.033 0.304 | 7 | 7.357 | -0.357 | 48.83 | 2.27 |
| I8 | 1 | 0.442 0.144 0.869 | 7 | 7.308 | -0.308 | 45.91 | 2.22 |
| I9 | 1 | 0.805 0.796 0.539 | 7 | 7.510 | -0.510 | 54.42 | 2.35 |
| I10 | 1 | 0.215 0.661 0.958 | 7 | 7.279 | -0.279 | 44.03 | 2.19 |
| I11 | 1 | 0.137 0.195 0.462 | 7 | 7.509 | -0.509 | 54.31 | 2.35 |
| I12 | 1 | 0.809 0.373 0.032 | 7 | 7.140 | -0.140 | 40.80 | 2.14 |

For an error bar the charges were found again in r²SCAN with lighter settings: 500 eV, a 2×2×1 mesh, a grid of 90×108×240 points and no rVV10.

```
* Integrated atomic properties
# Integrable properties 1 to 4
# Id   cp   ncp   Name  Z   mult     Volume            Pop             Lap          electrons
  1    1    1      Li   3   --   2.86555786E+01  2.10798046E+00  2.13893551E-02  2.10799677E+00
  2    2    2      Li   3   --   2.85892787E+01  2.11174556E+00  1.44620630E-02  2.11226579E+00
  3    3    3      Ag   47  --   1.53545413E+02  4.51579838E+01 -9.93027423E-01  1.86603764E+01
  4    4    4      Ag   47  --   1.40622631E+02  4.49206910E+01  4.27449938E-01  1.86490344E+01
  5    5    5      In   49  --   1.49749683E+02  4.78450199E+01 -2.06679397E+00  1.18564935E+01
  6    6    6      In   49  --   1.49337865E+02  5.15645703E+01 -2.42135539E+00  1.18579232E+01
  7    7    7      I    53  --   3.55421654E+02  5.25078355E+01 -2.64499657E-02  7.50594355E+00
  8    8    8      I    53  --   3.66444778E+02  5.23558014E+01  3.03584976E+00  7.51089097E+00
  9    9    9      I    53  --   3.35919062E+02  5.12207473E+01 -2.30013960E-01  7.38077878E+00
  10   10   10     I    53  --   3.66274162E+02  5.51955313E+01 -4.77879879E-01  7.50535926E+00
  11   11   11     I    53  --   3.62422765E+02  5.14130360E+01  1.62121797E+00  7.50179591E+00
  12   12   12     I    53  --   2.86067455E+02  5.13729222E+01  3.98591856E-01  7.16667773E+00
  13   13   13     I    53  --   3.29654303E+02  5.18986684E+01 -1.58143616E+00  7.35824034E+00
  14   14   14     I    53  --   3.09637208E+02  5.08608251E+01  7.57202868E-02  7.30913457E+00
  15   15   15     I    53  --   3.67203244E+02  5.16221951E+01  1.53403666E+00  7.50944185E+00
  16   16   16     I    53  --   2.96682241E+02  5.16158037E+01 -1.77942937E+00  7.27919814E+00
  17   17   17     I    53  --   3.66544981E+02  5.28329274E+01 -8.45138908E-01  7.50916196E+00
  18   18   18     I    53  --   2.74666003E+02  5.16600875E+01  7.15745773E-01  7.13953598E+00
  19   19   19     Au   79  --   1.87736484E+02  7.56955958E+01  2.65517790E+00  1.90323281E+01
  20   20   20     Au   79  --   2.00562705E+02  7.24755754E+01 -7.81165359E-02  1.90474255E+01
------------------------------------------------------------------------------------------------
  Sum                            5.05573750E+03  9.66435543E+02 -9.21286658E-12  1.92000003E+02
```

critic2 took 5.5 s, reading the grids included, with 16 threads (Intel(R) Xeon(R) Processor).

Then they were found with those settings in the hybrid HSE06.

```
       N       E                     dE             d eps       ncg     rms          rms(c)
DAV:   1    -0.500202134369E+02   -0.50020E+02   -0.25402E+00  1620   0.185E+01    0.597E+00
DAV:   2    -0.500806808671E+02   -0.60467E-01   -0.50412E-01  1725   0.357E+00    0.480E+00
DAV:   3    -0.500829773926E+02   -0.22965E-02   -0.52492E-02  1890   0.157E+00    0.364E+00
DAV:   4    -0.500815413859E+02    0.14360E-02   -0.98517E-03  1785   0.901E-01    0.265E+00
DAV:   5    -0.500810358550E+02    0.50553E-03   -0.19246E-03  1155   0.443E-01    0.190E+00
DAV:   6    -0.500808545762E+02    0.18128E-03   -0.11791E-03   870   0.288E-01    0.146E+00
DAV:   7    -0.500807763494E+02    0.78227E-04   -0.28556E-04   660   0.219E-01    0.113E+00
DAV:   8    -0.500807396423E+02    0.36707E-04   -0.21004E-04   660   0.228E-01    0.820E-01
DAV:   9    -0.500807277972E+02    0.11845E-04   -0.18393E-04   660   0.214E-01    0.647E-01
DAV:  10    -0.500807324196E+02   -0.46225E-05   -0.17933E-04   660   0.213E-01    0.469E-01
DAV:  11    -0.500807426569E+02   -0.10237E-04   -0.15182E-04   660   0.206E-01    0.377E-01
DAV:  12    -0.500807560071E+02   -0.13350E-04   -0.13779E-04   660   0.200E-01    0.277E-01
DAV:  13    -0.500807690433E+02   -0.13036E-04   -0.11615E-04   660   0.185E-01    0.222E-01
DAV:  14    -0.500807808713E+02   -0.11828E-04   -0.99448E-05   660   0.180E-01
   1 F= -.50080781E+02 E0= -.50080781E+02  d E =-.309802E-98
```

```
* Integrated atomic properties
# Integrable properties 1 to 4
# Id   cp   ncp   Name  Z   mult     Volume            Pop             Lap          electrons
  1    1    1      Li   3   --   2.92014938E+01  2.11653310E+00  2.17368045E-05  2.11620558E+00
  2    2    2      Li   3   --   2.91290007E+01  2.11999818E+00 -3.62066710E-03  2.12018827E+00
  3    3    3      Ag   47  --   1.53397027E+02  4.51676353E+01 -1.07457250E+00  1.86692311E+01
  4    4    4      Ag   47  --   1.40708288E+02  4.49317595E+01  4.60190646E-01  1.86594801E+01
  5    5    5      In   49  --   1.49450487E+02  4.78352414E+01 -2.01625261E+00  1.18464618E+01
  6    6    6      In   49  --   1.49020292E+02  5.15537280E+01 -2.49787297E+00  1.18469164E+01
  7    7    7      I    53  --   3.55495196E+02  5.25089625E+01 -6.28723298E-02  7.50766097E+00
  8    8    8      I    53  --   3.66404299E+02  5.23558618E+01  3.18457283E+00  7.51108105E+00
  9    9    9      I    53  --   3.36259601E+02  5.12233570E+01 -3.50652104E-02  7.38332900E+00
  10   10   10     I    53  --   3.66239907E+02  5.51951626E+01 -4.86235552E-01  7.50611881E+00
  11   11   11     I    53  --   3.62501459E+02  5.14139645E+01  1.61244185E+00  7.50369941E+00
  12   12   12     I    53  --   2.86577264E+02  5.13796365E+01  3.50691973E-01  7.17310880E+00
  13   13   13     I    53  --   3.29860751E+02  5.19006735E+01 -1.76698179E+00  7.36033549E+00
  14   14   14     I    53  --   3.10039871E+02  5.08676892E+01  9.24110576E-02  7.31542378E+00
  15   15   15     I    53  --   3.67181765E+02  5.16222230E+01  1.58407948E+00  7.51050906E+00
  16   16   16     I    53  --   2.96936773E+02  5.16211310E+01 -1.81429694E+00  7.28384214E+00
  17   17   17     I    53  --   3.66490276E+02  5.28329523E+01 -8.90305108E-01  7.50955481E+00
  18   18   18     I    53  --   2.74857090E+02  5.16619954E+01  5.73887864E-01  7.14123917E+00
  19   19   19     Au   79  --   1.86692753E+02  7.56742132E+01  2.84858179E+00  1.90109853E+01
  20   20   20     Au   79  --   1.99293903E+02  7.24529813E+01 -5.88035603E-02  1.90246318E+01
------------------------------------------------------------------------------------------------
  Sum                            5.05573750E+03  9.66435699E+02 -2.14001733E-11  1.92000003E+02
```

The error bar is the root of the sum of the squares of the two changes in each element's mean. It covers the settings and the choice between these two functionals, and not the choice of how to divide space.

| Element | First run (e) | Lighter settings (e) | HSE06 (e) | ± |
| --- | --- | --- | --- | --- |
| Li | +0.891 | +0.890 | +0.882 | 0.008 |
| In | +1.141 | +1.143 | +1.153 | 0.011 |
| Ag | +0.344 | +0.345 | +0.336 | 0.010 |
| Au | -0.042 | -0.040 | -0.018 | 0.022 |
| I | -0.389 | -0.390 | -0.392 | 0.003 |

Hirshfeld's rule divides space otherwise. It shares the density at each point among the atoms in proportion to their free, neutral densities, and usually gives smaller charges. Here it was applied to the smooth valence density of the first run.

```
* Integrated atomic properties
# Integrable properties 1 to 4
# Id   cp   ncp   Name  Z   mult     Volume            Pop             Lap          electrons
  1    1    1      Li   3   --   1.42282178E+02  2.96154397E+00  1.49134767E+00  2.92225552E+00
  2    2    2      Li   3   --   1.57834852E+02  2.95005097E+00  1.36394478E+00  2.90945980E+00
  3    3    3      Ag   47  --   1.77660853E+02  7.12257256E+01 -1.64222295E-01  1.88729865E+01
  4    4    4      Ag   47  --   1.61485132E+02  4.74615205E+01 -1.27972768E-01  1.88695171E+01
  5    5    5      In   49  --   2.40079284E+02  4.70681074E+01  7.07273677E-01  1.26519673E+01
  6    6    6      In   49  --   2.41530892E+02  5.11696175E+01  7.67330546E-01  1.26682211E+01
  7    7    7      I    53  --   3.04056920E+02  5.14096374E+01 -4.96104024E-01  7.11494377E+00
  8    8    8      I    53  --   3.13300697E+02  5.14668971E+01 -4.98169187E-01  7.12027999E+00
  9    9    9      I    53  --   3.04018460E+02  5.17150433E+01 -1.69955532E-01  7.11769870E+00
  10   10   10     I    53  --   3.12272649E+02  5.13828422E+01 -5.12596362E-01  7.10929067E+00
  11   11   11     I    53  --   3.09708301E+02  5.45308060E+01 -5.01066683E-01  7.11051468E+00
  12   12   12     I    53  --   2.76158436E+02  5.18323184E+01  3.67415555E-01  7.08063692E+00
  13   13   13     I    53  --   2.99720176E+02  5.18125710E+01 -1.38459611E-01  7.09879820E+00
  14   14   14     I    53  --   2.80756599E+02  5.13787953E+01  4.77825914E-02  7.09532397E+00
  15   15   15     I    53  --   3.11817465E+02  5.15560356E+01 -5.17506546E-01  7.11215275E+00
  16   16   16     I    53  --   2.71751868E+02  5.14808687E+01  9.88837503E-02  7.09010440E+00
  17   17   17     I    53  --   3.12231886E+02  5.17684021E+01 -5.07945881E-01  7.11530598E+00
  18   18   18     I    53  --   2.64886658E+02  5.14037046E+01  3.80054386E-01  7.07168110E+00
  19   19   19     Au   79  --   1.83280271E+02  7.43943547E+01 -7.17611875E-01  1.89420099E+01
  20   20   20     Au   79  --   1.90903918E+02  8.04083195E+01 -8.72422188E-01  1.89268516E+01
------------------------------------------------------------------------------------------------
  Sum                            5.05573750E+03  9.99377162E+02 -4.80091633E-10  1.92000000E+02
```

critic2 took 19.8 s, reading the grids included, with 16 threads (Intel(R) Xeon(R) Processor).

| Element | Valence | Mean N | Hirshfeld charge (e) | Bader charge (e) |
| --- | --- | --- | --- | --- |
| Li | 3 | 2.916 | +0.084 | +0.891 |
| In | 13 | 12.660 | +0.340 | +1.141 |
| Ag | 19 | 18.871 | +0.129 | +0.344 |
| Au | 19 | 18.934 | +0.066 | -0.042 |
| I | 7 | 7.103 | -0.103 | -0.389 |

The nominal charges are oxidation states that were assumed with the composition, and not calculated, so they need not be this structure's. Against them the mean Bader charges are Li +0.89 for +1 (89%), In +1.14 for +3 (38%), Ag +0.34 for +1 (34%), Au -0.04 for +1 (the opposite sign) and I -0.39 for -1 (39%).

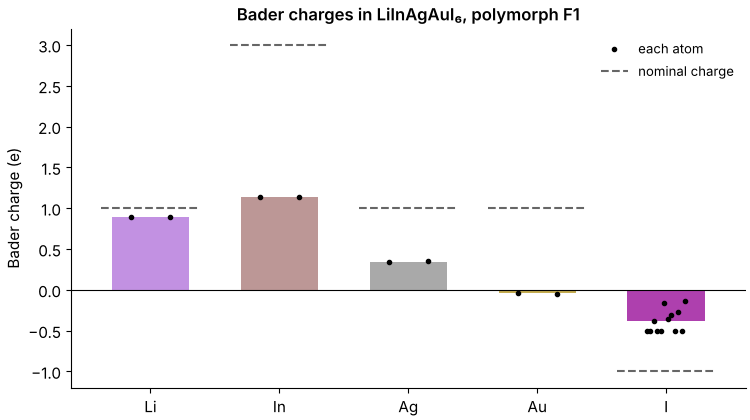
Ordering S9 (P1). The Bader charge of each atom (dots) and each element's mean (bars), with the assumed nominal charges (dashed).

Neighbours are pairs with no third atom in the sphere that they span, and within 1.2 times either atom's nearest distance, with each distance scaled by the two covalent radii. A contact with under a fifth of the density of the densest one between the same elements is left out, as is one whose line dips twice. Along each pair's straight line the density of all electrons was interpolated, and its least value found. That lies close to the bond critical point of an unbent bond. It is low where closed shells touch, and higher where electrons are shared. Its place divides the distance into two radii.

| Pair | Distance (Å) | In the cell | Least density (e/Å³) | First radius (Å) | Second radius (Å) |
| --- | --- | --- | --- | --- | --- |
| Au2–I10 | 2.581 | 1 | 0.561 | 1.26 | 1.32 |
| Au2–I8 | 2.583 | 1 | 0.559 | 1.27 | 1.32 |
| Au1–I12 | 2.590 | 1 | 0.553 | 1.27 | 1.32 |
| Au1–I6 | 2.590 | 1 | 0.554 | 1.27 | 1.32 |
| In2–I3 | 2.742 | 1 | 0.398 | 1.26 | 1.48 |
| In1–I4 | 2.744 | 1 | 0.395 | 1.26 | 1.48 |
| In1–I5 | 2.746 | 1 | 0.394 | 1.26 | 1.48 |
| In2–I11 | 2.746 | 1 | 0.393 | 1.26 | 1.48 |
| In1–I9 | 2.747 | 1 | 0.393 | 1.26 | 1.48 |
| In1–I1 | 2.747 | 1 | 0.393 | 1.26 | 1.48 |
| In2–I2 | 2.747 | 1 | 0.393 | 1.26 | 1.48 |
| In2–I7 | 2.752 | 1 | 0.390 | 1.27 | 1.49 |
| Ag1–I7 | 2.826 | 1 | 0.306 | 1.30 | 1.53 |
| Ag1–I6 | 2.869 | 1 | 0.286 | 1.32 | 1.55 |
| Ag2–I10 | 2.880 | 1 | 0.278 | 1.32 | 1.56 |
| Ag1–I12 | 2.889 | 1 | 0.272 | 1.36 | 1.53 |
| Ag2–I12 | 2.899 | 1 | 0.269 | 1.36 | 1.54 |
| Ag1–I3 | 2.933 | 1 | 0.250 | 1.35 | 1.58 |
| Ag2–I8 | 2.952 | 1 | 0.245 | 1.36 | 1.59 |
| Ag2–I6 | 2.965 | 1 | 0.240 | 1.36 | 1.60 |
| Au1–Au2 | 3.009 | 1 | 0.215 | 1.50 | 1.50 |
| Ag2–Au1 | 2.969 | 1 | 0.201 | 1.43 | 1.54 |
| Ag1–Au1 | 3.063 | 1 | 0.171 | 1.47 | 1.59 |
| Ag2–Au2 | 3.078 | 1 | 0.166 | 1.48 | 1.60 |
| Ag1–Ag2 | 3.007 | 1 | 0.157 | 1.50 | 1.50 |
| Li2–I2 | 2.751 | 1 | 0.095 | 0.85 | 1.90 |
| Li2–I4 | 2.756 | 1 | 0.094 | 0.85 | 1.90 |
| Li2–I9 | 2.763 | 1 | 0.093 | 0.86 | 1.91 |
| Li2–I11 | 2.765 | 1 | 0.092 | 0.86 | 1.91 |
| Li1–I5 | 2.775 | 1 | 0.090 | 0.86 | 1.91 |
| Li1–I1 | 2.778 | 1 | 0.090 | 0.86 | 1.92 |
| Li1–I8 | 2.785 | 1 | 0.090 | 0.86 | 1.92 |
| Li1–I10 | 2.792 | 1 | 0.088 | 0.87 | 1.93 |

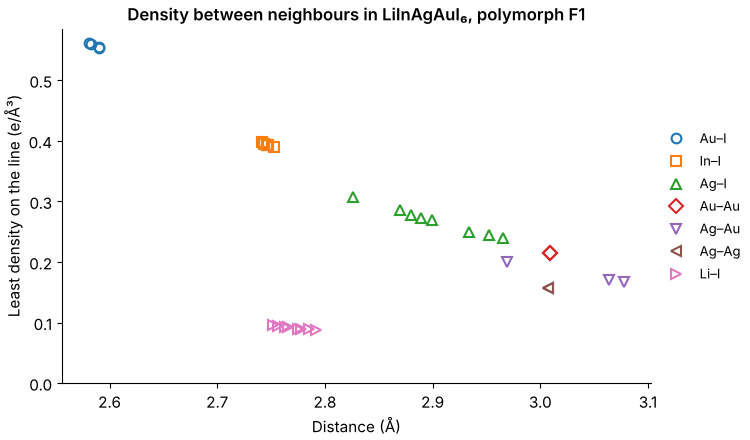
Ordering S9 (P1). The least electron density on the straight line between each pair of neighbours, against their distance.

This is the density in e/Å³ along the densest contact of each pair of elements, against the share of the way from the first atom to the second.

| Share | Au–I, 2.58 Å | In–I, 2.74 Å | Ag–I, 2.83 Å | Au–Au, 3.01 Å | Ag–Au, 2.97 Å | Ag–Ag, 3.01 Å | Li–I, 2.75 Å |
| --- | --- | --- | --- | --- | --- | --- | --- |
| 0.15 | 27.7 | 19.6 | 15.6 | 16.8 | 14.2 | 13.9 | 1.26 |
| 0.20 | 11.4 | 9.01 | 7.87 | 7.02 | 6.59 | 6.3 | 0.367 |
| 0.25 | 5.23 | 3.44 | 3.27 | 2.96 | 2.62 | 2.47 | 0.139 |
| 0.30 | 2.42 | 1.38 | 1.37 | 1.32 | 1.08 | 1.02 | 0.0956 |
| 0.35 | 1.24 | 0.681 | 0.651 | 0.651 | 0.509 | 0.475 | 0.108 |
| 0.40 | 0.763 | 0.452 | 0.385 | 0.365 | 0.289 | 0.264 | 0.143 |
| 0.45 | 0.592 | 0.398 | 0.309 | 0.248 | 0.212 | 0.18 | 0.2 |
| 0.50 | 0.563 | 0.421 | 0.324 | 0.215 | 0.205 | 0.157 | 0.284 |
| 0.55 | 0.618 | 0.495 | 0.401 | 0.248 | 0.255 | 0.179 | 0.404 |
| 0.60 | 0.746 | 0.625 | 0.54 | 0.366 | 0.387 | 0.262 | 0.576 |
| 0.65 | 0.989 | 0.839 | 0.765 | 0.652 | 0.69 | 0.472 | 0.831 |
| 0.70 | 1.58 | 1.28 | 1.18 | 1.32 | 1.4 | 1.01 | 1.3 |
| 0.75 | 3.55 | 2.65 | 2.33 | 2.96 | 3.13 | 2.47 | 2.65 |
| 0.80 | 10.5 | 7.91 | 6.84 | 7.01 | 7.4 | 6.29 | 7.78 |
| 0.85 | 28.2 | 24.1 | 22 | 16.8 | 17.6 | 13.9 | 23.9 |

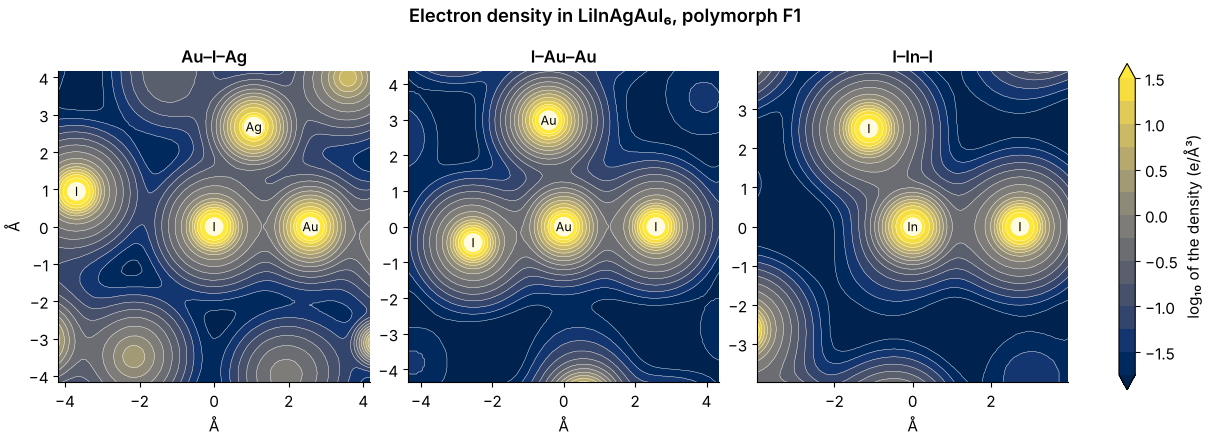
Ordering S9 (P1). The density of all electrons in planes through Au–I–Ag, I–Au–Au and I–In–I, with contours a quarter of a decade apart. Atoms within 0.35 Å of a plane are labelled.

The electron localisation function, ELF, is near 1 where electrons pair, 0.5 in a uniform gas, and near 0 between closed shells. It was found from the smooth valence orbitals on a grid of 36×48×108 points, so it is only qualitative near a nucleus, and means nothing inside the cores. These are its values along the same lines.

| Share | Au–I | In–I | Ag–I | Au–Au | Ag–Au | Ag–Ag | Li–I |
| --- | --- | --- | --- | --- | --- | --- | --- |
| 0.25 | 0.54 | 0.16 | 0.54 | 0.54 | 0.52 | 0.51 | 0.00 |
| 0.30 | 0.42 | 0.23 | 0.38 | 0.44 | 0.37 | 0.36 | 0.03 |
| 0.35 | 0.30 | 0.22 | 0.22 | 0.35 | 0.23 | 0.24 | 0.18 |
| 0.40 | 0.24 | 0.23 | 0.14 | 0.27 | 0.15 | 0.16 | 0.62 |
| 0.45 | 0.31 | 0.39 | 0.18 | 0.18 | 0.12 | 0.12 | 0.84 |
| 0.50 | 0.50 | 0.63 | 0.38 | 0.14 | 0.14 | 0.10 | 0.89 |
| 0.55 | 0.68 | 0.77 | 0.67 | 0.18 | 0.21 | 0.12 | 0.90 |
| 0.60 | 0.78 | 0.82 | 0.82 | 0.27 | 0.28 | 0.16 | 0.91 |
| 0.65 | 0.80 | 0.82 | 0.87 | 0.35 | 0.35 | 0.23 | 0.91 |
| 0.70 | 0.79 | 0.80 | 0.87 | 0.44 | 0.45 | 0.36 | 0.89 |
| 0.75 | 0.73 | 0.75 | 0.85 | 0.53 | 0.55 | 0.51 | 0.86 |

| Pair | Mean ELF where the density is least |
| --- | --- |
| Au–I | 0.46 |
| In–I | 0.43 |
| Ag–I | 0.20 |
| Au–Au | 0.14 |
| Ag–Au | 0.12 |
| Ag–Ag | 0.10 |
| Li–I | 0.03 |

Its maxima above 0.6 that lie over 0.45 Å from every nucleus mark bonding pairs, lone pairs, or the closed outer shell of an anion or a cation. One this close to a heavy atom can lie inside its core. In a void with almost no density the function is unreliable. Those over 0.5 Å beyond the nearest atom's covalent radius aren't listed. This is the highest beside each site.

| Nearest site | ELF | Fractional position | Distance (Å) | Next nearest | Its distance (Å) |
| --- | --- | --- | --- | --- | --- |
| I7 | 0.92 | 0.889 0.042 0.343 | 0.99 | In2 | 3.09 |
| I10 | 0.92 | 0.167 0.604 0.009 | 0.99 | Au2 | 2.98 |
| I3 | 0.92 | 0.972 0.542 0.231 | 0.98 | In2 | 3.15 |
| I8 | 0.92 | 0.417 0.271 0.880 | 0.98 | Au2 | 3.04 |
| I4 | 0.92 | 0.417 0.271 0.611 | 0.97 | In1 | 3.09 |
| I2 | 0.92 | 0.556 0.667 0.324 | 1.00 | In2 | 3.13 |
| I11 | 0.92 | 0.111 0.104 0.435 | 0.97 | In2 | 3.04 |
| I9 | 0.92 | 0.917 0.833 0.500 | 0.97 | In1 | 3.09 |
| I5 | 0.92 | 0.250 0.979 0.657 | 0.98 | In1 | 3.11 |
| I1 | 0.92 | 0.806 0.417 0.769 | 0.95 | In1 | 3.12 |
| I6 | 0.92 | 0.472 0.854 0.194 | 1.00 | Ag1 | 2.93 |
| I12 | 0.91 | 0.833 0.375 0.972 | 1.02 | Ag2 | 2.88 |
| Au2 | 0.64 | 0.806 0.958 0.898 | 0.50 | I8 | 2.25 |
| Au1 | 0.63 | 0.639 0.167 0.083 | 0.53 | I12 | 2.24 |
| Ag1 | 0.62 | 0.000 0.188 0.139 | 0.53 | I12 | 2.37 |
| Ag2 | 0.62 | 0.139 0.958 0.009 | 0.54 | I10 | 2.45 |

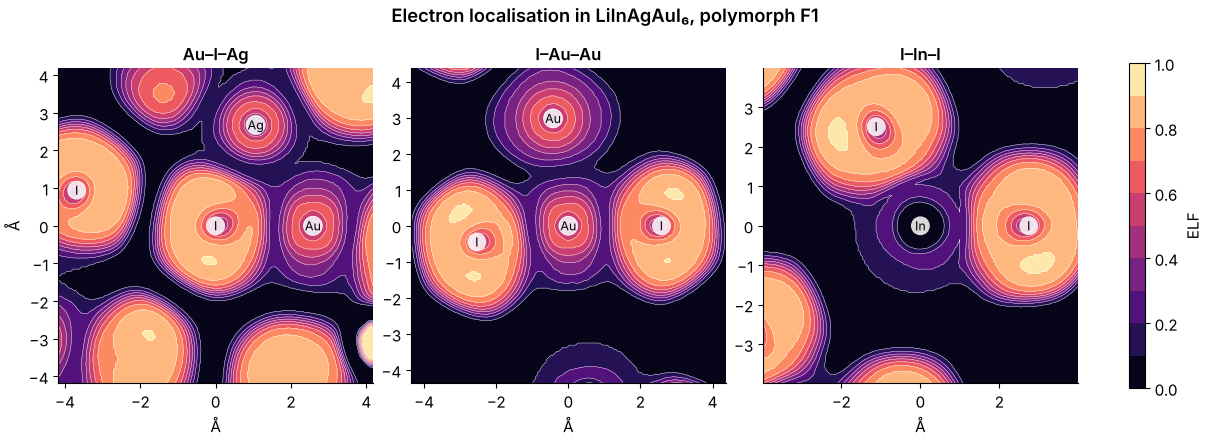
Ordering S9 (P1). The electron localisation function of the valence electrons in planes through Au–I–Ag, I–Au–Au and I–In–I. Atoms within 0.35 Å of a plane are labelled, and values inside their cores mean nothing. Any specks or ragged edges where the density is low are numerical noise.

VASP averages an electron's electrostatic energy in the smooth density over a small sphere round each nucleus. Between atoms of one element, a lower energy tends to bind the core electrons more tightly. It isn't a core level, which also feels exchange and correlation, and the true shape of the atom's own shells inside its sphere. So calculated core levels can split by more or less. These are VASP's values in eV, with the atoms in order of atomic number.

```
 average (electrostatic) potential at core
       1 -43.7349       2 -43.6646       3 -96.4146       4 -96.4573       5 -82.2840
       6 -82.2753       7 -98.2461       8 -98.2253       9 -98.3239      10 -98.2391
      11 -98.2431      12 -98.5226      13 -98.3869      14 -98.3820      15 -98.2398
      16 -98.4576      17 -98.2294      18 -98.5607      19 -96.6497      20 -96.5089
```

| Site | Energy at the core (eV) | Below the element's mean (eV) | Madelung potential of the Bader charges (V) | Of the nominal charges (V) |
| --- | --- | --- | --- | --- |
| Li1 | -43.735 | +0.04 | -5.74 | -7.72 |
| Li2 | -43.665 | -0.04 | -5.61 | -7.50 |
| In1 | -82.284 | 0.00 | -7.06 | -18.58 |
| In2 | -82.275 | 0.00 | -7.11 | -18.27 |
| Ag1 | -96.415 | -0.02 | -2.59 | -6.09 |
| Ag2 | -96.457 | +0.02 | -2.54 | -5.55 |
| Au1 | -96.650 | +0.07 | -0.27 | -5.36 |
| Au2 | -96.509 | -0.07 | -0.06 | -6.28 |
| I1 | -98.246 | -0.09 | +4.54 | +8.20 |
| I2 | -98.225 | -0.11 | +4.73 | +8.88 |
| I3 | -98.324 | -0.01 | +3.02 | +8.70 |
| I4 | -98.239 | -0.10 | +4.75 | +8.68 |
| I5 | -98.243 | -0.09 | +4.59 | +8.72 |
| I6 | -98.523 | +0.18 | +0.56 | +7.36 |
| I7 | -98.387 | +0.05 | +2.97 | +9.04 |
| I8 | -98.382 | +0.04 | +2.06 | +6.92 |
| I9 | -98.240 | -0.10 | +4.77 | +8.79 |
| I10 | -98.458 | +0.12 | +1.84 | +6.50 |
| I11 | -98.229 | -0.11 | +4.70 | +8.86 |
| I12 | -98.561 | +0.22 | +0.26 | +6.47 |

The Madelung potentials are Ewald sums over point charges at the other nuclei. A higher one binds electrons more tightly, but it leaves out the atom's own charge and the shapes of its neighbours, so it need not follow small shifts. Their energy, E = ½ Σ qV, is -1.14 eV per atom with the Bader charges and -6.15 with the nominal ones.

### Means over the orderings

The weights are scaled to add to one: 0.707 and 0.293. The spread is the weighted standard deviation.

| Element | Bader charge (e) | Spread between orderings (e) | Volume (Å³) |
| --- | --- | --- | --- |
| Li | +0.890 | 0.000 | 4.19 |
| In | +1.140 | 0.001 | 22.15 |
| Ag | +0.348 | 0.002 | 21.56 |
| Au | -0.044 | 0.002 | 28.53 |
| I | -0.389 | 0.000 | 49.18 |

| Pair | Distance (Å) | Least density (e/Å³) | Orderings that have it |
| --- | --- | --- | --- |
| Au–I | 2.589 | 0.554 | F1-1 (P1) and S9 (P1) |
| In–I | 2.746 | 0.394 | F1-1 (P1) and S9 (P1) |
| Ag–I | 2.910 | 0.265 | F1-1 (P1) and S9 (P1) |
| Au–Au | 3.015 | 0.213 | F1-1 (P1) and S9 (P1) |
| Ag–Au | 3.011 | 0.187 | F1-1 (P1) and S9 (P1) |
| Ag–Ag | 3.012 | 0.155 | F1-1 (P1) and S9 (P1) |
| Li–I | 2.768 | 0.092 | F1-1 (P1) and S9 (P1) |

## Elastic constants of LiInAgAuI6, polymorph F1

The elastic tensor says how hard the crystal is to deform in each way, and so whether it is mechanically stable, how stiff a polycrystal or a film of it would be, and how fast sound travels in it. It is found here by straining the cell a little, relaxing the atoms and reading the stress.

### Ordering 1 of polymorph F1, which stands for 69% of the weight at 300 K

The calculations are in VASP, with the projector augmented-wave method, plane waves up to 600 eV and r²SCAN+rVV10. The cell has 20 atoms, and its k-mesh is 5×4×2, centred on Γ. There is no spin polarisation or spin–orbit coupling. Every distorted cell keeps that mesh and the same Fourier grids, of which the finer is 160×200×450, so that the errors of the grids cancel between cells. VASP calculates one fixed geometry at a time, which is called a point, and a quasi-Newton optimiser outside it moves the atoms between points, with a first guess at the curvatures that it corrects as it goes. The first point of a run starts from rough orbitals in PBE.

These settings move the minimum a little, so the cell was relaxed again, from where an earlier relaxation had ended, and then the atoms alone. The points' volumes were 740.44, 725.73, 740.34, 740.17, 740.46, 740.75, 741.18, 740.87, 740.87, 740.87, 740.87, 740.87, 740.87, 740.87, 740.87, 740.87, 740.87, 740.87, 740.87, 740.87, 740.87, 740.87, 740.87, 740.87, 740.87, 740.87, 740.87, 740.87, 740.87, 740.87, 740.87, 740.87, 740.87, 740.87, 740.87, 740.87 and 740.87 Å³. The second is a deliberate change, which tests the stress against the energy. A soft crystal's stress depends strongly on where its atoms sit, so the limit on forces is 3 meV/Å, or 6 after eight points. A relaxation that never meets its limits ends by calculating its best geometry again. VASP's input for the last of these points was:

```
ENCUT = 600
PREC = Normal
LASPH = True
GGA_COMPAT = False
LMAXMIX = 6
LREAL = False
ISIF = 2
ALGO = Normal
EDIFF = 1e-06
NELM = 100
NELMIN = 14
NBANDS = 114
ISMEAR = 0
SIGMA = 0.03
NGXF = 160
NGYF = 200
NGZF = 450
NGX = 40
NGY = 48
NGZ = 120
AMIX = 0.4
AMIX_MAG = 0.6
BMIX_MAG = 0.3
AMIN = 0.1
METAGGA = R2SCAN
LUSE_VDW = True
IVDW_NL = 2
BPARAM = 11.95
CPARAM = 0.0093
```

The run was last resumed at point 21, which starts the electrons afresh. There they settled in these cycles, whose columns are the step, the energy in eV, its change, the change of the band energy, the number of evaluations, and the residuals of the orbitals and of the density:

```
DAV:   1    -0.492711187280E+03   -0.49271E+03   -0.66158E+00  9075   0.179E+01    0.608E+00
DAV:   2    -0.492605708551E+03    0.10548E+00   -0.73809E-01 10275   0.108E+01    0.502E+00
DAV:   3    -0.492615473561E+03   -0.97650E-02   -0.33653E-01 10305   0.441E+00    0.279E+00
DAV:   4    -0.492613225054E+03    0.22485E-02   -0.10097E-01  9060   0.521E+00    0.551E-01
DAV:   5    -0.492612266885E+03    0.95817E-03   -0.25017E-02  9750   0.190E+00    0.304E-01
DAV:   6    -0.492612361638E+03   -0.94753E-04   -0.56707E-03  9795   0.733E-01    0.264E-01
DAV:   7    -0.492612416534E+03   -0.54897E-04   -0.67950E-04  9765   0.209E-01    0.120E-01
DAV:   8    -0.492612394633E+03    0.21902E-04   -0.14652E-04  9720   0.179E-01    0.441E-02
DAV:   9    -0.492612391403E+03    0.32295E-05   -0.18001E-04  9840   0.919E-02    0.226E-02
DAV:  10    -0.492612395546E+03   -0.41425E-05   -0.86383E-06  8460   0.302E-02    0.146E-02
DAV:  11    -0.492612394182E+03    0.13636E-05   -0.14997E-06  4590   0.172E-02    0.553E-03
DAV:  12    -0.492612396435E+03   -0.22529E-05   -0.13868E-06  3855   0.135E-02    0.305E-03
DAV:  13    -0.492612396377E+03    0.58302E-07   -0.63991E-07  3630   0.140E-02
```

For each point the next listing has VASP's last cycle, its energy in eV and its stress, and then the largest force. The stress is in kbar, in the order xx, yy, zz, xy, yz, zx, and is positive in compression. Below, stresses are multiplied by −0.1, to be in GPa and positive in tension, and are put in the order xx, yy, zz, yz, xz, xy.

```
point 1
DAV:  20    -0.492612016544E+03   -0.73459E-06   -0.52965E-07  3720   0.150E-02
   1 F= -.49261202E+03 E0= -.49261202E+03  d E =-.690222E-25
  in kB      -1.43654    -1.45335    -1.25525    -0.06849     0.03078     0.09437
  largest force 32.6 meV/Å
point 2
DAV:  14    -0.492600606672E+03    0.15738E-06   -0.85857E-07  3476   0.224E-02
   1 F= -.49260061E+03 E0= -.49260061E+03  d E =-.122519E-12
  in kB       1.45941     1.38283     1.63867    -0.05720     0.08567     0.07754
  largest force 20.7 meV/Å
point 3
DAV:  16    -0.492611601847E+03   -0.17175E-07   -0.60401E-07  3392   0.151E-02
   1 F= -.49261160E+03 E0= -.49261160E+03  d E =-.967403E-13
  in kB      -0.80826    -0.65849    -0.70121     0.02618     0.01325    -0.01069
  largest force 40.8 meV/Å
point 4
DAV:  12    -0.492612262763E+03   -0.12725E-06   -0.12893E-06  3768   0.172E-02
   1 F= -.49261226E+03 E0= -.49261226E+03  d E =-.366516E-12
  in kB      -0.82404    -0.77268    -0.80434     0.01591     0.00149    -0.02415
  largest force 15.7 meV/Å
point 5
DAV:  13    -0.492612173848E+03    0.61270E-06   -0.33709E-06  4736   0.231E-02
   1 F= -.49261217E+03 E0= -.49261217E+03  d E =-.421821E-12
  in kB      -0.87935    -0.89732    -0.91376    -0.01623     0.00439    -0.01971
  largest force 20.5 meV/Å
point 6
DAV:   9    -0.492612365662E+03    0.83410E-06   -0.51392E-06  5720   0.255E-02
   1 F= -.49261237E+03 E0= -.49261237E+03  d E =-.524565E-12
  in kB      -0.89752    -0.92080    -0.88619    -0.00262    -0.02080     0.02039
  largest force 17.3 meV/Å
point 7
DAV:  12    -0.492612042713E+03   -0.96697E-07   -0.15832E-06  4152   0.179E-02
   1 F= -.49261204E+03 E0= -.49261204E+03  d E =-.278752E-30
  in kB      -1.05927    -1.01497    -0.98866     0.02662     0.00288     0.04358
  largest force 23.4 meV/Å
point 8
DAV:  10    -0.492612338603E+03    0.13512E-06   -0.31705E-06  5072   0.281E-02
   1 F= -.49261234E+03 E0= -.49261234E+03  d E =-.857827E-12
  in kB      -1.03053    -0.98906    -1.00520     0.00188     0.01527     0.00482
  largest force 8.4 meV/Å
point 9
DAV:   5    -0.492612338286E+03   -0.46279E-07   -0.62675E-07  3288   0.178E-02
   1 F= -.49261234E+03 E0= -.49261234E+03  d E =-.835102E-12
  in kB      -0.97420    -0.95208    -0.95587     0.00302     0.00472     0.00008
  largest force 29.2 meV/Å
point 10
DAV:  15    -0.492612005041E+03   -0.30610E-06   -0.32953E-06  4732   0.282E-02
   1 F= -.49261201E+03 E0= -.49261201E+03  d E =-.198506E-12
  in kB      -0.94681    -0.97002    -0.87400     0.05878     0.03066     0.12402
  largest force 21.9 meV/Å
point 11
DAV:  17    -0.492612376788E+03   -0.10584E-06   -0.12416E-06  3504   0.188E-02
   1 F= -.49261238E+03 E0= -.49261238E+03  d E =-.372698E-12
  in kB      -0.90071    -0.90422    -0.88754    -0.01945     0.00520     0.05505
  largest force 16.1 meV/Å
point 12
DAV:  12    -0.492612244268E+03    0.50567E-06   -0.99969E-06  6648   0.367E-02
   1 F= -.49261224E+03 E0= -.49261224E+03  d E =-.154346E-12
  in kB      -0.93906    -0.95393    -0.92985    -0.04202     0.02002     0.09684
  largest force 28.8 meV/Å
point 13
DAV:  14    -0.492612391510E+03    0.97090E-07   -0.41451E-07  2856   0.154E-02
   1 F= -.49261239E+03 E0= -.49261239E+03  d E =-.341150E-12
  in kB      -0.93972    -0.94308    -0.93048    -0.02471     0.01255     0.05305
  largest force 18.2 meV/Å
point 14
DAV:  14    -0.492612416789E+03   -0.60689E-07   -0.26078E-07  2880   0.109E-02
   1 F= -.49261242E+03 E0= -.49261242E+03  d E =-.515478E-12
  in kB      -0.96410    -0.96782    -0.92710     0.01326     0.01068     0.03830
  largest force 9.3 meV/Å
point 15
DAV:  14    -0.492612386639E+03   -0.30399E-07   -0.46651E-07  2976   0.143E-02
   1 F= -.49261239E+03 E0= -.49261239E+03  d E =-.890241E-12
  in kB      -0.97332    -0.97319    -0.91354     0.01784     0.01405    -0.01237
  largest force 13.6 meV/Å
point 16
DAV:  14    -0.492612318957E+03    0.21678E-06   -0.65363E-07  3144   0.184E-02
   1 F= -.49261232E+03 E0= -.49261232E+03  d E =-.636860E-12
  in kB      -0.94655    -0.96813    -0.90795     0.00495     0.01706    -0.05255
  largest force 11.0 meV/Å
point 17
DAV:  14    -0.492612419986E+03    0.73083E-07   -0.31686E-07  2872   0.135E-02
   1 F= -.49261242E+03 E0= -.49261242E+03  d E =-.624996E-12
  in kB      -0.96501    -0.98892    -0.92268    -0.00745     0.01144    -0.01306
  largest force 7.9 meV/Å
point 18
DAV:  14    -0.492612397590E+03    0.13315E-07   -0.35039E-07  2788   0.140E-02
   1 F= -.49261240E+03 E0= -.49261240E+03  d E =-.509910E-12
  in kB      -0.92476    -0.96641    -0.89840    -0.02332     0.00971    -0.02771
  largest force 6.4 meV/Å
point 19
DAV:  14    -0.492612351897E+03    0.36620E-06   -0.55517E-07  3032   0.176E-02
   1 F= -.49261235E+03 E0= -.49261235E+03  d E =-.346714E-12
  in kB      -0.91194    -0.97210    -0.91722    -0.04343     0.00878    -0.01938
  largest force 10.0 meV/Å
point 20
DAV:  14    -0.492612423979E+03   -0.14391E-06   -0.59995E-07  2896   0.134E-02
   1 F= -.49261242E+03 E0= -.49261242E+03  d E =-.483422E-12
  in kB      -0.96612    -1.00457    -0.96969    -0.00602     0.02278    -0.00728
  largest force 76.7 meV/Å
point 21
DAV:  13    -0.492612396377E+03    0.58302E-07   -0.63991E-07  3630   0.140E-02
   1 F= -.49261240E+03 E0= -.49261240E+03  d E =-.213292E-30
  in kB      -0.97187    -1.02755    -0.95807    -0.02282     0.00676    -0.01965
  largest force 7.8 meV/Å
point 22
DAV:  12    -0.492612446714E+03    0.10779E-07   -0.38975E-06  4785   0.116E-02
   1 F= -.49261245E+03 E0= -.49261245E+03  d E =-.618885E-22
  in kB      -0.96039    -0.96932    -0.93457    -0.01484     0.01440     0.00250
  largest force 5.0 meV/Å
point 23
DAV:   8    -0.492612409917E+03   -0.59477E-06   -0.91507E-06  8400   0.273E-02
   1 F= -.49261241E+03 E0= -.49261241E+03  d E =-.167485E-21
  in kB      -0.97620    -0.96804    -0.93537     0.01756     0.01531     0.03177
  largest force 25.5 meV/Å
point 24
DAV:  10    -0.492612407686E+03   -0.44832E-06   -0.85140E-06  7290   0.205E-02
   1 F= -.49261241E+03 E0= -.49261241E+03  d E =-.254897E-21
  in kB      -0.95461    -0.96664    -0.91713     0.00508     0.00870     0.01704
  largest force 11.4 meV/Å
point 25
DAV:  14    -0.492612366406E+03    0.13621E-07   -0.22274E-07  3630   0.688E-03
   1 F= -.49261237E+03 E0= -.49261237E+03  d E =-.636835E-21
  in kB      -0.93657    -0.94038    -0.93358    -0.01935     0.02032    -0.01464
  largest force 12.1 meV/Å
point 26
DAV:  14    -0.492612441323E+03   -0.35798E-08   -0.11935E-07  3630   0.800E-03
   1 F= -.49261244E+03 E0= -.49261244E+03  d E =-.484523E-21
  in kB      -0.95574    -0.96063    -0.93632    -0.00293     0.01657     0.01590
  largest force 4.5 meV/Å
point 27
DAV:  14    -0.492612425570E+03   -0.21020E-07   -0.94311E-08  3630   0.635E-03
   1 F= -.49261243E+03 E0= -.49261243E+03  d E =-.632926E-21
  in kB      -0.94850    -0.94298    -0.93508    -0.02331     0.01957     0.00827
  largest force 9.6 meV/Å
point 28
DAV:  14    -0.492612451198E+03   -0.71159E-08   -0.91315E-08  3570   0.482E-03
   1 F= -.49261245E+03 E0= -.49261245E+03  d E =-.558570E-21
  in kB      -0.94654    -0.96524    -0.92391    -0.00792     0.00981     0.00492
  largest force 3.5 meV/Å
point 29
DAV:  14    -0.492612404415E+03   -0.25029E-07   -0.22572E-07  3630   0.741E-03
   1 F= -.49261240E+03 E0= -.49261240E+03  d E =-.775689E-21
  in kB      -0.93332    -0.97657    -0.91665    -0.00280     0.01155    -0.00038
  largest force 11.8 meV/Å
point 30
DAV:  14    -0.492611856051E+03    0.70981E-07   -0.26410E-07  3630   0.980E-03
   1 F= -.49261186E+03 E0= -.49261186E+03  d E =-.192175E-20
  in kB      -0.88333    -0.99133    -0.89738     0.02042     0.00700    -0.02528
  largest force 25.3 meV/Å
point 31
DAV:  14    -0.492612370264E+03   -0.60150E-07   -0.62268E-07  3630   0.124E-02
   1 F= -.49261237E+03 E0= -.49261237E+03  d E =-.978835E-21
  in kB      -0.92841    -0.97690    -0.92044     0.00773     0.01152    -0.01259
  largest force 29.5 meV/Å
point 32
DAV:  14    -0.492612413541E+03   -0.13828E-07   -0.78888E-08  3585   0.669E-03
   1 F= -.49261241E+03 E0= -.49261241E+03  d E =-.858731E-21
  in kB      -0.93094    -0.96255    -0.92297     0.00859     0.01366    -0.00575
  largest force 6.5 meV/Å
point 33
DAV:  14    -0.492612416671E+03   -0.21810E-07   -0.74687E-08  3585   0.499E-03
   1 F= -.49261242E+03 E0= -.49261242E+03  d E =-.109520E-20
  in kB      -0.93323    -0.96565    -0.92727     0.00161     0.01211    -0.00283
  largest force 12.1 meV/Å
point 34
DAV:  14    -0.492612418904E+03   -0.51477E-08   -0.10481E-07  3630   0.629E-03
   1 F= -.49261242E+03 E0= -.49261242E+03  d E =-.780078E-21
  in kB      -0.93355    -0.96909    -0.92528    -0.00763     0.01102    -0.00188
  largest force 8.3 meV/Å
point 35
DAV:  14    -0.492612423701E+03   -0.79635E-08   -0.59241E-08  3630   0.433E-03
   1 F= -.49261242E+03 E0= -.49261242E+03  d E =-.807561E-21
  in kB      -0.94120    -0.97503    -0.92649     0.00598     0.01069     0.00544
  largest force 6.2 meV/Å
point 36
DAV:  14    -0.492612434136E+03   -0.44274E-08   -0.57189E-08  3405   0.509E-03
   1 F= -.49261243E+03 E0= -.49261243E+03  d E =-.835307E-21
  in kB      -0.93642    -0.96291    -0.92526     0.00248     0.01528     0.00912
  largest force 5.8 meV/Å
point 37
DAV:  14    -0.492612434191E+03   -0.13570E-08   -0.15431E-08  2865   0.201E-03
   1 F= -.49261243E+03 E0= -.49261243E+03  d E =-.830818E-21
  in kB      -0.93791    -0.96460    -0.92709     0.00255     0.01508     0.00906
  largest force 4.8 meV/Å
```

The last point's cell, and its atoms' positions in Å and forces in eV/Å, follow. The atoms are in the order 2 Li, 2 Ag, 2 In, 12 I and 2 Au.

```
  volume of cell :      740.87
      direct lattice vectors                 reciprocal lattice vectors
     6.001416300 -0.000620600  0.002526000     0.166630797 -0.068189379 -0.024980296
     2.916708300  7.127388000  0.000050700     0.000017846  0.140296607 -0.007929992
     2.997107500  0.978640500 17.320752400    -0.000024301  0.000009534  0.057737879

 POSITION                                       TOTAL-FORCE (eV/Angst)
 -----------------------------------------------------------------------------------
      2.83136      0.74580      1.30891        -0.000923     -0.000881     -0.000085
      2.79944      3.47432      6.96581         0.000602     -0.001111     -0.000025
      9.34664      4.95804     10.11743        -0.002094     -0.003842      0.001993
      8.56738      6.04048     12.82883        -0.001224     -0.000110     -0.000118
      5.74482      7.49049     15.82597         0.000486      0.000902     -0.000294
      5.82134      2.11174      4.11112         0.000511      0.001025     -0.000416
      7.26427      5.66696      0.65616         0.000151      0.000233     -0.000201
      7.58306      7.33074     10.46098         0.000240      0.000477     -0.000156
      4.18248      5.83511      7.47156         0.000287      0.000178     -0.000176
      7.30100      5.29835     15.25305         0.000116      0.000148      0.000016
      4.33175      2.56807     16.48370         0.000234      0.000144     -0.000191
      4.36175      1.28477      6.28666         0.000223      0.000205     -0.000285
      7.69478      2.59376      9.38232         0.000159      0.000018      0.000110
      4.30434      2.97131      1.99205         0.000223      0.000284     -0.000039
      7.39524      1.16838     13.63582         0.000049      0.000691      0.000381
      4.25426      7.04536      3.46256        -0.000009      0.000181     -0.000018
      4.40132      3.81551     12.54486         0.000130      0.000551      0.000167
      7.30518      4.31287      4.78829         0.000187      0.000377     -0.000144
      5.85486      4.25634      8.65054         0.000068      0.000398     -0.001087
      5.98459      5.51693     11.38917         0.000583      0.000130      0.000569
 -----------------------------------------------------------------------------------
    total drift:                                0.001020     -0.007294      0.011299
```

This is the unstrained structure of ordering 1 of polymorph F1. Reduced by its symmetry, with the conventional cell in Å and degrees and one atom of each site, it is:

```
P1; a 6.001, b 7.701, c 17.604, α 89.2, β 80.2, γ 67.8
Li 0.536 0.906 0.076
Li 0.542 0.568 0.402
In 0.035 0.075 0.914
In 0.039 0.736 0.237
Ag 0.449 0.384 0.584
Ag 0.564 0.254 0.741
Au 0.031 0.471 0.499
Au 0.006 0.316 0.657
I 0.155 0.210 0.038
I 0.894 0.054 0.604
I 0.456 0.241 0.431
I 0.645 0.377 0.881
I 0.913 0.770 0.952
I 0.155 0.870 0.363
I 0.587 0.710 0.542
I 0.420 0.599 0.115
I 0.401 0.944 0.787
I 0.658 0.039 0.200
I 0.116 0.564 0.724
I 0.920 0.433 0.276
Li has 4 I at 2.75–2.80 Å; In has 4 I at 2.74–2.75 Å; Ag has 4 I at 2.83–2.98 Å; Au has 2 I at 2.58–2.60 Å.
```

Tensors and directions refer to the frame that has x along a and y in the plane of a and b. In it the conventional cell's vectors, in Å, are:

```
a = -6.0014 0.0006 -0.0025
b = -2.9167 -7.1274 -0.0001
c = -3.0043 0.9793 17.3182
```

### The strained cells

Hooke's law in Voigt's notation is σ = C ε, where the indices 1 to 6 stand for xx, yy, zz, yz, xz and xy, and a shear is the engineering strain, twice the tensor's entry. The symmetry of this cell leaves 21 independent constants. Each strain gives six stresses, and 6 strains fix them all. Each is taken with both signs, and half the difference of the two stresses is used, which cancels the stress at rest and the term of second order. In each run the first point has the atoms carried along by the strain, and the later ones relax them at a fixed cell. The last geometry is calculated again, from its own orbitals, since the stress settles later than the energy. The forces' change between such repeats is their noise, and can take them a little over the limit.

Strain 1 is ε₁ = 1%.

```
point 1
DAV:  24    -0.492603891750E+03    0.10949E-06   -0.12734E-06  3864   0.132E-02
   1 F= -.49260389E+03 E0= -.49260389E+03  d E =-.119742E-38
  in kB      -4.81775    -4.56884    -4.03470     0.20975     0.59105    -0.10146
  largest force 115.1 meV/Å
point 2
DAV:  12    -0.492607634567E+03    0.57821E-06   -0.38465E-06  5224   0.316E-02
   1 F= -.49260763E+03 E0= -.49260763E+03  d E =-.102975E-31
  in kB      -2.44315    -2.07931    -2.09872     0.02158    -0.12684    -0.05687
  largest force 23.7 meV/Å
point 3
DAV:  23    -0.492607005440E+03    0.61423E-06   -0.11167E-06  3080   0.161E-02
   1 F= -.49260701E+03 E0= -.49260701E+03  d E =-.212198E-19
  in kB      -1.52769    -1.42809    -1.25355    -0.01999    -0.23377    -0.03318
  largest force 59.3 meV/Å
point 4
DAV:  16    -0.492607931333E+03   -0.13634E-06   -0.17583E-06  3912   0.211E-02
   1 F= -.49260793E+03 E0= -.49260793E+03  d E =-.943741E-16
  in kB      -2.38316    -2.07777    -1.97866     0.00886    -0.13406    -0.05004
  largest force 18.1 meV/Å
point 5
DAV:  14    -0.492608110147E+03    0.10559E-06   -0.13078E-06  3592   0.235E-02
   1 F= -.49260811E+03 E0= -.49260811E+03  d E =-.253268E-13
  in kB      -2.35975    -2.04711    -1.93439    -0.02000    -0.11206    -0.02710
  largest force 36.7 meV/Å
point 6
DAV:  14    -0.492607836566E+03    0.41036E-07   -0.18741E-06  4148   0.290E-02
   1 F= -.49260784E+03 E0= -.49260784E+03  d E =-.160782E-12
  in kB      -2.39916    -2.02427    -1.95486    -0.07677    -0.05366     0.01404
  largest force 21.6 meV/Å
point 7
DAV:  14    -0.492608194916E+03    0.37402E-07   -0.84142E-07  3444   0.209E-02
   1 F= -.49260819E+03 E0= -.49260819E+03  d E =-.315379E-12
  in kB      -2.41169    -2.05331    -1.99773    -0.03726    -0.08292     0.00143
  largest force 27.3 meV/Å
point 8
DAV:  14    -0.492608203379E+03    0.81618E-07   -0.60636E-07  3144   0.179E-02
   1 F= -.49260820E+03 E0= -.49260820E+03  d E =-.780477E-12
  in kB      -2.44540    -2.06117    -2.04058     0.00283    -0.05655    -0.00317
  largest force 15.0 meV/Å
point 9
DAV:  14    -0.492608074166E+03    0.25549E-06   -0.46015E-07  3200   0.171E-02
   1 F= -.49260807E+03 E0= -.49260807E+03  d E =-.198942E-30
  in kB      -2.50486    -2.06836    -2.09321     0.04147    -0.05642     0.00295
  largest force 14.7 meV/Å
point 10
DAV:  13    -0.492608073477E+03   -0.19981E-06   -0.52045E-07  3630   0.129E-02
   1 F= -.49260807E+03 E0= -.49260807E+03  d E =-.546107E-23
  in kB      -2.52711    -2.09045    -2.11802     0.04143    -0.05874     0.00308
  largest force 14.3 meV/Å
point 11
DAV:  11    -0.492608191460E+03   -0.48414E-07   -0.47417E-07  3660   0.107E-02
   1 F= -.49260819E+03 E0= -.49260819E+03  d E =-.227103E-18
  in kB      -2.46363    -2.06366    -2.04138    -0.01741    -0.07802    -0.00759
  largest force 12.2 meV/Å
point 12
DAV:  10    -0.492608244929E+03   -0.47521E-06   -0.35276E-06  6300   0.140E-02
   1 F= -.49260824E+03 E0= -.49260824E+03  d E =-.802931E-17
  in kB      -2.46642    -2.03883    -2.04735     0.00080    -0.07405    -0.01584
  largest force 6.0 meV/Å
point 13
DAV:  10    -0.492608086039E+03   -0.29882E-06   -0.36097E-06  6165   0.162E-02
   1 F= -.49260809E+03 E0= -.49260809E+03  d E =-.725906E-17
  in kB      -2.50164    -2.05737    -2.05467     0.02809    -0.08409     0.01608
  largest force 18.6 meV/Å
point 14
DAV:  14    -0.492608253386E+03    0.24331E-07   -0.21414E-07  3630   0.750E-03
   1 F= -.49260825E+03 E0= -.49260825E+03  d E =-.720413E-17
  in kB      -2.47713    -2.04361    -2.04755     0.00818    -0.07906    -0.00740
  largest force 15.5 meV/Å
point 15
DAV:  14    -0.492608255143E+03   -0.93096E-08   -0.63234E-08  3630   0.481E-03
   1 F= -.49260826E+03 E0= -.49260826E+03  d E =-.510363E-17
  in kB      -2.48020    -2.05545    -2.04350     0.01018    -0.08374    -0.01134
  largest force 7.9 meV/Å
point 16
DAV:  14    -0.492608282064E+03    0.43292E-09   -0.85392E-08  3630   0.537E-03
   1 F= -.49260828E+03 E0= -.49260828E+03  d E =-.364762E-17
  in kB      -2.47663    -2.04612    -2.04589     0.02032    -0.07641    -0.00534
  largest force 6.3 meV/Å
point 17
DAV:  14    -0.492608288349E+03    0.68540E-08   -0.94610E-08  3615   0.756E-03
   1 F= -.49260829E+03 E0= -.49260829E+03  d E =-.558469E-17
  in kB      -2.47061    -2.03976    -2.02916     0.00984    -0.07502     0.00042
  largest force 9.3 meV/Å
point 18
DAV:  14    -0.492608282807E+03   -0.18590E-08   -0.82835E-08  3630   0.514E-03
   1 F= -.49260828E+03 E0= -.49260828E+03  d E =-.511843E-17
  in kB      -2.47528    -2.04171    -2.03251    -0.01027    -0.07901    -0.00864
  largest force 5.3 meV/Å
point 19
DAV:  14    -0.492608282820E+03   -0.28303E-08   -0.23312E-08  3240   0.264E-03
   1 F= -.49260828E+03 E0= -.49260828E+03  d E =-.512577E-17
  in kB      -2.47312    -2.03985    -2.03023    -0.01077    -0.07907    -0.00869
  largest force 6.0 meV/Å
```

The last point's cell, positions and forces are:

```
  volume of cell :      748.28
      direct lattice vectors                 reciprocal lattice vectors
     6.061430500 -0.000620600  0.002526000     0.164980986 -0.068189379 -0.024980296
     2.945875400  7.127388000  0.000050700     0.000017669  0.140296607 -0.007929992
     3.027078600  0.978640500 17.320752400    -0.000024060  0.000009534  0.057737879

 POSITION                                       TOTAL-FORCE (eV/Angst)
 -----------------------------------------------------------------------------------
      2.86195      0.74581      1.30601         0.001752      0.000464      0.001277
      2.82830      3.46311      6.95790        -0.000014     -0.000615      0.002713
      9.45239      4.95367     10.11963         0.003217      0.001950     -0.004615
      8.64250      6.04265     12.82781         0.000290     -0.000290      0.001955
      5.80019      7.49562     15.82285         0.000418     -0.000768     -0.000026
      5.88104      2.10835      4.11091        -0.001090     -0.000261      0.000969
      7.34173      5.67131      0.64932        -0.000502      0.000641      0.000081
      7.66054      7.31954     10.46054        -0.000222      0.000128     -0.000717
      4.22709      5.81972      7.47474        -0.000839     -0.000811     -0.000068
      7.36937      5.30959     15.25187        -0.000281      0.000342     -0.000021
      4.36815      2.56640     16.48601        -0.000449      0.000415     -0.000036
      4.41354      1.28083      6.28293        -0.000247     -0.000444     -0.000276
      7.77010      2.60690      9.38261        -0.000835     -0.000128     -0.000114
      4.35239      2.96692      1.99829         0.000200      0.000647     -0.000227
      7.46903      1.16715     13.63803        -0.000539     -0.000233     -0.000476
      4.29306      7.04862      3.45898        -0.000235      0.000090     -0.000297
      4.44429      3.83543     12.54988        -0.000020     -0.000129     -0.000070
      7.37384      4.30462      4.78951        -0.000558      0.000223      0.000421
      5.91266      4.25575      8.65793        -0.000231     -0.000008     -0.000900
      6.04100      5.52336     11.39005         0.000186     -0.001214      0.000428
 -----------------------------------------------------------------------------------
    total drift:                                0.005715     -0.005142      0.003809
```

Strain 1 reversed is ε₁ = −1%.

```
point 1
DAV:  19    -0.492604683920E+03    0.63236E-06   -0.42649E-07  3544   0.182E-02
   1 F= -.49260468E+03 E0= -.49260468E+03  d E =-.553705E-56
  in kB       2.43577     2.03712     1.61299    -0.18160    -0.54990     0.12947
  largest force 123.3 meV/Å
point 2
DAV:  14    -0.492608917426E+03    0.29019E-06   -0.89534E-06  6600   0.310E-02
   1 F= -.49260892E+03 E0= -.49260892E+03  d E =-.980586E-49
  in kB       0.51847     0.28620     0.29552    -0.00033     0.15122     0.12832
  largest force 33.1 meV/Å
point 3
DAV:  16    -0.492608834152E+03   -0.42062E-06   -0.56561E-06  5640   0.293E-02
   1 F= -.49260883E+03 E0= -.49260883E+03  d E =-.116584E-35
  in kB       0.40014    -0.10020     0.12683     0.09397     0.24654     0.13301
  largest force 28.5 meV/Å
point 4
DAV:  41    -0.492609254718E+03   -0.53278E-06   -0.10192E-06  2880   0.157E-02
   1 F= -.49260925E+03 E0= -.49260925E+03  d E =-.910789E-14
  in kB       0.59073     0.28814     0.34368     0.03405     0.09448     0.08060
  largest force 94.4 meV/Å
point 5
DAV:  15    -0.492609078890E+03    0.30679E-06   -0.19156E-06  3592   0.194E-02
   1 F= -.49260908E+03 E0= -.49260908E+03  d E =-.373110E-12
  in kB       0.71546     0.33379     0.43420     0.09418     0.04295    -0.01796
  largest force 51.2 meV/Å
point 6
DAV:  14    -0.492609259634E+03    0.30675E-06   -0.50528E-07  3028   0.154E-02
   1 F= -.49260926E+03 E0= -.49260926E+03  d E =-.272401E-12
  in kB       0.58825     0.27405     0.32645     0.04295     0.09781     0.06376
  largest force 12.6 meV/Å
point 7
DAV:  14    -0.492609443543E+03    0.40891E-08   -0.20516E-07  3016   0.100E-02
   1 F= -.49260944E+03 E0= -.49260944E+03  d E =-.285814E-12
  in kB       0.59120     0.27689     0.31447     0.04616     0.08632     0.10550
  largest force 14.1 meV/Å
point 8
DAV:  14    -0.492609501632E+03   -0.69900E-07   -0.72308E-07  3320   0.173E-02
   1 F= -.49260950E+03 E0= -.49260950E+03  d E =-.373520E-12
  in kB       0.53681     0.23757     0.25195     0.04591     0.09822     0.10475
  largest force 27.1 meV/Å
point 9
DAV:  13    -0.492609501371E+03    0.88469E-06   -0.69605E-07  3630   0.128E-02
   1 F= -.49260950E+03 E0= -.49260950E+03  d E =-.735969E-30
  in kB       0.50100     0.20234     0.21450     0.04808     0.09689     0.10427
  largest force 6.5 meV/Å
point 10
DAV:  10    -0.492609540127E+03   -0.32444E-06   -0.14788E-06  4215   0.123E-02
   1 F= -.49260954E+03 E0= -.49260954E+03  d E =-.281749E-27
  in kB       0.57916     0.27424     0.26887     0.04619     0.10661     0.11410
  largest force 10.3 meV/Å
point 11
DAV:   8    -0.492609504298E+03   -0.61925E-06   -0.68788E-06  7650   0.307E-02
   1 F= -.49260950E+03 E0= -.49260950E+03  d E =-.237402E-26
  in kB       0.61050     0.28308     0.30457     0.06084     0.09717     0.12094
  largest force 12.4 meV/Å
point 12
DAV:   9    -0.492609533550E+03   -0.93176E-06   -0.18170E-06  4470   0.229E-02
   1 F= -.49260953E+03 E0= -.49260953E+03  d E =-.109748E-25
  in kB       0.57660     0.27941     0.28476     0.03912     0.09584     0.10342
  largest force 16.5 meV/Å
point 13
DAV:  14    -0.492609516620E+03   -0.25244E-07   -0.11511E-07  3630   0.587E-03
   1 F= -.49260952E+03 E0= -.49260952E+03  d E =-.157559E-25
  in kB       0.56786     0.26942     0.26407     0.03830     0.10993     0.11262
  largest force 10.5 meV/Å
point 14
DAV:  14    -0.492609479479E+03    0.20707E-07   -0.13191E-07  3630   0.680E-03
   1 F= -.49260948E+03 E0= -.49260948E+03  d E =-.138461E-25
  in kB       0.58478     0.28022     0.28471     0.01770     0.11165     0.10169
  largest force 10.1 meV/Å
point 15
DAV:  14    -0.492609549972E+03   -0.40411E-07   -0.43398E-07  3630   0.995E-03
   1 F= -.49260955E+03 E0= -.49260955E+03  d E =-.236470E-25
  in kB       0.58482     0.28143     0.28223     0.02724     0.10290     0.10896
  largest force 22.6 meV/Å
point 16
DAV:  14    -0.492609550394E+03   -0.21453E-07   -0.23479E-07  3615   0.885E-03
   1 F= -.49260955E+03 E0= -.49260955E+03  d E =-.561405E-25
  in kB       0.59856     0.29507     0.30862     0.03237     0.09028     0.11660
  largest force 17.9 meV/Å
point 17
DAV:  14    -0.492609542129E+03    0.34015E-08   -0.10195E-07  3630   0.580E-03
   1 F= -.49260954E+03 E0= -.49260954E+03  d E =-.440630E-25
  in kB       0.57111     0.27955     0.29045     0.05294     0.09273     0.10493
  largest force 10.2 meV/Å
point 18
DAV:  14    -0.492609539758E+03    0.66502E-08   -0.13001E-07  3600   0.659E-03
   1 F= -.49260954E+03 E0= -.49260954E+03  d E =-.426091E-25
  in kB       0.58358     0.26074     0.26875     0.03883     0.10418     0.08771
  largest force 6.5 meV/Å
point 19
DAV:  14    -0.492609554749E+03    0.54933E-09   -0.16411E-07  3585   0.720E-03
   1 F= -.49260955E+03 E0= -.49260955E+03  d E =-.510781E-25
  in kB       0.60277     0.25615     0.29408     0.03770     0.09315     0.09217
  largest force 15.6 meV/Å
point 20
DAV:  14    -0.492609437142E+03    0.12111E-07   -0.17027E-07  3630   0.595E-03
   1 F= -.49260944E+03 E0= -.49260944E+03  d E =-.560976E-25
  in kB       0.60849     0.27258     0.33970     0.04157     0.07133     0.11952
  largest force 19.1 meV/Å
point 21
DAV:  14    -0.492609562498E+03   -0.39217E-08   -0.23941E-07  3630   0.727E-03
   1 F= -.49260956E+03 E0= -.49260956E+03  d E =-.435993E-25
  in kB       0.59172     0.27391     0.28386     0.03952     0.09772     0.10637
  largest force 14.4 meV/Å
point 22
DAV:  14    -0.492609524877E+03   -0.11350E-07   -0.11470E-07  3630   0.609E-03
   1 F= -.49260952E+03 E0= -.49260952E+03  d E =-.387485E-25
  in kB       0.58240     0.27474     0.27987     0.04228     0.09525     0.08821
  largest force 13.9 meV/Å
point 23
DAV:  14    -0.492609559171E+03   -0.19791E-08   -0.60566E-08  3630   0.412E-03
   1 F= -.49260956E+03 E0= -.49260956E+03  d E =-.591716E-25
  in kB       0.58715     0.26433     0.30011     0.03649     0.08878     0.08596
  largest force 8.8 meV/Å
point 24
DAV:  14    -0.492609543389E+03   -0.49640E-07   -0.35698E-07  3630   0.940E-03
   1 F= -.49260954E+03 E0= -.49260954E+03  d E =-.297695E-25
  in kB       0.59527     0.27269     0.29885     0.02995     0.09627     0.09769
  largest force 12.8 meV/Å
point 25
DAV:  14    -0.492609214646E+03    0.16766E-06   -0.38312E-07  3675   0.104E-02
   1 F= -.49260921E+03 E0= -.49260921E+03  d E =-.436266E-26
  in kB       0.59803     0.29887     0.28650     0.00099     0.11571     0.12767
  largest force 13.6 meV/Å
point 26
DAV:  14    -0.492609505064E+03   -0.98953E-09   -0.32094E-07  3630   0.850E-03
   1 F= -.49260951E+03 E0= -.49260951E+03  d E =-.185625E-25
  in kB       0.59558     0.29469     0.27852     0.00398     0.10982     0.12196
  largest force 19.4 meV/Å
point 27
DAV:  14    -0.492609539843E+03    0.17753E-06   -0.86846E-07  3855   0.110E-02
   1 F= -.49260954E+03 E0= -.49260954E+03  d E =-.436367E-25
  in kB       0.57852     0.25586     0.26337     0.03602     0.10463     0.08694
  largest force 7.3 meV/Å
point 28
DAV:  14    -0.492609539879E+03   -0.53624E-08   -0.63180E-08  3585   0.462E-03
   1 F= -.49260954E+03 E0= -.49260954E+03  d E =-.436126E-25
  in kB       0.58328     0.25940     0.26912     0.03916     0.10350     0.08741
  largest force 6.0 meV/Å
```

The last point's cell, positions and forces are:

```
  volume of cell :      733.46
      direct lattice vectors                 reciprocal lattice vectors
     5.941402100 -0.000620600  0.002526000     0.168313938 -0.068189379 -0.024980296
     2.887541200  7.127388000  0.000050700     0.000018026  0.140296607 -0.007929992
     2.967136400  0.978640500 17.320752400    -0.000024546  0.000009534  0.057737879

 POSITION                                       TOTAL-FORCE (eV/Angst)
 -----------------------------------------------------------------------------------
      2.80839      0.74658      1.31149        -0.006027      0.000315     -0.000014
      2.75766      3.49422      6.96522        -0.003961      0.003600     -0.000827
      9.22974      4.94138     10.11659        -0.000171     -0.004561     -0.000231
      8.48913      6.03037     12.82647        -0.001387     -0.000791      0.002101
      5.69399      7.48649     15.82985         0.001989     -0.000248     -0.000042
      5.76360      2.12434      4.11022         0.002241      0.001229     -0.000083
      7.19468      5.66471      0.66672         0.000456     -0.000159     -0.000466
      7.50410      7.33537     10.46286        -0.000793      0.000317     -0.000802
      4.13557      5.85093      7.47452        -0.000455     -0.000784      0.001266
      7.23742      5.28735     15.25759         0.000956      0.000769     -0.001904
      4.30008      2.57050     16.48259         0.000573     -0.000771      0.000766
      4.31307      1.30199      6.29176         0.000109      0.000313     -0.000328
      7.61542      2.57229      9.37495        -0.000691     -0.000191      0.000734
      4.25779      2.97990      1.98379         0.001741      0.000833      0.000778
      7.32282      1.16448     13.63489         0.000921      0.000486      0.000645
      4.22104      7.05230      3.47100         0.000772      0.000240     -0.000946
      4.35847      3.78962     12.54288        -0.000594      0.001196     -0.000531
      7.23531      4.33471      4.77992         0.000563     -0.000965      0.000425
      5.79351      4.25356      8.64507         0.002807     -0.001057     -0.000263
      5.92477      5.50426     11.38743         0.000952      0.000227     -0.000279
 -----------------------------------------------------------------------------------
    total drift:                               -0.025045     -0.007927      0.000864
```

Strain 2 is ε₂ = 1%.

```
point 1
DAV:  19    -0.492600513570E+03    0.79848E-06   -0.22014E-06  4572   0.262E-02
   1 F= -.49260051E+03 E0= -.49260051E+03  d E =-.525066E-22
  in kB      -4.27934    -6.15304    -3.01851     0.00331     0.13809     0.00644
  largest force 134.0 meV/Å
point 2
DAV:  16    -0.492607058095E+03   -0.72373E-06   -0.18437E-06  3992   0.192E-02
   1 F= -.49260706E+03 E0= -.49260706E+03  d E =-.338084E-13
  in kB      -1.95418    -2.22059    -1.48017    -0.10986    -0.00889     0.07573
  largest force 30.9 meV/Å
point 3
DAV:  14    -0.492607916498E+03   -0.22333E-06   -0.19134E-06  4192   0.206E-02
   1 F= -.49260792E+03 E0= -.49260792E+03  d E =-.185783E-12
  in kB      -1.91067    -2.15195    -1.46953    -0.02326    -0.07837     0.10127
  largest force 19.4 meV/Å
point 4
DAV:  12    -0.492608106246E+03   -0.82600E-06   -0.36079E-06  5032   0.275E-02
   1 F= -.49260811E+03 E0= -.49260811E+03  d E =-.215696E-30
  in kB      -2.11980    -2.50037    -1.63758     0.01940    -0.07149     0.01847
  largest force 35.1 meV/Å
point 5
DAV:  14    -0.492608273061E+03    0.42109E-06   -0.45682E-07  3352   0.185E-02
   1 F= -.49260827E+03 E0= -.49260827E+03  d E =-.715758E-12
  in kB      -2.21123    -2.55748    -1.69081    -0.00429    -0.04852     0.00707
  largest force 17.0 meV/Å
point 6
DAV:  14    -0.492607845230E+03    0.79412E-06   -0.59350E-07  3648   0.195E-02
   1 F= -.49260785E+03 E0= -.49260785E+03  d E =-.302193E-12
  in kB      -2.13934    -2.39293    -1.58351    -0.00425    -0.03411     0.08902
  largest force 37.3 meV/Å
point 7
DAV:  14    -0.492608323642E+03    0.38555E-07   -0.73959E-07  3408   0.158E-02
   1 F= -.49260832E+03 E0= -.49260832E+03  d E =-.673941E-12
  in kB      -2.09647    -2.39854    -1.60030    -0.01880    -0.05933     0.04944
  largest force 25.6 meV/Å
point 8
DAV:  14    -0.492608319198E+03   -0.68401E-07   -0.58566E-07  2968   0.156E-02
   1 F= -.49260832E+03 E0= -.49260832E+03  d E =-.224646E-30
  in kB      -2.06398    -2.32911    -1.56970     0.00055    -0.05432     0.03615
  largest force 32.4 meV/Å
point 9
DAV:  14    -0.492608074202E+03   -0.63686E-07   -0.34251E-07  3176   0.127E-02
   1 F= -.49260807E+03 E0= -.49260807E+03  d E =-.350280E-29
  in kB      -2.00001    -2.27006    -1.50217     0.04915    -0.05535    -0.01006
  largest force 37.5 meV/Å
point 10
DAV:  14    -0.492608330465E+03    0.70140E-08   -0.50687E-07  3012   0.152E-02
   1 F= -.49260833E+03 E0= -.49260833E+03  d E =-.631689E-30
  in kB      -2.09741    -2.40763    -1.57639     0.02153    -0.05946     0.00559
  largest force 26.6 meV/Å
point 11
DAV:  14    -0.492608328183E+03   -0.29446E-07   -0.41354E-07  2944   0.118E-02
   1 F= -.49260833E+03 E0= -.49260833E+03  d E =-.585627E-30
  in kB      -2.09757    -2.44528    -1.58782     0.02134    -0.05604     0.00346
  largest force 13.9 meV/Å
point 12
DAV:  14    -0.492608262584E+03    0.10482E-06   -0.34382E-07  3120   0.179E-02
   1 F= -.49260826E+03 E0= -.49260826E+03  d E =-.884804E-12
  in kB      -2.10008    -2.48364    -1.62959    -0.01203    -0.04740     0.01363
  largest force 10.1 meV/Å
point 13
DAV:  14    -0.492608356366E+03    0.35299E-06   -0.17950E-06  3576   0.205E-02
   1 F= -.49260836E+03 E0= -.49260836E+03  d E =-.100589E-11
  in kB      -2.04146    -2.38531    -1.55950    -0.00135    -0.05397     0.01371
  largest force 8.5 meV/Å
point 14
DAV:  14    -0.492608337316E+03   -0.81982E-07   -0.79915E-07  2812   0.168E-02
   1 F= -.49260834E+03 E0= -.49260834E+03  d E =-.850011E-12
  in kB      -2.08378    -2.39647    -1.60354    -0.01574    -0.05246     0.03263
  largest force 26.8 meV/Å
point 15
DAV:  14    -0.492608224580E+03    0.53114E-09   -0.21453E-07  2952   0.130E-02
   1 F= -.49260822E+03 E0= -.49260822E+03  d E =-.102762E-11
  in kB      -2.11547    -2.37619    -1.61898    -0.01280    -0.04748     0.07351
  largest force 17.3 meV/Å
point 16
DAV:  14    -0.492608350603E+03   -0.61518E-07   -0.28323E-07  2816   0.124E-02
   1 F= -.49260835E+03 E0= -.49260835E+03  d E =-.257434E-30
  in kB      -2.11127    -2.41766    -1.60050    -0.00680    -0.05566     0.04137
  largest force 9.6 meV/Å
point 17
DAV:  13    -0.492608350352E+03   -0.21671E-06   -0.57973E-07  3615   0.126E-02
   1 F= -.49260835E+03 E0= -.49260835E+03  d E =-.947732E-14
  in kB      -2.15059    -2.45773    -1.64095    -0.00767    -0.05867     0.04265
  largest force 6.0 meV/Å
point 18
DAV:   8    -0.492608285185E+03    0.16078E-06   -0.70228E-06  6975   0.307E-02
   1 F= -.49260829E+03 E0= -.49260829E+03  d E =-.393107E-29
  in kB      -2.05107    -2.40727    -1.55501    -0.00190    -0.05318     0.03203
  largest force 16.8 meV/Å
point 19
DAV:   9    -0.492608374586E+03   -0.42067E-06   -0.48131E-06  7050   0.154E-02
   1 F= -.49260837E+03 E0= -.49260837E+03  d E =-.522310E-26
  in kB      -2.10146    -2.43330    -1.59962    -0.01195    -0.05774     0.01760
  largest force 16.6 meV/Å
point 20
DAV:   8    -0.492608335887E+03   -0.59439E-06   -0.11774E-06  4095   0.124E-02
   1 F= -.49260834E+03 E0= -.49260834E+03  d E =-.803538E-24
  in kB      -2.06975    -2.43728    -1.57564    -0.01441    -0.06257    -0.01522
  largest force 14.7 meV/Å
point 21
DAV:  14    -0.492608334744E+03   -0.64538E-08   -0.63610E-08  3630   0.579E-03
   1 F= -.49260833E+03 E0= -.49260833E+03  d E =-.270396E-22
  in kB      -2.08791    -2.43623    -1.57285    -0.00454    -0.06662     0.01390
  largest force 11.8 meV/Å
point 22
DAV:  14    -0.492608242588E+03    0.68685E-08   -0.11644E-07  3630   0.578E-03
   1 F= -.49260824E+03 E0= -.49260824E+03  d E =-.107398E-21
  in kB      -2.11363    -2.39376    -1.63407     0.00301    -0.03329     0.06009
  largest force 14.3 meV/Å
point 23
DAV:  14    -0.492608368660E+03   -0.13901E-07   -0.76792E-08  3630   0.503E-03
   1 F= -.49260837E+03 E0= -.49260837E+03  d E =-.179519E-21
  in kB      -2.09774    -2.42743    -1.59403    -0.00399    -0.05807     0.02219
  largest force 3.6 meV/Å
point 24
DAV:  14    -0.492608361516E+03   -0.30523E-08   -0.73026E-08  3585   0.534E-03
   1 F= -.49260836E+03 E0= -.49260836E+03  d E =-.270564E-21
  in kB      -2.08870    -2.41242    -1.60803    -0.00204    -0.04716     0.02106
  largest force 6.5 meV/Å
point 25
DAV:  14    -0.492608374421E+03   -0.11743E-07   -0.92843E-08  3555   0.569E-03
   1 F= -.49260837E+03 E0= -.49260837E+03  d E =-.240816E-21
  in kB      -2.08785    -2.42098    -1.59196    -0.00242    -0.05750     0.01742
  largest force 5.5 meV/Å
point 26
DAV:  14    -0.492608374442E+03   -0.25684E-08   -0.19694E-08  3255   0.300E-03
   1 F= -.49260837E+03 E0= -.49260837E+03  d E =-.261916E-21
  in kB      -2.08766    -2.42067    -1.59138    -0.00198    -0.05745     0.01813
  largest force 3.2 meV/Å
```

The last point's cell, positions and forces are:

```
  volume of cell :      748.28
      direct lattice vectors                 reciprocal lattice vectors
     6.001416300 -0.000626800  0.002526000     0.166630797 -0.067514237 -0.024980296
     2.916708300  7.198661900  0.000050700     0.000017846  0.138907531 -0.007929992
     2.997107500  0.988426900 17.320752400    -0.000024301  0.000009439  0.057737879

 POSITION                                       TOTAL-FORCE (eV/Angst)
 -----------------------------------------------------------------------------------
      2.83892      0.75528      1.30853         0.000358     -0.001925     -0.000792
      2.81492      3.52651      6.96472         0.001535      0.000512     -0.002808
      9.33027      5.00045     10.11866        -0.000716      0.000634      0.001092
      8.57365      6.08620     12.82625         0.000966      0.001480     -0.000059
      5.74965      7.55975     15.82402        -0.000495     -0.000147     -0.000312
      5.82875      2.13893      4.11346        -0.000215      0.000036      0.000443
      7.26652      5.73438      0.65700        -0.000163     -0.000209     -0.000041
      7.57285      7.38915     10.47169        -0.000328      0.000041      0.000205
      4.17972      5.89752      7.48255        -0.000357     -0.000188      0.000431
      7.29815      5.35927     15.25363        -0.000042      0.000302     -0.000267
      4.33238      2.57269     16.47584        -0.000085      0.000107      0.000195
      4.36575      1.31871      6.29048        -0.000336      0.000355      0.000036
      7.68525      2.63384      9.37165        -0.000477     -0.000078      0.000681
      4.30999      2.99086      1.99099        -0.000324     -0.000245      0.000134
      7.39493      1.15632     13.63278        -0.000126      0.000467      0.000271
      4.25522      7.13657      3.46841        -0.000113      0.000019      0.000220
      4.39924      3.85365     12.53771        -0.000299      0.000076      0.000513
      7.30543      4.34838      4.78672        -0.000266      0.000212      0.000150
      5.84921      4.30728      8.65150         0.000326     -0.000550      0.000261
      5.97906      5.56446     11.38920         0.001155     -0.000898     -0.000353
 -----------------------------------------------------------------------------------
    total drift:                                0.000554      0.003433      0.005764
```

Strain 2 reversed is ε₂ = −1%.

```
point 1
DAV:  18    -0.492601327895E+03   -0.73023E-06   -0.86115E-06  6524   0.169E-02
   1 F= -.49260133E+03 E0= -.49260133E+03  d E =-.297385E-37
  in kB       1.64291     3.33071     0.12770     0.01500    -0.03747     0.00481
  largest force 136.8 meV/Å
point 2
DAV:  13    -0.492608902089E+03    0.20225E-06   -0.90808E-07  3544   0.175E-02
   1 F= -.49260890E+03 E0= -.49260890E+03  d E =-.173475E-17
  in kB       0.24788     0.60596    -0.23572     0.05163     0.08785    -0.00645
  largest force 14.4 meV/Å
point 3
DAV:  15    -0.492609246976E+03   -0.34058E-06   -0.37265E-06  5032   0.259E-02
   1 F= -.49260925E+03 E0= -.49260925E+03  d E =-.258224E-14
  in kB       0.14139     0.53274    -0.29440     0.04020     0.11794     0.04545
  largest force 11.9 meV/Å
point 4
DAV:  13    -0.492608968494E+03    0.17437E-07   -0.15714E-06  3888   0.182E-02
   1 F= -.49260897E+03 E0= -.49260897E+03  d E =-.881355E-14
  in kB       0.20216     0.69639    -0.21915    -0.00302     0.13254     0.00401
  largest force 22.7 meV/Å
point 5
DAV:  14    -0.492609326168E+03   -0.80763E-08   -0.74488E-07  3272   0.166E-02
   1 F= -.49260933E+03 E0= -.49260933E+03  d E =-.464196E-13
  in kB       0.25893     0.71622    -0.21002     0.01315     0.10907     0.03647
  largest force 27.3 meV/Å
point 6
DAV:  14    -0.492609261471E+03    0.41753E-07   -0.29107E-07  2896   0.111E-02
   1 F= -.49260926E+03 E0= -.49260926E+03  d E =-.140867E-12
  in kB       0.33606     0.81868    -0.14634     0.03207     0.09519     0.02476
  largest force 18.6 meV/Å
point 7
DAV:  14    -0.492609335441E+03   -0.39221E-07   -0.40340E-07  2824   0.148E-02
   1 F= -.49260934E+03 E0= -.49260934E+03  d E =-.931627E-13
  in kB       0.26055     0.70196    -0.19897     0.03404     0.10827     0.02755
  largest force 21.7 meV/Å
point 8
DAV:  14    -0.492609326368E+03   -0.39541E-07   -0.40436E-07  2832   0.138E-02
   1 F= -.49260933E+03 E0= -.49260933E+03  d E =-.969380E-13
  in kB       0.25700     0.68260    -0.19958     0.03973     0.10364     0.01670
  largest force 10.8 meV/Å
point 9
DAV:  14    -0.492609272992E+03   -0.16367E-07   -0.25797E-07  2848   0.128E-02
   1 F= -.49260927E+03 E0= -.49260927E+03  d E =-.108866E-12
  in kB       0.27278     0.67377    -0.19036     0.03910     0.09860    -0.01083
  largest force 26.8 meV/Å
point 10
DAV:  14    -0.492609321103E+03   -0.13247E-06   -0.41594E-07  2832   0.143E-02
   1 F= -.49260932E+03 E0= -.49260932E+03  d E =-.106346E-12
  in kB       0.27887     0.70720    -0.19423     0.02474     0.10633     0.00707
  largest force 17.6 meV/Å
point 11
DAV:  13    -0.492609320699E+03    0.50293E-06   -0.63876E-07  3615   0.141E-02
   1 F= -.49260932E+03 E0= -.49260932E+03  d E =-.272201E-29
  in kB       0.22564     0.65177    -0.25175     0.02527     0.10378     0.00633
  largest force 6.3 meV/Å
point 12
DAV:   8    -0.492609277916E+03   -0.96638E-06   -0.45712E-06  6555   0.241E-02
   1 F= -.49260928E+03 E0= -.49260928E+03  d E =-.256768E-26
  in kB       0.29232     0.71606    -0.15864     0.03169     0.10625     0.03335
  largest force 20.8 meV/Å
point 13
DAV:  10    -0.492609328916E+03   -0.28303E-07   -0.47713E-07  3630   0.103E-02
   1 F= -.49260933E+03 E0= -.49260933E+03  d E =-.429942E-24
  in kB       0.24792     0.69238    -0.20042     0.01851     0.10634     0.01679
  largest force 10.7 meV/Å
point 14
DAV:  10    -0.492609188255E+03   -0.36263E-07   -0.84717E-07  3735   0.139E-02
   1 F= -.49260919E+03 E0= -.49260919E+03  d E =-.105855E-22
  in kB       0.25641     0.70330    -0.20524     0.03248     0.11305     0.03386
  largest force 22.5 meV/Å
point 15
DAV:  14    -0.492609335721E+03   -0.32618E-07   -0.22094E-07  3630   0.950E-03
   1 F= -.49260934E+03 E0= -.49260934E+03  d E =-.837097E-22
  in kB       0.26557     0.70557    -0.19896     0.02079     0.10770     0.02456
  largest force 9.7 meV/Å
point 16
DAV:  14    -0.492609312523E+03   -0.11300E-07   -0.12081E-07  3585   0.884E-03
   1 F= -.49260931E+03 E0= -.49260931E+03  d E =-.147293E-21
  in kB       0.28759     0.69574    -0.18457     0.02784     0.10851     0.03000
  largest force 7.2 meV/Å
point 17
DAV:  14    -0.492609328440E+03   -0.79199E-08   -0.95818E-08  3630   0.470E-03
   1 F= -.49260933E+03 E0= -.49260933E+03  d E =-.221964E-21
  in kB       0.27357     0.69075    -0.19453     0.02007     0.11036     0.02132
  largest force 5.8 meV/Å
point 18
DAV:  14    -0.492609274951E+03   -0.33731E-07   -0.44570E-07  3615   0.103E-02
   1 F= -.49260927E+03 E0= -.49260927E+03  d E =-.390883E-21
  in kB       0.21988     0.68925    -0.20674     0.01531     0.10740     0.02324
  largest force 12.1 meV/Å
point 19
DAV:  14    -0.492609330933E+03   -0.30173E-07   -0.34160E-07  3585   0.109E-02
   1 F= -.49260933E+03 E0= -.49260933E+03  d E =-.281245E-21
  in kB       0.25526     0.69416    -0.20060     0.02238     0.11110     0.03174
  largest force 14.4 meV/Å
point 20
DAV:  14    -0.492609306083E+03   -0.30050E-08   -0.72596E-08  3615   0.597E-03
   1 F= -.49260931E+03 E0= -.49260931E+03  d E =-.194565E-21
  in kB       0.25277     0.69389    -0.19328     0.02849     0.11187     0.04084
  largest force 10.2 meV/Å
point 21
DAV:  14    -0.492609245151E+03   -0.33433E-08   -0.11314E-07  3630   0.540E-03
   1 F= -.49260925E+03 E0= -.49260925E+03  d E =-.333161E-21
  in kB       0.30306     0.69129    -0.17524     0.01139     0.10127    -0.02348
  largest force 20.8 meV/Å
point 22
DAV:  14    -0.492609334392E+03   -0.55043E-08   -0.10274E-07  3630   0.509E-03
   1 F= -.49260933E+03 E0= -.49260933E+03  d E =-.270389E-21
  in kB       0.26319     0.69929    -0.19952     0.02628     0.11452     0.02664
  largest force 4.0 meV/Å
point 23
DAV:  14    -0.492609334434E+03   -0.86584E-09   -0.17102E-08  3150   0.239E-03
   1 F= -.49260933E+03 E0= -.49260933E+03  d E =-.270579E-21
  in kB       0.26360     0.70086    -0.19888     0.02643     0.11476     0.02684
  largest force 3.5 meV/Å
```

The last point's cell, positions and forces are:

```
  volume of cell :      733.46
      direct lattice vectors                 reciprocal lattice vectors
     6.001416300 -0.000614400  0.002526000     0.166630797 -0.068878161 -0.024980296
     2.916708300  7.056114100  0.000050700     0.000017846  0.141713745 -0.007929992
     2.997107500  0.968854100 17.320752400    -0.000024301  0.000009630  0.057737879

 POSITION                                       TOTAL-FORCE (eV/Angst)
 -----------------------------------------------------------------------------------
      2.82899      0.73353      1.30873        -0.000048     -0.000196      0.000231
      2.77871      3.44829      6.96146        -0.000372      0.000001      0.000516
      9.35884      4.90199     10.11758         0.000744     -0.002272     -0.001601
      8.55639      5.97701     12.83065         0.002228      0.002586      0.000685
      5.74164      7.41350     15.82816         0.000119     -0.000060     -0.000226
      5.81538      2.09663      4.10876         0.000089     -0.000389      0.000067
      7.26591      5.59695      0.65906         0.000235     -0.000281      0.000001
      7.59169      7.26422     10.45391        -0.000675      0.000059     -0.000157
      4.18666      5.78545      7.46718        -0.000356      0.000344      0.000416
      7.30520      5.22833     15.25675         0.000076      0.000167     -0.000219
      4.33391      2.55502     16.49000         0.000163     -0.000112      0.000375
      4.35841      1.27272      6.28575         0.000163     -0.000493     -0.000218
      7.70215      2.55285      9.38387        -0.000228     -0.000135     -0.000694
      4.30016      2.95310      1.98926         0.000084     -0.000073      0.000472
      7.39438      1.16562     13.63893         0.000000      0.000461      0.000228
      4.25644      6.96610      3.46210         0.000069     -0.000229      0.000097
      4.40353      3.76565     12.55267        -0.000381      0.000304      0.000369
      7.30424      4.29355      4.78218         0.000111     -0.000122      0.000618
      5.85949      4.20945      8.64775        -0.001036     -0.000127      0.000328
      5.98775      5.46050     11.39104        -0.000985      0.000568     -0.001290
 -----------------------------------------------------------------------------------
    total drift:                                0.006089     -0.005645      0.002229
```

Strain 3 is ε₃ = 1%.

```
point 1
DAV:  28    -0.492601731123E+03    0.62478E-06   -0.10339E-06  3992   0.171E-02
   1 F= -.49260173E+03 E0= -.49260173E+03  d E =-.103856E-36
  in kB      -3.80311    -2.96101    -5.52642    -0.00692     1.00367    -0.01701
  largest force 109.0 meV/Å
point 2
DAV:  13    -0.492607507103E+03    0.14674E-06   -0.10110E-06  3480   0.195E-02
   1 F= -.49260751E+03 E0= -.49260751E+03  d E =-.304372E-30
  in kB      -2.00017    -1.56811    -2.56690    -0.01797    -0.04392    -0.00736
  largest force 23.5 meV/Å
point 3
DAV:  14    -0.492606888352E+03    0.63632E-06   -0.81946E-06  5896   0.442E-02
   1 F= -.49260689E+03 E0= -.49260689E+03  d E =-.194190E-25
  in kB      -1.72353    -1.51751    -2.28175    -0.01331    -0.13109     0.02513
  largest force 22.8 meV/Å
point 4
DAV:  12    -0.492607621676E+03    0.24462E-07   -0.37771E-06  5416   0.234E-02
   1 F= -.49260762E+03 E0= -.49260762E+03  d E =-.135071E-22
  in kB      -2.05478    -1.68022    -2.68196    -0.02170    -0.00579     0.01787
  largest force 16.0 meV/Å
point 5
DAV:  14    -0.492607558726E+03   -0.31898E-07   -0.32554E-07  3096   0.123E-02
   1 F= -.49260756E+03 E0= -.49260756E+03  d E =-.186030E-18
  in kB      -2.06157    -1.65942    -2.79072    -0.03071     0.06763     0.02233
  largest force 26.7 meV/Å
point 6
DAV:  14    -0.492607714180E+03   -0.22279E-07   -0.15533E-07  2904   0.883E-03
   1 F= -.49260771E+03 E0= -.49260771E+03  d E =-.263512E-15
  in kB      -2.01893    -1.62832    -2.68496    -0.02384     0.01768     0.02136
  largest force 5.6 meV/Å
point 7
DAV:  14    -0.492607757035E+03   -0.33735E-07   -0.23464E-07  2816   0.119E-02
   1 F= -.49260776E+03 E0= -.49260776E+03  d E =-.164724E-13
  in kB      -2.01728    -1.62481    -2.68814    -0.01481     0.02288     0.02773
  largest force 4.9 meV/Å
point 8
DAV:  14    -0.492607813193E+03   -0.97138E-07   -0.73805E-07  2976   0.182E-02
   1 F= -.49260781E+03 E0= -.49260781E+03  d E =-.112940E-12
  in kB      -2.02906    -1.64011    -2.68985     0.00542     0.01405     0.04417
  largest force 32.3 meV/Å
point 9
DAV:  14    -0.492607636155E+03    0.46966E-08   -0.68674E-07  3144   0.171E-02
   1 F= -.49260764E+03 E0= -.49260764E+03  d E =-.145349E-12
  in kB      -2.11315    -1.68841    -2.73780     0.04522     0.00617     0.03416
  largest force 24.9 meV/Å
point 10
DAV:  13    -0.492607635848E+03   -0.83848E-07   -0.58924E-07  3615   0.142E-02
   1 F= -.49260764E+03 E0= -.49260764E+03  d E =-.179585E-29
  in kB      -2.15138    -1.72544    -2.77889     0.04494     0.00410     0.03309
  largest force 25.6 meV/Å
point 11
DAV:  11    -0.492607417251E+03   -0.25836E-06   -0.91876E-06  7365   0.210E-02
   1 F= -.49260742E+03 E0= -.49260742E+03  d E =-.255959E-27
  in kB      -2.05864    -1.57415    -2.73759    -0.02521     0.03291    -0.03532
  largest force 17.0 meV/Å
point 12
DAV:  11    -0.492607828416E+03   -0.21794E-06   -0.14321E-06  4170   0.133E-02
   1 F= -.49260783E+03 E0= -.49260783E+03  d E =-.340381E-25
  in kB      -2.07430    -1.62118    -2.73130     0.02790     0.02208     0.03566
  largest force 7.3 meV/Å
point 13
DAV:   8    -0.492607832929E+03   -0.50670E-06   -0.57109E-06  7650   0.324E-02
   1 F= -.49260783E+03 E0= -.49260783E+03  d E =-.289793E-24
  in kB      -2.04937    -1.60400    -2.69748     0.02151     0.02321     0.05387
  largest force 14.4 meV/Å
point 14
DAV:  14    -0.492607856765E+03   -0.16018E-07   -0.82633E-08  3615   0.494E-03
   1 F= -.49260786E+03 E0= -.49260786E+03  d E =-.304145E-23
  in kB      -2.06961    -1.62802    -2.69519     0.02099     0.00885     0.04139
  largest force 4.8 meV/Å
point 15
DAV:  14    -0.492607841450E+03   -0.25200E-07   -0.26907E-07  3630   0.973E-03
   1 F= -.49260784E+03 E0= -.49260784E+03  d E =-.993147E-23
  in kB      -2.08134    -1.62062    -2.70950     0.03316     0.01171     0.04547
  largest force 12.6 meV/Å
point 16
DAV:  15    -0.492602294944E+03   -0.23283E-06   -0.14457E-06  4230   0.144E-02
   1 F= -.49260229E+03 E0= -.49260229E+03  d E =-.151521E-23
  in kB      -2.21978    -1.54967    -2.83595     0.14741     0.06622     0.08045
  largest force 40.7 meV/Å
point 17
DAV:  14    -0.492607652822E+03   -0.56367E-07   -0.73651E-07  3630   0.131E-02
   1 F= -.49260765E+03 E0= -.49260765E+03  d E =-.189785E-22
  in kB      -2.12352    -1.62167    -2.74652     0.04978     0.01742     0.07239
  largest force 13.7 meV/Å
point 18
DAV:  14    -0.492607830646E+03   -0.11856E-07   -0.30346E-07  3630   0.987E-03
   1 F= -.49260783E+03 E0= -.49260783E+03  d E =-.384893E-22
  in kB      -2.08714    -1.60737    -2.73059     0.03369     0.02398     0.06179
  largest force 15.2 meV/Å
point 19
DAV:  14    -0.492607842141E+03   -0.41437E-08   -0.88306E-08  3630   0.522E-03
   1 F= -.49260784E+03 E0= -.49260784E+03  d E =-.540062E-22
  in kB      -2.07198    -1.60754    -2.72576     0.02053     0.02141     0.04180
  largest force 10.0 meV/Å
point 20
DAV:  14    -0.492607826634E+03   -0.18867E-07   -0.19783E-07  3630   0.836E-03
   1 F= -.49260783E+03 E0= -.49260783E+03  d E =-.661416E-22
  in kB      -2.07524    -1.63496    -2.69824     0.02066     0.01369     0.04430
  largest force 12.6 meV/Å
point 21
DAV:  14    -0.492607830120E+03   -0.82509E-08   -0.12654E-07  3630   0.668E-03
   1 F= -.49260783E+03 E0= -.49260783E+03  d E =-.512518E-22
  in kB      -2.06380    -1.63799    -2.67416     0.02670     0.00576     0.04694
  largest force 12.9 meV/Å
point 22
DAV:  14    -0.492607838980E+03   -0.22021E-07   -0.24247E-07  3630   0.784E-03
   1 F= -.49260784E+03 E0= -.49260784E+03  d E =-.611792E-22
  in kB      -2.06413    -1.62268    -2.70482     0.02643     0.01266     0.05535
  largest force 10.7 meV/Å
point 23
DAV:  14    -0.492607673538E+03    0.40018E-10   -0.37391E-07  3630   0.912E-03
   1 F= -.49260767E+03 E0= -.49260767E+03  d E =-.201457E-21
  in kB      -2.08001    -1.64053    -2.73468     0.02368     0.01587     0.06247
  largest force 11.3 meV/Å
point 24
DAV:  14    -0.492607838023E+03    0.55807E-08   -0.13052E-07  3630   0.582E-03
   1 F= -.49260784E+03 E0= -.49260784E+03  d E =-.930518E-22
  in kB      -2.08120    -1.62400    -2.71490     0.03500     0.01082     0.06059
  largest force 6.3 meV/Å
point 25
DAV:  14    -0.492607854498E+03   -0.26452E-07   -0.62619E-08  3630   0.457E-03
   1 F= -.49260785E+03 E0= -.49260785E+03  d E =-.753634E-22
  in kB      -2.07941    -1.62687    -2.72269     0.02394     0.01395     0.04065
  largest force 4.8 meV/Å
point 26
DAV:  14    -0.492607854534E+03   -0.20445E-08   -0.20825E-08  3405   0.247E-03
   1 F= -.49260785E+03 E0= -.49260785E+03  d E =-.755247E-22
  in kB      -2.07725    -1.62477    -2.72079     0.02395     0.01383     0.04054
  largest force 4.2 meV/Å
```

The last point's cell, positions and forces are:

```
  volume of cell :      748.28
      direct lattice vectors                 reciprocal lattice vectors
     6.001416300 -0.000620600  0.002551300     0.166630797 -0.068189379 -0.024732966
     2.916708300  7.127388000  0.000051200     0.000017846  0.140296607 -0.007851477
     2.997107500  0.978640500 17.493959900    -0.000024301  0.000009534  0.057166217

 POSITION                                       TOTAL-FORCE (eV/Angst)
 -----------------------------------------------------------------------------------
      2.82701      0.73868      1.32482         0.002152      0.002821     -0.002170
      2.78379      3.49038      7.02161        -0.000240      0.000313      0.000247
      9.35330      4.95188     10.22321         0.001517     -0.000300      0.001448
      8.55984      6.03420     12.95982         0.000188     -0.001240      0.003278
      5.74548      7.48595     15.98193         0.000318     -0.000829     -0.001187
      5.81739      2.11781      4.15255         0.000602     -0.000437     -0.000767
      7.27142      5.66511      0.64711        -0.000619     -0.000194     -0.000261
      7.59274      7.32184     10.58204        -0.000249      0.000178     -0.000023
      4.17920      5.83810      7.56595        -0.000362      0.000800      0.000731
      7.30126      5.29574     15.39352         0.000061     -0.000064     -0.000380
      4.33716      2.55826     16.65021        -0.001298      0.000283     -0.000181
      4.36157      1.30167      6.33661        -0.000084     -0.000898      0.000023
      7.70199      2.60089      9.46111        -0.000482     -0.000450     -0.001104
      4.30715      2.96598      2.02229        -0.000267      0.000058      0.000214
      7.39689      1.15730     13.78712        -0.000345     -0.000176     -0.000009
      4.25377      7.05317      3.50105        -0.000151      0.000243     -0.000942
      4.39903      3.81356     12.65950        -0.000177      0.000885     -0.000040
      7.29926      4.32157      4.83217        -0.000261     -0.000607      0.000723
      5.85457      4.26362      8.74707        -0.000206      0.001328     -0.000424
      5.98704      5.50963     11.50226        -0.000100     -0.001712      0.000824
 -----------------------------------------------------------------------------------
    total drift:                                0.003125      0.006289     -0.002100
```

Strain 3 reversed is ε₃ = −1%.

```
point 1
DAV:  18    -0.492602066035E+03    0.54205E-06   -0.98967E-06  7624   0.237E-02
   1 F= -.49260207E+03 E0= -.49260207E+03  d E =-.534952E-32
  in kB       1.72933     0.72823     3.65054     0.01298    -1.09045     0.02940
  largest force 115.3 meV/Å
point 2
DAV:  13    -0.492607952467E+03   -0.33400E-06   -0.14299E-06  3920   0.202E-02
   1 F= -.49260795E+03 E0= -.49260795E+03  d E =-.374323E-18
  in kB       0.21239    -0.30181     1.06725     0.02325    -0.04154     0.02474
  largest force 22.0 meV/Å
point 3
DAV:  16    -0.492607433255E+03    0.21781E-06   -0.18976E-06  4016   0.217E-02
   1 F= -.49260743E+03 E0= -.49260743E+03  d E =-.677777E-15
  in kB      -0.00797    -0.28683     0.80474     0.01772     0.05192     0.06984
  largest force 36.1 meV/Å
point 4
DAV:  14    -0.492608018312E+03   -0.94798E-06   -0.88215E-06  6816   0.297E-02
   1 F= -.49260802E+03 E0= -.49260802E+03  d E =-.243671E-13
  in kB       0.23630    -0.16493     1.11394     0.00643    -0.04086     0.05424
  largest force 13.1 meV/Å
point 5
DAV:  14    -0.492607896595E+03   -0.47858E-07   -0.73433E-07  3112   0.214E-02
   1 F= -.49260790E+03 E0= -.49260790E+03  d E =-.141687E-12
  in kB       0.20119    -0.20996     1.11772     0.02253    -0.05916     0.06808
  largest force 28.7 meV/Å
point 6
DAV:  14    -0.492608079014E+03   -0.57604E-07   -0.36077E-07  3000   0.129E-02
   1 F= -.49260808E+03 E0= -.49260808E+03  d E =-.199044E-12
  in kB       0.21178    -0.22545     1.12150     0.01567    -0.06732     0.03492
  largest force 4.9 meV/Å
point 7
DAV:  14    -0.492608066906E+03   -0.12605E-06   -0.72424E-07  2936   0.176E-02
   1 F= -.49260807E+03 E0= -.49260807E+03  d E =-.379312E-12
  in kB       0.22116    -0.27257     1.16159     0.03685    -0.10130     0.02852
  largest force 21.4 meV/Å
point 8
DAV:  14    -0.492607848692E+03   -0.11831E-06   -0.58685E-07  3080   0.182E-02
   1 F= -.49260785E+03 E0= -.49260785E+03  d E =-.100926E-11
  in kB       0.27924    -0.30845     1.26742     0.05470    -0.13512     0.03123
  largest force 32.9 meV/Å
point 9
DAV:  14    -0.492608061471E+03   -0.25779E-07   -0.20162E-07  2972   0.113E-02
   1 F= -.49260806E+03 E0= -.49260806E+03  d E =-.814470E-12
  in kB       0.22758    -0.26900     1.14389     0.03208    -0.07875     0.05444
  largest force 8.6 meV/Å
point 10
DAV:  14    -0.492608047242E+03   -0.34128E-07   -0.31875E-07  2832   0.121E-02
   1 F= -.49260805E+03 E0= -.49260805E+03  d E =-.770860E-12
  in kB       0.24141    -0.26643     1.13779     0.03562    -0.08460     0.04458
  largest force 21.2 meV/Å
point 11
DAV:  14    -0.492607967580E+03    0.18128E-07   -0.13215E-07  2880   0.926E-03
   1 F= -.49260797E+03 E0= -.49260797E+03  d E =-.838192E-12
  in kB       0.27408    -0.27047     1.15259     0.04066    -0.09677     0.01512
  largest force 15.3 meV/Å
point 12
DAV:  14    -0.492608067163E+03   -0.86256E-08   -0.22348E-07  2920   0.107E-02
   1 F= -.49260807E+03 E0= -.49260807E+03  d E =-.108819E-11
  in kB       0.24877    -0.27106     1.13935     0.03549    -0.08810     0.02697
  largest force 8.0 meV/Å
point 13
DAV:  14    -0.492608073555E+03   -0.39883E-07   -0.45223E-07  2868   0.120E-02
   1 F= -.49260807E+03 E0= -.49260807E+03  d E =-.110770E-11
  in kB       0.25607    -0.26690     1.14711     0.02548    -0.08399     0.02455
  largest force 21.1 meV/Å
point 14
DAV:  14    -0.492608019283E+03    0.11132E-06   -0.11393E-06  3156   0.181E-02
   1 F= -.49260802E+03 E0= -.49260802E+03  d E =-.961080E-12
  in kB       0.25638    -0.25917     1.13634     0.00652    -0.06829     0.02535
  largest force 26.3 meV/Å
point 15
DAV:  14    -0.492607917891E+03    0.61547E-07   -0.24528E-07  2968   0.109E-02
   1 F= -.49260792E+03 E0= -.49260792E+03  d E =-.549060E-12
  in kB       0.25002    -0.25647     1.10188    -0.02570    -0.04691    -0.00009
  largest force 19.4 meV/Å
point 16
DAV:  14    -0.492608039948E+03   -0.62686E-07   -0.50526E-07  2928   0.148E-02
   1 F= -.49260804E+03 E0= -.49260804E+03  d E =-.671870E-12
  in kB       0.27915    -0.24424     1.15687    -0.00210    -0.06734    -0.00489
  largest force 22.5 meV/Å
point 17
DAV:  11    -0.492608035843E+03    0.99515E-06   -0.14006E-06  4455   0.135E-02
   1 F= -.49260804E+03 E0= -.49260804E+03  d E =-.123876E-25
  in kB       0.19916    -0.32473     1.07250    -0.00062    -0.07296    -0.00244
  largest force 9.5 meV/Å
point 18
DAV:  10    -0.492608045969E+03   -0.40454E-06   -0.17214E-06  4605   0.130E-02
   1 F= -.49260805E+03 E0= -.49260805E+03  d E =-.120837E-18
  in kB       0.21720    -0.27803     1.12481     0.04363    -0.07136     0.02970
  largest force 13.1 meV/Å
point 19
DAV:  11    -0.492608041372E+03    0.68193E-06   -0.11504E-06  4215   0.119E-02
   1 F= -.49260804E+03 E0= -.49260804E+03  d E =-.218644E-12
  in kB       0.15495    -0.33995     1.05559     0.04258    -0.07567     0.03144
  largest force 12.6 meV/Å
point 20
DAV:  10    -0.492607802027E+03    0.43728E-06   -0.27009E-06  5760   0.192E-02
   1 F= -.49260780E+03 E0= -.49260780E+03  d E =-.693541E-28
  in kB       0.24309    -0.24608     1.11462     0.00414    -0.06516     0.05255
  largest force 19.1 meV/Å
point 21
DAV:  10    -0.492608101533E+03    0.81038E-06   -0.10005E-06  4605   0.167E-02
   1 F= -.49260810E+03 E0= -.49260810E+03  d E =-.251481E-25
  in kB       0.21686    -0.27355     1.11204     0.02980    -0.06075     0.03790
  largest force 8.2 meV/Å
point 22
DAV:   9    -0.492608059042E+03   -0.47955E-06   -0.94512E-06  8535   0.345E-02
   1 F= -.49260806E+03 E0= -.49260806E+03  d E =-.479019E-23
  in kB       0.24915    -0.22622     1.12147     0.00457    -0.05811     0.05237
  largest force 8.2 meV/Å
point 23
DAV:  14    -0.492608080537E+03   -0.59881E-08   -0.78797E-08  3630   0.486E-03
   1 F= -.49260808E+03 E0= -.49260808E+03  d E =-.324876E-21
  in kB       0.24624    -0.24756     1.12087     0.01059    -0.06844     0.03273
  largest force 4.1 meV/Å
point 24
DAV:  14    -0.492608080944E+03   -0.14243E-07   -0.97816E-08  3630   0.647E-03
   1 F= -.49260808E+03 E0= -.49260808E+03  d E =-.502598E-21
  in kB       0.22680    -0.27435     1.12970     0.03950    -0.07852     0.02178
  largest force 11.0 meV/Å
point 25
DAV:  14    -0.492608111259E+03    0.13897E-08   -0.10771E-07  3585   0.531E-03
   1 F= -.49260811E+03 E0= -.49260811E+03  d E =-.134797E-20
  in kB       0.23457    -0.24946     1.12390     0.02392    -0.06924     0.02962
  largest force 2.9 meV/Å
point 26
DAV:  14    -0.492608110947E+03   -0.20736E-08   -0.20346E-07  3630   0.802E-03
   1 F= -.49260811E+03 E0= -.49260811E+03  d E =-.152375E-20
  in kB       0.23650    -0.25335     1.12456     0.02508    -0.06746     0.03470
  largest force 7.2 meV/Å
point 27
DAV:  14    -0.492604144701E+03   -0.50699E-06   -0.77817E-06  6780   0.195E-02
   1 F= -.49260414E+03 E0= -.49260414E+03  d E =-.708448E-22
  in kB       0.37732    -0.23396     1.24848     0.01191    -0.00741     0.13028
  largest force 42.6 meV/Å
point 28
DAV:  14    -0.492608054772E+03   -0.47194E-06   -0.31855E-06  5820   0.197E-02
   1 F= -.49260805E+03 E0= -.49260805E+03  d E =-.122860E-20
  in kB       0.24660    -0.25541     1.14328     0.02936    -0.06763     0.03092
  largest force 12.1 meV/Å
point 29
DAV:  14    -0.492607792756E+03    0.34870E-07   -0.33936E-07  3630   0.770E-03
   1 F= -.49260779E+03 E0= -.49260779E+03  d E =-.744310E-21
  in kB       0.26180    -0.28021     1.16186     0.02350    -0.05740     0.02644
  largest force 20.1 meV/Å
point 30
DAV:  14    -0.492608034610E+03   -0.68430E-08   -0.28196E-07  3630   0.745E-03
   1 F= -.49260803E+03 E0= -.49260803E+03  d E =-.112291E-20
  in kB       0.25244    -0.26879     1.14408     0.01926    -0.06415     0.02366
  largest force 15.3 meV/Å
point 31
DAV:  14    -0.492608068793E+03   -0.78689E-08   -0.14726E-07  3615   0.584E-03
   1 F= -.49260807E+03 E0= -.49260807E+03  d E =-.132002E-20
  in kB       0.24279    -0.25864     1.13943     0.01955    -0.06289     0.02517
  largest force 10.3 meV/Å
point 32
DAV:  14    -0.492608044364E+03   -0.42128E-08   -0.79427E-08  3615   0.481E-03
   1 F= -.49260804E+03 E0= -.49260804E+03  d E =-.137886E-20
  in kB       0.23758    -0.26515     1.12636     0.01712    -0.06361     0.03242
  largest force 7.4 meV/Å
point 33
DAV:  14    -0.492608075869E+03   -0.17342E-07   -0.62899E-08  3630   0.560E-03
   1 F= -.49260808E+03 E0= -.49260808E+03  d E =-.132722E-20
  in kB       0.24170    -0.25752     1.13168     0.02347    -0.06173     0.02776
  largest force 6.1 meV/Å
point 34
DAV:  14    -0.492608050049E+03   -0.39443E-07   -0.19934E-07  3630   0.658E-03
   1 F= -.49260805E+03 E0= -.49260805E+03  d E =-.235271E-20
  in kB       0.23469    -0.25228     1.12456     0.04092    -0.05784     0.04149
  largest force 10.2 meV/Å
point 35
DAV:  14    -0.492608071761E+03   -0.19554E-07   -0.22513E-07  3315   0.840E-03
   1 F= -.49260807E+03 E0= -.49260807E+03  d E =-.167242E-20
  in kB       0.23240    -0.25077     1.12388     0.03427    -0.05823     0.03845
  largest force 11.8 meV/Å
point 36
DAV:  14    -0.492607994211E+03    0.19303E-07   -0.15070E-07  3630   0.664E-03
   1 F= -.49260799E+03 E0= -.49260799E+03  d E =-.268552E-20
  in kB       0.22471    -0.23848     1.11686     0.05286    -0.05347     0.06459
  largest force 13.9 meV/Å
point 37
DAV:  14    -0.492608111322E+03    0.11274E-06   -0.17281E-07  3630   0.962E-03
   1 F= -.49260811E+03 E0= -.49260811E+03  d E =-.216045E-20
  in kB       0.23029    -0.25318     1.11859     0.02483    -0.06854     0.02991
  largest force 5.5 meV/Å
point 38
DAV:  14    -0.492608111339E+03   -0.40600E-08   -0.26333E-08  3495   0.349E-03
   1 F= -.49260811E+03 E0= -.49260811E+03  d E =-.217221E-20
  in kB       0.23363    -0.25078     1.12226     0.02404    -0.06913     0.02930
  largest force 4.2 meV/Å
```

The last point's cell, positions and forces are:

```
  volume of cell :      733.46
      direct lattice vectors                 reciprocal lattice vectors
     6.001416300 -0.000620600  0.002500700     0.166630797 -0.068189379 -0.025232622
     2.916708300  7.127388000  0.000050200     0.000017846  0.140296607 -0.008010093
     2.997107500  0.978640500 17.147544900    -0.000024301  0.000009534  0.058321090

 POSITION                                       TOTAL-FORCE (eV/Angst)
 -----------------------------------------------------------------------------------
      2.83825      0.74687      1.29713        -0.000837      0.002389     -0.000688
      2.80075      3.47330      6.89848        -0.000407      0.000184      0.000144
      9.33214      4.94946     10.01296         0.000017      0.002381     -0.003428
      8.57592      6.04509     12.69641        -0.002999     -0.001425     -0.000755
      5.74972      7.49371     15.67160        -0.000033     -0.000234     -0.000054
      5.82544      2.11151      4.06858        -0.000343      0.000317     -0.000068
      7.26372      5.66663      0.66736         0.000283     -0.000265      0.000393
      7.57386      7.33624     10.34175         0.000274     -0.000322      0.000312
      4.18492      5.83342      7.38314         0.000176     -0.000306      0.000382
      7.30527      5.29924     15.11278         0.000041     -0.000161      0.000183
      4.33283      2.57493     16.32092         0.000391     -0.000207      0.000459
      4.36062      1.28163      6.23710         0.000051      0.000256      0.000494
      7.68648      2.58066      9.29603        -0.000070     -0.000019      0.000684
      4.30178      2.97519      1.95871         0.000215     -0.000157      0.000426
      7.39646      1.17764     13.48810         0.000453      0.000063      0.000404
      4.25635      7.04211      3.43055         0.000069      0.000022      0.000654
      4.40446      3.81402     12.43132         0.000150     -0.000208      0.000286
      7.30746      4.31587      4.73413         0.000267     -0.000035      0.000303
      5.85279      4.24573      8.55606         0.000997     -0.000139     -0.000102
      5.98061      5.52209     11.27653         0.001303     -0.002135     -0.000030
 -----------------------------------------------------------------------------------
    total drift:                               -0.017660      0.000118      0.001305
```

Strain 4 is ε₄ = 1.5%.

```
point 1
DAV:  18    -0.492605354010E+03   -0.78673E-06   -0.89899E-06  6736   0.187E-02
   1 F= -.49260535E+03 E0= -.49260535E+03  d E =-.103254E-19
  in kB      -0.37053    -1.14817     0.35310     0.02537    -2.05903     0.01561
  largest force 103.2 meV/Å
point 2
DAV:  13    -0.492608669744E+03   -0.64275E-06   -0.68185E-06  6328   0.400E-02
   1 F= -.49260867E+03 E0= -.49260867E+03  d E =-.234117E-15
  in kB      -1.07218    -0.98558    -0.77885    -0.04679    -0.77968     0.11216
  largest force 49.7 meV/Å
point 3
DAV:  14    -0.492609454059E+03    0.45551E-06   -0.74732E-06  5832   0.354E-02
   1 F= -.49260945E+03 E0= -.49260945E+03  d E =-.159256E-12
  in kB      -1.26451    -1.17241    -1.16436    -0.02268    -0.59548     0.05960
  largest force 31.7 meV/Å
point 4
DAV:  18    -0.492607236504E+03    0.10345E-06   -0.11105E-06  3372   0.206E-02
   1 F= -.49260724E+03 E0= -.49260724E+03  d E =-.595025E-27
  in kB      -0.85938    -0.97070    -0.67962     0.03372    -0.73114    -0.16581
  largest force 61.5 meV/Å
point 5
DAV:  17    -0.492609502704E+03    0.80958E-06   -0.46746E-06  5528   0.212E-02
   1 F= -.49260950E+03 E0= -.49260950E+03  d E =-.437524E-26
  in kB      -1.00316    -1.06416    -0.78213     0.04299    -0.84925    -0.02796
  largest force 16.7 meV/Å
point 6
DAV:  14    -0.492609562927E+03    0.75210E-06   -0.17724E-06  3616   0.227E-02
   1 F= -.49260956E+03 E0= -.49260956E+03  d E =-.346923E-26
  in kB      -1.04077    -1.05936    -0.76761     0.06152    -0.85701    -0.01433
  largest force 25.8 meV/Å
point 7
DAV:  15    -0.492608465151E+03    0.75342E-06   -0.28992E-06  4756   0.302E-02
   1 F= -.49260847E+03 E0= -.49260847E+03  d E =-.587693E-28
  in kB      -1.18050    -1.02260    -0.80411     0.04187    -0.80535     0.09097
  largest force 36.3 meV/Å
point 8
DAV:  16    -0.492609638101E+03   -0.51147E-06   -0.49741E-06  5264   0.222E-02
   1 F= -.49260964E+03 E0= -.49260964E+03  d E =-.792570E-27
  in kB      -1.06931    -1.02287    -0.82821     0.02258    -0.79130     0.05024
  largest force 17.9 meV/Å
point 9
DAV:  14    -0.492609536291E+03   -0.58622E-07   -0.10423E-06  3608   0.204E-02
   1 F= -.49260954E+03 E0= -.49260954E+03  d E =-.158693E-26
  in kB      -1.14280    -1.07488    -0.93563    -0.02115    -0.76135     0.05968
  largest force 15.4 meV/Å
point 10
DAV:  14    -0.492609683451E+03    0.21507E-06   -0.29037E-06  3984   0.235E-02
   1 F= -.49260968E+03 E0= -.49260968E+03  d E =-.194560E-26
  in kB      -1.08986    -1.06279    -0.82640     0.03072    -0.82173     0.02665
  largest force 21.9 meV/Å
point 11
DAV:  14    -0.492609600068E+03    0.87774E-07   -0.67546E-07  2936   0.162E-02
   1 F= -.49260960E+03 E0= -.49260960E+03  d E =-.507085E-26
  in kB      -1.02509    -1.06282    -0.73497     0.06437    -0.86952    -0.04246
  largest force 11.2 meV/Å
point 12
DAV:  14    -0.492609680500E+03   -0.49989E-07   -0.63179E-07  2824   0.167E-02
   1 F= -.49260968E+03 E0= -.49260968E+03  d E =-.228971E-26
  in kB      -1.06777    -1.06359    -0.81285     0.04096    -0.81689    -0.00279
  largest force 36.5 meV/Å
point 13
DAV:  14    -0.492609671169E+03   -0.61344E-07   -0.56838E-07  2848   0.186E-02
   1 F= -.49260967E+03 E0= -.49260967E+03  d E =-.990796E-27
  in kB      -1.09954    -1.06301    -0.88292     0.01960    -0.77219     0.01698
  largest force 22.3 meV/Å
point 14
DAV:  14    -0.492609640162E+03   -0.22250E-07   -0.20619E-07  2876   0.939E-03
   1 F= -.49260964E+03 E0= -.49260964E+03  d E =-.198173E-27
  in kB      -1.08777    -1.01659    -0.88316    -0.00882    -0.76708     0.05933
  largest force 11.3 meV/Å
point 15
DAV:  14    -0.492609602012E+03   -0.23669E-07   -0.24926E-07  2984   0.110E-02
   1 F= -.49260960E+03 E0= -.49260960E+03  d E =-.229853E-27
  in kB      -1.07434    -1.02228    -0.81340    -0.01323    -0.84392     0.06733
  largest force 21.7 meV/Å
point 16
DAV:  13    -0.492609601601E+03   -0.57447E-07   -0.60424E-07  3630   0.131E-02
   1 F= -.49260960E+03 E0= -.49260960E+03  d E =-.134358E-30
  in kB      -1.10838    -1.05733    -0.84861    -0.01248    -0.84640     0.06897
  largest force 18.8 meV/Å
point 17
DAV:  10    -0.492609552624E+03    0.71380E-06   -0.24596E-06  5295   0.193E-02
   1 F= -.49260955E+03 E0= -.49260955E+03  d E =-.579204E-29
  in kB      -1.12292    -1.05881    -0.86384    -0.01324    -0.80570    -0.00073
  largest force 17.8 meV/Å
point 18
DAV:  10    -0.492609621357E+03    0.99140E-06   -0.23735E-06  5115   0.195E-02
   1 F= -.49260962E+03 E0= -.49260962E+03  d E =-.550074E-28
  in kB      -1.12673    -1.07603    -0.87671     0.04288    -0.78342    -0.00651
  largest force 12.4 meV/Å
point 19
DAV:   8    -0.492609637608E+03    0.29867E-06   -0.12395E-06  4200   0.200E-02
   1 F= -.49260964E+03 E0= -.49260964E+03  d E =-.712670E-27
  in kB      -1.07815    -1.04548    -0.84607     0.02320    -0.81429     0.02181
  largest force 13.2 meV/Å
point 20
DAV:  14    -0.492609574353E+03    0.15913E-07   -0.24398E-07  3630   0.788E-03
   1 F= -.49260957E+03 E0= -.49260957E+03  d E =-.838500E-25
  in kB      -1.08586    -1.00773    -0.83947     0.00162    -0.84281     0.07123
  largest force 13.4 meV/Å
point 21
DAV:  14    -0.492609682602E+03   -0.22359E-07   -0.29220E-07  3630   0.101E-02
   1 F= -.49260968E+03 E0= -.49260968E+03  d E =-.760709E-23
  in kB      -1.09771    -1.03535    -0.86250     0.01379    -0.81117     0.03586
  largest force 18.9 meV/Å
point 22
DAV:  14    -0.492609688521E+03   -0.36380E-10   -0.99482E-08  3585   0.488E-03
   1 F= -.49260969E+03 E0= -.49260969E+03  d E =-.193514E-21
  in kB      -1.10158    -1.04330    -0.85471     0.01199    -0.81045     0.01067
  largest force 12.1 meV/Å
point 23
DAV:  14    -0.492609732149E+03    0.15229E-07   -0.19180E-07  3615   0.878E-03
   1 F= -.49260973E+03 E0= -.49260973E+03  d E =-.115947E-20
  in kB      -1.09665    -1.03684    -0.83940     0.02963    -0.81388     0.01417
  largest force 7.5 meV/Å
point 24
DAV:  14    -0.492609594622E+03   -0.33739E-07   -0.37828E-07  3630   0.889E-03
   1 F= -.49260959E+03 E0= -.49260959E+03  d E =-.130941E-20
  in kB      -1.08068    -1.04308    -0.82031     0.03810    -0.81814     0.04021
  largest force 14.9 meV/Å
point 25
DAV:  14    -0.492609730873E+03   -0.29722E-07   -0.38547E-07  3630   0.908E-03
   1 F= -.49260973E+03 E0= -.49260973E+03  d E =-.557351E-20
  in kB      -1.08704    -1.04049    -0.84092     0.01999    -0.81194     0.03044
  largest force 19.2 meV/Å
point 26
DAV:  14    -0.492609701291E+03   -0.66466E-08   -0.11155E-07  3615   0.671E-03
   1 F= -.49260970E+03 E0= -.49260970E+03  d E =-.107577E-19
  in kB      -1.07432    -1.04645    -0.84067     0.00478    -0.81109     0.03840
  largest force 9.6 meV/Å
point 27
DAV:  14    -0.492609702187E+03   -0.54570E-10   -0.79454E-08  3630   0.500E-03
   1 F= -.49260970E+03 E0= -.49260970E+03  d E =-.166997E-19
  in kB      -1.10906    -1.04060    -0.83889     0.04274    -0.81221     0.01172
  largest force 11.0 meV/Å
point 28
DAV:  14    -0.492609737284E+03   -0.11078E-07   -0.66673E-08  3525   0.463E-03
   1 F= -.49260974E+03 E0= -.49260974E+03  d E =-.144227E-19
  in kB      -1.09234    -1.04211    -0.84671     0.01991    -0.81158     0.01435
  largest force 3.8 meV/Å
point 29
DAV:  14    -0.492609737310E+03   -0.13461E-08   -0.13959E-08  2955   0.211E-03
   1 F= -.49260974E+03 E0= -.49260974E+03  d E =-.150445E-19
  in kB      -1.09122    -1.04138    -0.84590     0.01979    -0.81160     0.01442
  largest force 4.1 meV/Å
```

The last point's cell, positions and forces are:

```
  volume of cell :      740.83
      direct lattice vectors                 reciprocal lattice vectors
     6.001416300 -0.000601700  0.002521300     0.166630796 -0.068005852 -0.024470252
     2.916708300  7.127388400  0.053506100     0.000017847  0.140363976 -0.008982722
     2.997107500  1.108546100 17.328092200    -0.000024300 -0.000423524  0.057741055

 POSITION                                       TOTAL-FORCE (eV/Angst)
 -----------------------------------------------------------------------------------
      2.83781      0.75809      1.31666         0.000234      0.000621     -0.001184
      2.81264      3.53988      6.98986        -0.001835      0.002661     -0.001170
      9.33935      5.02767     10.15599         0.001798      0.001800      0.000290
      8.57202      6.12397     12.87205         0.002650      0.000463      0.003070
      5.74742      7.60415     15.88042        -0.000240      0.000001     -0.000250
      5.82454      2.14770      4.12890        -0.000233     -0.000466     -0.000101
      7.26073      5.66826      0.70558        -0.000350     -0.000239     -0.000198
      7.58769      7.41223     10.50696        -0.000041     -0.000418      0.000036
      4.17795      5.90374      7.51379         0.000162     -0.000190     -0.000221
      7.29929      5.40966     15.30135        -0.000061     -0.000246      0.000661
      4.32711      2.68433     16.49480        -0.000310     -0.000248      0.000047
      4.35658      1.33532      6.30392        -0.000560      0.000126     -0.000142
      7.69807      2.66371      9.40636        -0.000086     -0.000637     -0.000358
      4.30055      2.99207      2.00909        -0.000194     -0.000192     -0.000077
      7.39433      1.26294     13.63290        -0.000259     -0.000979     -0.000041
      4.25002      7.07839      3.52549        -0.000310     -0.000417      0.000277
      4.40041      3.89868     12.57993        -0.000306      0.000041      0.000015
      7.30126      4.35234      4.81260        -0.000523      0.000060     -0.000490
      5.85532      4.32812      8.68847         0.000569     -0.000357     -0.000400
      5.98678      5.59621     11.42429        -0.000104     -0.001386      0.000234
 -----------------------------------------------------------------------------------
    total drift:                               -0.000388      0.012809      0.010345
```

Strain 4 reversed is ε₄ = −1.5%.

```
point 1
DAV:  18    -0.492605154891E+03   -0.27529E-06   -0.73484E-06  6740   0.187E-02
   1 F= -.49260515E+03 E0= -.49260515E+03  d E =-.336857E-28
  in kB      -1.93410    -1.36236    -2.70841    -0.01867     2.06235     0.00483
  largest force 100.5 meV/Å
point 2
DAV:  12    -0.492608968647E+03    0.61991E-07   -0.87613E-07  3952   0.156E-02
   1 F= -.49260897E+03 E0= -.49260897E+03  d E =-.141171E-19
  in kB      -0.79438    -0.79396    -0.85310    -0.03814     0.79482     0.06390
  largest force 84.0 meV/Å
point 3
DAV:  19    -0.492607674767E+03    0.21078E-06   -0.69437E-07  3104   0.190E-02
   1 F= -.49260767E+03 E0= -.49260767E+03  d E =-.414740E-16
  in kB      -0.13815    -0.51235    -0.00821     0.01133     0.23353    -0.02099
  largest force 50.5 meV/Å
point 4
DAV:  17    -0.492609261137E+03   -0.32322E-06   -0.42410E-06  5008   0.226E-02
   1 F= -.49260926E+03 E0= -.49260926E+03  d E =-.524933E-16
  in kB      -0.76459    -0.76365    -0.87949     0.00764     0.83360    -0.01082
  largest force 16.3 meV/Å
point 5
DAV:  15    -0.492609339964E+03   -0.16956E-06   -0.91593E-06  6592   0.252E-02
   1 F= -.49260934E+03 E0= -.49260934E+03  d E =-.193421E-15
  in kB      -0.75306    -0.81517    -0.90710     0.02574     0.84980     0.01006
  largest force 10.4 meV/Å
point 6
DAV:  14    -0.492609322083E+03   -0.33844E-07   -0.55692E-07  3136   0.200E-02
   1 F= -.49260932E+03 E0= -.49260932E+03  d E =-.158529E-15
  in kB      -0.75716    -0.80552    -0.89499     0.00683     0.80958     0.03232
  largest force 25.2 meV/Å
point 7
DAV:  18    -0.492607732253E+03    0.54157E-06   -0.22767E-06  4224   0.190E-02
   1 F= -.49260773E+03 E0= -.49260773E+03  d E =-.853221E-16
  in kB      -0.64308    -0.58768    -0.66796    -0.02170     0.65729     0.13107
  largest force 33.7 meV/Å
point 8
DAV:  15    -0.492609394254E+03    0.16538E-07   -0.80182E-06  6460   0.292E-02
   1 F= -.49260939E+03 E0= -.49260939E+03  d E =-.188740E-15
  in kB      -0.73546    -0.72837    -0.85795     0.01657     0.80267     0.03758
  largest force 20.5 meV/Å
point 9
DAV:  14    -0.492609373654E+03    0.17641E-07   -0.10802E-06  3476   0.216E-02
   1 F= -.49260937E+03 E0= -.49260937E+03  d E =-.155539E-15
  in kB      -0.80752    -0.77009    -0.91067     0.04015     0.80133     0.04630
  largest force 20.8 meV/Å
point 10
DAV:  15    -0.492608587322E+03   -0.31246E-06   -0.26730E-06  4360   0.229E-02
   1 F= -.49260859E+03 E0= -.49260859E+03  d E =-.625084E-16
  in kB      -0.88911    -0.79347    -0.96072     0.13154     0.81916     0.12198
  largest force 18.1 meV/Å
point 11
DAV:  15    -0.492609310094E+03    0.71606E-07   -0.71473E-06  5856   0.279E-02
   1 F= -.49260931E+03 E0= -.49260931E+03  d E =-.128197E-15
  in kB      -0.80644    -0.73678    -0.92712     0.05811     0.83256     0.07967
  largest force 25.6 meV/Å
point 12
DAV:  14    -0.492609422782E+03   -0.79701E-07   -0.25334E-07  2888   0.114E-02
   1 F= -.49260942E+03 E0= -.49260942E+03  d E =-.152370E-15
  in kB      -0.84167    -0.77544    -0.97311     0.04439     0.83761     0.06732
  largest force 7.0 meV/Å
point 13
DAV:  14    -0.492609463556E+03   -0.92186E-08   -0.16665E-07  2872   0.941E-03
   1 F= -.49260946E+03 E0= -.49260946E+03  d E =-.185024E-15
  in kB      -0.84907    -0.78669    -0.97812     0.04652     0.84503     0.06033
  largest force 4.6 meV/Å
point 14
DAV:  14    -0.492609463658E+03   -0.19863E-08   -0.25107E-08  2796   0.333E-03
   1 F= -.49260946E+03 E0= -.49260946E+03  d E =-.184564E-15
  in kB      -0.84857    -0.78675    -0.97778     0.04643     0.84496     0.06012
  largest force 4.6 meV/Å
```

The last point's cell, positions and forces are:

```
  volume of cell :      740.83
      direct lattice vectors                 reciprocal lattice vectors
     6.001416300 -0.000639500  0.002530700     0.166630798 -0.068380578 -0.025493150
     2.916708300  7.127387600 -0.053404700     0.000017845  0.140245021 -0.006878154
     2.997107500  0.848734900 17.313412600    -0.000024301  0.000442593  0.057741198

 POSITION                                       TOTAL-FORCE (eV/Angst)
 -----------------------------------------------------------------------------------
      2.83023      0.73496      1.30511        -0.003426     -0.001674     -0.002524
      2.78094      3.43691      6.93525         0.003195     -0.000228      0.002093
      9.34316      4.86421     10.07948         0.001022      0.003621      0.000986
      8.56450      5.94439     12.78076        -0.003280     -0.000349      0.000919
      5.74618      7.37202     15.77175        -0.000386     -0.000791      0.000459
      5.82067      2.08655      4.09453        -0.000988     -0.000147     -0.000266
      7.27212      5.66553      0.60941         0.000860      0.000250     -0.001473
      7.57536      7.24031     10.41699         0.000254     -0.002063      0.000723
      4.18802      5.77833      7.44011        -0.000639     -0.000080     -0.000331
      7.30574      5.18157     15.20447         0.000369      0.000169     -0.000698
      4.34044      2.44657     16.47323         0.000893      0.000308      0.001489
      4.36585      1.25428      6.27143         0.000248      0.000222     -0.001080
      7.68678      2.51575      9.34609        -0.000257      0.000903     -0.001188
      4.31074      2.95398      1.97341         0.000681      0.000827      0.000927
      7.39681      1.06457     13.63958         0.000639     -0.000043      0.000619
      4.26152      7.02214      3.40591        -0.000142      0.000199     -0.000328
      4.40194      3.72022     12.51035         0.001150     -0.000926     -0.000337
      7.30781      4.28955      4.75738         0.000057      0.000813      0.000020
      5.85139      4.18399      8.61209         0.000119     -0.002302      0.000999
      5.97966      5.42741     11.35486        -0.000370      0.001293     -0.001009
 -----------------------------------------------------------------------------------
    total drift:                               -0.000462      0.000070      0.005833
```

Strain 5 is ε₅ = 1.5%.

```
point 1
DAV:  20    -0.492600404412E+03    0.62348E-06   -0.66082E-07  3680   0.189E-02
   1 F= -.49260040E+03 E0= -.49260040E+03  d E =-.291109E-26
  in kB      -1.12696    -1.02388    -0.96532     0.64561    -0.00233    -3.47793
  largest force 179.9 meV/Å
point 2
DAV:  14    -0.492607547819E+03    0.54522E-07   -0.18262E-06  3920   0.171E-02
   1 F= -.49260755E+03 E0= -.49260755E+03  d E =-.685959E-17
  in kB      -0.96531    -0.90928    -0.81097     0.01651     0.00643    -1.40681
  largest force 18.8 meV/Å
point 3
DAV:  15    -0.492607070230E+03    0.27514E-06   -0.15497E-06  4080   0.238E-02
   1 F= -.49260707E+03 E0= -.49260707E+03  d E =-.411095E-14
  in kB      -0.90897    -0.86268    -0.76666    -0.09434     0.02090    -1.36395
  largest force 22.4 meV/Å
point 4
DAV:  17    -0.492607611416E+03   -0.34138E-06   -0.53577E-07  3120   0.136E-02
   1 F= -.49260761E+03 E0= -.49260761E+03  d E =-.109497E-12
  in kB      -0.87405    -0.83030    -0.73872    -0.00111     0.02315    -1.47854
  largest force 15.8 meV/Å
point 5
DAV:  15    -0.492607444435E+03   -0.14268E-06   -0.64095E-07  2928   0.129E-02
   1 F= -.49260744E+03 E0= -.49260744E+03  d E =-.241253E-12
  in kB      -0.95375    -0.95272    -0.84253    -0.03867     0.03408    -1.53849
  largest force 25.4 meV/Å
point 6
DAV:  14    -0.492607615510E+03   -0.37129E-06   -0.57800E-07  2924   0.167E-02
   1 F= -.49260762E+03 E0= -.49260762E+03  d E =-.398569E-12
  in kB      -0.92673    -0.89473    -0.79460    -0.01319     0.02298    -1.48256
  largest force 8.6 meV/Å
point 7
DAV:  14    -0.492607640524E+03   -0.24036E-07   -0.43624E-07  2968   0.162E-02
   1 F= -.49260764E+03 E0= -.49260764E+03  d E =-.625813E-12
  in kB      -0.98025    -0.90836    -0.84181     0.00065     0.02925    -1.46017
  largest force 14.0 meV/Å
point 8
DAV:  14    -0.492607521452E+03   -0.11667E-07   -0.65976E-07  3200   0.189E-02
   1 F= -.49260752E+03 E0= -.49260752E+03  d E =-.709353E-12
  in kB      -1.01041    -0.91502    -0.86724     0.02108     0.02993    -1.41497
  largest force 12.8 meV/Å
point 9
DAV:  15    -0.492607654443E+03   -0.16910E-06   -0.13314E-06  3372   0.210E-02
   1 F= -.49260765E+03 E0= -.49260765E+03  d E =-.523020E-12
  in kB      -0.97286    -0.90918    -0.82087     0.00530     0.02296    -1.42369
  largest force 10.5 meV/Å
point 10
DAV:  14    -0.492607656875E+03   -0.34775E-07   -0.25564E-07  2888   0.114E-02
   1 F= -.49260766E+03 E0= -.49260766E+03  d E =-.501113E-12
  in kB      -0.97975    -0.92566    -0.80738     0.01496     0.01289    -1.39951
  largest force 15.0 meV/Å
point 11
DAV:  14    -0.492607609235E+03   -0.34383E-07   -0.48820E-07  2968   0.159E-02
   1 F= -.49260761E+03 E0= -.49260761E+03  d E =-.694781E-12
  in kB      -0.97810    -0.92997    -0.78309     0.03014     0.00685    -1.39648
  largest force 18.0 meV/Å
point 12
DAV:  14    -0.492607451463E+03    0.83732E-07   -0.81321E-07  3280   0.163E-02
   1 F= -.49260745E+03 E0= -.49260745E+03  d E =-.252569E-30
  in kB      -0.98397    -0.90678    -0.78690     0.06363     0.01127    -1.44663
  largest force 14.6 meV/Å
point 13
DAV:  14    -0.492607629142E+03   -0.20824E-07   -0.31578E-07  2856   0.137E-02
   1 F= -.49260763E+03 E0= -.49260763E+03  d E =-.993576E-12
  in kB      -0.98030    -0.90475    -0.81127     0.04116     0.02000    -1.42168
  largest force 20.2 meV/Å
point 14
DAV:  14    -0.492607658537E+03    0.43874E-08   -0.19179E-07  2860   0.973E-03
   1 F= -.49260766E+03 E0= -.49260766E+03  d E =-.230769E-30
  in kB      -0.98622    -0.88263    -0.85612     0.03242     0.03972    -1.43904
  largest force 14.5 meV/Å
point 15
DAV:  14    -0.492607575354E+03    0.12547E-07   -0.31167E-07  3048   0.124E-02
   1 F= -.49260758E+03 E0= -.49260758E+03  d E =-.989805E-12
  in kB      -0.97776    -0.90472    -0.82736    -0.01084     0.02211    -1.33182
  largest force 12.8 meV/Å
point 16
DAV:  14    -0.492607689067E+03   -0.20642E-07   -0.34433E-07  2920   0.124E-02
   1 F= -.49260769E+03 E0= -.49260769E+03  d E =-.841933E-12
  in kB      -0.98657    -0.89909    -0.83986     0.01631     0.02484    -1.40426
  largest force 13.7 meV/Å
point 17
DAV:  13    -0.492607688604E+03    0.31188E-07   -0.62719E-07  3630   0.136E-02
   1 F= -.49260769E+03 E0= -.49260769E+03  d E =-.917690E-25
  in kB      -1.02685    -0.94040    -0.88366     0.01695     0.02314    -1.40409
  largest force 4.8 meV/Å
point 18
DAV:  10    -0.492607659415E+03    0.18713E-06   -0.72738E-07  3630   0.169E-02
   1 F= -.49260766E+03 E0= -.49260766E+03  d E =-.114034E-23
  in kB      -0.99505    -0.90177    -0.81148     0.03447     0.01702    -1.39913
  largest force 15.0 meV/Å
point 19
DAV:  10    -0.492607590581E+03    0.77671E-06   -0.71357E-06  7950   0.228E-02
   1 F= -.49260759E+03 E0= -.49260759E+03  d E =-.154976E-23
  in kB      -1.03293    -0.93424    -0.82930     0.04647     0.01462    -1.41128
  largest force 13.6 meV/Å
point 20
DAV:   9    -0.492607705034E+03   -0.68607E-06   -0.99047E-06  8175   0.532E-02
   1 F= -.49260771E+03 E0= -.49260771E+03  d E =-.391311E-23
  in kB      -1.00812    -0.90843    -0.84939     0.04445     0.02919    -1.39656
  largest force 20.2 meV/Å
point 21
DAV:  14    -0.492607667408E+03   -0.60463E-08   -0.68287E-08  3630   0.515E-03
   1 F= -.49260767E+03 E0= -.49260767E+03  d E =-.459482E-23
  in kB      -0.99559    -0.87606    -0.86489     0.04916     0.04440    -1.38938
  largest force 13.2 meV/Å
point 22
DAV:  14    -0.492607709960E+03   -0.72614E-08   -0.78836E-08  3630   0.469E-03
   1 F= -.49260771E+03 E0= -.49260771E+03  d E =-.700659E-23
  in kB      -0.99851    -0.90797    -0.83355     0.03097     0.01869    -1.40242
  largest force 7.8 meV/Å
point 23
DAV:  14    -0.492607675119E+03   -0.98771E-08   -0.13589E-07  3630   0.686E-03
   1 F= -.49260768E+03 E0= -.49260768E+03  d E =-.115557E-22
  in kB      -0.99125    -0.93712    -0.81198     0.01823    -0.00440    -1.39295
  largest force 8.4 meV/Å
point 24
DAV:  14    -0.492607710511E+03   -0.78362E-08   -0.71769E-08  3630   0.468E-03
   1 F= -.49260771E+03 E0= -.49260771E+03  d E =-.113645E-22
  in kB      -0.99048    -0.91452    -0.83447     0.02619     0.01455    -1.39152
  largest force 7.4 meV/Å
point 25
DAV:  14    -0.492607638693E+03    0.64381E-07   -0.14656E-07  3630   0.577E-03
   1 F= -.49260764E+03 E0= -.49260764E+03  d E =-.541733E-23
  in kB      -1.00765    -0.86926    -0.86922     0.04631     0.05043    -1.40247
  largest force 11.9 meV/Å
point 26
DAV:  14    -0.492607720361E+03    0.81818E-08   -0.72184E-08  3630   0.478E-03
   1 F= -.49260772E+03 E0= -.49260772E+03  d E =-.104222E-22
  in kB      -0.99539    -0.90929    -0.83779     0.02147     0.01890    -1.40849
  largest force 2.8 meV/Å
point 27
DAV:  14    -0.492607720350E+03   -0.42564E-08   -0.41497E-08  3345   0.320E-03
   1 F= -.49260772E+03 E0= -.49260772E+03  d E =-.106411E-22
  in kB      -0.99497    -0.90856    -0.83750     0.02197     0.01887    -1.40795
  largest force 6.5 meV/Å
```

The last point's cell, positions and forces are:

```
  volume of cell :      740.83
      direct lattice vectors                 reciprocal lattice vectors
     6.001435200 -0.000620600  0.047536600     0.166827535 -0.068189380 -0.026231502
     2.916708700  7.127388000  0.021926000     0.000077325  0.140296607 -0.007930572
     3.127013100  0.978640500 17.343230700    -0.000457361  0.000009534  0.057741309

 POSITION                                       TOTAL-FORCE (eV/Angst)
 -----------------------------------------------------------------------------------
      2.83787      0.75264      1.31519        -0.000177      0.000012      0.000304
      2.82521      3.49116      6.96835        -0.002136      0.000565      0.000500
      9.42489      4.94163     10.20381         0.001516      0.002040      0.003953
      8.67561      6.05262     12.87807        -0.001775      0.001758     -0.006006
      5.86869      7.49109     15.86767         0.000184     -0.000126     -0.000435
      5.84502      2.11337      4.15174         0.000361      0.000218      0.000364
      7.26087      5.66383      0.71920         0.000168     -0.000004      0.000165
      7.67224      7.33775     10.52589         0.000492     -0.000584      0.001590
      4.24548      5.82189      7.50417         0.000028     -0.000321     -0.000037
      7.42157      5.29576     15.30333        -0.000544     -0.000818      0.000854
      4.45785      2.56500     16.51376         0.000157     -0.000197     -0.000460
      4.39169      1.29055      6.33071         0.000141     -0.000300     -0.000223
      7.76260      2.59862      9.44715        -0.000137     -0.000387      0.000345
      4.32609      2.96565      2.02993         0.000227      0.000048     -0.000008
      7.51299      1.16769     13.70282        -0.000026     -0.001134     -0.000400
      4.27774      7.04386      3.49370         0.000203     -0.000039     -0.000351
      4.49597      3.80691     12.58120         0.000441     -0.000727     -0.000546
      7.33222      4.31433      4.82918         0.000272     -0.000480      0.000352
      5.92303      4.25479      8.69531        -0.000165      0.000469     -0.000507
      6.07434      5.51620     11.43459         0.000768      0.000006      0.000548
 -----------------------------------------------------------------------------------
    total drift:                               -0.005763      0.002642     -0.009499
```

Strain 5 reversed is ε₅ = −1.5%.

```
point 1
DAV:  23    -0.492600219218E+03   -0.57275E-06   -0.13291E-06  3880   0.123E-02
   1 F= -.49260022E+03 E0= -.49260022E+03  d E =-.441911E-18
  in kB      -0.86481    -1.10365    -0.97900    -0.63605    -0.01217     3.49884
  largest force 181.0 meV/Å
point 2
DAV:  13    -0.492606915494E+03   -0.29867E-06   -0.52428E-06  5648   0.252E-02
   1 F= -.49260692E+03 E0= -.49260692E+03  d E =-.124531E-13
  in kB      -0.87495    -0.96688    -0.88092     0.00674    -0.00396     1.41430
  largest force 13.3 meV/Å
point 3
DAV:  13    -0.492607096237E+03   -0.20514E-06   -0.93062E-07  3424   0.189E-02
   1 F= -.49260710E+03 E0= -.49260710E+03  d E =-.760265E-13
  in kB      -0.89641    -0.97502    -0.89417     0.07121     0.02622     1.48634
  largest force 21.0 meV/Å
point 4
DAV:  12    -0.492607043955E+03   -0.52201E-06   -0.41316E-06  4904   0.187E-02
   1 F= -.49260704E+03 E0= -.49260704E+03  d E =-.188790E-12
  in kB      -0.87170    -0.91780    -0.90817     0.01908     0.05098     1.52073
  largest force 17.9 meV/Å
point 5
DAV:  14    -0.492607115095E+03    0.63519E-08   -0.36431E-07  3232   0.121E-02
   1 F= -.49260712E+03 E0= -.49260712E+03  d E =-.256986E-12
  in kB      -0.87766    -0.95908    -0.88329     0.00155     0.03718     1.52945
  largest force 14.0 meV/Å
point 6
DAV:  14    -0.492606886819E+03   -0.32691E-07   -0.25023E-06  4512   0.228E-02
   1 F= -.49260689E+03 E0= -.49260689E+03  d E =-.994963E-13
  in kB      -0.90492    -0.94821    -0.87502     0.00490     0.02545     1.49257
  largest force 16.8 meV/Å
point 7
DAV:  14    -0.492607172077E+03    0.40580E-06   -0.39217E-06  4908   0.278E-02
   1 F= -.49260717E+03 E0= -.49260717E+03  d E =-.187361E-12
  in kB      -0.82929    -0.86826    -0.82746     0.02682     0.03848     1.50260
  largest force 6.6 meV/Å
point 8
DAV:  14    -0.492607182264E+03   -0.27780E-07   -0.32358E-07  2984   0.122E-02
   1 F= -.49260718E+03 E0= -.49260718E+03  d E =-.129546E-12
  in kB      -0.89641    -0.92495    -0.88076     0.05414     0.03202     1.45561
  largest force 23.6 meV/Å
point 9
DAV:  14    -0.492607091199E+03   -0.79104E-07   -0.66431E-07  3120   0.139E-02
   1 F= -.49260709E+03 E0= -.49260709E+03  d E =-.116719E-12
  in kB      -0.89773    -0.91933    -0.85755     0.06333     0.02657     1.41624
  largest force 31.3 meV/Å
point 10
DAV:  14    -0.492607224928E+03    0.54391E-07   -0.39408E-07  3112   0.158E-02
   1 F= -.49260722E+03 E0= -.49260722E+03  d E =-.214256E-12
  in kB      -0.90236    -0.93772    -0.88715     0.03801     0.03021     1.48339
  largest force 13.4 meV/Å
point 11
DAV:  14    -0.492607226093E+03   -0.96006E-08   -0.23518E-07  2816   0.122E-02
   1 F= -.49260723E+03 E0= -.49260723E+03  d E =-.228987E-12
  in kB      -0.88594    -0.93486    -0.87620     0.01866     0.02737     1.48936
  largest force 11.8 meV/Å
point 12
DAV:  14    -0.492607238773E+03    0.38672E-08   -0.18528E-07  2816   0.992E-03
   1 F= -.49260724E+03 E0= -.49260724E+03  d E =-.179430E-12
  in kB      -0.88583    -0.92390    -0.87334     0.02821     0.02354     1.47741
  largest force 6.8 meV/Å
point 13
DAV:  14    -0.492607216179E+03   -0.13446E-07   -0.43452E-07  2820   0.141E-02
   1 F= -.49260722E+03 E0= -.49260722E+03  d E =-.148748E-12
  in kB      -0.88170    -0.92039    -0.86942     0.02105     0.02624     1.47260
  largest force 20.9 meV/Å
point 14
DAV:  14    -0.492606999991E+03   -0.22246E-06   -0.10040E-06  3624   0.153E-02
   1 F= -.49260700E+03 E0= -.49260700E+03  d E =-.132014E-12
  in kB      -0.79715    -0.85974    -0.78756     0.00078     0.02624     1.46761
  largest force 24.4 meV/Å
point 15
DAV:  14    -0.492607203379E+03   -0.64494E-07   -0.37673E-07  3040   0.141E-02
   1 F= -.49260720E+03 E0= -.49260720E+03  d E =-.166669E-12
  in kB      -0.84527    -0.90213    -0.83487     0.00656     0.02370     1.48265
  largest force 4.9 meV/Å
point 16
DAV:  14    -0.492607203864E+03   -0.10732E-07   -0.14929E-07  2704   0.836E-03
   1 F= -.49260720E+03 E0= -.49260720E+03  d E =-.166777E-12
  in kB      -0.87685    -0.93364    -0.86680     0.00732     0.02356     1.48327
  largest force 18.0 meV/Å
```

The last point's cell, positions and forces are:

```
  volume of cell :      740.83
      direct lattice vectors                 reciprocal lattice vectors
     6.001397400 -0.000620600 -0.042484600     0.166452807 -0.068189378 -0.023731900
     2.916707900  7.127388000 -0.021824600    -0.000041632  0.140296607 -0.007930304
     2.867201900  0.978640500 17.298274100     0.000408756  0.000009534  0.057740944

 POSITION                                       TOTAL-FORCE (eV/Angst)
 -----------------------------------------------------------------------------------
      2.82334      0.74288      1.29539        -0.000208      0.000606     -0.000700
      2.76544      3.48408      6.95068         0.000199      0.001185      0.000162
      9.26527      4.95909     10.03313        -0.004388     -0.017300     -0.002392
      8.45997      6.01345     12.78237         0.003442     -0.000029      0.012793
      5.62193      7.48494     15.78620         0.000912      0.000195     -0.000786
      5.79930      2.12047      4.07018        -0.000242      0.000329      0.002173
      7.26996      5.67240      0.59853         0.000401      0.000764     -0.000719
      7.49291      7.31165     10.40149        -0.000356      0.002179     -0.000134
      4.12335      5.85650      7.44853         0.000742      0.001301     -0.001399
      7.18148      5.29505     15.20854         0.000522      0.001446     -0.000197
      4.20387      2.56971     16.45041         0.000589      0.000936      0.000671
      4.33293      1.29933      6.24531         0.000155      0.001310     -0.000199
      7.62839      2.58205      9.30519         0.001939      0.003487      0.000724
      4.28236      2.97998      1.95261        -0.000032      0.000890     -0.000319
      7.27587      1.15805     13.57087         0.000508      0.001622      0.000467
      4.23602      7.05869      3.43580        -0.000470      0.000566      0.000427
      4.30581      3.81026     12.51062         0.000483      0.001254      0.000047
      7.27470      4.32923      4.73690         0.000084      0.000726      0.000404
      5.78823      4.25592      8.60538        -0.000035     -0.001596     -0.004204
      5.89662      5.50160     11.34766        -0.004245      0.000132     -0.006817
 -----------------------------------------------------------------------------------
    total drift:                               -0.006721     -0.008556     -0.001513
```

Strain 6 is ε₆ = 1.5%.

```
point 1
DAV:  18    -0.492597504726E+03    0.11971E-06   -0.30913E-06  4752   0.150E-02
   1 F= -.49259750E+03 E0= -.49259750E+03  d E =-.132411E-23
  in kB      -1.35377    -1.70926    -1.76281    -4.29577     0.02932     0.64877
  largest force 170.4 meV/Å
point 2
DAV:  13    -0.492607054027E+03    0.27307E-06   -0.51198E-06  5856   0.296E-02
   1 F= -.49260705E+03 E0= -.49260705E+03  d E =-.180059E-17
  in kB      -0.85274    -0.87767    -0.92032    -1.19113    -0.05663    -0.03838
  largest force 54.9 meV/Å
point 3
DAV:  17    -0.492607327786E+03   -0.53185E-06   -0.20369E-06  4308   0.191E-02
   1 F= -.49260733E+03 E0= -.49260733E+03  d E =-.120384E-13
  in kB      -0.94084    -0.86514    -0.90542    -1.03381    -0.01861    -0.05221
  largest force 21.6 meV/Å
point 4
DAV:  11    -0.492607646024E+03   -0.66539E-06   -0.89232E-07  3360   0.188E-02
   1 F= -.49260765E+03 E0= -.49260765E+03  d E =-.299954E-12
  in kB      -0.96847    -0.91555    -0.89848    -1.40584     0.00222     0.04963
  largest force 16.3 meV/Å
point 5
DAV:  14    -0.492607636042E+03    0.56869E-06   -0.14625E-06  3904   0.235E-02
   1 F= -.49260764E+03 E0= -.49260764E+03  d E =-.146102E-28
  in kB      -0.93178    -0.94446    -0.87645    -1.60870     0.00793     0.09498
  largest force 22.2 meV/Å
point 6
DAV:  14    -0.492607163880E+03    0.20162E-07   -0.69732E-07  3688   0.157E-02
   1 F= -.49260716E+03 E0= -.49260716E+03  d E =-.817371E-27
  in kB      -0.82965    -0.92106    -0.85407    -1.68199     0.01375     0.08325
  largest force 23.1 meV/Å
point 7
DAV:  14    -0.492607835448E+03    0.43543E-06   -0.15940E-06  3832   0.244E-02
   1 F= -.49260784E+03 E0= -.49260784E+03  d E =-.827116E-28
  in kB      -0.91004    -0.91924    -0.87666    -1.35166    -0.00165     0.03626
  largest force 32.6 meV/Å
point 8
DAV:  14    -0.492607740890E+03   -0.64298E-07   -0.32542E-07  3224   0.117E-02
   1 F= -.49260774E+03 E0= -.49260774E+03  d E =-.228111E-28
  in kB      -0.91974    -0.87793    -0.88903    -1.20267     0.00274    -0.03393
  largest force 14.4 meV/Å
point 9
DAV:  14    -0.492607851409E+03    0.12325E-06   -0.96290E-07  3456   0.161E-02
   1 F= -.49260785E+03 E0= -.49260785E+03  d E =-.432487E-28
  in kB      -0.90431    -0.91335    -0.87118    -1.36314     0.00221     0.03969
  largest force 28.6 meV/Å
point 10
DAV:  14    -0.492607842836E+03    0.73698E-07   -0.31021E-07  2816   0.125E-02
   1 F= -.49260784E+03 E0= -.49260784E+03  d E =-.201099E-28
  in kB      -0.91075    -0.92089    -0.87949    -1.36610     0.00288     0.03112
  largest force 6.6 meV/Å
point 11
DAV:  14    -0.492607861575E+03    0.48978E-07   -0.50496E-07  2960   0.165E-02
   1 F= -.49260786E+03 E0= -.49260786E+03  d E =-.147321E-28
  in kB      -0.91545    -0.90346    -0.86688    -1.35007    -0.00564     0.01306
  largest force 15.7 meV/Å
point 12
DAV:  14    -0.492607505438E+03   -0.45782E-06   -0.23621E-06  4516   0.228E-02
   1 F= -.49260751E+03 E0= -.49260751E+03  d E =-.697977E-29
  in kB      -1.00578    -0.91042    -0.90695    -1.29144    -0.01811     0.00450
  largest force 17.7 meV/Å
point 13
DAV:  14    -0.492607847131E+03    0.28866E-06   -0.35060E-06  4712   0.270E-02
   1 F= -.49260785E+03 E0= -.49260785E+03  d E =-.125045E-28
  in kB      -0.92044    -0.88121    -0.86725    -1.34427    -0.00269     0.04875
  largest force 11.7 meV/Å
point 14
DAV:  14    -0.492607865467E+03    0.11827E-07   -0.21366E-07  2816   0.106E-02
   1 F= -.49260787E+03 E0= -.49260787E+03  d E =-.154094E-28
  in kB      -0.93934    -0.91630    -0.87849    -1.35274    -0.01336     0.02824
  largest force 10.9 meV/Å
point 15
DAV:  14    -0.492607814735E+03   -0.26339E-07   -0.27117E-07  2880   0.123E-02
   1 F= -.49260781E+03 E0= -.49260781E+03  d E =-.117985E-28
  in kB      -0.92621    -0.92447    -0.87323    -1.33624    -0.01988    -0.01586
  largest force 8.8 meV/Å
point 16
DAV:  14    -0.492607376183E+03    0.50643E-06   -0.72333E-06  6168   0.304E-02
   1 F= -.49260738E+03 E0= -.49260738E+03  d E =-.491701E-29
  in kB      -0.90720    -0.96278    -0.87927    -1.28433    -0.02167    -0.06738
  largest force 15.4 meV/Å
point 17
DAV:  14    -0.492607812969E+03    0.89791E-06   -0.62781E-06  5728   0.343E-02
   1 F= -.49260781E+03 E0= -.49260781E+03  d E =-.807764E-29
  in kB      -0.91171    -0.91707    -0.87684    -1.33741    -0.01035     0.00845
  largest force 19.7 meV/Å
point 18
DAV:  14    -0.492607783394E+03   -0.45646E-07   -0.36759E-07  2984   0.140E-02
   1 F= -.49260778E+03 E0= -.49260778E+03  d E =-.702142E-29
  in kB      -0.92756    -0.90209    -0.90706    -1.37090    -0.00613     0.05778
  largest force 11.3 meV/Å
point 19
DAV:  14    -0.492607843481E+03   -0.54058E-06   -0.79174E-06  5520   0.279E-02
   1 F= -.49260784E+03 E0= -.49260784E+03  d E =-.204732E-28
  in kB      -0.91734    -0.92931    -0.88464    -1.36629     0.00197     0.03001
  largest force 25.4 meV/Å
point 20
DAV:  11    -0.492607840785E+03    0.33673E-06   -0.13779E-06  4680   0.162E-02
   1 F= -.49260784E+03 E0= -.49260784E+03  d E =-.717592E-19
  in kB      -0.98123    -0.99318    -0.95359    -1.36574    -0.00307     0.03241
  largest force 6.3 meV/Å
point 21
DAV:   9    -0.492607869096E+03    0.25533E-06   -0.87460E-06  8475   0.214E-02
   1 F= -.49260787E+03 E0= -.49260787E+03  d E =-.184863E-27
  in kB      -0.91834    -0.92026    -0.88203    -1.35970    -0.00959     0.01723
  largest force 12.1 meV/Å
point 22
DAV:  10    -0.492607809199E+03    0.36183E-06   -0.52122E-07  3630   0.131E-02
   1 F= -.49260781E+03 E0= -.49260781E+03  d E =-.187593E-22
  in kB      -0.90908    -0.92235    -0.86881    -1.34717    -0.01797     0.00364
  largest force 7.3 meV/Å
point 23
DAV:   8    -0.492607862986E+03    0.60486E-06   -0.39909E-06  6270   0.187E-02
   1 F= -.49260786E+03 E0= -.49260786E+03  d E =-.174385E-21
  in kB      -0.91616    -0.92570    -0.87544    -1.35253    -0.00622     0.02770
  largest force 4.2 meV/Å
point 24
DAV:  14    -0.492607826511E+03   -0.20755E-07   -0.10285E-07  3630   0.706E-03
   1 F= -.49260783E+03 E0= -.49260783E+03  d E =-.571369E-21
  in kB      -0.89332    -0.92164    -0.86715    -1.37556     0.00629     0.02674
  largest force 6.8 meV/Å
point 25
DAV:  14    -0.492607880234E+03   -0.16698E-07   -0.10799E-07  3630   0.555E-03
   1 F= -.49260788E+03 E0= -.49260788E+03  d E =-.589565E-21
  in kB      -0.89856    -0.91997    -0.86681    -1.36806    -0.00290     0.02553
  largest force 7.5 meV/Å
point 26
DAV:  14    -0.492607770247E+03   -0.18405E-07   -0.23992E-07  3630   0.847E-03
   1 F= -.49260777E+03 E0= -.49260777E+03  d E =-.772652E-21
  in kB      -0.87117    -0.94683    -0.84614    -1.34235    -0.03318     0.04706
  largest force 16.4 meV/Å
point 27
DAV:  14    -0.492607885154E+03   -0.25495E-07   -0.15318E-07  3630   0.836E-03
   1 F= -.49260789E+03 E0= -.49260789E+03  d E =-.820218E-21
  in kB      -0.88474    -0.93993    -0.85597    -1.35578    -0.01506     0.03763
  largest force 11.2 meV/Å
point 28
DAV:  14    -0.492607881817E+03   -0.11085E-07   -0.79673E-08  3570   0.538E-03
   1 F= -.49260788E+03 E0= -.49260788E+03  d E =-.754920E-21
  in kB      -0.88989    -0.93058    -0.85361    -1.35773    -0.01566     0.04521
  largest force 9.9 meV/Å
point 29
DAV:  14    -0.492607880282E+03   -0.16429E-07   -0.80612E-08  3585   0.567E-03
   1 F= -.49260788E+03 E0= -.49260788E+03  d E =-.801918E-21
  in kB      -0.88977    -0.92579    -0.86338    -1.36613    -0.00995     0.04718
  largest force 6.8 meV/Å
point 30
DAV:  14    -0.492607889115E+03   -0.16615E-07   -0.11630E-07  3600   0.684E-03
   1 F= -.49260789E+03 E0= -.49260789E+03  d E =-.690688E-21
  in kB      -0.90086    -0.92503    -0.87470    -1.36518    -0.01248     0.03952
  largest force 12.6 meV/Å
point 31
DAV:  14    -0.492607841737E+03    0.14890E-07   -0.16241E-07  3630   0.762E-03
   1 F= -.49260784E+03 E0= -.49260784E+03  d E =-.696846E-21
  in kB      -0.89662    -0.92064    -0.87058    -1.34337    -0.01164     0.05259
  largest force 8.5 meV/Å
point 32
DAV:  14    -0.492607895985E+03   -0.22435E-07   -0.11672E-07  3615   0.659E-03
   1 F= -.49260790E+03 E0= -.49260790E+03  d E =-.789309E-21
  in kB      -0.88645    -0.92821    -0.86055    -1.35240    -0.01148     0.05101
  largest force 6.5 meV/Å
point 33
DAV:  14    -0.492607813389E+03   -0.21104E-07   -0.17574E-07  3630   0.782E-03
   1 F= -.49260781E+03 E0= -.49260781E+03  d E =-.750552E-21
  in kB      -0.88625    -0.93673    -0.85593    -1.35239    -0.00349     0.05289
  largest force 19.7 meV/Å
point 34
DAV:  14    -0.492607899037E+03   -0.12264E-07   -0.10908E-07  3570   0.745E-03
   1 F= -.49260790E+03 E0= -.49260790E+03  d E =-.655077E-21
  in kB      -0.89285    -0.93228    -0.86435    -1.35556    -0.00883     0.04771
  largest force 5.5 meV/Å
point 35
DAV:  14    -0.492607881681E+03   -0.17375E-07   -0.12921E-07  3540   0.609E-03
   1 F= -.49260788E+03 E0= -.49260788E+03  d E =-.531888E-21
  in kB      -0.88840    -0.93449    -0.85740    -1.35169    -0.00924     0.04125
  largest force 5.8 meV/Å
point 36
DAV:  14    -0.492607881703E+03   -0.23647E-08   -0.33506E-08  3030   0.333E-03
   1 F= -.49260788E+03 E0= -.49260788E+03  d E =-.534592E-21
  in kB      -0.89014    -0.93540    -0.85889    -1.35160    -0.00921     0.04137
  largest force 5.5 meV/Å
```

The last point's cell, positions and forces are:

```
  volume of cell :      740.83
      direct lattice vectors                 reciprocal lattice vectors
     6.001411600  0.044390000  0.002526000     0.167151621 -0.069443017 -0.024980296
     2.970163700  7.149263300  0.000050700    -0.001034437  0.140304365 -0.007929992
     3.004447300  1.001118800 17.320752400    -0.000024374  0.000009717  0.057737879

 POSITION                                       TOTAL-FORCE (eV/Angst)
 -----------------------------------------------------------------------------------
      2.83616      0.77176      1.31581         0.000423     -0.001903      0.000534
      2.80135      3.51633      6.96409         0.003308      0.004087     -0.000464
      9.38653      5.00743     10.12262         0.000126      0.004655      0.000683
      8.61787      6.11043     12.84063         0.000947      0.001779     -0.005059
      5.80803      7.53288     15.82976        -0.000095      0.000041      0.000115
      5.82746      2.16330      4.11112         0.000540      0.000106     -0.000797
      7.31680      5.72046      0.65342         0.000247     -0.000163      0.000644
      7.63371      7.38428     10.46935        -0.000086     -0.000653      0.000429
      4.20322      5.86719      7.46928        -0.000063     -0.000880      0.001666
      7.36153      5.33994     15.25598        -0.000534     -0.000431      0.001172
      4.34548      2.58944     16.47858        -0.000071     -0.000153      0.000347
      4.36323      1.33121      6.28135        -0.000168     -0.000427      0.000322
      7.72867      2.64831      9.38749        -0.000939     -0.001657      0.000266
      4.31363      3.00452      1.98320        -0.000137     -0.000162      0.000587
      7.40842      1.21962     13.63338        -0.001031     -0.001636     -0.000234
      4.31222      7.07414      3.46089        -0.000261      0.000355      0.000656
      4.46336      3.85025     12.54387         0.000585     -0.001264      0.000224
      7.31254      4.36922      4.77536        -0.000053     -0.000611      0.000842
      5.88513      4.30231      8.65031        -0.001220      0.000079     -0.000069
      6.03815      5.56227     11.38929        -0.001520     -0.001161     -0.001865
 -----------------------------------------------------------------------------------
    total drift:                                0.002349     -0.010910     -0.007614
```

Strain 6 reversed is ε₆ = −1.5%.

```
point 1
DAV:  32    -0.492597409990E+03   -0.90567E-06   -0.58296E-07  3372   0.158E-02
   1 F= -.49259741E+03 E0= -.49259741E+03  d E =-.123440E-14
  in kB      -1.15089    -0.91760    -0.93772     4.30764    -0.02727    -0.62638
  largest force 167.9 meV/Å
point 2
DAV:  13    -0.492607393931E+03   -0.27420E-06   -0.78031E-07  3648   0.175E-02
   1 F= -.49260739E+03 E0= -.49260739E+03  d E =-.873844E-15
  in kB      -0.75911    -0.74560    -0.83909     1.25440    -0.01705    -0.02103
  largest force 24.9 meV/Å
point 3
DAV:  14    -0.492607133469E+03   -0.78801E-06   -0.40795E-06  5328   0.274E-02
   1 F= -.49260713E+03 E0= -.49260713E+03  d E =-.306266E-13
  in kB      -0.79314    -0.88161    -0.80394     1.18664    -0.02889     0.15765
  largest force 13.5 meV/Å
point 4
DAV:  15    -0.492607585067E+03   -0.43764E-06   -0.20766E-06  4168   0.182E-02
   1 F= -.49260759E+03 E0= -.49260759E+03  d E =-.308038E-13
  in kB      -0.81516    -0.86426    -0.84846     1.32836    -0.01529     0.03262
  largest force 6.5 meV/Å
point 5
DAV:  14    -0.492607538567E+03    0.30062E-06   -0.97890E-07  3568   0.192E-02
   1 F= -.49260754E+03 E0= -.49260754E+03  d E =-.153603E-13
  in kB      -0.88391    -0.92065    -0.85939     1.35507    -0.00404     0.04687
  largest force 16.8 meV/Å
point 6
DAV:  14    -0.492607471783E+03   -0.12915E-06   -0.26099E-07  3232   0.118E-02
   1 F= -.49260747E+03 E0= -.49260747E+03  d E =-.570509E-14
  in kB      -0.86803    -0.87425    -0.86231     1.34659     0.00859     0.05941
  largest force 11.8 meV/Å
point 7
DAV:  14    -0.492607593842E+03   -0.11785E-06   -0.26580E-07  3048   0.124E-02
   1 F= -.49260759E+03 E0= -.49260759E+03  d E =-.156430E-13
  in kB      -0.84958    -0.88111    -0.85344     1.34392     0.00285     0.04938
  largest force 11.7 meV/Å
point 8
DAV:  14    -0.492607635071E+03   -0.45136E-07   -0.25343E-07  2836   0.107E-02
   1 F= -.49260764E+03 E0= -.49260764E+03  d E =-.172270E-13
  in kB      -0.82491    -0.83982    -0.84526     1.34073     0.00219     0.03124
  largest force 9.7 meV/Å
point 9
DAV:  14    -0.492607673577E+03   -0.46646E-07   -0.46136E-07  2824   0.142E-02
   1 F= -.49260767E+03 E0= -.49260767E+03  d E =-.116469E-13
  in kB      -0.84764    -0.85525    -0.83437     1.32779    -0.00146     0.04371
  largest force 17.1 meV/Å
point 10
DAV:  14    -0.492607593299E+03    0.72137E-07   -0.24602E-07  3056   0.135E-02
   1 F= -.49260759E+03 E0= -.49260759E+03  d E =-.573210E-14
  in kB      -0.91127    -0.92222    -0.84744     1.28893    -0.00402     0.04248
  largest force 15.0 meV/Å
point 11
DAV:  14    -0.492607676293E+03    0.90658E-08   -0.25666E-07  2904   0.114E-02
   1 F= -.49260768E+03 E0= -.49260768E+03  d E =-.110878E-13
  in kB      -0.87669    -0.88995    -0.84890     1.31697    -0.00282     0.02869
  largest force 14.2 meV/Å
point 12
DAV:  14    -0.492607676852E+03   -0.68605E-07   -0.42307E-07  2856   0.123E-02
   1 F= -.49260768E+03 E0= -.49260768E+03  d E =-.127928E-13
  in kB      -0.86246    -0.86139    -0.84418     1.32161    -0.00053     0.04049
  largest force 23.5 meV/Å
point 13
DAV:  14    -0.492607588068E+03   -0.69908E-06   -0.20607E-06  3832   0.220E-02
   1 F= -.49260759E+03 E0= -.49260759E+03  d E =-.198574E-13
  in kB      -0.84274    -0.82860    -0.83858     1.34744    -0.00099     0.05461
  largest force 13.4 meV/Å
point 14
DAV:  14    -0.492607672342E+03   -0.88094E-07   -0.55488E-07  2856   0.153E-02
   1 F= -.49260767E+03 E0= -.49260767E+03  d E =-.171278E-13
  in kB      -0.85524    -0.85323    -0.83437     1.34580    -0.00587     0.04006
  largest force 29.1 meV/Å
point 15
DAV:  13    -0.492607671712E+03    0.13343E-06   -0.65747E-07  3615   0.146E-02
   1 F= -.49260767E+03 E0= -.49260767E+03  d E =-.116109E-27
  in kB      -0.89772    -0.89763    -0.88057     1.34368    -0.00847     0.04012
  largest force 6.2 meV/Å
point 16
DAV:   9    -0.492607683515E+03   -0.64393E-06   -0.39084E-06  6420   0.176E-02
   1 F= -.49260768E+03 E0= -.49260768E+03  d E =-.676546E-21
  in kB      -0.85776    -0.87997    -0.83655     1.32394    -0.00627     0.02590
  largest force 15.2 meV/Å
point 17
DAV:  11    -0.492607521089E+03    0.30457E-06   -0.16180E-06  4020   0.160E-02
   1 F= -.49260752E+03 E0= -.49260752E+03  d E =-.765120E-21
  in kB      -0.90268    -0.93740    -0.87989     1.31282    -0.00825     0.02047
  largest force 16.3 meV/Å
point 18
DAV:  10    -0.492607685364E+03    0.16854E-06   -0.10677E-06  4260   0.151E-02
   1 F= -.49260769E+03 E0= -.49260769E+03  d E =-.886958E-21
  in kB      -0.87254    -0.87292    -0.86484     1.33303     0.00260     0.03876
  largest force 10.8 meV/Å
point 19
DAV:  14    -0.492607666388E+03   -0.11114E-07   -0.12098E-07  3630   0.581E-03
   1 F= -.49260767E+03 E0= -.49260767E+03  d E =-.101413E-20
  in kB      -0.85931    -0.85921    -0.86465     1.32906     0.00344     0.03286
  largest force 5.9 meV/Å
point 20
DAV:  14    -0.492607584535E+03    0.33426E-07   -0.25481E-07  3615   0.758E-03
   1 F= -.49260758E+03 E0= -.49260758E+03  d E =-.861082E-21
  in kB      -0.84523    -0.86022    -0.85169     1.32900    -0.00259     0.03282
  largest force 6.6 meV/Å
point 21
DAV:  14    -0.492607657890E+03   -0.38199E-08   -0.15640E-07  3630   0.589E-03
   1 F= -.49260766E+03 E0= -.49260766E+03  d E =-.103268E-20
  in kB      -0.85188    -0.86370    -0.85040     1.33228    -0.00347     0.02992
  largest force 18.3 meV/Å
point 22
DAV:  14    -0.492607632004E+03    0.12067E-07   -0.96253E-08  3615   0.564E-03
   1 F= -.49260763E+03 E0= -.49260763E+03  d E =-.103027E-20
  in kB      -0.85040    -0.89152    -0.81731     1.33017    -0.02438     0.01093
  largest force 17.1 meV/Å
point 23
DAV:  14    -0.492607668476E+03   -0.16636E-07   -0.12810E-07  3630   0.614E-03
   1 F= -.49260767E+03 E0= -.49260767E+03  d E =-.104379E-20
  in kB      -0.85939    -0.88524    -0.84987     1.32445    -0.00966     0.02608
  largest force 13.2 meV/Å
point 24
DAV:  14    -0.492607668055E+03   -0.31156E-07   -0.25295E-07  3630   0.945E-03
   1 F= -.49260767E+03 E0= -.49260767E+03  d E =-.742487E-21
  in kB      -0.84643    -0.85522    -0.85002     1.33755    -0.00294     0.03439
  largest force 8.4 meV/Å
point 25
DAV:  14    -0.492607501380E+03   -0.89894E-08   -0.42340E-07  3630   0.793E-03
   1 F= -.49260750E+03 E0= -.49260750E+03  d E =-.212408E-21
  in kB      -0.84245    -0.85920    -0.85506     1.33031     0.00814    -0.00144
  largest force 8.5 meV/Å
point 26
DAV:  14    -0.492607660369E+03   -0.18172E-07   -0.30673E-07  3630   0.917E-03
   1 F= -.49260766E+03 E0= -.49260766E+03  d E =-.460082E-21
  in kB      -0.84510    -0.87843    -0.84602     1.32828    -0.00333     0.00518
  largest force 17.9 meV/Å
point 27
DAV:  14    -0.492607640943E+03    0.65411E-08   -0.13341E-07  3615   0.655E-03
   1 F= -.49260764E+03 E0= -.49260764E+03  d E =-.849822E-21
  in kB      -0.84321    -0.87959    -0.82843     1.31448    -0.00710    -0.01186
  largest force 9.9 meV/Å
point 28
DAV:  14    -0.492607682622E+03   -0.36282E-07   -0.64559E-08  3585   0.531E-03
   1 F= -.49260768E+03 E0= -.49260768E+03  d E =-.724578E-21
  in kB      -0.86586    -0.87354    -0.84733     1.32862    -0.00560     0.03257
  largest force 8.5 meV/Å
point 29
DAV:  14    -0.492607692331E+03   -0.76761E-08   -0.66087E-08  3435   0.440E-03
   1 F= -.49260769E+03 E0= -.49260769E+03  d E =-.708731E-21
  in kB      -0.84971    -0.87694    -0.83758     1.33112    -0.00870     0.02076
  largest force 7.9 meV/Å
point 30
DAV:  14    -0.492607686090E+03   -0.87675E-09   -0.85495E-08  3615   0.567E-03
   1 F= -.49260769E+03 E0= -.49260769E+03  d E =-.609656E-21
  in kB      -0.86147    -0.87410    -0.84246     1.32245    -0.00737     0.01080
  largest force 5.2 meV/Å
point 31
DAV:  14    -0.492607686111E+03   -0.10659E-08   -0.20636E-08  3075   0.240E-03
   1 F= -.49260769E+03 E0= -.49260769E+03  d E =-.611659E-21
  in kB      -0.85911    -0.87183    -0.84003     1.32275    -0.00729     0.01085
  largest force 6.7 meV/Å
```

The last point's cell, positions and forces are:

```
  volume of cell :      740.83
      direct lattice vectors                 reciprocal lattice vectors
     6.001421000 -0.045631200  0.002526000     0.166128721 -0.066943413 -0.024980296
     2.863252900  7.105512700  0.000050700     0.001070130  0.140304633 -0.007929992
     2.989767700  0.956162200 17.320752400    -0.000024231  0.000009352  0.057737879

 POSITION                                       TOTAL-FORCE (eV/Angst)
 -----------------------------------------------------------------------------------
      2.82974      0.71188      1.29699         0.001259     -0.000166      0.000258
      2.78744      3.44371      6.95313        -0.000641     -0.001012     -0.000888
      9.30321      4.89501     10.11627        -0.000428     -0.001287      0.006528
      8.51701      5.95731     12.81761        -0.002560      0.003611      0.000010
      5.68455      7.44704     15.82361        -0.000237     -0.000356     -0.000117
      5.81451      2.06741      4.10878        -0.000001     -0.000436      0.000448
      7.21769      5.61047      0.66196        -0.000291      0.000347     -0.000430
      7.53479      7.27431     10.45820        -0.000099     -0.000799      0.000775
      4.15761      5.80694      7.48017         0.001082      0.000689     -0.002116
      7.24435      5.25565     15.25463        -0.000244     -0.000333      0.000023
      4.32015      2.54550     16.49141        -0.000562      0.000362     -0.001117
      4.36102      1.25109      6.29262        -0.000045      0.000047     -0.000200
      7.66014      2.53831      9.36829         0.000628      0.001592     -0.000239
      4.29180      2.93713      1.99819        -0.000250     -0.000491     -0.000367
      7.38110      1.11260     13.64229        -0.000180     -0.000642     -0.000370
      4.19944      7.02504      3.46770        -0.000015     -0.000140     -0.000396
      4.34322      3.77616     12.54961        -0.000458     -0.001402     -0.001195
      7.29260      4.26928      4.79235        -0.000174     -0.000245     -0.000246
      5.82316      4.21295      8.65089         0.001557     -0.000446     -0.000545
      5.93267      5.46758     11.39108         0.001658      0.001105      0.000186
 -----------------------------------------------------------------------------------
    total drift:                               -0.000732     -0.004881      0.001855
```

### From the stresses to their changes

With a finite basis, VASP's normal stresses carry an offset, which its energies don't, and which falls as one over the volume. It can be read from any strain that changes the volume, provided that both its cells settled and stayed in the same state. Between the two signs, Simpson's rule gives the work per volume as (σ₊ + 4σ₀ + σ₋)·ε/3, and the excess of that over the rise in energy per volume, divided by the change in relative volume, is the offset.

| strain | work (MPa) | rise in energy (MPa) | change in relative volume | offset (GPa) |
| --- | --- | --- | --- | --- |
| 1 | 1.88 | 0.27 | 0.020 | 0.080 |
| 2 | 1.86 | 0.21 | 0.020 | 0.083 |
| 3 | 1.77 | 0.06 | 0.020 | 0.086 |

Their median, 0.083 GPa, times the unstrained volume over the cell's own, is taken off every normal stress from here on. The values span 0.005 GPa. That leaves the unstrained cell with a stress of 0.011 0.014 0.010 -0.002 -0.001 0.000 GPa.

Strain 1. Less the offset, the relaxed stress is 0.166 0.122 0.121 0.008 0.001 0.001 GPa, and the opposite strain's -0.142 -0.109 -0.110 -0.010 -0.009 -0.004. Half their difference is 0.154 0.116 0.116 0.009 0.005 0.002 GPa. From the first points, with the atoms clamped, it is 0.364 0.331 0.283 -0.057 0.012 -0.020 GPa. The atoms relaxed away from where the strain put them. Taking half the difference between the two signs, the root mean square and the largest shift of each element are, in mÅ: Li 12.6 and 17.6; Ag 15.5 and 18.9; In 7.6 and 8.0; I 13.5 and 23.2; Au 8.4 and 9.8.

Strain 2. Less the offset, the relaxed stress is 0.127 0.160 0.077 0.006 -0.002 0.000 GPa, and the opposite strain's -0.110 -0.154 -0.064 -0.011 -0.003 -0.003. Half their difference is 0.118 0.157 0.070 0.009 0.000 0.001 GPa. From the first points, with the atoms clamped, it is 0.297 0.475 0.158 -0.009 0.000 0.001 GPa. The atoms relaxed away from where the strain put them. Taking half the difference between the two signs, the root mean square and the largest shift of each element are, in mÅ: Li 13.9 and 18.7; Ag 12.6 and 14.3; In 6.1 and 7.1; I 14.3 and 18.3; Au 7.1 and 8.4.

Strain 3. Less the offset, the relaxed stress is 0.126 0.081 0.190 -0.001 -0.004 -0.002 GPa, and the opposite strain's -0.107 -0.058 -0.196 0.007 -0.003 -0.002. Half their difference is 0.116 0.070 0.193 -0.004 -0.001 0.000 GPa. From the first points, with the atoms clamped, it is 0.277 0.185 0.460 -0.105 0.002 0.001 GPa. The atoms relaxed away from where the strain put them. Taking half the difference between the two signs, the root mean square and the largest shift of each element are, in mÅ: Li 11.4 and 14.5; Ag 10.8 and 11.4; In 5.3 and 5.4; I 14.1 and 19.6; Au 10.3 and 12.7.

Strain 4. Less the offset, the relaxed stress is 0.027 0.022 0.002 0.081 -0.001 -0.002 GPa, and the opposite strain's 0.002 -0.004 0.015 -0.084 -0.006 -0.005. Half their difference is 0.012 0.013 -0.007 0.083 0.002 0.001 GPa. From the first points, with the atoms clamped, it is -0.078 -0.011 -0.153 0.206 -0.001 -0.002 GPa. The atoms relaxed away from where the strain put them. Taking half the difference between the two signs, the root mean square and the largest shift of each element are, in mÅ: Li 11.6 and 15.9; Ag 6.9 and 7.5; In 2.9 and 3.3; I 10.4 and 13.9; Au 8.7 and 9.7.

Strain 5. Less the offset, the relaxed stress is 0.017 0.008 0.001 -0.002 0.141 -0.002 GPa, and the opposite strain's 0.005 0.011 0.004 -0.002 -0.148 -0.001. Half their difference is 0.006 -0.001 -0.001 0.000 0.145 -0.001 GPa. From the first points, with the atoms clamped, it is 0.013 -0.004 -0.001 0.000 0.349 -0.064 GPa. The atoms relaxed away from where the strain put them. Taking half the difference between the two signs, the root mean square and the largest shift of each element are, in mÅ: Li 20.2 and 25.7; Ag 23.6 and 28.1; In 7.8 and 9.2; I 14.2 and 20.9; Au 6.1 and 8.2.

Strain 6. Less the offset, the relaxed stress is 0.006 0.011 0.003 0.001 -0.004 0.135 GPa, and the opposite strain's 0.003 0.005 0.001 0.001 -0.001 -0.132. Half their difference is 0.002 0.003 0.001 0.000 -0.002 0.134 GPa. From the first points, with the atoms clamped, it is 0.010 0.040 0.041 -0.003 -0.064 0.430 GPa. The atoms relaxed away from where the strain put them. Taking half the difference between the two signs, the root mean square and the largest shift of each element are, in mÅ: Li 20.0 and 25.1; Ag 16.3 and 17.6; In 8.6 and 10.4; I 17.6 and 31.8; Au 8.3 and 11.7.

### Checks

The energies give a second estimate of each strain's stiffness, ε·Cε/|ε|², which owes nothing to the stresses. It can be much noisier, since the number of plane waves changes in steps with the cell, and so is only a check against gross errors. The sag is the work done on a cell, by the trapezoid rule, less its rise in energy, as a mean over the two signs. It is near zero if the response is linear, and large if the atoms or electrons fell into another state.

| strain | stiffness from the stresses (GPa) | from the energies (GPa) | mean sag (meV/atom) | largest shift of an atom (mÅ) | largest stress that the fit misses (GPa) |
| --- | --- | --- | --- | --- | --- |
| 1 | 15.4 | 15.2 | 0.001 | 28.8 | 0.001 |
| 2 | 15.7 | 15.5 | 0.002 | 24.6 | 0.001 |
| 3 | 19.3 | 19.3 | 0.001 | 26.4 | 0.000 |
| 4 | 5.5 | 5.4 | 0.002 | 24.1 | 0.001 |
| 5 | 9.6 | 9.6 | 0.002 | 36.4 | 0.001 |
| 6 | 8.9 | 8.9 | -0.001 | 33.5 | 0.001 |

To test the k-mesh, strain 1's relaxed cells were calculated again on a 7×5×2 mesh, without relaxing further. Less the offset, the stress came out, in GPa, as:

```
strain 1          0.1660 0.1227 0.1217 0.0081 0.0008 0.0016
strain 1 reversed -0.1407 -0.1081 -0.1092 -0.0103 -0.0087 -0.0038
```

Divided by the strain's smallest component, 1%, the change in half their difference moves a constant by at most 0.04 GPa.

To test the strain's size, strain 6 was repeated at half of it.

For ε₆ = 0.75%, the points were:

```
point 1
DAV:  23    -0.492608692938E+03   -0.28693E-07   -0.59201E-07  3332   0.123E-02
   1 F= -.49260869E+03 E0= -.49260869E+03  d E =-.547455E-20
  in kB      -0.81883    -0.96746    -0.96011    -2.15120     0.02400     0.32609
  largest force 84.3 meV/Å
point 2
DAV:  13    -0.492611251136E+03   -0.12041E-06   -0.63556E-06  5920   0.208E-02
   1 F= -.49261125E+03 E0= -.49261125E+03  d E =-.201323E-13
  in kB      -0.95267    -0.94113    -0.93656    -0.62513     0.00738     0.00897
  largest force 16.6 meV/Å
point 3
DAV:  16    -0.492610578519E+03    0.58299E-06   -0.49390E-06  5728   0.320E-02
   1 F= -.49261058E+03 E0= -.49261058E+03  d E =-.204757E-30
  in kB      -1.05071    -1.00518    -0.92542    -0.20949    -0.01309     0.03858
  largest force 22.2 meV/Å
point 4
DAV:  16    -0.492611361057E+03   -0.29827E-06   -0.33361E-06  4920   0.245E-02
   1 F= -.49261136E+03 E0= -.49261136E+03  d E =-.528859E-30
  in kB      -0.99193    -0.99007    -0.93900    -0.60440    -0.00010     0.06446
  largest force 18.6 meV/Å
point 5
DAV:  14    -0.492611358279E+03    0.42266E-07   -0.66524E-07  3260   0.179E-02
   1 F= -.49261136E+03 E0= -.49261136E+03  d E =-.115836E-29
  in kB      -0.97056    -0.98841    -0.89325    -0.65676    -0.00305     0.06927
  largest force 24.9 meV/Å
point 6
DAV:  14    -0.492610280910E+03    0.13957E-06   -0.27461E-06  4728   0.185E-02
   1 F= -.49261028E+03 E0= -.49261028E+03  d E =-.205270E-29
  in kB      -0.96727    -1.12565    -0.85755    -0.83489    -0.00285     0.02586
  largest force 25.4 meV/Å
point 7
DAV:  14    -0.492611324894E+03    0.26780E-06   -0.56942E-07  3280   0.171E-02
   1 F= -.49261132E+03 E0= -.49261132E+03  d E =-.139415E-29
  in kB      -0.95472    -0.99681    -0.87827    -0.72054    -0.00846     0.02790
  largest force 9.0 meV/Å
point 8
DAV:  14    -0.492610992543E+03    0.34513E-06   -0.60069E-06  5432   0.287E-02
   1 F= -.49261099E+03 E0= -.49261099E+03  d E =-.180666E-29
  in kB      -0.92201    -0.96746    -0.81939    -0.70406    -0.00175     0.04083
  largest force 17.2 meV/Å
point 9
DAV:  14    -0.492611344516E+03   -0.11356E-06   -0.71294E-07  3376   0.160E-02
   1 F= -.49261134E+03 E0= -.49261134E+03  d E =-.122150E-29
  in kB      -0.95433    -0.99120    -0.88082    -0.70424    -0.00263     0.02248
  largest force 28.2 meV/Å
point 10
DAV:  14    -0.492611342981E+03   -0.48414E-07   -0.24845E-07  2896   0.127E-02
   1 F= -.49261134E+03 E0= -.49261134E+03  d E =-.146261E-29
  in kB      -0.94926    -0.95038    -0.87286    -0.65626     0.00808     0.03586
  largest force 14.4 meV/Å
point 11
DAV:  14    -0.492611338614E+03   -0.50768E-07   -0.31066E-07  3176   0.125E-02
   1 F= -.49261134E+03 E0= -.49261134E+03  d E =-.117680E-29
  in kB      -0.95962    -0.92670    -0.89857    -0.64536     0.02205     0.06539
  largest force 10.4 meV/Å
point 12
DAV:  14    -0.492611189169E+03   -0.15159E-06   -0.14925E-06  3888   0.185E-02
   1 F= -.49261119E+03 E0= -.49261119E+03  d E =-.934524E-30
  in kB      -0.94556    -0.90905    -0.86611    -0.64378     0.01988     0.05309
  largest force 16.7 meV/Å
point 13
DAV:  18    -0.492611371790E+03   -0.30838E-06   -0.75107E-07  2816   0.176E-02
   1 F= -.49261137E+03 E0= -.49261137E+03  d E =-.124786E-29
  in kB      -0.86682    -0.85646    -0.80059    -0.65710     0.01191     0.04697
  largest force 5.5 meV/Å
point 14
DAV:  14    -0.492611334242E+03   -0.27994E-07   -0.27528E-07  2848   0.126E-02
   1 F= -.49261133E+03 E0= -.49261133E+03  d E =-.119390E-29
  in kB      -0.96265    -0.96291    -0.89265    -0.66325     0.00264     0.03988
  largest force 10.0 meV/Å
point 15
DAV:  14    -0.492611278390E+03   -0.49182E-07   -0.44114E-07  2868   0.127E-02
   1 F= -.49261128E+03 E0= -.49261128E+03  d E =-.831992E-30
  in kB      -0.96150    -0.96230    -0.88922    -0.66224    -0.00413     0.03936
  largest force 17.1 meV/Å
point 16
DAV:  14    -0.492611358935E+03   -0.13497E-07   -0.19973E-07  2816   0.972E-03
   1 F= -.49261136E+03 E0= -.49261136E+03  d E =-.107233E-29
  in kB      -0.96948    -0.96669    -0.90532    -0.65649     0.00361     0.04623
  largest force 11.3 meV/Å
point 17
DAV:  13    -0.492611358446E+03    0.41665E-06   -0.69084E-07  3615   0.146E-02
   1 F= -.49261136E+03 E0= -.49261136E+03  d E =-.711644E-23
  in kB      -1.01228    -1.01178    -0.95170    -0.65675     0.00136     0.04690
  largest force 10.9 meV/Å
point 18
DAV:  11    -0.492611421769E+03    0.36956E-06   -0.66822E-07  3690   0.122E-02
   1 F= -.49261142E+03 E0= -.49261142E+03  d E =-.814149E-22
  in kB      -0.97061    -0.98439    -0.91485    -0.66312     0.00762     0.05025
  largest force 7.8 meV/Å
point 19
DAV:  10    -0.492611367694E+03    0.24721E-06   -0.12177E-06  4080   0.142E-02
   1 F= -.49261137E+03 E0= -.49261137E+03  d E =-.261327E-21
  in kB      -0.98137    -0.95647    -0.91863    -0.66783     0.01064     0.04441
  largest force 11.7 meV/Å
point 20
DAV:   9    -0.492611433112E+03   -0.89959E-06   -0.50617E-06  7140   0.247E-02
   1 F= -.49261143E+03 E0= -.49261143E+03  d E =-.187222E-21
  in kB      -0.97169    -0.95106    -0.90769    -0.65560     0.00747     0.05284
  largest force 15.5 meV/Å
point 21
DAV:  14    -0.492611073205E+03   -0.18219E-07   -0.34472E-07  3630   0.102E-02
   1 F= -.49261107E+03 E0= -.49261107E+03  d E =-.254890E-21
  in kB      -1.01263    -0.96989    -0.91456    -0.61298    -0.00122     0.09545
  largest force 23.4 meV/Å
point 22
DAV:  14    -0.492611422518E+03   -0.63155E-08   -0.14471E-07  3600   0.569E-03
   1 F= -.49261142E+03 E0= -.49261142E+03  d E =-.319664E-21
  in kB      -0.99104    -0.95129    -0.92115    -0.64564     0.00726     0.07107
  largest force 17.1 meV/Å
point 23
DAV:  14    -0.492611385874E+03   -0.32142E-07   -0.27724E-07  3630   0.764E-03
   1 F= -.49261139E+03 E0= -.49261139E+03  d E =-.414409E-21
  in kB      -1.00341    -0.93798    -0.92873    -0.66757     0.00909     0.05165
  largest force 14.4 meV/Å
point 24
DAV:  14    -0.492611245240E+03    0.50473E-07   -0.85781E-08  3630   0.514E-03
   1 F= -.49261125E+03 E0= -.49261125E+03  d E =-.400790E-21
  in kB      -1.02513    -0.93619    -0.93174    -0.68376     0.00974     0.01765
  largest force 19.2 meV/Å
point 25
DAV:  14    -0.492611382716E+03    0.16975E-07   -0.10230E-07  3630   0.557E-03
   1 F= -.49261138E+03 E0= -.49261138E+03  d E =-.370103E-21
  in kB      -1.00612    -0.95204    -0.92483    -0.66786     0.00508     0.03452
  largest force 8.5 meV/Å
point 26
DAV:  14    -0.492611394122E+03   -0.19700E-07   -0.70951E-08  3615   0.496E-03
   1 F= -.49261139E+03 E0= -.49261139E+03  d E =-.277521E-21
  in kB      -0.99103    -0.95485    -0.91325    -0.66355     0.00442     0.03165
  largest force 10.3 meV/Å
point 27
DAV:  14    -0.492611395730E+03   -0.11576E-07   -0.58700E-08  3630   0.529E-03
   1 F= -.49261140E+03 E0= -.49261140E+03  d E =-.363490E-21
  in kB      -0.99090    -0.94350    -0.91680    -0.65972     0.00745     0.04054
  largest force 9.2 meV/Å
point 28
DAV:  14    -0.492611416380E+03   -0.90149E-08   -0.73564E-08  3630   0.520E-03
   1 F= -.49261142E+03 E0= -.49261142E+03  d E =-.328236E-21
  in kB      -0.99523    -0.94355    -0.92242    -0.66557     0.00959     0.04764
  largest force 6.7 meV/Å
point 29
DAV:  14    -0.492611426195E+03   -0.61700E-08   -0.55428E-08  3540   0.449E-03
   1 F= -.49261143E+03 E0= -.49261143E+03  d E =-.303421E-21
  in kB      -0.98374    -0.95254    -0.91568    -0.66476     0.00487     0.04122
  largest force 5.2 meV/Å
point 30
DAV:  14    -0.492611426217E+03   -0.68030E-09   -0.11165E-08  3075   0.221E-03
   1 F= -.49261143E+03 E0= -.49261143E+03  d E =-.302513E-21
  in kB      -0.98325    -0.95209    -0.91530    -0.66481     0.00484     0.04114
  largest force 6.0 meV/Å
```

For ε₆ = −0.75%, the points were:

```
point 1
DAV:  19    -0.492608706157E+03    0.26164E-06   -0.95364E-07  3880   0.182E-02
   1 F= -.49260871E+03 E0= -.49260871E+03  d E =-.317880E-29
  in kB      -1.50858    -1.48944    -1.43251     2.16503     0.00891    -0.31115
  largest force 83.8 meV/Å
point 2
DAV:  12    -0.492611098297E+03   -0.38274E-06   -0.54736E-06  5808   0.221E-02
   1 F= -.49261110E+03 E0= -.49261110E+03  d E =-.266026E-21
  in kB      -0.87834    -0.86920    -0.87916     0.62724    -0.00660     0.00890
  largest force 15.2 meV/Å
point 3
DAV:  13    -0.492610922498E+03   -0.13641E-06   -0.12691E-06  3912   0.183E-02
   1 F= -.49261092E+03 E0= -.49261092E+03  d E =-.178025E-16
  in kB      -0.95574    -0.95580    -0.89640     0.50229    -0.00493     0.09719
  largest force 26.6 meV/Å
point 4
DAV:  11    -0.492611168839E+03   -0.89980E-06   -0.75082E-06  6480   0.270E-02
   1 F= -.49261117E+03 E0= -.49261117E+03  d E =-.594854E-14
  in kB      -0.92619    -0.91297    -0.89772     0.64723    -0.00214     0.02448
  largest force 9.2 meV/Å
point 5
DAV:  14    -0.492611173452E+03   -0.12927E-06   -0.95159E-07  3144   0.209E-02
   1 F= -.49261117E+03 E0= -.49261117E+03  d E =-.449145E-13
  in kB      -0.96494    -0.97463    -0.91785     0.73553     0.00431     0.03740
  largest force 34.2 meV/Å
point 6
DAV:  14    -0.492610646891E+03    0.19549E-06   -0.35795E-07  3344   0.177E-02
   1 F= -.49261065E+03 E0= -.49261065E+03  d E =-.223785E-12
  in kB      -0.98138    -1.07426    -0.91843     0.86979     0.00720     0.02646
  largest force 29.1 meV/Å
point 7
DAV:  14    -0.492611168233E+03    0.19209E-07   -0.50688E-07  3236   0.190E-02
   1 F= -.49261117E+03 E0= -.49261117E+03  d E =-.141730E-12
  in kB      -0.94707    -0.96586    -0.89840     0.74399    -0.00386     0.01572
  largest force 10.9 meV/Å
point 8
DAV:  14    -0.492611180134E+03    0.42030E-07   -0.26587E-07  2952   0.127E-02
   1 F= -.49261118E+03 E0= -.49261118E+03  d E =-.115890E-12
  in kB      -0.93028    -0.93896    -0.90489     0.72697     0.00231     0.01596
  largest force 17.5 meV/Å
point 9
DAV:  14    -0.492611157633E+03    0.26921E-07   -0.38288E-07  3024   0.168E-02
   1 F= -.49261116E+03 E0= -.49261116E+03  d E =-.871661E-13
  in kB      -0.91385    -0.88013    -0.89575     0.67239    -0.00026    -0.01846
  largest force 12.5 meV/Å
point 10
DAV:  14    -0.492611152293E+03   -0.31570E-07   -0.31739E-07  3080   0.132E-02
   1 F= -.49261115E+03 E0= -.49261115E+03  d E =-.111924E-12
  in kB      -0.92139    -0.93510    -0.89932     0.68718     0.01316     0.03206
  largest force 9.8 meV/Å
point 11
DAV:  14    -0.492611023863E+03   -0.25618E-06   -0.17220E-06  3692   0.241E-02
   1 F= -.49261102E+03 E0= -.49261102E+03  d E =-.869253E-13
  in kB      -0.86475    -0.93344    -0.84566     0.69406     0.01407     0.03410
  largest force 15.7 meV/Å
point 12
DAV:  14    -0.492611192744E+03    0.46328E-06   -0.67744E-06  5424   0.282E-02
   1 F= -.49261119E+03 E0= -.49261119E+03  d E =-.103794E-12
  in kB      -0.91648    -0.95574    -0.88909     0.68936     0.00388     0.00927
  largest force 19.1 meV/Å
point 13
DAV:  14    -0.492611178498E+03   -0.93205E-08   -0.35033E-07  2824   0.150E-02
   1 F= -.49261118E+03 E0= -.49261118E+03  d E =-.978849E-13
  in kB      -0.91736    -0.96648    -0.88525     0.71471    -0.00593    -0.00983
  largest force 10.0 meV/Å
point 14
DAV:  14    -0.492611123429E+03    0.98717E-07   -0.81800E-07  3172   0.177E-02
   1 F= -.49261112E+03 E0= -.49261112E+03  d E =-.879325E-13
  in kB      -0.90025    -0.95348    -0.88830     0.72239    -0.00907     0.00320
  largest force 14.9 meV/Å
point 15
DAV:  14    -0.492611216978E+03    0.66536E-06   -0.53483E-07  2904   0.161E-02
   1 F= -.49261122E+03 E0= -.49261122E+03  d E =-.928061E-13
  in kB      -0.90554    -0.93219    -0.90012     0.71202     0.00624     0.03013
  largest force 6.0 meV/Å
point 16
DAV:  14    -0.492611220423E+03   -0.65265E-08   -0.22917E-07  2816   0.112E-02
   1 F= -.49261122E+03 E0= -.49261122E+03  d E =-.897565E-13
  in kB      -0.90390    -0.91932    -0.90780     0.69334     0.00535     0.03824
  largest force 11.7 meV/Å
point 17
DAV:  14    -0.492611069512E+03   -0.91277E-07   -0.38548E-07  2908   0.133E-02
   1 F= -.49261107E+03 E0= -.49261107E+03  d E =-.973447E-13
  in kB      -0.91665    -0.92784    -0.92347     0.66685     0.00032     0.04084
  largest force 23.8 meV/Å
point 18
DAV:  14    -0.492611226081E+03   -0.68907E-07   -0.33688E-07  2984   0.134E-02
   1 F= -.49261123E+03 E0= -.49261123E+03  d E =-.101701E-12
  in kB      -0.92720    -0.95661    -0.89555     0.68838    -0.01167     0.00395
  largest force 17.4 meV/Å
point 19
DAV:  14    -0.492611216767E+03    0.11968E-06   -0.47065E-07  2880   0.142E-02
   1 F= -.49261122E+03 E0= -.49261122E+03  d E =-.930937E-13
  in kB      -0.90687    -0.93310    -0.89902     0.71101     0.00498     0.02757
  largest force 10.1 meV/Å
point 20
DAV:  14    -0.492611217032E+03    0.28122E-08   -0.10199E-07  2796   0.619E-03
   1 F= -.49261122E+03 E0= -.49261122E+03  d E =-.931108E-13
  in kB      -0.90759    -0.93436    -0.90087     0.71101     0.00499     0.02818
  largest force 8.0 meV/Å
```

Less the offset, the relaxed stress is 0.016 0.013 0.009 0.000 -0.004 0.066 GPa, and the opposite strain's 0.008 0.011 0.007 0.000 -0.003 -0.071. Half their difference is 0.004 0.001 0.001 0.000 -0.001 0.069 GPa. Doubled, that is 0.008 0.002 0.001 0.000 -0.001 0.138 GPa, against the whole strain's 0.002 0.003 0.001 0.000 -0.002 0.134. The difference has a part of 0.0017 GPa that is common to the three normal stresses, and at most 0.0043 GPa besides. The first is read as noise in the pressure, which any strain would have, and over a normal strain of 1% it is 0.17 GPa in a constant. The second holds noise as well as any curvature, and over the whole strain's smallest component, 1.5%, it is 0.29 GPa.

### The tensor

A least-squares fit of a tensor with the crystal's symmetry to all these stresses has 15 to spare. It leaves at most 0.13 GPa unexplained in a constant, and a standard deviation of 0.08 GPa. With the atoms relaxed it is, in GPa:

```
    15.4     11.7     11.6      0.8      0.4      0.1
    11.7     15.7      7.0      0.9      0.0      0.2
    11.6      7.0     19.3     -0.4     -0.1      0.0
     0.8      0.9     -0.4      5.5      0.1      0.0
     0.4      0.0     -0.1      0.1      9.6     -0.1
     0.1      0.2      0.0      0.0     -0.1      8.9
```

With the atoms clamped it is:

```
    36.4     31.4     28.0     -5.4      1.0     -0.1
    31.4     47.5     17.2     -0.8     -0.2      1.8
    28.0     17.2     46.0    -10.3      0.0      1.9
    -5.4     -0.8    -10.3     13.7      0.0     -0.2
     1.0     -0.2      0.0      0.0     23.3     -4.3
    -0.1      1.8      1.9     -0.2     -4.3     28.7
```

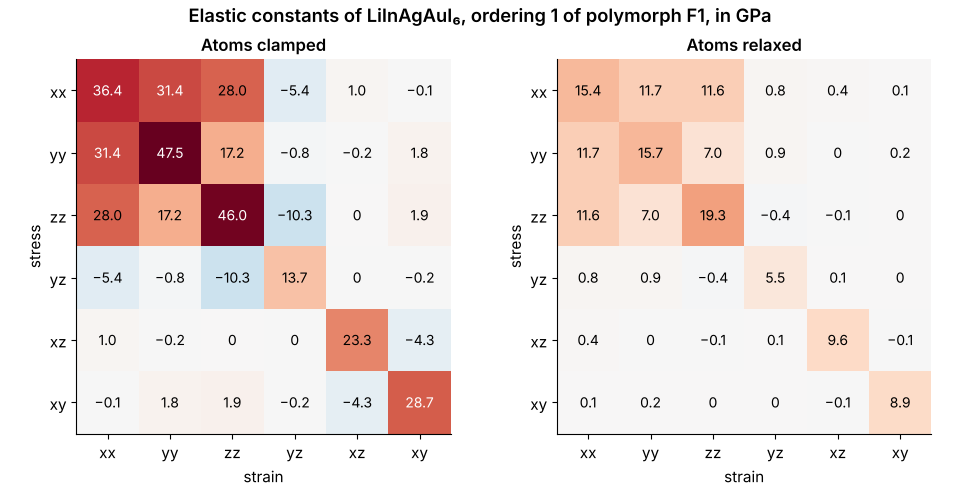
The elastic constants of ordering 1 of polymorph F1 in GPa, with the atoms carried along by the strain (left) and after they relax (right). The atoms' own relaxation lowers the six diagonal constants by 58 to 69%.

The error bar of a constant is taken as the root of the summed squares of the fit's scatter, the change with the mesh and the change with the size of the strain, which is √(0.08² + 0.04² + 0.29²) = 0.30 GPa. A constant with an index of 1, 2 or 3 also has the noise in the pressure, which makes √(0.30² + 0.17²) = 0.35 GPa. It covers those alone, as far as the runs here test them. It leaves out the cutoff, the Fourier grids, the limit on forces, the stress left in the unstrained cell, the functional's error and the effect of temperature.

A crystal is mechanically stable if every strain costs energy, which needs all six eigenvalues to be positive in Kelvin's form, where each shear's row and column is multiplied by √2. They are 2.6, 9.4, 12.2, 17.8, 19.3 and 37.2 GPa. It is mechanically stable, since the tensor's least eigenvalue is 2.6 GPa, for a strain in the proportions ε₁ = 1, ε₂ = −0.66, ε₃ = −0.42, ε₄ = −0.11, ε₅ = −0.06. This tests uniform strains only. The atoms relax within each strained cell's own size and symmetry, so an unstable vibration need not show.

In 1 of the 15 cells the relaxation stopped above the limit on forces, at up to 8 meV/Å.

### A polycrystal's moduli

The compliance is the tensor's inverse. In 1/TPa it is:

```
  247.99  -139.58   -99.14   -23.78   -12.13    -0.64
 -139.58   155.69    27.51    -0.73     7.05    -1.07
  -99.14    27.51   101.92    18.74     5.19     0.51
  -23.78    -0.73    18.74   186.31    -0.43    -0.68
  -12.13     7.05     5.19    -0.43   104.38     0.91
   -0.64    -1.07     0.51    -0.68     0.91   112.22
```

Voigt's bound gives every grain the same strain. With A = C₁₁ + C₂₂ + C₃₃ = 50.4, B = C₁₂ + C₁₃ + C₂₃ = 30.3 and D = C₄₄ + C₅₅ + C₆₆ = 24.1 GPa, the bulk modulus is (A + 2B)/9 = 12.3 GPa and the shear modulus (A − B + 3D)/15 = 6.2 GPa. Reuss's bound gives every grain the same stress. The same sums of the compliance are A′ = 505.60, B′ = -211.20 and D′ = 402.91 per TPa, so the bulk modulus is 1/(A′ + 2B′) = 12.0 GPa and the shear modulus 15/(4A′ − 4B′ + 3D′) = 3.7 GPa.

Hill's means of the two bounds are K = 12.2 GPa and G = 4.9 GPa. Young's modulus is then 9KG/(3K + G) = 13.0 GPa, and Poisson's ratio (3K − 2G)/(6K + 2G) = 0.322. The universal index of anisotropy comes from the ratios of the bounds, as 5 × 6.151/3.680 + 12.332/12.020 − 6 = 3.38, where an isotropic solid has 0. The bounds are so far apart that the means are only a rough guide.

Pugh's ratio K/G is 2.48. The larger it is, the more easily the crystal shears for its resistance to compression.

### How it depends on direction

Written with four indices, C_ijkl is the entry of Voigt's matrix, and S_ijkl is that of the compliance above, halved for each of its two pairs of indices that is a shear. Along a unit vector n, Young's modulus is 1/(S_ijkl n_i n_j n_k n_l), and the linear compressibility, by which a pressure shortens that direction, is S_ijkk n_i n_j. The shear modulus and Poisson's ratio also depend on a second direction at right angles, so the table has their ranges. The squares of the three sound speeds are the eigenvalues of C_ijkl n_j n_l over the density. The directions are those of the conventional cell.

| direction | Young's modulus (GPa) | linear compressibility (1/TPa) | shear modulus (GPa) | Poisson's ratio | sound speeds (km/s) |
| --- | --- | --- | --- | --- | --- |
| [1 0 0] | 4.0 | 9.28 | 8.9 to 9.6 | 0.39 to 0.58 | 1.29, 1.34, 1.70 |
| [0 1 0] | 10.2 | 38.28 | 2.5 to 5.8 | -0.10 to 0.71 | 0.93, 1.07, 1.95 |
| [0 0 1] | 10.6 | 29.40 | 5.2 to 6.4 | -0.22 to 0.91 | 1.04, 1.26, 1.95 |
| [1 1 0] | 13.2 | 22.08 | 1.5 to 7.4 | 0.05 to 0.66 | 0.63, 1.23, 2.06 |
| [1 −1 0] | 10.5 | 38.65 | 2.4 to 5.8 | -0.08 to 0.67 | 0.91, 1.07, 1.93 |
| [1 0 1] | 17.1 | 25.59 | 2.3 to 6.1 | 0.19 to 0.38 | 0.91, 1.10, 2.09 |
| [1 0 −1] | 10.3 | 29.41 | 5.4 to 7.3 | -0.24 to 0.93 | 1.04, 1.28, 1.94 |
| [0 1 1] | 14.0 | 31.17 | 3.7 to 5.0 | -0.22 to 0.78 | 0.98, 1.13, 2.02 |
| [0 1 −1] | 8.3 | 30.47 | 5.7 to 9.4 | -0.21 to 0.96 | 1.06, 1.33, 1.86 |
| [1 1 1] | 19.7 | 26.17 | 2.1 to 5.5 | 0.06 to 0.42 | 0.86, 1.06, 2.11 |
| [1 1 −1] | 10.6 | 28.50 | 3.8 to 6.4 | -0.15 to 0.85 | 1.08, 1.13, 2.00 |
| [1 −1 1] | 11.2 | 28.64 | 3.4 to 6.2 | -0.11 to 0.79 | 1.07, 1.10, 1.99 |
| [1 −1 −1] | 10.4 | 33.60 | 4.7 to 9.6 | -0.35 to 1.00 | 0.95, 1.34, 1.91 |

Over all directions, given as Cartesian unit vectors, Young's modulus runs from 4.0 GPa along (1.00, 0.00, -0.02) to 20.3 GPa along (0.64, 0.63, 0.44), and the linear compressibility runs from 9.27 per TPa along (1.00, 0.02, 0.00) to 44.24 per TPa along (-0.02, 0.98, -0.20). The shear modulus runs from 1.5 to 9.7 GPa, and Poisson's ratio from -0.36 to 1.00. For some directions of pull it widens sideways, with a negative Poisson's ratio.

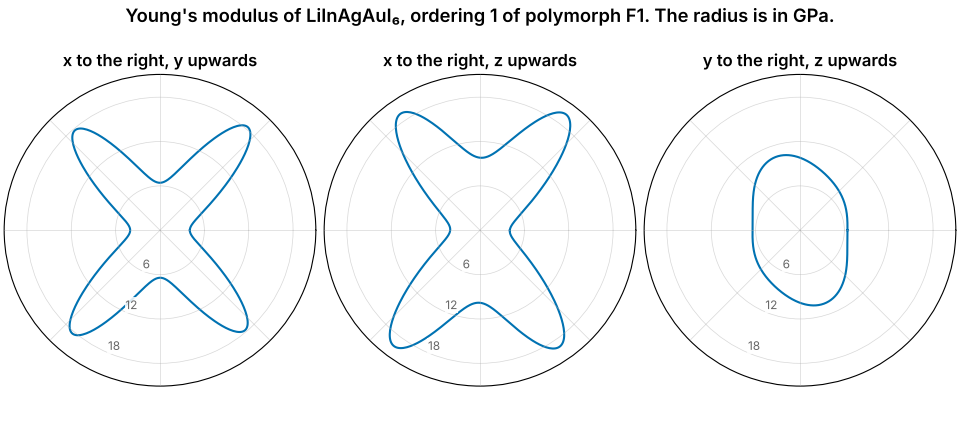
Young's modulus of ordering 1 of polymorph F1 along each direction in the three Cartesian planes. An isotropic solid would give three equal circles. Over all directions, in these planes or not, it runs from 4.0 to 20.3 GPa.

### Sound and the Debye temperature

With the standard atomic masses, the cell's 2376.04 u in 740.87 Å³ make a density ρ of 5.326 g/cm³. In a polycrystal the longitudinal speed is √((K + 4G/3)/ρ) = 1.875 km/s and the transverse √(G/ρ) = 0.961 km/s. With these as v_l and v_t, Debye's mean speed is v = [(2/v_t³ + 1/v_l³)/3]^(−1/3) = 1.076 km/s. Averaging the single crystal's own 1/v³ over directions gives 1.066 km/s instead. With 20 atoms in the cell, Debye's wave number is k_D = (6π² N/V)^(1/3) = 1.1693 per Å, and the Debye temperature is ħ k_D v/k_B = 96 K. It governs the lattice's heat capacity at low temperatures, and ignores the optical branches.

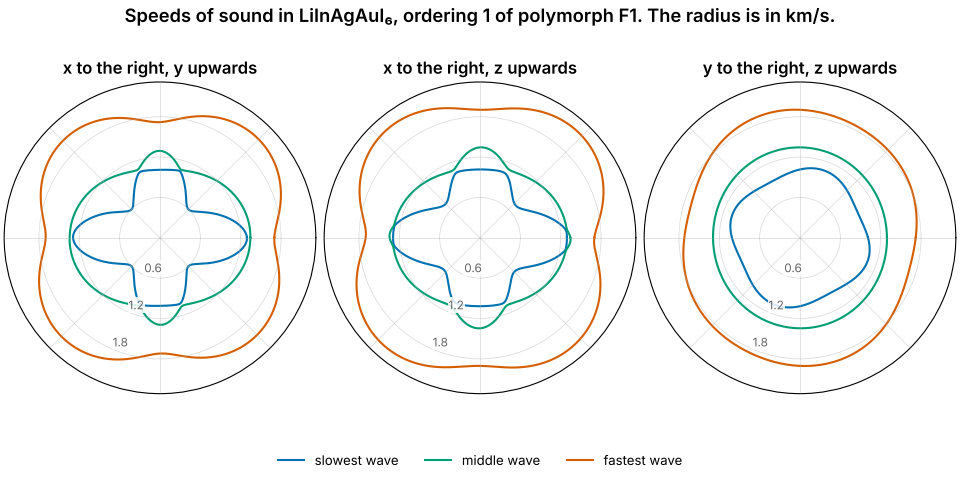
The phase speeds of the three sound waves of ordering 1 of polymorph F1 along each direction in the three Cartesian planes. In these planes the slowest falls to 0.60 km/s, and the fastest reaches 2.15 km/s.

For error bars, the working above was repeated on 1,000 tensors. In each, every independent constant was shifted by a Gaussian draw with a standard deviation of 0.30 GPa. The noise in the pressure, 0.17 GPa, was drawn once for all the constants whose indices are both at most 3, and separately for each that has one such index. Half the range that holds the middle 68% of the results gives K = 12.2 ± 0.2 GPa, G = 4.9 ± 0.2 GPa, a Young's modulus of 13.0 ± 0.4 GPa, a Poisson's ratio of 0.322 ± 0.007, a longitudinal speed of 1.88 ± 0.02 km/s, a transverse speed of 0.96 ± 0.02 km/s and a Debye temperature of 96 ± 2 K. These leave out the uncertainty of Hill's mean itself, which the bounds put within ±0.2 GPa for K and ±1.2 GPa for G.

### Films

A film that is held to a substrate has an equal strain e in its plane and no stress on its faces. Its energy per volume is M e², where M is the plane's biaxial modulus, and its strain along the normal is proportional to e. The tensor gives these for the low-index planes:

| plane | biaxial modulus (GPa) | normal strain over e | energy at a misfit of 2% (meV/atom) |
| --- | --- | --- | --- |
| (1 0 0) | 10.6 | -1.29 | 1.0 |
| (0 1 0) | 17.6 | -1.21 | 1.6 |
| (0 0 1) | 17.9 | -0.97 | 1.7 |
| (1 1 0) | 10.1 | -1.32 | 0.9 |
| (1 0 1) | 9.5 | -1.36 | 0.9 |
| (1 0 −1) | 17.7 | -0.93 | 1.6 |
| (1 −1 0) | 26.3 | -0.66 | 2.4 |
| (0 1 1) | 18.1 | -1.20 | 1.7 |
| (0 1 −1) | 18.5 | -1.08 | 1.7 |
| (1 1 1) | 10.4 | -1.29 | 1.0 |
| (1 1 −1) | 16.3 | -1.01 | 1.5 |
| (1 −1 1) | 26.4 | -0.63 | 2.4 |
| (1 −1 −1) | 26.0 | -0.69 | 2.4 |

### Ordering 2 of polymorph F1, which stands for 29% of the weight at 300 K

The calculations are in VASP, with the projector augmented-wave method, plane waves up to 600 eV and r²SCAN+rVV10. The cell has 20 atoms, and its k-mesh is 5×4×2, centred on Γ. There is no spin polarisation or spin–orbit coupling. Every distorted cell keeps that mesh and the same Fourier grids, of which the finer is 160×200×450, so that the errors of the grids cancel between cells. VASP calculates one fixed geometry at a time, which is called a point, and a quasi-Newton optimiser outside it moves the atoms between points, with a first guess at the curvatures that it corrects as it goes. The first point of a run starts from rough orbitals in PBE.

These settings move the minimum a little, so the cell was relaxed again, from where an earlier relaxation had ended, and then the atoms alone. The points' volumes were 749.18, 734.29, 744.81, 745.75, 748.46, 748.27, 748.27, 748.27, 748.27, 748.27, 748.27, 748.27, 748.27, 748.27, 748.27, 748.27, 748.27, 748.27, 748.27, 748.27, 748.27, 748.27, 748.27, 748.27, 748.27, 748.27, 748.27, 748.27 and 748.27 Å³. The second is a deliberate change, which tests the stress against the energy. A soft crystal's stress depends strongly on where its atoms sit, so the limit on forces is 3 meV/Å, or 6 after eight points. A relaxation that never meets its limits ends by calculating its best geometry again. VASP's input for the last of these points was:

```
ENCUT = 600
PREC = Normal
LASPH = True
GGA_COMPAT = False
LMAXMIX = 6
LREAL = False
ISIF = 2
ALGO = Normal
EDIFF = 1e-06
NELM = 100
NELMIN = 14
NBANDS = 114
ISMEAR = 0
SIGMA = 0.03
NGXF = 160
NGYF = 200
NGZF = 450
NGX = 40
NGY = 50
NGZ = 108
AMIX = 0.4
AMIX_MAG = 0.6
BMIX_MAG = 0.3
AMIN = 0.1
METAGGA = R2SCAN
LUSE_VDW = True
IVDW_NL = 2
BPARAM = 11.95
CPARAM = 0.0093
```

The run was last resumed at point 20, which starts the electrons afresh. There they settled in these cycles, whose columns are the step, the energy in eV, its change, the change of the band energy, the number of evaluations, and the residuals of the orbitals and of the density:

```
DAV:   1    -0.492689710062E+03   -0.49269E+03   -0.67266E+00  8940   0.187E+01    0.605E+00
DAV:   2    -0.492577471391E+03    0.11224E+00   -0.75899E-01 10365   0.111E+01    0.503E+00
DAV:   3    -0.492586774496E+03   -0.93031E-02   -0.34412E-01 10035   0.442E+00    0.284E+00
DAV:   4    -0.492584942812E+03    0.18317E-02   -0.99315E-02  8625   0.539E+00    0.553E-01
DAV:   5    -0.492584106215E+03    0.83660E-03   -0.30238E-02  9555   0.201E+00    0.322E-01
DAV:   6    -0.492584053023E+03    0.53192E-04   -0.74304E-03  9915   0.896E-01    0.290E-01
DAV:   7    -0.492584100499E+03   -0.47476E-04   -0.89455E-04  9780   0.226E-01    0.158E-01
DAV:   8    -0.492584107020E+03   -0.65209E-05   -0.14900E-04 10050   0.135E-01    0.522E-02
DAV:   9    -0.492584089524E+03    0.17496E-04   -0.20898E-04  9375   0.137E-01    0.248E-02
DAV:  10    -0.492584097257E+03   -0.77330E-05   -0.24530E-05  9660   0.360E-02    0.189E-02
DAV:  11    -0.492584095615E+03    0.16422E-05   -0.18212E-06  5115   0.149E-02    0.592E-03
DAV:  12    -0.492584096200E+03   -0.58499E-06   -0.68559E-07  3750   0.129E-02
```

For each point the next listing has VASP's last cycle, its energy in eV and its stress, and then the largest force. The stress is in kbar, in the order xx, yy, zz, xy, yz, zx, and is positive in compression. Below, stresses are multiplied by −0.1, to be in GPa and positive in tension, and are put in the order xx, yy, zz, yz, xz, xy.

```
point 1
DAV:  15    -0.492583127589E+03    0.37746E-06   -0.45649E-06  5144   0.300E-02
   1 F= -.49258313E+03 E0= -.49258313E+03  d E =-.350635E-36
  in kB      -2.02311    -2.08964    -2.04593    -0.09551    -0.04879     0.05154
  largest force 18.7 meV/Å
point 2
DAV:  14    -0.492577324641E+03   -0.52545E-06   -0.93785E-07  3504   0.183E-02
   1 F= -.49257732E+03 E0= -.49257732E+03  d E =-.493738E-24
  in kB       1.03434     1.06352     1.11419    -0.08600     0.00561     0.06397
  largest force 19.2 meV/Å
point 3
DAV:  13    -0.492584204960E+03   -0.41378E-07   -0.50904E-06  5568   0.225E-02
   1 F= -.49258420E+03 E0= -.49258420E+03  d E =-.364058E-19
  in kB      -0.66961    -0.61897    -0.57039     0.00512     0.00651    -0.01114
  largest force 17.0 meV/Å
point 4
DAV:  11    -0.492584276469E+03   -0.27802E-06   -0.36055E-06  5288   0.227E-02
   1 F= -.49258428E+03 E0= -.49258428E+03  d E =-.208023E-16
  in kB      -0.83518    -0.80531    -0.78639     0.02019     0.01181    -0.02265
  largest force 16.2 meV/Å
point 5
DAV:  13    -0.492583087313E+03    0.85687E-06   -0.63533E-07  3568   0.177E-02
   1 F= -.49258309E+03 E0= -.49258309E+03  d E =-.101140E-13
  in kB      -1.19245    -1.19800    -1.27311     0.01028     0.01425     0.01094
  largest force 25.5 meV/Å
point 6
DAV:  12    -0.492583967751E+03    0.12245E-07   -0.12747E-06  3968   0.175E-02
   1 F= -.49258397E+03 E0= -.49258397E+03  d E =-.132878E-12
  in kB      -1.26253    -1.23314    -1.23611    -0.00703    -0.00386     0.01717
  largest force 7.9 meV/Å
point 7
DAV:   5    -0.492583967073E+03   -0.68030E-08   -0.50214E-07  3224   0.146E-02
   1 F= -.49258397E+03 E0= -.49258397E+03  d E =-.557993E-12
  in kB      -1.25334    -1.22156    -1.22659    -0.00780    -0.00158     0.01671
  largest force 36.9 meV/Å
point 8
DAV:  23    -0.492582916726E+03    0.71871E-06   -0.97854E-06  6432   0.317E-02
   1 F= -.49258292E+03 E0= -.49258292E+03  d E =-.144171E-27
  in kB      -1.10255    -1.05775    -1.21289     0.08088     0.06213     0.16691
  largest force 24.4 meV/Å
point 9
DAV:  18    -0.492584081949E+03   -0.95823E-06   -0.11973E-06  3432   0.182E-02
   1 F= -.49258408E+03 E0= -.49258408E+03  d E =-.343934E-28
  in kB      -1.19528    -1.11565    -1.22073     0.02112     0.03587     0.07755
  largest force 22.8 meV/Å
point 10
DAV:  14    -0.492583508087E+03    0.33290E-06   -0.27389E-06  4832   0.259E-02
   1 F= -.49258351E+03 E0= -.49258351E+03  d E =-.145133E-28
  in kB      -1.23337    -1.12890    -1.35331     0.07935     0.07500     0.17272
  largest force 39.6 meV/Å
point 11
DAV:  16    -0.492584058378E+03   -0.62915E-07   -0.11645E-06  3448   0.150E-02
   1 F= -.49258406E+03 E0= -.49258406E+03  d E =-.299498E-28
  in kB      -1.25136    -1.17252    -1.29835     0.03298     0.04594     0.10240
  largest force 7.8 meV/Å
point 12
DAV:  14    -0.492583949436E+03   -0.76398E-09   -0.51069E-07  3200   0.171E-02
   1 F= -.49258395E+03 E0= -.49258395E+03  d E =-.349204E-28
  in kB      -1.20972    -1.19482    -1.27114     0.04923     0.02135     0.09027
  largest force 26.7 meV/Å
point 13
DAV:  14    -0.492584100126E+03   -0.10875E-06   -0.68976E-07  3024   0.197E-02
   1 F= -.49258410E+03 E0= -.49258410E+03  d E =-.265395E-28
  in kB      -1.22080    -1.17252    -1.26109     0.04225     0.03178     0.09179
  largest force 30.3 meV/Å
point 14
DAV:  14    -0.492584048489E+03   -0.70977E-08   -0.32446E-07  2904   0.919E-03
   1 F= -.49258405E+03 E0= -.49258405E+03  d E =-.501497E-28
  in kB      -1.21758    -1.24757    -1.24454     0.03028    -0.00285     0.05389
  largest force 17.9 meV/Å
point 15
DAV:  14    -0.492584112127E+03   -0.27765E-07   -0.24355E-07  2872   0.999E-03
   1 F= -.49258411E+03 E0= -.49258411E+03  d E =-.350338E-28
  in kB      -1.21351    -1.20485    -1.25374     0.02767     0.02066     0.07856
  largest force 17.2 meV/Å
point 16
DAV:  14    -0.492584014554E+03    0.88767E-08   -0.43431E-07  3056   0.119E-02
   1 F= -.49258401E+03 E0= -.49258401E+03  d E =-.215215E-28
  in kB      -1.23354    -1.18703    -1.26910     0.02682     0.03852     0.09400
  largest force 16.4 meV/Å
point 17
DAV:  14    -0.492584132575E+03   -0.57305E-07   -0.12192E-06  2988   0.213E-02
   1 F= -.49258413E+03 E0= -.49258413E+03  d E =-.260940E-28
  in kB      -1.20784    -1.20687    -1.23142     0.02314     0.01433     0.08156
  largest force 43.4 meV/Å
point 18
DAV:  14    -0.492584129977E+03    0.11627E-07   -0.18042E-07  2852   0.911E-03
   1 F= -.49258413E+03 E0= -.49258413E+03  d E =-.143569E-28
  in kB      -1.20600    -1.20099    -1.25078     0.01167     0.01776     0.07543
  largest force 12.0 meV/Å
point 19
DAV:  14    -0.492584096700E+03   -0.44864E-07   -0.24969E-07  2952   0.103E-02
   1 F= -.49258410E+03 E0= -.49258410E+03  d E =-.282951E-28
  in kB      -1.22944    -1.19011    -1.27345     0.02014     0.03015     0.06333
  largest force 17.9 meV/Å
point 20
DAV:  12    -0.492584096200E+03   -0.58499E-06   -0.68559E-07  3750   0.129E-02
   1 F= -.49258410E+03 E0= -.49258410E+03  d E =-.221693E-24
  in kB      -1.26021    -1.22323    -1.30856     0.02048     0.02764     0.06319
  largest force 17.5 meV/Å
point 21
DAV:  10    -0.492583859583E+03    0.85634E-07   -0.11747E-06  4350   0.157E-02
   1 F= -.49258386E+03 E0= -.49258386E+03  d E =-.222128E-17
  in kB      -1.28499    -1.20117    -1.27458     0.02103     0.01490     0.06733
  largest force 18.7 meV/Å
point 22
DAV:   9    -0.492584152275E+03   -0.53979E-06   -0.53067E-06  6480   0.167E-02
   1 F= -.49258415E+03 E0= -.49258415E+03  d E =-.962087E-16
  in kB      -1.25655    -1.22813    -1.26891     0.01193     0.01811     0.06408
  largest force 11.8 meV/Å
point 23
DAV:  11    -0.492584102902E+03   -0.39552E-07   -0.27042E-06  5790   0.200E-02
   1 F= -.49258410E+03 E0= -.49258410E+03  d E =-.559800E-15
  in kB      -1.26291    -1.25124    -1.22970    -0.00146    -0.00495     0.05584
  largest force 29.5 meV/Å
point 24
DAV:  14    -0.492584148048E+03    0.23269E-07   -0.96019E-08  3630   0.547E-03
   1 F= -.49258415E+03 E0= -.49258415E+03  d E =-.885130E-15
  in kB      -1.24135    -1.22594    -1.24182     0.01090     0.00495     0.05817
  largest force 12.5 meV/Å
point 25
DAV:  14    -0.492584031639E+03   -0.20693E-07   -0.24846E-07  3630   0.976E-03
   1 F= -.49258403E+03 E0= -.49258403E+03  d E =-.936404E-15
  in kB      -1.24600    -1.17887    -1.27519     0.03483     0.03029     0.06676
  largest force 15.0 meV/Å
point 26
DAV:  14    -0.492584171187E+03   -0.35787E-07   -0.11688E-07  3630   0.803E-03
   1 F= -.49258417E+03 E0= -.49258417E+03  d E =-.122274E-14
  in kB      -1.23726    -1.21003    -1.24704     0.02033     0.01829     0.05783
  largest force 6.2 meV/Å
point 27
DAV:  14    -0.492584164397E+03    0.24302E-08   -0.11729E-07  3630   0.717E-03
   1 F= -.49258416E+03 E0= -.49258416E+03  d E =-.110407E-14
  in kB      -1.23182    -1.21277    -1.24755     0.02244     0.01204     0.06491
  largest force 11.0 meV/Å
point 28
DAV:  14    -0.492584171107E+03    0.24083E-08   -0.98814E-08  3630   0.638E-03
   1 F= -.49258417E+03 E0= -.49258417E+03  d E =-.135998E-14
  in kB      -1.23011    -1.20972    -1.24640     0.00811     0.01085     0.06054
  largest force 4.1 meV/Å
point 29
DAV:  14    -0.492584171151E+03   -0.31141E-08   -0.16835E-08  3315   0.262E-03
   1 F= -.49258417E+03 E0= -.49258417E+03  d E =-.140537E-14
  in kB      -1.23136    -1.21135    -1.24794     0.00814     0.01099     0.06033
  largest force 4.3 meV/Å
```

The last point's cell, and its atoms' positions in Å and forces in eV/Å, follow. The atoms are in the order 2 Li, 2 Ag, 2 In, 12 I and 2 Au.

```
  volume of cell :      748.27
      direct lattice vectors                 reciprocal lattice vectors
     6.077058800 -0.005865000 -0.002312900     0.164480675 -0.066074910 -0.023233062
     2.904131800  7.230788200 -0.004309400     0.000129707  0.138239607 -0.009744154
     2.885010900  1.197016500 17.020390000     0.000022384  0.000026022  0.058747436

 POSITION                                       TOTAL-FORCE (eV/Angst)
 -----------------------------------------------------------------------------------
      7.30591      6.91478     14.03383        -0.000377      0.002820     -0.003184
      7.27507      4.17408      8.50118         0.003334      0.000157      0.001030
      1.08654      1.34816      2.84056        -0.001417     -0.001061      0.003154
      1.13642      0.09631      0.10829         0.000713     -0.001113     -0.003229
      4.23149      5.52678     11.26607         0.000033      0.000352     -0.000416
      4.24818      2.81725      5.74057        -0.000280     -0.001245      0.000225
      8.80396      4.67246     13.39938        -0.000251     -0.000019      0.000158
      5.75735      5.02498      6.36788        -0.000278      0.000067     -0.000075
      2.78750      3.63251      3.56791        -0.000251      0.000366      0.000213
      5.75678      3.33462     10.63585        -0.000527     -0.000372      0.000552
      5.67068      7.75977     11.95652        -0.000316     -0.000097     -0.000089
      5.74831      6.36460      2.32491         0.000048     -0.000211      0.000643
      5.76844      0.59113      5.17584        -0.000015      0.000301     -0.000448
      5.61493      2.08330     14.77438        -0.000346      0.000037      0.000321
      8.76247      6.40204      9.17074        -0.000607     -0.000777     -0.000138
      5.99096      5.92897     16.29392        -0.000330      0.000580      0.000252
      2.72947      1.96616      7.86458        -0.000225     -0.000099     -0.000198
      6.09022      2.72676      0.53566        -0.000421     -0.000042      0.000047
      4.58714      0.77847      1.34563         0.000667      0.000138      0.000048
     10.36321      7.77089     15.71183         0.000845      0.000219      0.001136
 -----------------------------------------------------------------------------------
    total drift:                               -0.006020      0.000708      0.000957
```

This is the unstrained structure of ordering 2 of polymorph F1. Reduced by its symmetry, with the conventional cell in Å and degrees and one atom of each site, it is:

```
P1; a 6.077, b 7.792, c 17.305, α 82.8, β 80.4, γ 68.2
Li 0.419 0.820 0.825
Li 0.723 0.495 0.500
In 0.069 0.655 0.662
In 0.379 0.334 0.337
Ag 0.024 0.159 0.167
Ag 0.178 0.012 0.006
Au 0.672 0.095 0.079
Au 0.826 0.922 0.923
I 0.828 0.516 0.787
I 0.467 0.633 0.374
I 0.136 0.468 0.210
I 0.479 0.358 0.625
I 0.142 0.957 0.703
I 0.471 0.858 0.137
I 0.789 0.032 0.304
I 0.443 0.145 0.868
I 0.805 0.797 0.539
I 0.215 0.662 0.958
I 0.136 0.196 0.462
I 0.809 0.373 0.032
Li has 4 I at 2.75–2.79 Å; In has 4 I at 2.74–2.75 Å; Ag has 4 I at 2.82–2.96 Å; Au has 2 I at 2.58–2.59 Å.
```

Tensors and directions refer to the frame that has x along a and y in the plane of a and b. In it the conventional cell's vectors, in Å, are:

```
a = 6.0771 -0.0059 -0.0023
b = 2.9041 7.2308 -0.0043
c = 2.8850 1.1970 17.0204
```

### The strained cells

Hooke's law in Voigt's notation is σ = C ε, where the indices 1 to 6 stand for xx, yy, zz, yz, xz and xy, and a shear is the engineering strain, twice the tensor's entry. The symmetry of this cell leaves 21 independent constants. Each strain gives six stresses, and 6 strains fix them all. Each is taken with both signs, and half the difference of the two stresses is used, which cancels the stress at rest and the term of second order. In each run the first point has the atoms carried along by the strain, and the later ones relax them at a fixed cell. The last geometry is calculated again, from its own orbitals, since the stress settles later than the energy. The forces' change between such repeats is their noise, and can take them a little over the limit.

Strain 1 is ε₁ = 1%.

```
point 1
DAV:  19    -0.492574056404E+03   -0.99851E-06   -0.11808E-06  3872   0.164E-02
   1 F= -.49257406E+03 E0= -.49257406E+03  d E =-.629045E-24
  in kB      -5.50765    -5.22730    -4.60267     0.17642     0.47650     0.02349
  largest force 127.3 meV/Å
point 2
DAV:  21    -0.492578795842E+03   -0.94000E-06   -0.85401E-07  3232   0.165E-02
   1 F= -.49257880E+03 E0= -.49257880E+03  d E =-.119103E-17
  in kB      -2.31798    -1.92413    -2.12306    -0.02066    -0.09652     0.03889
  largest force 34.0 meV/Å
point 3
DAV:  18    -0.492578123215E+03   -0.11035E-06   -0.71654E-07  3248   0.176E-02
   1 F= -.49257812E+03 E0= -.49257812E+03  d E =-.356338E-16
  in kB      -2.27048    -1.70305    -1.96304     0.07156    -0.20144     0.06686
  largest force 33.7 meV/Å
point 4
DAV:  15    -0.492579031138E+03    0.43485E-07   -0.38815E-06  5120   0.236E-02
   1 F= -.49257903E+03 E0= -.49257903E+03  d E =-.121417E-14
  in kB      -2.57146    -2.12032    -2.30958     0.03006    -0.08873     0.02746
  largest force 10.1 meV/Å
point 5
DAV:  14    -0.492578937586E+03    0.26691E-06   -0.10168E-06  3400   0.243E-02
   1 F= -.49257894E+03 E0= -.49257894E+03  d E =-.124108E-13
  in kB      -2.63043    -2.19274    -2.39196     0.05492    -0.06526     0.00974
  largest force 25.0 meV/Å
point 6
DAV:  14    -0.492579072346E+03   -0.26484E-07   -0.10468E-06  3240   0.244E-02
   1 F= -.49257907E+03 E0= -.49257907E+03  d E =-.781659E-13
  in kB      -2.58135    -2.13111    -2.34209     0.04847    -0.07706     0.02009
  largest force 38.6 meV/Å
point 7
DAV:  14    -0.492579023799E+03   -0.30701E-07   -0.35703E-07  2836   0.129E-02
   1 F= -.49257902E+03 E0= -.49257902E+03  d E =-.305338E-12
  in kB      -2.58044    -2.11079    -2.33277     0.04508    -0.06580     0.05215
  largest force 4.8 meV/Å
point 8
DAV:  14    -0.492578968355E+03    0.29780E-07   -0.66204E-07  3096   0.202E-02
   1 F= -.49257897E+03 E0= -.49257897E+03  d E =-.201503E-30
  in kB      -2.57953    -2.13033    -2.30984     0.01144    -0.07551     0.04218
  largest force 21.9 meV/Å
point 9
DAV:  14    -0.492579034258E+03   -0.10920E-06   -0.40507E-07  2832   0.136E-02
   1 F= -.49257903E+03 E0= -.49257903E+03  d E =-.792334E-30
  in kB      -2.58367    -2.14421    -2.31715     0.03005    -0.08031     0.03910
  largest force 25.0 meV/Å
point 10
DAV:  14    -0.492578945536E+03   -0.79526E-07   -0.52829E-07  3008   0.160E-02
   1 F= -.49257895E+03 E0= -.49257895E+03  d E =-.192284E-29
  in kB      -2.59250    -2.22174    -2.29088     0.01375    -0.12349     0.00018
  largest force 16.1 meV/Å
point 11
DAV:  14    -0.492579064223E+03   -0.51186E-08   -0.15182E-07  2864   0.891E-03
   1 F= -.49257906E+03 E0= -.49257906E+03  d E =-.363552E-29
  in kB      -2.59765    -2.13342    -2.34266     0.03106    -0.07619     0.03543
  largest force 6.3 meV/Å
point 12
DAV:  14    -0.492579070419E+03   -0.55446E-07   -0.53754E-07  2840   0.168E-02
   1 F= -.49257907E+03 E0= -.49257907E+03  d E =-.781324E-29
  in kB      -2.59477    -2.12826    -2.34502     0.02092    -0.07625     0.03473
  largest force 25.1 meV/Å
point 13
DAV:  14    -0.492579052768E+03    0.29573E-07   -0.34196E-07  2816   0.133E-02
   1 F= -.49257905E+03 E0= -.49257905E+03  d E =-.158595E-28
  in kB      -2.58309    -2.11745    -2.34181     0.00438    -0.07555     0.00204
  largest force 6.2 meV/Å
point 14
DAV:  14    -0.492579005077E+03   -0.35281E-07   -0.38431E-07  2920   0.129E-02
   1 F= -.49257901E+03 E0= -.49257901E+03  d E =-.117908E-28
  in kB      -2.58676    -2.12125    -2.32538     0.01735    -0.08499     0.07594
  largest force 19.1 meV/Å
point 15
DAV:  14    -0.492579067451E+03   -0.29271E-07   -0.29012E-07  2880   0.118E-02
   1 F= -.49257907E+03 E0= -.49257907E+03  d E =-.217720E-28
  in kB      -2.59135    -2.13930    -2.34246     0.02625    -0.07913     0.01130
  largest force 22.5 meV/Å
point 16
DAV:  14    -0.492579010338E+03   -0.45038E-08   -0.30049E-07  2912   0.103E-02
   1 F= -.49257901E+03 E0= -.49257901E+03  d E =-.354454E-28
  in kB      -2.59250    -2.17243    -2.33048     0.02979    -0.09478     0.01085
  largest force 12.5 meV/Å
point 17
DAV:  12    -0.492579009791E+03   -0.51501E-06   -0.92116E-07  3840   0.112E-02
   1 F= -.49257901E+03 E0= -.49257901E+03  d E =-.134345E-20
  in kB      -2.61582    -2.19604    -2.35880     0.02928    -0.09695     0.01144
  largest force 12.5 meV/Å
point 18
DAV:  10    -0.492578905699E+03    0.15355E-06   -0.45893E-07  3630   0.127E-02
   1 F= -.49257891E+03 E0= -.49257891E+03  d E =-.242885E-15
  in kB      -2.62710    -2.15052    -2.34411     0.04475    -0.08393     0.01608
  largest force 21.5 meV/Å
point 19
DAV:  10    -0.492579082920E+03   -0.29937E-07   -0.25239E-07  3630   0.881E-03
   1 F= -.49257908E+03 E0= -.49257908E+03  d E =-.206546E-13
  in kB      -2.59168    -2.13640    -2.35213     0.03866    -0.07696     0.03475
  largest force 5.9 meV/Å
point 20
DAV:   9    -0.492579068130E+03    0.17451E-06   -0.44856E-06  6135   0.290E-02
   1 F= -.49257907E+03 E0= -.49257907E+03  d E =-.180082E-13
  in kB      -2.59025    -2.11723    -2.34581     0.05516    -0.07011     0.03593
  largest force 8.4 meV/Å
point 21
DAV:  14    -0.492579086931E+03    0.23101E-08   -0.79941E-08  3630   0.536E-03
   1 F= -.49257909E+03 E0= -.49257909E+03  d E =-.372262E-13
  in kB      -2.59077    -2.14478    -2.35376     0.03929    -0.08008     0.01691
  largest force 4.5 meV/Å
point 22
DAV:  14    -0.492579064978E+03   -0.13333E-07   -0.97503E-08  3630   0.558E-03
   1 F= -.49257906E+03 E0= -.49257906E+03  d E =-.735946E-13
  in kB      -2.57968    -2.15310    -2.34528     0.01296    -0.08035     0.00280
  largest force 12.6 meV/Å
point 23
DAV:  14    -0.492579090916E+03   -0.77744E-08   -0.85735E-08  3630   0.611E-03
   1 F= -.49257909E+03 E0= -.49257909E+03  d E =-.696383E-13
  in kB      -2.58333    -2.13867    -2.34562     0.04110    -0.08195     0.02415
  largest force 5.0 meV/Å
point 24
DAV:  14    -0.492579031789E+03    0.15763E-07   -0.12246E-07  3630   0.614E-03
   1 F= -.49257903E+03 E0= -.49257903E+03  d E =-.561484E-13
  in kB      -2.60318    -2.12489    -2.37722     0.06819    -0.07035     0.04634
  largest force 9.5 meV/Å
point 25
DAV:  14    -0.492579076956E+03   -0.40454E-08   -0.92048E-08  3615   0.575E-03
   1 F= -.49257908E+03 E0= -.49257908E+03  d E =-.756974E-13
  in kB      -2.59453    -2.13520    -2.36263     0.05160    -0.07664     0.04202
  largest force 2.4 meV/Å
point 26
DAV:  14    -0.492579076992E+03   -0.32815E-08   -0.22019E-08  3330   0.302E-03
   1 F= -.49257908E+03 E0= -.49257908E+03  d E =-.794122E-13
  in kB      -2.59200    -2.13289    -2.36036     0.05161    -0.07663     0.04237
  largest force 4.0 meV/Å
```

The last point's cell, positions and forces are:

```
  volume of cell :      755.75
      direct lattice vectors                 reciprocal lattice vectors
     6.137829400 -0.005865000 -0.002312900     0.162852153 -0.066074910 -0.023233062
     2.933173100  7.230788200 -0.004309400     0.000128423  0.138239607 -0.009744154
     2.913861000  1.197016500 17.020390000     0.000022162  0.000026022  0.058747436

 POSITION                                       TOTAL-FORCE (eV/Angst)
 -----------------------------------------------------------------------------------
      7.36931      6.91050     14.02971         0.001343     -0.000300      0.001471
      7.35014      4.17070      8.50295         0.002213     -0.000780     -0.000841
      1.09544      1.35943      2.84455        -0.003166     -0.001958     -0.001452
      1.12290      0.09459      0.10806        -0.000695      0.000754     -0.000204
      4.27198      5.52311     11.26708         0.000253      0.000253      0.000633
      4.29099      2.81895      5.73766        -0.000359      0.000429     -0.000119
      8.89740      4.67413     13.39814         0.000307      0.000038     -0.000168
      5.81350      5.01778      6.36850         0.000314      0.000171      0.000029
      2.82141      3.63366      3.56970         0.000124      0.000342     -0.000163
      5.80858      3.33758     10.63644         0.000087     -0.000282      0.000043
      5.72121      7.75209     11.95564         0.000189      0.000221      0.000183
      5.80654      6.39372      2.30990        -0.000257      0.000341     -0.000485
      5.82104      0.59822      5.16915         0.000153      0.000269     -0.000631
      5.67672      2.05982     14.79344        -0.000053     -0.000007     -0.000070
      8.85676      6.39400      9.17350        -0.000181     -0.000206     -0.000023
      6.05226      5.92482     16.29251         0.000144      0.000090      0.000159
      2.76088      1.96772      7.85527         0.000345     -0.000025     -0.000230
      6.15806      2.73186      0.53884         0.000238      0.000654     -0.000257
      4.64298      0.78995      1.34440        -0.000318      0.000022      0.001641
     10.47411      7.76144     15.72006        -0.000679     -0.000025      0.000484
 -----------------------------------------------------------------------------------
    total drift:                               -0.004876      0.005740      0.006306
```

Strain 1 reversed is ε₁ = −1%.

```
point 1
DAV:  22    -0.492577605050E+03    0.17191E-06   -0.11051E-06  4020   0.121E-02
   1 F= -.49257761E+03 E0= -.49257761E+03  d E =-.197418E-26
  in kB       2.10302     1.76487     0.97698    -0.18590    -0.44990     0.10931
  largest force 132.4 meV/Å
point 2
DAV:  14    -0.492582581589E+03    0.98782E-06   -0.89562E-07  3416   0.187E-02
   1 F= -.49258258E+03 E0= -.49258258E+03  d E =-.714171E-19
  in kB       0.08699    -0.11957    -0.05070    -0.01534     0.13633     0.18386
  largest force 18.8 meV/Å
point 3
DAV:  13    -0.492582754644E+03   -0.70679E-07   -0.39432E-06  5744   0.224E-02
   1 F= -.49258275E+03 E0= -.49258275E+03  d E =-.182897E-13
  in kB      -0.02778    -0.34472    -0.21377     0.05690     0.13548     0.15293
  largest force 15.9 meV/Å
point 4
DAV:  14    -0.492582803857E+03    0.99823E-07   -0.17115E-06  3728   0.221E-02
   1 F= -.49258280E+03 E0= -.49258280E+03  d E =-.426143E-30
  in kB       0.05957    -0.19209    -0.08001     0.09719     0.08394     0.14334
  largest force 12.9 meV/Å
point 5
DAV:  14    -0.492582759545E+03   -0.24166E-06   -0.19099E-06  4012   0.213E-02
   1 F= -.49258276E+03 E0= -.49258276E+03  d E =-.559128E-30
  in kB       0.04242    -0.09302     0.04314     0.10824     0.04309     0.08205
  largest force 12.3 meV/Å
point 6
DAV:  14    -0.492582936551E+03   -0.41346E-07   -0.41357E-07  3144   0.151E-02
   1 F= -.49258294E+03 E0= -.49258294E+03  d E =-.190877E-29
  in kB       0.02424    -0.12314     0.03069     0.06076     0.07010     0.09814
  largest force 18.0 meV/Å
point 7
DAV:  13    -0.492582935830E+03   -0.98604E-07   -0.37616E-07  3615   0.117E-02
   1 F= -.49258294E+03 E0= -.49258294E+03  d E =-.509849E-27
  in kB       0.00127    -0.14795     0.00147     0.06009     0.06981     0.10071
  largest force 9.4 meV/Å
point 8
DAV:  10    -0.492583040760E+03   -0.21187E-06   -0.39541E-06  6195   0.148E-02
   1 F= -.49258304E+03 E0= -.49258304E+03  d E =-.116009E-21
  in kB      -0.03540    -0.20841    -0.05368     0.10186     0.09176     0.19208
  largest force 13.0 meV/Å
point 9
DAV:  10    -0.492582987737E+03   -0.18669E-06   -0.18355E-06  5145   0.135E-02
   1 F= -.49258299E+03 E0= -.49258299E+03  d E =-.519376E-21
  in kB      -0.05346    -0.25387    -0.08037     0.10948     0.11619     0.22989
  largest force 17.1 meV/Å
point 10
DAV:  11    -0.492583098960E+03    0.59024E-06   -0.10517E-06  4515   0.174E-02
   1 F= -.49258310E+03 E0= -.49258310E+03  d E =-.403859E-20
  in kB      -0.00960    -0.19116    -0.03213     0.09089     0.10451     0.17196
  largest force 19.0 meV/Å
point 11
DAV:  14    -0.492582984670E+03    0.76117E-07   -0.16001E-07  3630   0.636E-03
   1 F= -.49258298E+03 E0= -.49258298E+03  d E =-.196817E-19
  in kB       0.05682    -0.13087    -0.04183     0.10605     0.08852     0.18175
  largest force 9.8 meV/Å
point 12
DAV:  14    -0.492583099612E+03   -0.22294E-07   -0.32576E-07  3615   0.820E-03
   1 F= -.49258310E+03 E0= -.49258310E+03  d E =-.116638E-18
  in kB      -0.00571    -0.17500    -0.04269     0.10192     0.11145     0.19199
  largest force 17.4 meV/Å
point 13
DAV:  14    -0.492583101284E+03    0.17353E-07   -0.11963E-07  3630   0.562E-03
   1 F= -.49258310E+03 E0= -.49258310E+03  d E =-.562381E-18
  in kB      -0.01467    -0.19031    -0.01959     0.10645     0.08963     0.20261
  largest force 8.4 meV/Å
point 14
DAV:  14    -0.492583059897E+03    0.23934E-07   -0.14141E-07  3630   0.668E-03
   1 F= -.49258306E+03 E0= -.49258306E+03  d E =-.130373E-17
  in kB      -0.04331    -0.22540     0.00870     0.11301     0.07067     0.22455
  largest force 4.9 meV/Å
point 15
DAV:  14    -0.492583085174E+03   -0.11449E-07   -0.63826E-08  3555   0.536E-03
   1 F= -.49258309E+03 E0= -.49258309E+03  d E =-.108084E-17
  in kB      -0.04729    -0.22621    -0.00799     0.10919     0.07996     0.20537
  largest force 4.3 meV/Å
point 16
DAV:  14    -0.492583085214E+03   -0.30632E-08   -0.20433E-08  3300   0.266E-03
   1 F= -.49258309E+03 E0= -.49258309E+03  d E =-.112569E-17
  in kB      -0.04568    -0.22469    -0.00627     0.10902     0.08003     0.20539
  largest force 5.9 meV/Å
```

The last point's cell, positions and forces are:

```
  volume of cell :      740.79
      direct lattice vectors                 reciprocal lattice vectors
     6.016288200 -0.005865000 -0.002312900     0.166142097 -0.066074911 -0.023233063
     2.875090500  7.230788200 -0.004309400     0.000131017  0.138239607 -0.009744154
     2.856160800  1.197016500 17.020390000     0.000022610  0.000026022  0.058747436

 POSITION                                       TOTAL-FORCE (eV/Angst)
 -----------------------------------------------------------------------------------
      7.21495      6.94751     14.03532        -0.003781      0.000296      0.001072
      7.21412      4.17049      8.50569         0.001034      0.002479     -0.002004
      1.08738      1.33227      2.83341         0.001797     -0.000637      0.001396
      1.17242      0.09114      0.11379        -0.004308     -0.002403      0.003155
      4.18316      5.54228     11.26455         0.000707     -0.000267     -0.000076
      4.21086      2.80286      5.74368         0.000076      0.000252     -0.000221
      8.69911      4.69669     13.40237         0.000181      0.000320     -0.000251
      5.70567      5.01819      6.37285         0.000063     -0.000010     -0.000521
      2.75962      3.62387      3.56741        -0.000152     -0.000695     -0.000283
      5.69671      3.34177     10.63905         0.000320      0.000089     -0.000333
      5.61002      7.78435     11.94591         0.000073      0.000146     -0.000550
      5.69739      6.32418      2.34740         0.000360      0.000031     -0.000083
      5.72097      0.57332      5.17688        -0.000117     -0.000300      0.000429
      5.55312      2.11473     14.75382         0.000680      0.000369     -0.001028
      8.66338      6.41300      9.16195         0.000259      0.000050     -0.000277
      5.92571      5.93760     16.29791         0.000593      0.000848      0.000010
      2.69923      1.95269      7.87131         0.000157     -0.000066     -0.000439
      6.02210      2.71108      0.53055         0.000303     -0.000146     -0.000273
      4.53608      0.75442      1.34769         0.000977     -0.000439     -0.000133
     10.24591      7.78159     15.70396         0.000777      0.000082      0.000409
 -----------------------------------------------------------------------------------
    total drift:                               -0.006602      0.010327      0.005157
```

Strain 2 is ε₂ = 1%.

```
point 1
DAV:  21    -0.492570052748E+03    0.98038E-06   -0.82466E-07  3696   0.169E-02
   1 F= -.49257005E+03 E0= -.49257005E+03  d E =-.364260E-26
  in kB      -5.23361    -7.44524    -3.89330     0.04018    -0.01147     0.07492
  largest force 164.4 meV/Å
point 2
DAV:  16    -0.492578384431E+03    0.30850E-07   -0.21770E-06  4256   0.194E-02
   1 F= -.49257838E+03 E0= -.49257838E+03  d E =-.471078E-20
  in kB      -2.08807    -2.33976    -1.79875    -0.05603    -0.02953     0.13162
  largest force 38.5 meV/Å
point 3
DAV:  16    -0.492578845447E+03    0.19353E-06   -0.42763E-06  4880   0.204E-02
   1 F= -.49257885E+03 E0= -.49257885E+03  d E =-.882717E-15
  in kB      -2.11225    -2.42421    -1.80730     0.03200    -0.09798     0.11895
  largest force 18.1 meV/Å
point 4
DAV:  14    -0.492579011963E+03    0.32648E-06   -0.45355E-06  5552   0.276E-02
   1 F= -.49257901E+03 E0= -.49257901E+03  d E =-.584786E-13
  in kB      -2.23964    -2.66917    -1.93815     0.04284    -0.07543     0.10637
  largest force 15.5 meV/Å
point 5
DAV:  18    -0.492576948658E+03    0.13173E-07   -0.88272E-07  3744   0.146E-02
   1 F= -.49257695E+03 E0= -.49257695E+03  d E =-.317125E-12
  in kB      -2.00787    -2.55192    -1.90399     0.11590    -0.00423     0.12987
  largest force 74.7 meV/Å
point 6
DAV:  17    -0.492578881071E+03   -0.68078E-06   -0.95243E-07  3440   0.204E-02
   1 F= -.49257888E+03 E0= -.49257888E+03  d E =-.360104E-30
  in kB      -2.08230    -2.48905    -1.83141     0.02931    -0.04497     0.11148
  largest force 14.5 meV/Å
point 7
DAV:  14    -0.492579009613E+03    0.44503E-07   -0.54029E-07  3096   0.182E-02
   1 F= -.49257901E+03 E0= -.49257901E+03  d E =-.178243E-29
  in kB      -2.17491    -2.58778    -1.90484     0.04987    -0.05936     0.11435
  largest force 25.7 meV/Å
point 8
DAV:  14    -0.492579000360E+03   -0.18870E-07   -0.20522E-07  2840   0.106E-02
   1 F= -.49257900E+03 E0= -.49257900E+03  d E =-.380546E-29
  in kB      -2.18347    -2.56735    -1.92666     0.05504    -0.04618     0.12479
  largest force 8.5 meV/Å
point 9
DAV:  14    -0.492579034118E+03    0.14315E-07   -0.36587E-07  2816   0.131E-02
   1 F= -.49257903E+03 E0= -.49257903E+03  d E =-.355441E-29
  in kB      -2.18358    -2.59252    -1.90032     0.03472    -0.06314     0.10418
  largest force 12.3 meV/Å
point 10
DAV:  14    -0.492578975134E+03    0.39054E-06   -0.49470E-07  3024   0.150E-02
   1 F= -.49257898E+03 E0= -.49257898E+03  d E =-.255196E-29
  in kB      -2.17722    -2.61847    -1.87069     0.01024    -0.07694     0.06230
  largest force 7.6 meV/Å
point 11
DAV:  14    -0.492578934850E+03    0.13169E-08   -0.17073E-07  2928   0.913E-03
   1 F= -.49257893E+03 E0= -.49257893E+03  d E =-.364448E-29
  in kB      -2.13175    -2.55879    -1.85244     0.03074    -0.06040     0.06007
  largest force 16.4 meV/Å
point 12
DAV:  14    -0.492579020445E+03   -0.16655E-07   -0.19716E-07  2880   0.100E-02
   1 F= -.49257902E+03 E0= -.49257902E+03  d E =-.262392E-29
  in kB      -2.17992    -2.60601    -1.87426     0.02224    -0.06690     0.08558
  largest force 21.0 meV/Å
point 13
DAV:  14    -0.492578990479E+03   -0.20351E-07   -0.28886E-07  2836   0.119E-02
   1 F= -.49257899E+03 E0= -.49257899E+03  d E =-.257419E-29
  in kB      -2.18556    -2.57991    -1.89528     0.04197    -0.05106     0.11961
  largest force 9.7 meV/Å
point 14
DAV:  14    -0.492578895632E+03   -0.14876E-06   -0.10397E-06  3124   0.189E-02
   1 F= -.49257890E+03 E0= -.49257890E+03  d E =-.424677E-29
  in kB      -2.19037    -2.55806    -1.91067     0.04892    -0.03725     0.13303
  largest force 22.4 meV/Å
point 15
DAV:  14    -0.492578993926E+03   -0.30323E-07   -0.31958E-07  2784   0.122E-02
   1 F= -.49257899E+03 E0= -.49257899E+03  d E =-.431849E-29
  in kB      -2.17918    -2.55596    -1.90165     0.02748    -0.04491     0.10431
  largest force 21.9 meV/Å
point 16
DAV:  14    -0.492578963976E+03   -0.13253E-07   -0.21223E-07  2960   0.107E-02
   1 F= -.49257896E+03 E0= -.49257896E+03  d E =-.945790E-29
  in kB      -2.15437    -2.53198    -1.88652    -0.01556    -0.04890     0.01357
  largest force 19.1 meV/Å
point 17
DAV:  14    -0.492579030430E+03   -0.20878E-07   -0.16388E-07  2860   0.892E-03
   1 F= -.49257903E+03 E0= -.49257903E+03  d E =-.476721E-29
  in kB      -2.19946    -2.59653    -1.90686     0.04898    -0.05333     0.09230
  largest force 5.3 meV/Å
point 18
DAV:  14    -0.492579015131E+03   -0.38606E-07   -0.32481E-07  2848   0.135E-02
   1 F= -.49257902E+03 E0= -.49257902E+03  d E =-.718560E-29
  in kB      -2.17372    -2.58742    -1.88266     0.01758    -0.07221     0.08543
  largest force 11.9 meV/Å
point 19
DAV:  12    -0.492579014590E+03   -0.52134E-06   -0.76407E-07  3720   0.121E-02
   1 F= -.49257901E+03 E0= -.49257901E+03  d E =-.178710E-21
  in kB      -2.21084    -2.62558    -1.92527     0.01748    -0.07457     0.08695
  largest force 5.8 meV/Å
point 20
DAV:  10    -0.492579020604E+03    0.12513E-06   -0.34445E-07  3630   0.105E-02
   1 F= -.49257902E+03 E0= -.49257902E+03  d E =-.857819E-18
  in kB      -2.20906    -2.60327    -1.88406     0.03616    -0.07001     0.09692
  largest force 12.1 meV/Å
point 21
DAV:   9    -0.492579026056E+03   -0.44748E-06   -0.26072E-06  4965   0.255E-02
   1 F= -.49257903E+03 E0= -.49257903E+03  d E =-.203683E-17
  in kB      -2.20269    -2.60635    -1.89337     0.04131    -0.05922     0.09898
  largest force 19.7 meV/Å
point 22
DAV:  10    -0.492579014004E+03    0.30268E-08   -0.53903E-07  3630   0.121E-02
   1 F= -.49257901E+03 E0= -.49257901E+03  d E =-.253852E-17
  in kB      -2.22176    -2.59832    -1.90948     0.04139    -0.05961     0.10854
  largest force 6.6 meV/Å
point 23
DAV:  14    -0.492578995195E+03   -0.21118E-07   -0.91601E-08  3630   0.523E-03
   1 F= -.49257900E+03 E0= -.49257900E+03  d E =-.102042E-16
  in kB      -2.20563    -2.59342    -1.89160     0.03144    -0.06585     0.10142
  largest force 8.0 meV/Å
point 24
DAV:  14    -0.492579044487E+03   -0.75492E-07   -0.53719E-07  3630   0.999E-03
   1 F= -.49257904E+03 E0= -.49257904E+03  d E =-.280751E-16
  in kB      -2.20486    -2.59362    -1.89743     0.03042    -0.06147     0.09990
  largest force 23.3 meV/Å
point 25
DAV:  15    -0.492555309825E+03    0.78154E-06   -0.28183E-06  5550   0.194E-02
   1 F= -.49255531E+03 E0= -.49255531E+03  d E =-.887386E-17
  in kB      -2.19338    -2.68551    -1.94620     0.01215     0.06329    -0.02957
  largest force 87.8 meV/Å
point 26
DAV:  16    -0.492578656020E+03    0.54473E-06   -0.92375E-07  4125   0.193E-02
   1 F= -.49257866E+03 E0= -.49257866E+03  d E =-.190117E-16
  in kB      -2.21295    -2.57935    -1.90604     0.00581    -0.08120     0.06633
  largest force 17.3 meV/Å
point 27
DAV:  14    -0.492579024594E+03   -0.21490E-07   -0.18764E-07  3600   0.843E-03
   1 F= -.49257902E+03 E0= -.49257902E+03  d E =-.847308E-16
  in kB      -2.20302    -2.60069    -1.89337     0.02575    -0.06195     0.08836
  largest force 4.5 meV/Å
point 28
DAV:  14    -0.492578971910E+03   -0.24891E-07   -0.55833E-07  3615   0.123E-02
   1 F= -.49257897E+03 E0= -.49257897E+03  d E =-.124417E-15
  in kB      -2.17914    -2.58636    -1.88662     0.00563    -0.07390     0.07183
  largest force 20.7 meV/Å
point 29
DAV:  14    -0.492579016719E+03    0.13904E-07   -0.17419E-07  3570   0.684E-03
   1 F= -.49257902E+03 E0= -.49257902E+03  d E =-.131941E-15
  in kB      -2.19180    -2.59406    -1.88366     0.01765    -0.06793     0.08308
  largest force 12.6 meV/Å
point 30
DAV:  14    -0.492579024018E+03    0.16371E-09   -0.95160E-08  3570   0.585E-03
   1 F= -.49257902E+03 E0= -.49257902E+03  d E =-.157944E-15
  in kB      -2.19365    -2.59488    -1.88517     0.01818    -0.06991     0.08027
  largest force 7.0 meV/Å
point 31
DAV:  14    -0.492579031588E+03   -0.17000E-07   -0.99593E-08  3630   0.554E-03
   1 F= -.49257903E+03 E0= -.49257903E+03  d E =-.133709E-15
  in kB      -2.17684    -2.57212    -1.90553     0.02128    -0.06075     0.09009
  largest force 4.5 meV/Å
point 32
DAV:  14    -0.492579031604E+03    0.17099E-09   -0.25760E-08  3360   0.317E-03
   1 F= -.49257903E+03 E0= -.49257903E+03  d E =-.135352E-15
  in kB      -2.17851    -2.57412    -1.90760     0.02146    -0.06075     0.09005
  largest force 6.3 meV/Å
```

The last point's cell, positions and forces are:

```
  volume of cell :      755.75
      direct lattice vectors                 reciprocal lattice vectors
     6.077058800 -0.005923600 -0.002312900     0.164480676 -0.065420703 -0.023233062
     2.904131800  7.303096100 -0.004309400     0.000129706  0.136870899 -0.009744154
     2.885010900  1.208986700 17.020390000     0.000022384  0.000025764  0.058747436

 POSITION                                       TOTAL-FORCE (eV/Angst)
 -----------------------------------------------------------------------------------
      7.30392      6.99705     14.04334         0.000646      0.003598     -0.000342
      7.30620      4.21438      8.50031        -0.001330     -0.000304      0.000355
      1.09048      1.35189      2.83174        -0.001726     -0.001445      0.005942
      1.11144      0.09799      0.10294         0.004144      0.000162      0.001466
      4.23949      5.59369     11.26840        -0.000258     -0.000886      0.000632
      4.25704      2.83327      5.73884         0.000564     -0.001112     -0.001141
      8.80678      4.74742     13.40267        -0.000545      0.000130     -0.000175
      5.76533      5.04424      6.36215        -0.000105      0.000425     -0.000474
      2.78808      3.64065      3.56761         0.000465      0.000781     -0.000301
      5.76178      3.39727     10.64010        -0.000478     -0.000167     -0.000934
      5.67269      7.83330     11.95590        -0.000628     -0.000493     -0.000580
      5.73985      6.43166      2.31195         0.000906     -0.001276     -0.000265
      5.76809      0.60017      5.17150         0.000538      0.000567     -0.001356
      5.60799      2.10121     14.78483         0.000514      0.000788      0.000263
      8.77177      6.45927      9.16675        -0.000026      0.000600     -0.000330
      5.97606      6.00225     16.29502         0.000314      0.000222     -0.000793
      2.73826      1.98854      7.86684        -0.000722      0.000206     -0.001344
      6.07454      2.74085      0.54175         0.000364     -0.000135      0.000322
      4.57895      0.78410      1.34852        -0.002191      0.000339     -0.001810
     10.35632      7.85397     15.71433        -0.000448     -0.002002      0.000865
 -----------------------------------------------------------------------------------
    total drift:                                0.004184      0.005591      0.010068
```

Strain 2 reversed is ε₂ = −1%.

```
point 1
DAV:  19    -0.492573102136E+03   -0.80565E-06   -0.77131E-06  6792   0.262E-02
   1 F= -.49257310E+03 E0= -.49257310E+03  d E =-.484143E-28
  in kB       2.13346     4.33596     0.41719    -0.00702     0.13524     0.03121
  largest force 172.2 meV/Å
point 2
DAV:  13    -0.492581610572E+03    0.61757E-06   -0.94578E-06  6352   0.395E-02
   1 F= -.49258161E+03 E0= -.49258161E+03  d E =-.327121E-13
  in kB      -0.20451     0.37721    -0.64682     0.09700     0.10796     0.00967
  largest force 20.9 meV/Å
point 3
DAV:  15    -0.492580549181E+03   -0.79274E-06   -0.16584E-06  4168   0.307E-02
   1 F= -.49258055E+03 E0= -.49258055E+03  d E =-.291806E-29
  in kB      -0.44200    -0.02917    -0.55983     0.13651     0.05056     0.06562
  largest force 40.0 meV/Å
point 4
DAV:  14    -0.492581906531E+03   -0.88836E-06   -0.81625E-06  6328   0.333E-02
   1 F= -.49258191E+03 E0= -.49258191E+03  d E =-.254962E-29
  in kB      -0.26770     0.35801    -0.58025     0.09689     0.08834     0.05197
  largest force 36.6 meV/Å
point 5
DAV:  15    -0.492581786646E+03   -0.59198E-06   -0.52817E-06  5576   0.318E-02
   1 F= -.49258179E+03 E0= -.49258179E+03  d E =-.828702E-29
  in kB      -0.24704     0.41354    -0.54042     0.08395     0.10709     0.08887
  largest force 25.1 meV/Å
point 6
DAV:  14    -0.492582020754E+03   -0.17397E-06   -0.43874E-06  5000   0.182E-02
   1 F= -.49258202E+03 E0= -.49258202E+03  d E =-.103835E-28
  in kB      -0.25379     0.39787    -0.61675     0.08646     0.11733     0.05662
  largest force 7.2 meV/Å
point 7
DAV:  14    -0.492582057256E+03   -0.14406E-08   -0.14606E-07  3056   0.829E-03
   1 F= -.49258206E+03 E0= -.49258206E+03  d E =-.352346E-28
  in kB      -0.23197     0.42200    -0.56718     0.06940     0.11895     0.05168
  largest force 14.0 meV/Å
point 8
DAV:  13    -0.492582056815E+03   -0.22929E-06   -0.30979E-07  3615   0.107E-02
   1 F= -.49258206E+03 E0= -.49258206E+03  d E =-.867254E-15
  in kB      -0.25405     0.39690    -0.59449     0.06820     0.11836     0.05195
  largest force 13.3 meV/Å
point 9
DAV:  11    -0.492581830167E+03   -0.27130E-06   -0.14946E-06  4110   0.124E-02
   1 F= -.49258183E+03 E0= -.49258183E+03  d E =-.112701E-14
  in kB      -0.28817     0.44907    -0.63829     0.06246     0.13517     0.07314
  largest force 15.8 meV/Å
point 10
DAV:  10    -0.492582108910E+03    0.35538E-06   -0.17540E-06  4815   0.173E-02
   1 F= -.49258211E+03 E0= -.49258211E+03  d E =-.262227E-14
  in kB      -0.25010     0.44048    -0.60424     0.06865     0.14515     0.06627
  largest force 11.1 meV/Å
point 11
DAV:  10    -0.492582130606E+03   -0.17457E-06   -0.16434E-06  4035   0.144E-02
   1 F= -.49258213E+03 E0= -.49258213E+03  d E =-.275653E-14
  in kB      -0.21530     0.46028    -0.57540     0.07513     0.14053     0.06005
  largest force 9.5 meV/Å
point 12
DAV:  14    -0.492581849536E+03    0.11674E-07   -0.30201E-07  3630   0.789E-03
   1 F= -.49258185E+03 E0= -.49258185E+03  d E =-.229669E-14
  in kB      -0.17460     0.47248    -0.56395     0.09056     0.12592     0.05102
  largest force 29.5 meV/Å
point 13
DAV:  14    -0.492582116659E+03    0.22348E-07   -0.15826E-07  3630   0.694E-03
   1 F= -.49258212E+03 E0= -.49258212E+03  d E =-.459783E-14
  in kB      -0.19337     0.47826    -0.57323     0.07706     0.14169     0.05954
  largest force 15.0 meV/Å
point 14
DAV:  14    -0.492582123589E+03   -0.10572E-07   -0.82707E-08  3630   0.514E-03
   1 F= -.49258212E+03 E0= -.49258212E+03  d E =-.737004E-14
  in kB      -0.19386     0.47482    -0.55944     0.06561     0.13842     0.04757
  largest force 10.7 meV/Å
point 15
DAV:  14    -0.492582134125E+03   -0.22294E-07   -0.74193E-08  3630   0.510E-03
   1 F= -.49258213E+03 E0= -.49258213E+03  d E =-.692758E-14
  in kB      -0.21124     0.46489    -0.57532     0.06819     0.13982     0.06065
  largest force 8.1 meV/Å
point 16
DAV:  14    -0.492582136497E+03   -0.11747E-07   -0.72925E-08  3630   0.568E-03
   1 F= -.49258214E+03 E0= -.49258214E+03  d E =-.669539E-14
  in kB      -0.20975     0.46450    -0.58671     0.07508     0.14223     0.05851
  largest force 5.4 meV/Å
point 17
DAV:  14    -0.492582136539E+03   -0.18554E-08   -0.17710E-08  3405   0.248E-03
   1 F= -.49258214E+03 E0= -.49258214E+03  d E =-.695046E-14
  in kB      -0.20812     0.46639    -0.58528     0.07535     0.14240     0.05882
  largest force 5.2 meV/Å
```

The last point's cell, positions and forces are:

```
  volume of cell :      740.79
      direct lattice vectors                 reciprocal lattice vectors
     6.077058800 -0.005806400 -0.002312900     0.164480675 -0.066742333 -0.023233062
     2.904131800  7.158480300 -0.004309400     0.000129708  0.139635967 -0.009744154
     2.885010900  1.185046300 17.020390000     0.000022384  0.000026285  0.058747436

 POSITION                                       TOTAL-FORCE (eV/Angst)
 -----------------------------------------------------------------------------------
      7.29463      6.84685     14.02981        -0.000716      0.003405     -0.003826
      7.27384      4.13002      8.50095         0.000820      0.000713     -0.000192
      1.07999      1.34151      2.84621        -0.001428     -0.000614     -0.002073
      1.15960      0.09161      0.11495         0.001552     -0.000686     -0.004073
      4.22494      5.46997     11.26291         0.000494     -0.000128      0.000225
      4.24380      2.78931      5.74229         0.000108     -0.000188      0.000417
      8.79771      4.61432     13.39473        -0.000189     -0.000591      0.000751
      5.75567      4.99087      6.37707        -0.000211      0.000123      0.000132
      2.78759      3.61547      3.57136        -0.000135     -0.000132      0.000528
      5.75504      3.28408     10.62949         0.000371      0.000024     -0.000065
      5.66727      7.69822     11.95477        -0.000032     -0.000577      0.000992
      5.75373      6.29261      2.33937        -0.000046      0.000004      0.000501
      5.77093      0.57015      5.17701        -0.000245      0.000058      0.000717
      5.61606      2.07141     14.76441         0.000074      0.000276      0.000935
      8.75582      6.35041      9.17101        -0.000052     -0.000074      0.000660
      5.99695      5.85791     16.29362        -0.000029      0.000422      0.000659
      2.72673      1.93120      7.86313        -0.000039     -0.000285      0.000436
      6.09936      2.70958      0.52912        -0.000123     -0.000341      0.000698
      4.59249      0.76807      1.34523        -0.000134     -0.000802      0.000210
     10.36290      7.69131     15.70806        -0.000042     -0.000606      0.002370
 -----------------------------------------------------------------------------------
    total drift:                                0.001565      0.008455     -0.006206
```

Strain 3 is ε₃ = 1%.

```
point 1
DAV:  16    -0.492572741265E+03    0.11492E-06   -0.36268E-06  5264   0.178E-02
   1 F= -.49257274E+03 E0= -.49257274E+03  d E =-.407951E-36
  in kB      -3.39446    -2.51119    -4.79500    -0.05514     0.81538     0.05629
  largest force 108.3 meV/Å
point 2
DAV:  19    -0.492574794657E+03   -0.44455E-06   -0.51019E-07  3328   0.152E-02
   1 F= -.49257479E+03 E0= -.49257479E+03  d E =-.260042E-27
  in kB      -2.20731    -1.91920    -2.82471     0.15295    -0.06611    -0.15591
  largest force 99.1 meV/Å
point 3
DAV:  22    -0.492576792029E+03   -0.17200E-06   -0.56156E-07  3144   0.157E-02
   1 F= -.49257679E+03 E0= -.49257679E+03  d E =-.842442E-24
  in kB      -1.60841    -1.19332    -2.03759     0.18180    -0.24023    -0.00413
  largest force 108.2 meV/Å
point 4
DAV:  19    -0.492576513753E+03   -0.20281E-06   -0.16418E-06  3680   0.214E-02
   1 F= -.49257651E+03 E0= -.49257651E+03  d E =-.215802E-18
  in kB      -2.24363    -1.67493    -2.75373     0.04020    -0.04807    -0.07084
  largest force 48.0 meV/Å
point 5
DAV:  16    -0.492577021411E+03    0.37922E-07   -0.40896E-06  5000   0.344E-02
   1 F= -.49257702E+03 E0= -.49257702E+03  d E =-.279583E-12
  in kB      -2.24564    -1.82547    -2.85607     0.12210    -0.05824    -0.07648
  largest force 46.1 meV/Å
point 6
DAV:  14    -0.492577639308E+03   -0.34557E-07   -0.55422E-07  3480   0.151E-02
   1 F= -.49257764E+03 E0= -.49257764E+03  d E =-.228888E-28
  in kB      -2.43085    -1.96575    -3.11707     0.01019     0.03303    -0.02212
  largest force 30.9 meV/Å
point 7
DAV:  14    -0.492577324161E+03   -0.30502E-06   -0.50522E-06  5512   0.270E-02
   1 F= -.49257732E+03 E0= -.49257732E+03  d E =-.432993E-27
  in kB      -2.39833    -1.83358    -2.97329    -0.11234     0.03632     0.05359
  largest force 11.3 meV/Å
point 8
DAV:  14    -0.492577851424E+03    0.94526E-07   -0.18811E-06  4040   0.287E-02
   1 F= -.49257785E+03 E0= -.49257785E+03  d E =-.163634E-26
  in kB      -2.34876    -1.88749    -2.99038    -0.02305    -0.00735     0.01203
  largest force 10.9 meV/Å
point 9
DAV:  14    -0.492577834661E+03    0.90862E-07   -0.96580E-07  3280   0.215E-02
   1 F= -.49257783E+03 E0= -.49257783E+03  d E =-.149305E-26
  in kB      -2.36418    -1.83695    -2.94326    -0.03281     0.00910     0.01999
  largest force 23.1 meV/Å
point 10
DAV:  14    -0.492577400165E+03    0.13239E-06   -0.12124E-06  3720   0.223E-02
   1 F= -.49257740E+03 E0= -.49257740E+03  d E =-.103272E-26
  in kB      -2.33843    -1.76797    -2.84774    -0.04692     0.02464     0.04399
  largest force 22.1 meV/Å
point 11
DAV:  14    -0.492577823142E+03    0.72483E-06   -0.14773E-06  3604   0.261E-02
   1 F= -.49257782E+03 E0= -.49257782E+03  d E =-.922481E-27
  in kB      -2.34308    -1.82407    -2.92625    -0.03536     0.00893     0.04221
  largest force 12.1 meV/Å
point 12
DAV:  14    -0.492577886705E+03   -0.30741E-07   -0.74753E-07  3056   0.188E-02
   1 F= -.49257789E+03 E0= -.49257789E+03  d E =-.175759E-26
  in kB      -2.32003    -1.81703    -2.93209    -0.01569     0.01335     0.03008
  largest force 36.5 meV/Å
point 13
DAV:  14    -0.492577938936E+03    0.17005E-06   -0.32506E-07  2940   0.149E-02
   1 F= -.49257794E+03 E0= -.49257794E+03  d E =-.243740E-26
  in kB      -2.35144    -1.83052    -3.01777     0.03901     0.03513     0.01092
  largest force 12.8 meV/Å
point 14
DAV:  14    -0.492577693661E+03   -0.25728E-07   -0.39709E-07  3228   0.144E-02
   1 F= -.49257769E+03 E0= -.49257769E+03  d E =-.123157E-27
  in kB      -2.47956    -1.84281    -3.08907     0.03359     0.04982     0.01917
  largest force 17.8 meV/Å
point 15
DAV:  14    -0.492578010936E+03   -0.46013E-07   -0.32356E-07  3256   0.132E-02
   1 F= -.49257801E+03 E0= -.49257801E+03  d E =-.602575E-27
  in kB      -2.34791    -1.81180    -2.99900     0.01739     0.03451     0.03185
  largest force 7.0 meV/Å
point 16
DAV:  14    -0.492578006421E+03    0.66630E-07   -0.28391E-07  2804   0.117E-02
   1 F= -.49257801E+03 E0= -.49257801E+03  d E =-.717495E-27
  in kB      -2.34597    -1.82011    -2.97193    -0.00510     0.01923     0.03703
  largest force 9.5 meV/Å
point 17
DAV:  14    -0.492577969069E+03   -0.46217E-07   -0.38282E-07  3024   0.130E-02
   1 F= -.49257797E+03 E0= -.49257797E+03  d E =-.256818E-26
  in kB      -2.32086    -1.84558    -2.95289    -0.02666    -0.00183     0.05280
  largest force 23.3 meV/Å
point 18
DAV:  15    -0.492577328285E+03   -0.34877E-06   -0.40510E-06  4648   0.234E-02
   1 F= -.49257733E+03 E0= -.49257733E+03  d E =-.542713E-25
  in kB      -2.29393    -1.89118    -2.91565    -0.07689    -0.04600     0.10715
  largest force 36.4 meV/Å
point 19
DAV:  16    -0.492578010422E+03   -0.87854E-06   -0.53144E-06  5048   0.254E-02
   1 F= -.49257801E+03 E0= -.49257801E+03  d E =-.590274E-27
  in kB      -2.29947    -1.76541    -2.95057     0.01600     0.03388     0.03367
  largest force 20.8 meV/Å
point 20
DAV:  14    -0.492578011250E+03   -0.16422E-07   -0.10682E-07  2816   0.729E-03
   1 F= -.49257801E+03 E0= -.49257801E+03  d E =-.602864E-27
  in kB      -2.34588    -1.81173    -2.99681     0.01678     0.03397     0.03324
  largest force 5.7 meV/Å
```

The last point's cell, positions and forces are:

```
  volume of cell :      755.75
      direct lattice vectors                 reciprocal lattice vectors
     6.077058800 -0.005865000 -0.002336000     0.164480675 -0.066074910 -0.023003032
     2.904131800  7.230788200 -0.004352500     0.000129707  0.138239607 -0.009647677
     2.885010900  1.197016500 17.190593900     0.000022384  0.000026022  0.058165778

 POSITION                                       TOTAL-FORCE (eV/Angst)
 -----------------------------------------------------------------------------------
      7.29315      6.92137     14.17149        -0.000367     -0.003267     -0.004026
      7.27477      4.17412      8.58518        -0.004940      0.001307      0.002069
      1.07084      1.33800      2.87109         0.002233     -0.004923      0.001913
      1.14568      0.09151      0.11860        -0.000044     -0.003825      0.001177
      4.22615      5.53639     11.37926         0.000311     -0.001184      0.000040
      4.24428      2.81137      5.79209        -0.000645      0.000360      0.001573
      8.80648      4.68565     13.52187         0.000009      0.001039     -0.000634
      5.75645      5.01491      6.43183        -0.000013      0.000762     -0.000396
      2.78685      3.61774      3.61258         0.000217      0.000400      0.000158
      5.75366      3.34698     10.73911         0.000383      0.001465     -0.001366
      5.66738      7.76645     12.07834         0.000240      0.000705      0.000159
      5.75045      6.36693      2.34093        -0.000712      0.000501     -0.001338
      5.76610      0.58721      5.21728         0.000154      0.000363     -0.000072
      5.61517      2.08011     14.93804         0.001479      0.002716     -0.000266
      8.76322      6.40337      9.27386         0.000524      0.000973      0.000535
      5.99981      5.93320     16.45148         0.000847      0.001819     -0.000616
      2.73141      1.96662      7.92529         0.000657      0.000261     -0.000856
      6.10193      2.72057      0.54990        -0.000143      0.000869      0.000675
      4.59167      0.77472      1.35417        -0.000458     -0.001283      0.000552
     10.36959      7.77681     15.87926         0.000267      0.000941      0.000720
 -----------------------------------------------------------------------------------
    total drift:                               -0.003054     -0.016571      0.007490
```

Strain 3 reversed is ε₃ = −1%.

```
point 1
DAV:  25    -0.492576531797E+03   -0.72895E-06   -0.20178E-06  4216   0.139E-02
   1 F= -.49257653E+03 E0= -.49257653E+03  d E =-.637767E-24
  in kB       1.01539     0.06389     2.45338     0.05449    -0.88244     0.06217
  largest force 112.8 meV/Å
point 2
DAV:  11    -0.492581049902E+03    0.38188E-06   -0.35188E-06  5472   0.220E-02
   1 F= -.49258105E+03 E0= -.49258105E+03  d E =-.492944E-20
  in kB      -0.04472    -0.44069     0.76202     0.02233    -0.02894     0.18525
  largest force 54.5 meV/Å
point 3
DAV:  17    -0.492581057833E+03   -0.26228E-06   -0.67900E-07  3312   0.175E-02
   1 F= -.49258106E+03 E0= -.49258106E+03  d E =-.208366E-13
  in kB      -0.43800    -0.79907     0.12961     0.02493     0.16528     0.07058
  largest force 31.8 meV/Å
point 4
DAV:  14    -0.492581776031E+03    0.27733E-06   -0.95207E-07  3604   0.185E-02
   1 F= -.49258178E+03 E0= -.49258178E+03  d E =-.127456E-12
  in kB      -0.07727    -0.53949     0.59965     0.06311    -0.04387     0.07370
  largest force 8.0 meV/Å
point 5
DAV:  15    -0.492581830277E+03   -0.21005E-06   -0.15477E-06  3368   0.211E-02
   1 F= -.49258183E+03 E0= -.49258183E+03  d E =-.190014E-12
  in kB       0.01921    -0.45790     0.65109     0.03622    -0.05892     0.06447
  largest force 28.2 meV/Å
point 6
DAV:  21    -0.492561097474E+03   -0.92401E-07   -0.28636E-06  4024   0.208E-02
   1 F= -.49256110E+03 E0= -.49256110E+03  d E =-.435650E-14
  in kB       1.57469     0.71369     1.62975    -0.14403    -0.28626     0.18253
  largest force 135.6 meV/Å
point 7
DAV:  18    -0.492581554712E+03   -0.68313E-06   -0.39152E-06  5120   0.253E-02
   1 F= -.49258155E+03 E0= -.49258155E+03  d E =-.184681E-12
  in kB       0.11222    -0.35961     0.66837     0.01564    -0.05018     0.10025
  largest force 24.4 meV/Å
point 8
DAV:  14    -0.492581827600E+03    0.25297E-06   -0.56510E-06  5608   0.258E-02
   1 F= -.49258183E+03 E0= -.49258183E+03  d E =-.375300E-12
  in kB       0.03032    -0.42169     0.63115     0.03627    -0.03132     0.08433
  largest force 20.6 meV/Å
point 9
DAV:  14    -0.492581824900E+03   -0.57007E-08   -0.47759E-07  2912   0.145E-02
   1 F= -.49258182E+03 E0= -.49258182E+03  d E =-.413624E-12
  in kB       0.01435    -0.42488     0.61246     0.01792    -0.01065     0.08559
  largest force 15.3 meV/Å
point 10
DAV:  14    -0.492581754825E+03   -0.12766E-07   -0.28999E-07  2996   0.157E-02
   1 F= -.49258175E+03 E0= -.49258175E+03  d E =-.466943E-12
  in kB       0.00315    -0.45420     0.59464    -0.01118     0.00720     0.04367
  largest force 21.7 meV/Å
point 11
DAV:  14    -0.492581846879E+03   -0.96814E-07   -0.47236E-07  2928   0.145E-02
   1 F= -.49258185E+03 E0= -.49258185E+03  d E =-.491297E-12
  in kB      -0.01003    -0.46869     0.59135     0.01408    -0.00903     0.04384
  largest force 24.1 meV/Å
point 12
DAV:  14    -0.492581841944E+03   -0.54970E-07   -0.49078E-07  2880   0.165E-02
   1 F= -.49258184E+03 E0= -.49258184E+03  d E =-.584416E-12
  in kB      -0.03238    -0.49953     0.60156     0.02688    -0.02367     0.02938
  largest force 26.1 meV/Å
point 13
DAV:  17    -0.492581785123E+03    0.62276E-06   -0.44458E-07  2864   0.125E-02
   1 F= -.49258179E+03 E0= -.49258179E+03  d E =-.793143E-12
  in kB       0.01568    -0.44366     0.71989     0.05988    -0.05987     0.05191
  largest force 40.6 meV/Å
point 14
DAV:  14    -0.492581876015E+03   -0.35740E-07   -0.59902E-07  2888   0.180E-02
   1 F= -.49258188E+03 E0= -.49258188E+03  d E =-.615634E-12
  in kB      -0.01550    -0.46449     0.62699     0.04265    -0.03492     0.07793
  largest force 24.5 meV/Å
point 15
DAV:  14    -0.492581845989E+03   -0.30785E-07   -0.40273E-07  2844   0.145E-02
   1 F= -.49258185E+03 E0= -.49258185E+03  d E =-.527566E-12
  in kB       0.00056    -0.42301     0.62255     0.04631    -0.02497     0.12047
  largest force 12.9 meV/Å
point 16
DAV:  14    -0.492581788105E+03    0.31909E-07   -0.39248E-07  2936   0.157E-02
   1 F= -.49258179E+03 E0= -.49258179E+03  d E =-.470146E-12
  in kB      -0.04144    -0.42437     0.54697     0.03794     0.00457     0.12244
  largest force 11.3 meV/Å
point 17
DAV:  14    -0.492581850383E+03   -0.40382E-07   -0.36644E-07  2824   0.139E-02
   1 F= -.49258185E+03 E0= -.49258185E+03  d E =-.515404E-12
  in kB      -0.04717    -0.43870     0.54683     0.02730     0.00773     0.07695
  largest force 15.2 meV/Å
point 18
DAV:  12    -0.492581849570E+03   -0.86021E-06   -0.47304E-07  3645   0.116E-02
   1 F= -.49258185E+03 E0= -.49258185E+03  d E =-.363629E-18
  in kB      -0.08118    -0.47494     0.50641     0.02714     0.00577     0.07749
  largest force 8.3 meV/Å
point 19
DAV:  10    -0.492581886477E+03    0.40446E-06   -0.10694E-06  4350   0.154E-02
   1 F= -.49258189E+03 E0= -.49258189E+03  d E =-.729127E-17
  in kB      -0.04507    -0.47796     0.59905     0.06047    -0.01290     0.08449
  largest force 5.9 meV/Å
point 20
DAV:  15    -0.492577323720E+03    0.88413E-06   -0.32885E-06  5925   0.220E-02
   1 F= -.49257732E+03 E0= -.49257732E+03  d E =-.729233E-18
  in kB      -0.05688    -0.78630     0.86350     0.29105    -0.14451     0.17588
  largest force 71.2 meV/Å
point 21
DAV:  16    -0.492581831179E+03    0.63652E-06   -0.72472E-06  7260   0.214E-02
   1 F= -.49258183E+03 E0= -.49258183E+03  d E =-.385026E-16
  in kB      -0.05227    -0.50674     0.61350     0.08448    -0.02907     0.10588
  largest force 6.8 meV/Å
point 22
DAV:  14    -0.492580679342E+03   -0.91190E-07   -0.48778E-07  3630   0.101E-02
   1 F= -.49258068E+03 E0= -.49258068E+03  d E =-.142074E-16
  in kB      -0.00889    -0.57129     0.68915     0.16312    -0.05922     0.14099
  largest force 38.8 meV/Å
point 23
DAV:  14    -0.492581743257E+03   -0.15149E-06   -0.14827E-06  4680   0.112E-02
   1 F= -.49258174E+03 E0= -.49258174E+03  d E =-.597162E-16
  in kB      -0.03134    -0.49412     0.61423     0.08871    -0.02392     0.10401
  largest force 10.3 meV/Å
point 24
DAV:  14    -0.492581808135E+03   -0.24011E-08   -0.20540E-07  3630   0.838E-03
   1 F= -.49258181E+03 E0= -.49258181E+03  d E =-.929186E-16
  in kB      -0.03957    -0.49506     0.60997     0.08305    -0.01925     0.09948
  largest force 16.0 meV/Å
point 25
DAV:  14    -0.492581829675E+03   -0.10132E-07   -0.66941E-08  3615   0.479E-03
   1 F= -.49258183E+03 E0= -.49258183E+03  d E =-.104271E-15
  in kB      -0.03926    -0.48745     0.60017     0.07677    -0.01836     0.09158
  largest force 7.7 meV/Å
point 26
DAV:  14    -0.492581817141E+03    0.34088E-08   -0.11514E-07  3510   0.573E-03
   1 F= -.49258182E+03 E0= -.49258182E+03  d E =-.930869E-16
  in kB      -0.03506    -0.46591     0.58300     0.07634    -0.00117     0.10070
  largest force 10.0 meV/Å
point 27
DAV:  14    -0.492581834665E+03   -0.12631E-07   -0.10306E-07  3450   0.491E-03
   1 F= -.49258183E+03 E0= -.49258183E+03  d E =-.125342E-15
  in kB      -0.03120    -0.47456     0.59863     0.07178    -0.00866     0.10266
  largest force 13.6 meV/Å
point 28
DAV:  14    -0.492581836493E+03   -0.42055E-08   -0.10992E-07  3555   0.644E-03
   1 F= -.49258184E+03 E0= -.49258184E+03  d E =-.127759E-15
  in kB      -0.03221    -0.47717     0.60270     0.06843    -0.00977     0.09097
  largest force 9.0 meV/Å
point 29
DAV:  14    -0.492581844671E+03   -0.11576E-07   -0.12414E-07  3570   0.633E-03
   1 F= -.49258184E+03 E0= -.49258184E+03  d E =-.152737E-15
  in kB      -0.03221    -0.48663     0.60338     0.07621    -0.02236     0.09720
  largest force 8.9 meV/Å
point 30
DAV:  14    -0.492581767817E+03   -0.31887E-07   -0.46655E-07  3630   0.982E-03
   1 F= -.49258177E+03 E0= -.49258177E+03  d E =-.437281E-15
  in kB      -0.04539    -0.52704     0.59410     0.08401    -0.04455     0.12008
  largest force 9.0 meV/Å
point 31
DAV:  14    -0.492581847599E+03   -0.62271E-07   -0.47953E-07  3615   0.116E-02
   1 F= -.49258185E+03 E0= -.49258185E+03  d E =-.251295E-15
  in kB      -0.04214    -0.49659     0.59930     0.07546    -0.02845     0.10234
  largest force 21.1 meV/Å
point 32
DAV:  14    -0.492581816373E+03   -0.56280E-08   -0.85963E-08  3630   0.560E-03
   1 F= -.49258182E+03 E0= -.49258182E+03  d E =-.260608E-15
  in kB      -0.03787    -0.46555     0.58491     0.06305    -0.00115     0.10798
  largest force 15.0 meV/Å
point 33
DAV:  14    -0.492581860931E+03   -0.66975E-08   -0.75564E-08  3630   0.493E-03
   1 F= -.49258186E+03 E0= -.49258186E+03  d E =-.155637E-15
  in kB      -0.03055    -0.47663     0.58816     0.06951    -0.01165     0.10039
  largest force 9.7 meV/Å
point 34
DAV:  14    -0.492581859837E+03   -0.34925E-09   -0.20208E-07  3615   0.787E-03
   1 F= -.49258186E+03 E0= -.49258186E+03  d E =-.182316E-15
  in kB      -0.02057    -0.45501     0.57243     0.06209     0.00573     0.08063
  largest force 6.6 meV/Å
point 35
DAV:  14    -0.492581832947E+03    0.49498E-07   -0.12962E-07  3630   0.613E-03
   1 F= -.49258183E+03 E0= -.49258183E+03  d E =-.195755E-15
  in kB      -0.00247    -0.43878     0.56139     0.05980     0.01315     0.07435
  largest force 13.4 meV/Å
point 36
DAV:  14    -0.492581886664E+03    0.95730E-07   -0.12865E-07  3615   0.648E-03
   1 F= -.49258189E+03 E0= -.49258189E+03  d E =-.193057E-15
  in kB      -0.05523    -0.48620     0.58882     0.06097    -0.01236     0.08693
  largest force 3.4 meV/Å
point 37
DAV:  14    -0.492581886603E+03   -0.18772E-08   -0.11647E-08  3420   0.201E-03
   1 F= -.49258189E+03 E0= -.49258189E+03  d E =-.192303E-15
  in kB      -0.04942    -0.48062     0.59567     0.06096    -0.01302     0.08704
  largest force 3.2 meV/Å
```

The last point's cell, positions and forces are:

```
  volume of cell :      740.79
      direct lattice vectors                 reciprocal lattice vectors
     6.077058800 -0.005865000 -0.002289800     0.164480675 -0.066074910 -0.023467740
     2.904131800  7.230788200 -0.004266300     0.000129707  0.138239607 -0.009842580
     2.885010900  1.197016500 16.850186100     0.000022384  0.000026022  0.059340844

 POSITION                                       TOTAL-FORCE (eV/Angst)
 -----------------------------------------------------------------------------------
      7.31357      6.91437     13.89955         0.001768      0.000973      0.001071
      7.30749      4.17348      8.41303        -0.002703      0.000635     -0.001682
      1.10029      1.35604      2.81089        -0.000736     -0.000116     -0.000803
      1.12336      0.09205      0.10299         0.000498      0.001893     -0.000860
      4.23959      5.52681     11.15069        -0.000178     -0.000314     -0.000018
      4.25611      2.81718      5.68786        -0.000048     -0.000239      0.000104
      8.79890      4.66711     13.27089         0.000128     -0.000030      0.000728
      5.76104      5.02731      6.30979        -0.000175     -0.000181     -0.000475
      2.78729      3.64443      3.52630         0.000078     -0.000181      0.000043
      5.76187      3.33342     10.52460         0.000054     -0.000049     -0.000243
      5.67263      7.76346     11.83635        -0.000213     -0.000243      0.000564
      5.74330      6.35788      2.31147         0.000094     -0.000785      0.000028
      5.77018      0.58716      5.13158        -0.000049     -0.000127     -0.000146
      5.60838      2.08952     14.61497         0.000278     -0.000778      0.000825
      8.76194      6.41157      9.06754         0.000072      0.000010     -0.000350
      5.97384      5.92256     16.13405         0.000550     -0.000488      0.000466
      2.73050      1.95503      7.80031        -0.000190      0.000385     -0.000354
      6.07446      2.72857      0.52297        -0.000474      0.000031      0.000876
      4.57831      0.77866      1.33859         0.001008      0.000016      0.000861
     10.35197      7.76743     15.54493         0.000237     -0.000411     -0.000636
 -----------------------------------------------------------------------------------
    total drift:                                0.008910      0.002611     -0.002112
```

Strain 4 is ε₄ = 1.5%.

```
point 1
DAV:  25    -0.492577672811E+03    0.75934E-06   -0.52186E-07  3344   0.140E-02
   1 F= -.49257767E+03 E0= -.49257767E+03  d E =-.211996E-17
  in kB      -0.91760    -1.73106    -0.43030     0.04678    -1.88599    -0.00314
  largest force 100.4 meV/Å
point 2
DAV:  12    -0.492581370868E+03   -0.26496E-06   -0.39185E-06  5200   0.243E-02
   1 F= -.49258137E+03 E0= -.49258137E+03  d E =-.200259E-17
  in kB      -1.43984    -1.34214    -1.24531     0.00052    -0.69862     0.07748
  largest force 13.5 meV/Å
point 3
DAV:  13    -0.492581478457E+03   -0.58493E-06   -0.65547E-06  5728   0.236E-02
   1 F= -.49258148E+03 E0= -.49258148E+03  d E =-.170335E-15
  in kB      -1.35177    -1.29704    -1.33498    -0.02856    -0.61047     0.05439
  largest force 17.9 meV/Å
point 4
DAV:  22    -0.492577579933E+03   -0.15718E-06   -0.10500E-06  3172   0.167E-02
   1 F= -.49257758E+03 E0= -.49257758E+03  d E =-.652206E-12
  in kB      -1.07054    -1.15424    -1.48560     0.03353    -0.41210     0.00988
  largest force 73.8 meV/Å
point 5
DAV:  17    -0.492581556352E+03   -0.12356E-06   -0.50690E-07  3544   0.149E-02
   1 F= -.49258156E+03 E0= -.49258156E+03  d E =-.216234E-28
  in kB      -1.28139    -1.24285    -1.28499     0.00756    -0.64579     0.02922
  largest force 8.0 meV/Å
point 6
DAV:  14    -0.492581626123E+03    0.23883E-07   -0.28847E-07  3040   0.134E-02
   1 F= -.49258163E+03 E0= -.49258163E+03  d E =-.167250E-27
  in kB      -1.25852    -1.26740    -1.26745     0.00667    -0.67834     0.02187
  largest force 12.8 meV/Å
point 7
DAV:  17    -0.492581059308E+03    0.16578E-07   -0.78028E-07  3480   0.135E-02
   1 F= -.49258106E+03 E0= -.49258106E+03  d E =-.333024E-25
  in kB      -1.19021    -1.34720    -1.08232     0.02290    -0.85161    -0.03098
  largest force 31.0 meV/Å
point 8
DAV:  14    -0.492581740626E+03   -0.34439E-06   -0.96433E-07  3840   0.160E-02
   1 F= -.49258174E+03 E0= -.49258174E+03  d E =-.206926E-26
  in kB      -1.28570    -1.32081    -1.23379     0.01863    -0.73464     0.01629
  largest force 12.9 meV/Å
point 9
DAV:  14    -0.492581715977E+03    0.23979E-06   -0.42216E-07  3008   0.191E-02
   1 F= -.49258172E+03 E0= -.49258172E+03  d E =-.152694E-26
  in kB      -1.29985    -1.31112    -1.22553     0.03140    -0.71461     0.02820
  largest force 12.7 meV/Å
point 10
DAV:  14    -0.492581724391E+03   -0.53889E-07   -0.22215E-07  3000   0.120E-02
   1 F= -.49258172E+03 E0= -.49258172E+03  d E =-.725722E-27
  in kB      -1.31652    -1.29081    -1.25355     0.00903    -0.68664     0.04364
  largest force 12.9 meV/Å
point 11
DAV:  14    -0.492581768733E+03    0.59124E-07   -0.17825E-07  2912   0.115E-02
   1 F= -.49258177E+03 E0= -.49258177E+03  d E =-.129225E-26
  in kB      -1.30737    -1.29968    -1.25153     0.00290    -0.70144     0.03340
  largest force 6.0 meV/Å
point 12
DAV:  12    -0.492581768430E+03   -0.51716E-06   -0.76508E-07  3660   0.110E-02
   1 F= -.49258177E+03 E0= -.49258177E+03  d E =-.112446E-18
  in kB      -1.33622    -1.33035    -1.28577     0.00407    -0.70356     0.03409
  largest force 4.3 meV/Å
point 13
DAV:  10    -0.492581743883E+03    0.48705E-06   -0.80265E-07  3675   0.150E-02
   1 F= -.49258174E+03 E0= -.49258174E+03  d E =-.643188E-18
  in kB      -1.34770    -1.31097    -1.22993     0.01194    -0.70251     0.02740
  largest force 11.2 meV/Å
point 14
DAV:  10    -0.492581729610E+03    0.61596E-06   -0.19270E-06  5145   0.163E-02
   1 F= -.49258173E+03 E0= -.49258173E+03  d E =-.179659E-17
  in kB      -1.36955    -1.32124    -1.21520     0.00372    -0.71098     0.00393
  largest force 5.5 meV/Å
point 15
DAV:  14    -0.492580633325E+03   -0.37748E-07   -0.21646E-06  5100   0.168E-02
   1 F= -.49258063E+03 E0= -.49258063E+03  d E =-.131468E-16
  in kB      -1.45664    -1.38459    -1.16128    -0.02892    -0.73892    -0.07158
  largest force 27.1 meV/Å
point 16
DAV:  14    -0.492581716168E+03   -0.54312E-06   -0.45626E-06  6945   0.147E-02
   1 F= -.49258172E+03 E0= -.49258172E+03  d E =-.190177E-16
  in kB      -1.36685    -1.33481    -1.22104    -0.01532    -0.72208    -0.00190
  largest force 7.6 meV/Å
point 17
DAV:  14    -0.492581724104E+03   -0.72869E-08   -0.87110E-08  3630   0.552E-03
   1 F= -.49258172E+03 E0= -.49258172E+03  d E =-.478154E-16
  in kB      -1.32924    -1.31438    -1.20843    -0.02136    -0.71783    -0.00186
  largest force 10.5 meV/Å
point 18
DAV:  14    -0.492581753695E+03   -0.80981E-08   -0.26070E-07  3630   0.719E-03
   1 F= -.49258175E+03 E0= -.49258175E+03  d E =-.938890E-16
  in kB      -1.33862    -1.31669    -1.21842    -0.00736    -0.71448     0.01508
  largest force 15.2 meV/Å
point 19
DAV:  14    -0.492581327122E+03    0.28878E-07   -0.14968E-06  4800   0.151E-02
   1 F= -.49258133E+03 E0= -.49258133E+03  d E =-.784878E-16
  in kB      -1.36305    -1.32518    -1.31548     0.06795    -0.67054     0.09253
  largest force 23.6 meV/Å
point 20
DAV:  14    -0.492581756444E+03    0.79926E-07   -0.22563E-06  4590   0.121E-02
   1 F= -.49258176E+03 E0= -.49258176E+03  d E =-.181966E-15
  in kB      -1.35785    -1.30668    -1.25739     0.00869    -0.69921     0.04940
  largest force 16.8 meV/Å
point 21
DAV:  14    -0.492581780203E+03   -0.28667E-08   -0.78067E-08  3630   0.529E-03
   1 F= -.49258178E+03 E0= -.49258178E+03  d E =-.412453E-15
  in kB      -1.33173    -1.32308    -1.22464    -0.00528    -0.71410     0.02819
  largest force 7.0 meV/Å
point 22
DAV:  14    -0.492581778681E+03    0.49367E-08   -0.50557E-08  3540   0.468E-03
   1 F= -.49258178E+03 E0= -.49258178E+03  d E =-.460424E-15
  in kB      -1.33254    -1.32239    -1.21700     0.00968    -0.71698     0.02840
  largest force 5.8 meV/Å
point 23
DAV:  14    -0.492581778698E+03   -0.45766E-08   -0.26043E-08  3060   0.253E-03
   1 F= -.49258178E+03 E0= -.49258178E+03  d E =-.603073E-15
  in kB      -1.33493    -1.32473    -1.21940     0.00954    -0.71710     0.02850
  largest force 5.9 meV/Å
```

The last point's cell, positions and forces are:

```
  volume of cell :      748.23
      direct lattice vectors                 reciprocal lattice vectors
     6.077058800 -0.005882300 -0.002356900     0.164480676 -0.065904369 -0.022738780
     2.904131800  7.230755900  0.049921500     0.000129706  0.138320469 -0.010781557
     2.885010900  1.324669400 17.029367600     0.000022384 -0.000414607  0.058750546

 POSITION                                       TOTAL-FORCE (eV/Angst)
 -----------------------------------------------------------------------------------
      7.31611      7.02390     14.08455        -0.000045     -0.001129     -0.000676
      7.30654      4.23913      8.53126         0.001019     -0.005142     -0.002602
      1.09961      1.36201      2.84837        -0.000201      0.001708     -0.000890
      1.12096      0.09241      0.11399        -0.003127     -0.001296      0.004425
      4.23603      5.61518     11.30833        -0.000161     -0.000051     -0.000800
      4.25563      2.85876      5.75880         0.001017      0.001329      0.000827
      8.79668      4.77067     13.43774         0.000367      0.000191     -0.000143
      5.75737      5.06696      6.40173         0.000017     -0.000013     -0.000249
      2.78624      3.65953      3.58661        -0.000244     -0.000383     -0.000195
      5.75585      3.42349     10.66435         0.000264      0.000702     -0.000422
      5.66528      7.85146     12.00966         0.000344      0.000536      0.000136
      5.74085      6.36818      2.37757         0.000224      0.000595     -0.000158
      5.76814      0.62985      5.18353         0.000019      0.000093      0.000539
      5.60120      2.20350     14.79058         0.000593      0.000372     -0.000614
      8.76095      6.48251      9.21391         0.000222      0.000448      0.000009
      5.98778      6.05375     16.34241         0.000559      0.000651      0.000274
      2.73223      2.01608      7.88298         0.000207      0.000568      0.000269
      6.08919      2.73053      0.55205         0.000061      0.000594      0.000262
      4.58222      0.78180      1.35044        -0.001231      0.000098      0.001241
     10.35617      7.89645     15.77600         0.000094      0.000129     -0.001233
 -----------------------------------------------------------------------------------
    total drift:                                0.011864     -0.013448      0.003524
```

Strain 4 reversed is ε₄ = −1.5%.

```
point 1
DAV:  28    -0.492577485835E+03    0.15367E-06   -0.83551E-06  6712   0.191E-02
   1 F= -.49257749E+03 E0= -.49257749E+03  d E =-.102393E-22
  in kB      -2.05729    -1.29742    -2.72782    -0.03627     1.89567     0.12732
  largest force 99.9 meV/Å
point 2
DAV:  12    -0.492581272938E+03   -0.25488E-07   -0.47115E-06  5136   0.212E-02
   1 F= -.49258127E+03 E0= -.49258127E+03  d E =-.361621E-20
  in kB      -1.05546    -0.99485    -1.18240     0.03906     0.70359     0.12081
  largest force 19.5 meV/Å
point 3
DAV:  13    -0.492581184168E+03   -0.87165E-06   -0.45564E-06  4960   0.235E-02
   1 F= -.49258118E+03 E0= -.49258118E+03  d E =-.499586E-18
  in kB      -1.03467    -0.98670    -1.21638     0.05142     0.67757     0.10684
  largest force 19.8 meV/Å
point 4
DAV:  10    -0.492581385648E+03   -0.39713E-06   -0.26026E-06  4568   0.253E-02
   1 F= -.49258139E+03 E0= -.49258139E+03  d E =-.106357E-16
  in kB      -1.07036    -1.00930    -1.28509     0.05431     0.75801     0.08961
  largest force 8.9 meV/Å
point 5
DAV:  14    -0.492581370371E+03    0.69660E-07   -0.29540E-06  3888   0.236E-02
   1 F= -.49258137E+03 E0= -.49258137E+03  d E =-.370446E-15
  in kB      -1.06538    -1.00948    -1.28815     0.04976     0.76181     0.09283
  largest force 26.0 meV/Å
point 6
DAV:  15    -0.492580817470E+03   -0.44820E-06   -0.69977E-07  3208   0.160E-02
   1 F= -.49258082E+03 E0= -.49258082E+03  d E =-.150563E-13
  in kB      -1.15643    -1.10362    -1.34518     0.06265     0.73941     0.08394
  largest force 22.3 meV/Å
point 7
DAV:  14    -0.492581367746E+03   -0.67079E-06   -0.35569E-06  4612   0.328E-02
   1 F= -.49258137E+03 E0= -.49258137E+03  d E =-.145367E-13
  in kB      -1.05367    -1.00194    -1.23516     0.05794     0.73212     0.09235
  largest force 11.7 meV/Å
point 8
DAV:  14    -0.492581370622E+03    0.10711E-06   -0.24479E-07  3024   0.115E-02
   1 F= -.49258137E+03 E0= -.49258137E+03  d E =-.256404E-13
  in kB      -1.13483    -1.05954    -1.31129     0.04980     0.72974     0.09972
  largest force 10.0 meV/Å
point 9
DAV:  14    -0.492581409024E+03   -0.12744E-07   -0.24030E-07  2904   0.108E-02
   1 F= -.49258141E+03 E0= -.49258141E+03  d E =-.371312E-13
  in kB      -1.09648    -1.03531    -1.28612     0.04240     0.72359     0.09960
  largest force 7.9 meV/Å
point 10
DAV:  14    -0.492581329480E+03   -0.11103E-07   -0.39486E-07  3152   0.140E-02
   1 F= -.49258133E+03 E0= -.49258133E+03  d E =-.110933E-12
  in kB      -1.07418    -1.04256    -1.27948     0.06794     0.74382     0.11710
  largest force 24.8 meV/Å
point 11
DAV:  14    -0.492581422274E+03   -0.26972E-07   -0.27242E-07  3024   0.105E-02
   1 F= -.49258142E+03 E0= -.49258142E+03  d E =-.724022E-13
  in kB      -1.07552    -1.03145    -1.26923     0.03931     0.72431     0.10152
  largest force 15.5 meV/Å
point 12
DAV:  15    -0.492581335713E+03    0.58150E-06   -0.29424E-06  3904   0.206E-02
   1 F= -.49258134E+03 E0= -.49258134E+03  d E =-.103087E-12
  in kB      -1.04827    -1.00664    -1.25592     0.04788     0.74093     0.09661
  largest force 13.7 meV/Å
point 13
DAV:  14    -0.492581416377E+03    0.99873E-07   -0.37535E-07  2868   0.140E-02
   1 F= -.49258142E+03 E0= -.49258142E+03  d E =-.788902E-13
  in kB      -1.08186    -1.02602    -1.28598     0.04622     0.73427     0.09354
  largest force 13.2 meV/Å
point 14
DAV:  14    -0.492581380730E+03   -0.46886E-07   -0.53502E-07  2828   0.162E-02
   1 F= -.49258138E+03 E0= -.49258138E+03  d E =-.444947E-13
  in kB      -1.11258    -1.02603    -1.33617     0.05257     0.75125     0.06908
  largest force 12.8 meV/Å
point 15
DAV:  14    -0.492581276009E+03    0.23450E-07   -0.30159E-07  2864   0.118E-02
   1 F= -.49258128E+03 E0= -.49258128E+03  d E =-.263728E-13
  in kB      -1.14567    -1.02439    -1.38682     0.05542     0.76521     0.04281
  largest force 9.4 meV/Å
point 16
DAV:  14    -0.492581370467E+03   -0.51063E-07   -0.35770E-07  2812   0.132E-02
   1 F= -.49258137E+03 E0= -.49258137E+03  d E =-.458414E-13
  in kB      -1.09610    -0.99872    -1.32830     0.04995     0.74641     0.06098
  largest force 25.7 meV/Å
point 17
DAV:  14    -0.492581371038E+03   -0.23869E-07   -0.23653E-07  2972   0.121E-02
   1 F= -.49258137E+03 E0= -.49258137E+03  d E =-.512188E-13
  in kB      -1.09285    -0.99588    -1.28458     0.04530     0.71164     0.07574
  largest force 11.1 meV/Å
point 18
DAV:  13    -0.492581370642E+03    0.17987E-06   -0.41772E-07  3600   0.114E-02
   1 F= -.49258137E+03 E0= -.49258137E+03  d E =-.149052E-17
  in kB      -1.12128    -1.02541    -1.31735     0.04528     0.71064     0.07702
  largest force 11.6 meV/Å
point 19
DAV:  10    -0.492581284068E+03    0.58031E-06   -0.21045E-06  4860   0.189E-02
   1 F= -.49258128E+03 E0= -.49258128E+03  d E =-.123579E-15
  in kB      -1.13312    -1.03791    -1.29604     0.06971     0.74278     0.12439
  largest force 11.4 meV/Å
point 20
DAV:   8    -0.492581434986E+03   -0.42984E-06   -0.50871E-06  6765   0.357E-02
   1 F= -.49258143E+03 E0= -.49258143E+03  d E =-.404579E-15
  in kB      -1.06157    -0.98268    -1.23850     0.04834     0.73516     0.10353
  largest force 14.2 meV/Å
point 21
DAV:   9    -0.492581351116E+03   -0.94799E-06   -0.30623E-06  5595   0.170E-02
   1 F= -.49258135E+03 E0= -.49258135E+03  d E =-.397245E-15
  in kB      -1.13826    -1.07288    -1.30451     0.06237     0.76705     0.14736
  largest force 19.0 meV/Å
point 22
DAV:  14    -0.492581447342E+03   -0.24578E-07   -0.13352E-07  3630   0.697E-03
   1 F= -.49258145E+03 E0= -.49258145E+03  d E =-.717028E-15
  in kB      -1.10729    -1.03585    -1.28641     0.06126     0.74259     0.11153
  largest force 6.6 meV/Å
point 23
DAV:  14    -0.492581444968E+03    0.10259E-08   -0.74739E-08  3630   0.596E-03
   1 F= -.49258144E+03 E0= -.49258144E+03  d E =-.868322E-15
  in kB      -1.10013    -1.01436    -1.30040     0.04491     0.74261     0.09240
  largest force 8.1 meV/Å
point 24
DAV:  14    -0.492581455542E+03    0.72032E-09   -0.99198E-08  3615   0.550E-03
   1 F= -.49258146E+03 E0= -.49258146E+03  d E =-.111640E-14
  in kB      -1.08722    -1.01078    -1.28866     0.04542     0.73389     0.08675
  largest force 7.4 meV/Å
point 25
DAV:  14    -0.492581443707E+03   -0.13486E-07   -0.14354E-07  3630   0.604E-03
   1 F= -.49258144E+03 E0= -.49258144E+03  d E =-.144126E-14
  in kB      -1.06827    -1.00953    -1.27984     0.03689     0.73022     0.09060
  largest force 5.2 meV/Å
point 26
DAV:  14    -0.492581358497E+03    0.26121E-07   -0.19811E-07  3630   0.678E-03
   1 F= -.49258136E+03 E0= -.49258136E+03  d E =-.208069E-14
  in kB      -1.02814    -1.00728    -1.29389     0.03021     0.72742     0.10532
  largest force 5.7 meV/Å
point 27
DAV:  14    -0.492581435280E+03   -0.39134E-07   -0.35084E-07  3630   0.851E-03
   1 F= -.49258144E+03 E0= -.49258144E+03  d E =-.159241E-14
  in kB      -1.05948    -0.99933    -1.29187     0.03773     0.73720     0.09639
  largest force 15.4 meV/Å
point 28
DAV:  14    -0.492581425881E+03   -0.34339E-07   -0.19951E-07  3630   0.708E-03
   1 F= -.49258143E+03 E0= -.49258143E+03  d E =-.119717E-14
  in kB      -1.08547    -1.01343    -1.29745     0.04519     0.74477     0.09641
  largest force 14.4 meV/Å
point 29
DAV:  14    -0.492581432000E+03    0.65011E-08   -0.11751E-07  3615   0.668E-03
   1 F= -.49258143E+03 E0= -.49258143E+03  d E =-.104689E-14
  in kB      -1.09158    -1.03411    -1.26509     0.03921     0.72587     0.08225
  largest force 5.3 meV/Å
point 30
DAV:  14    -0.492581431988E+03   -0.10332E-08   -0.25080E-08  3270   0.335E-03
   1 F= -.49258143E+03 E0= -.49258143E+03  d E =-.105633E-14
  in kB      -1.09054    -1.03385    -1.26277     0.03876     0.72544     0.08217
  largest force 5.7 meV/Å
```

The last point's cell, positions and forces are:

```
  volume of cell :      748.23
      direct lattice vectors                 reciprocal lattice vectors
     6.077058800 -0.005847700 -0.002268900     0.164480675 -0.066252885 -0.023729959
     2.904131800  7.230820500 -0.058540300     0.000129708  0.138174299 -0.008707847
     2.885010900  1.069363600 17.011412400     0.000022384  0.000466654  0.058750936

 POSITION                                       TOTAL-FORCE (eV/Angst)
 -----------------------------------------------------------------------------------
      7.29508      6.80731     13.99217        -0.004004      0.002041     -0.002560
      7.27350      4.10891      8.46888        -0.001834     -0.001201     -0.000928
      1.07002      1.33200      2.83080         0.002345      0.005024      0.001165
      1.15255      0.09575      0.10603        -0.001187      0.004046     -0.000344
      4.22904      5.44467     11.22309         0.000648     -0.002260     -0.000193
      4.24436      2.77209      5.72057        -0.000893     -0.000282     -0.001183
      8.80750      4.57701     13.35569         0.000393      0.000299      0.000090
      5.76054      4.97695      6.33951         0.000179      0.000016     -0.000238
      2.78700      3.60450      3.55178        -0.000670     -0.002562     -0.000705
      5.75802      3.25343     10.59809        -0.000085      0.000405      0.000551
      5.67603      7.67260     11.90987         0.000235      0.000660     -0.000393
      5.75290      6.35854      2.27337         0.002385     -0.002151      0.001886
      5.76761      0.54681      5.16326        -0.000188     -0.000401      0.001774
      5.62297      1.96732     14.76025         0.000490     -0.000438      0.000008
      8.76515      6.33151      9.12868        -0.000134     -0.000230     -0.000616
      5.98576      5.80475     16.24662         0.000317     -0.000484      0.000049
      2.72904      1.90670      7.84141         0.000271      0.000258     -0.000090
      6.08596      2.72140      0.51909         0.001793     -0.002660     -0.000303
      4.58831      0.77277      1.34014        -0.000481     -0.000222      0.000439
     10.36371      7.64691     15.64685         0.000418      0.000143      0.001590
 -----------------------------------------------------------------------------------
    total drift:                               -0.005519     -0.000182      0.008535
```

Strain 5 is ε₅ = 1.5%.

```
point 1
DAV:  20    -0.492572717636E+03   -0.23309E-06   -0.80515E-07  3856   0.125E-02
   1 F= -.49257272E+03 E0= -.49257272E+03  d E =-.530840E-19
  in kB      -1.54610    -1.56168    -1.56753     0.64386    -0.04015    -3.32862
  largest force 180.4 meV/Å
point 2
DAV:  13    -0.492579609378E+03    0.64825E-07   -0.75356E-07  3792   0.148E-02
   1 F= -.49257961E+03 E0= -.49257961E+03  d E =-.104916E-16
  in kB      -1.25420    -1.13500    -1.21772     0.09732    -0.07690    -1.25138
  largest force 35.9 meV/Å
point 3
DAV:  15    -0.492578997213E+03   -0.93993E-06   -0.75116E-06  6280   0.238E-02
   1 F= -.49257900E+03 E0= -.49257900E+03  d E =-.417191E-14
  in kB      -1.23355    -1.16544    -1.20299    -0.09562    -0.00871    -1.12085
  largest force 31.7 meV/Å
point 4
DAV:  14    -0.492579757007E+03    0.25677E-06   -0.22337E-06  4480   0.251E-02
   1 F= -.49257976E+03 E0= -.49257976E+03  d E =-.183392E-12
  in kB      -1.27585    -1.17917    -1.27380     0.04640    -0.03821    -1.32851
  largest force 19.0 meV/Å
point 5
DAV:  15    -0.492579678982E+03   -0.91880E-06   -0.52832E-06  5204   0.247E-02
   1 F= -.49257968E+03 E0= -.49257968E+03  d E =-.439395E-30
  in kB      -1.20809    -1.13204    -1.20149     0.02032    -0.00621    -1.30696
  largest force 26.8 meV/Å
point 6
DAV:  14    -0.492579900455E+03    0.88468E-07   -0.63909E-07  3428   0.175E-02
   1 F= -.49257990E+03 E0= -.49257990E+03  d E =-.618960E-29
  in kB      -1.25828    -1.15254    -1.25067     0.03873    -0.02449    -1.28802
  largest force 7.0 meV/Å
point 7
DAV:  14    -0.492579946837E+03    0.55486E-07   -0.49514E-07  3192   0.173E-02
   1 F= -.49257995E+03 E0= -.49257995E+03  d E =-.443613E-28
  in kB      -1.24124    -1.13498    -1.27231     0.04810    -0.00893    -1.26037
  largest force 16.4 meV/Å
point 8
DAV:  15    -0.492579678214E+03   -0.49026E-06   -0.50368E-06  5476   0.211E-02
   1 F= -.49257968E+03 E0= -.49257968E+03  d E =-.137343E-27
  in kB      -1.25879    -1.10450    -1.32470     0.08064     0.02643    -1.19327
  largest force 19.5 meV/Å
point 9
DAV:  14    -0.492579980113E+03    0.83070E-06   -0.18451E-06  3936   0.255E-02
   1 F= -.49257998E+03 E0= -.49257998E+03  d E =-.111566E-27
  in kB      -1.26507    -1.13317    -1.29240     0.06751    -0.00103    -1.23823
  largest force 17.9 meV/Å
point 10
DAV:  14    -0.492579975893E+03   -0.34237E-07   -0.37402E-07  2908   0.137E-02
   1 F= -.49257998E+03 E0= -.49257998E+03  d E =-.108748E-27
  in kB      -1.27469    -1.14209    -1.26539     0.06743    -0.01858    -1.23801
  largest force 17.8 meV/Å
point 11
DAV:  14    -0.492579824203E+03   -0.12369E-06   -0.80787E-07  3264   0.165E-02
   1 F= -.49257982E+03 E0= -.49257982E+03  d E =-.191978E-27
  in kB      -1.32328    -1.21074    -1.23050     0.05136    -0.05252    -1.25814
  largest force 17.4 meV/Å
point 12
DAV:  14    -0.492579972055E+03   -0.36078E-07   -0.26441E-07  2908   0.116E-02
   1 F= -.49257997E+03 E0= -.49257997E+03  d E =-.232921E-27
  in kB      -1.28319    -1.16825    -1.24921     0.05463    -0.03401    -1.25989
  largest force 14.1 meV/Å
point 13
DAV:  14    -0.492579955023E+03   -0.28027E-07   -0.25739E-07  2888   0.110E-02
   1 F= -.49257996E+03 E0= -.49257996E+03  d E =-.341739E-27
  in kB      -1.27477    -1.17447    -1.24991     0.03710    -0.03216    -1.27552
  largest force 17.6 meV/Å
point 14
DAV:  14    -0.492579897123E+03   -0.54337E-07   -0.81686E-07  3032   0.206E-02
   1 F= -.49257990E+03 E0= -.49257990E+03  d E =-.151142E-27
  in kB      -1.29270    -1.14838    -1.28934     0.04838    -0.00255    -1.25041
  largest force 23.0 meV/Å
point 15
DAV:  14    -0.492579989547E+03   -0.27685E-08   -0.47118E-07  2832   0.156E-02
   1 F= -.49257999E+03 E0= -.49257999E+03  d E =-.160872E-27
  in kB      -1.26438    -1.14378    -1.25560     0.05291    -0.01566    -1.25593
  largest force 21.0 meV/Å
point 16
DAV:  14    -0.492579981771E+03   -0.12828E-07   -0.22435E-07  2800   0.107E-02
   1 F= -.49257998E+03 E0= -.49257998E+03  d E =-.631350E-28
  in kB      -1.26505    -1.12768    -1.27767     0.06931     0.00256    -1.23549
  largest force 11.8 meV/Å
point 17
DAV:  14    -0.492579885940E+03   -0.67823E-07   -0.76806E-07  2996   0.212E-02
   1 F= -.49257989E+03 E0= -.49257989E+03  d E =-.368272E-28
  in kB      -1.26695    -1.12862    -1.27491     0.10185    -0.00923    -1.22409
  largest force 22.4 meV/Å
point 18
DAV:  14    -0.492580010390E+03   -0.32567E-07   -0.27438E-07  2976   0.115E-02
   1 F= -.49258001E+03 E0= -.49258001E+03  d E =-.140816E-27
  in kB      -1.27293    -1.15039    -1.26602     0.07793    -0.01579    -1.26372
  largest force 9.8 meV/Å
point 19
DAV:  14    -0.492580010551E+03   -0.57335E-08   -0.37342E-08  2756   0.440E-03
   1 F= -.49258001E+03 E0= -.49258001E+03  d E =-.141272E-27
  in kB      -1.27029    -1.14760    -1.26350     0.07716    -0.01537    -1.26397
  largest force 6.2 meV/Å
```

The last point's cell, positions and forces are:

```
  volume of cell :      748.23
      direct lattice vectors                 reciprocal lattice vectors
     6.077041500 -0.005865000  0.043265000     0.164664184 -0.066074910 -0.024468043
     2.904099500  7.230788200  0.017471600     0.000202800  0.138239607 -0.009745675
     3.012663800  1.197016500 17.042027600    -0.000418245  0.000026022  0.058750573

 POSITION                                       TOTAL-FORCE (eV/Angst)
 -----------------------------------------------------------------------------------
      7.39063      6.91641     14.08410        -0.003275      0.001061     -0.000974
      7.34608      4.20068      8.53239         0.000134     -0.003463     -0.005159
      1.12252      1.36055      2.83258        -0.000730     -0.001300      0.001302
      1.14624      0.08333      0.12705        -0.001202     -0.003657      0.003522
      4.31114      5.53163     11.29403         0.000405      0.000864     -0.000362
      4.29621      2.82036      5.76834         0.000415     -0.000169      0.000317
      8.89042      4.67026     13.47337        -0.000314     -0.000552      0.000239
      5.80439      5.02798      6.40183         0.000513      0.000096      0.000195
      2.82775      3.63162      3.59732         0.001051      0.000839      0.000490
      5.83700      3.34083     10.66517        -0.000274     -0.000408      0.000266
      5.75503      7.75861     11.99795         0.000626     -0.000144      0.000883
      5.75803      6.34957      2.37129        -0.001279     -0.000782      0.000585
      5.81167      0.59022      5.21512        -0.000106      0.000704     -0.001109
      5.73576      2.06731     14.81067         0.000529      0.001206     -0.001104
      8.84131      6.41156      9.24499         0.000777      0.000840      0.000339
      6.10676      5.92687     16.35871        -0.000242      0.003466     -0.000522
      2.77686      1.97261      7.89133        -0.000538      0.000046      0.000195
      6.09735      2.72387      0.59143        -0.002108     -0.001308     -0.000207
      4.59581      0.76981      1.38403         0.003007      0.002398      0.000728
     10.47622      7.75997     15.79667         0.002612      0.000264      0.000375
 -----------------------------------------------------------------------------------
    total drift:                               -0.004133     -0.002092     -0.001045
```

Strain 5 reversed is ε₅ = −1.5%.

```
point 1
DAV:  27    -0.492571806504E+03   -0.35022E-06   -0.55303E-06  6016   0.167E-02
   1 F= -.49257181E+03 E0= -.49257181E+03  d E =-.148158E-19
  in kB      -1.55517    -1.63850    -1.67221    -0.65280     0.04221     3.47092
  largest force 179.7 meV/Å
point 2
DAV:  16    -0.492577697031E+03   -0.23208E-06   -0.68695E-07  3344   0.154E-02
   1 F= -.49257770E+03 E0= -.49257770E+03  d E =-.345809E-17
  in kB      -1.25235    -1.22845    -1.26860    -0.05953     0.10091     1.45703
  largest force 34.7 meV/Å
point 3
DAV:  13    -0.492578619671E+03   -0.42070E-06   -0.58911E-06  5888   0.319E-02
   1 F= -.49257862E+03 E0= -.49257862E+03  d E =-.274845E-14
  in kB      -1.13843    -1.17101    -1.25681     0.03966     0.08501     1.21387
  largest force 23.6 meV/Å
point 4
DAV:  11    -0.492578796433E+03   -0.84429E-06   -0.19626E-06  4248   0.224E-02
   1 F= -.49257880E+03 E0= -.49257880E+03  d E =-.351577E-13
  in kB      -1.10687    -1.13249    -1.25708    -0.03362     0.10397     1.38308
  largest force 16.2 meV/Å
point 5
DAV:  14    -0.492578798968E+03   -0.91157E-07   -0.27823E-07  3112   0.115E-02
   1 F= -.49257880E+03 E0= -.49257880E+03  d E =-.714003E-13
  in kB      -1.14190    -1.14873    -1.25631    -0.06987     0.12013     1.50705
  largest force 12.1 meV/Å
point 6
DAV:  14    -0.492578849483E+03    0.13279E-07   -0.33397E-07  2944   0.136E-02
   1 F= -.49257885E+03 E0= -.49257885E+03  d E =-.294310E-12
  in kB      -1.08760    -1.13313    -1.20021    -0.04614     0.10444     1.40403
  largest force 13.6 meV/Å
point 7
DAV:  23    -0.492561278890E+03   -0.13151E-06   -0.77895E-07  3312   0.158E-02
   1 F= -.49256128E+03 E0= -.49256128E+03  d E =-.715432E-23
  in kB       0.04443    -0.90776    -0.22529     0.27246    -0.27314    -0.17851
  largest force 202.4 meV/Å
point 8
DAV:  18    -0.492578758818E+03   -0.60741E-06   -0.17806E-06  3936   0.175E-02
   1 F= -.49257876E+03 E0= -.49257876E+03  d E =-.335417E-30
  in kB      -0.95116    -1.05053    -1.07923    -0.02077     0.07583     1.32412
  largest force 19.4 meV/Å
point 9
DAV:  14    -0.492578858945E+03    0.90098E-07   -0.52229E-07  3148   0.179E-02
   1 F= -.49257886E+03 E0= -.49257886E+03  d E =-.871692E-12
  in kB      -1.07161    -1.12073    -1.18150    -0.02521     0.09081     1.35238
  largest force 16.7 meV/Å
point 10
DAV:  14    -0.492578853908E+03   -0.14221E-07   -0.21098E-07  2832   0.102E-02
   1 F= -.49257885E+03 E0= -.49257885E+03  d E =-.725149E-12
  in kB      -1.08947    -1.12471    -1.20452    -0.00921     0.09501     1.34509
  largest force 10.2 meV/Å
point 11
DAV:  14    -0.492578649494E+03    0.53267E-07   -0.24748E-07  3092   0.125E-02
   1 F= -.49257865E+03 E0= -.49257865E+03  d E =-.430845E-12
  in kB      -1.12050    -1.15256    -1.25501    -0.07661     0.12805     1.55652
  largest force 24.2 meV/Å
point 12
DAV:  14    -0.492578856510E+03    0.28776E-07   -0.32177E-07  3016   0.108E-02
   1 F= -.49257886E+03 E0= -.49257886E+03  d E =-.642741E-12
  in kB      -1.10859    -1.13189    -1.21919    -0.02362     0.10133     1.42654
  largest force 4.0 meV/Å
point 13
DAV:  14    -0.492578856658E+03    0.13799E-07   -0.39020E-08  2804   0.510E-03
   1 F= -.49257886E+03 E0= -.49257886E+03  d E =-.647939E-12
  in kB      -1.10829    -1.13139    -1.21910    -0.02345     0.10082     1.42639
  largest force 4.5 meV/Å
```

The last point's cell, positions and forces are:

```
  volume of cell :      748.23
      direct lattice vectors                 reciprocal lattice vectors
     6.077076100 -0.005865000 -0.047890800     0.164315671 -0.066074910 -0.022000695
     2.904164100  7.230788200 -0.026090400     0.000056629  0.138239607 -0.009743729
     2.757358000  1.197016500 16.998752400     0.000463016  0.000026022  0.058750909

 POSITION                                       TOTAL-FORCE (eV/Angst)
 -----------------------------------------------------------------------------------
      7.22253      6.92388     13.98750         0.001350     -0.000594      0.000735
      7.22782      4.14560      8.45317        -0.000877     -0.004374      0.000348
      1.05077      1.33069      2.84982        -0.001728     -0.000512      0.002039
      1.12497      0.10485      0.09304         0.000386      0.003321      0.002527
      4.15517      5.52942     11.23671         0.000211     -0.000193      0.000482
      4.20175      2.80621      5.71168         0.000378      0.000514      0.000004
      8.71729      4.68408     13.32299         0.000161     -0.000210     -0.000164
      5.70750      5.01664      6.33326        -0.000053      0.000069     -0.000480
      2.74335      3.62813      3.54217         0.000678      0.000933     -0.000125
      5.68122      3.33982     10.59715        -0.000072      0.000142     -0.000060
      5.58536      7.76998     11.91697         0.000084     -0.000033     -0.000117
      5.73636      6.37404      2.28150        -0.000546      0.000329     -0.000678
      5.72490      0.58357      5.13664         0.000645      0.000368     -0.001150
      5.49076      2.10598     14.74437         0.000512      0.000036     -0.000960
      8.68297      6.39756      9.09642         0.000253      0.000221     -0.000175
      5.86962      5.93197     16.22853         0.000083      0.000053      0.000058
      2.68435      1.94921      7.83588         0.000331      0.000250     -0.000177
      6.07870      2.72647      0.48429        -0.000268     -0.000062     -0.000634
      4.57436      0.78361      1.31091         0.000210     -0.001627     -0.002031
     10.24316      7.78233     15.62964        -0.001738      0.001368      0.000558
 -----------------------------------------------------------------------------------
    total drift:                                0.009643     -0.011006     -0.007770
```

Strain 6 is ε₆ = 1.5%.

```
point 1
DAV:  15    -0.492568974564E+03   -0.62394E-06   -0.57842E-06  5576   0.256E-02
   1 F= -.49256897E+03 E0= -.49256897E+03  d E =-.109425E-33
  in kB      -1.46554    -1.70703    -2.02918    -4.33894     0.05766     0.71125
  largest force 169.1 meV/Å
point 2
DAV:  13    -0.492579941944E+03    0.30045E-06   -0.36634E-06  4608   0.221E-02
   1 F= -.49257994E+03 E0= -.49257994E+03  d E =-.123888E-15
  in kB      -1.07989    -0.99204    -1.18457    -1.07335    -0.02921     0.06367
  largest force 22.1 meV/Å
point 3
DAV:  11    -0.492580230364E+03   -0.41430E-06   -0.11959E-06  3472   0.198E-02
   1 F= -.49258023E+03 E0= -.49258023E+03  d E =-.338446E-29
  in kB      -1.25260    -1.19146    -1.30146    -0.97535    -0.02796     0.08080
  largest force 20.1 meV/Å
point 4
DAV:  14    -0.492580234665E+03    0.53564E-06   -0.19688E-06  3872   0.291E-02
   1 F= -.49258023E+03 E0= -.49258023E+03  d E =-.167552E-28
  in kB      -1.26925    -1.22261    -1.29762    -1.10387    -0.02516     0.06682
  largest force 10.6 meV/Å
point 5
DAV:  14    -0.492580238010E+03   -0.60609E-08   -0.20252E-07  3152   0.103E-02
   1 F= -.49258024E+03 E0= -.49258024E+03  d E =-.233960E-27
  in kB      -1.22978    -1.16733    -1.26483    -1.15213    -0.01802     0.06579
  largest force 23.1 meV/Å
point 6
DAV:  14    -0.492580399363E+03    0.12997E-06   -0.44213E-07  3056   0.162E-02
   1 F= -.49258040E+03 E0= -.49258040E+03  d E =-.350287E-27
  in kB      -1.20860    -1.15307    -1.24500    -1.11291    -0.03103     0.10082
  largest force 12.3 meV/Å
point 7
DAV:  14    -0.492580293871E+03   -0.81247E-07   -0.42947E-07  3144   0.126E-02
   1 F= -.49258029E+03 E0= -.49258029E+03  d E =-.739166E-28
  in kB      -1.24650    -1.18575    -1.26545    -1.04702    -0.03674     0.13336
  largest force 20.7 meV/Å
point 8
DAV:  14    -0.492580439052E+03   -0.44012E-07   -0.48525E-07  2872   0.133E-02
   1 F= -.49258044E+03 E0= -.49258044E+03  d E =-.270286E-27
  in kB      -1.24019    -1.19564    -1.26882    -1.09214    -0.02701     0.11021
  largest force 22.8 meV/Å
point 9
DAV:  14    -0.492580341550E+03   -0.16666E-07   -0.27718E-07  2884   0.126E-02
   1 F= -.49258034E+03 E0= -.49258034E+03  d E =-.121311E-27
  in kB      -1.28953    -1.27209    -1.30407    -1.06438    -0.02088     0.10899
  largest force 21.4 meV/Å
point 10
DAV:  14    -0.492580426573E+03   -0.38563E-09   -0.16197E-07  2816   0.924E-03
   1 F= -.49258043E+03 E0= -.49258043E+03  d E =-.202921E-27
  in kB      -1.25862    -1.22768    -1.27655    -1.07377    -0.02882     0.11557
  largest force 8.6 meV/Å
point 11
DAV:  14    -0.492580445092E+03   -0.33106E-07   -0.60253E-07  2816   0.175E-02
   1 F= -.49258045E+03 E0= -.49258045E+03  d E =-.314316E-27
  in kB      -1.26087    -1.24837    -1.27229    -1.06042    -0.02985     0.12122
  largest force 36.1 meV/Å
point 12
DAV:  15    -0.492580348679E+03   -0.34543E-07   -0.13731E-06  3304   0.203E-02
   1 F= -.49258035E+03 E0= -.49258035E+03  d E =-.740249E-27
  in kB      -1.27319    -1.27679    -1.22690    -1.07024    -0.03385     0.12661
  largest force 14.2 meV/Å
point 13
DAV:  14    -0.492580455185E+03    0.44041E-07   -0.15352E-06  3384   0.207E-02
   1 F= -.49258046E+03 E0= -.49258046E+03  d E =-.276444E-27
  in kB      -1.22462    -1.19851    -1.23529    -1.08801    -0.03908     0.13842
  largest force 33.2 meV/Å
point 14
DAV:  14    -0.492580429494E+03   -0.16586E-07   -0.34139E-07  2788   0.129E-02
   1 F= -.49258043E+03 E0= -.49258043E+03  d E =-.199032E-27
  in kB      -1.20733    -1.15410    -1.23600    -1.08919    -0.03592     0.16531
  largest force 6.4 meV/Å
point 15
DAV:  14    -0.492580420261E+03   -0.48381E-07   -0.44090E-07  2968   0.143E-02
   1 F= -.49258042E+03 E0= -.49258042E+03  d E =-.243386E-27
  in kB      -1.24460    -1.17968    -1.23028    -1.05963    -0.02674     0.15764
  largest force 19.2 meV/Å
point 16
DAV:  14    -0.492580108935E+03   -0.10419E-07   -0.10866E-06  3292   0.190E-02
   1 F= -.49258011E+03 E0= -.49258011E+03  d E =-.315833E-27
  in kB      -1.33939    -1.27689    -1.23816    -1.01273    -0.00215     0.13303
  largest force 22.4 meV/Å
point 17
DAV:  14    -0.492580400097E+03   -0.80621E-07   -0.53099E-07  2996   0.153E-02
   1 F= -.49258040E+03 E0= -.49258040E+03  d E =-.256024E-27
  in kB      -1.28218    -1.23772    -1.23553    -1.03548    -0.02235     0.16047
  largest force 33.6 meV/Å
point 18
DAV:  12    -0.492580399466E+03   -0.86648E-06   -0.83767E-07  3795   0.114E-02
   1 F= -.49258040E+03 E0= -.49258040E+03  d E =-.198304E-12
  in kB      -1.31463    -1.27090    -1.27388    -1.03556    -0.02467     0.16028
  largest force 10.1 meV/Å
point 19
DAV:  11    -0.492580482352E+03    0.37668E-07   -0.25916E-06  4500   0.152E-02
   1 F= -.49258048E+03 E0= -.49258048E+03  d E =-.538869E-21
  in kB      -1.28372    -1.23156    -1.22710    -1.04188    -0.02780     0.16402
  largest force 12.0 meV/Å
point 20
DAV:  13    -0.492579241995E+03    0.38395E-06   -0.47102E-06  6660   0.152E-02
   1 F= -.49257924E+03 E0= -.49257924E+03  d E =-.215248E-15
  in kB      -1.28103    -1.19897    -1.18834    -1.07368    -0.03197     0.10371
  largest force 34.7 meV/Å
point 21
DAV:  13    -0.492580443974E+03    0.66593E-07   -0.11553E-06  4005   0.120E-02
   1 F= -.49258044E+03 E0= -.49258044E+03  d E =-.490902E-16
  in kB      -1.28425    -1.22326    -1.22419    -1.05924    -0.02162     0.10903
  largest force 12.2 meV/Å
point 22
DAV:  14    -0.492580463413E+03   -0.14916E-07   -0.91117E-08  3630   0.580E-03
   1 F= -.49258046E+03 E0= -.49258046E+03  d E =-.763736E-16
  in kB      -1.24837    -1.21718    -1.21372    -1.05171    -0.03187     0.12311
  largest force 17.9 meV/Å
point 23
DAV:  14    -0.492580483878E+03    0.38464E-07   -0.37297E-07  3615   0.882E-03
   1 F= -.49258048E+03 E0= -.49258048E+03  d E =-.493526E-16
  in kB      -1.26044    -1.23003    -1.23022    -1.03914    -0.02073     0.16075
  largest force 11.7 meV/Å
point 24
DAV:  14    -0.492579980958E+03   -0.36795E-07   -0.89878E-07  3735   0.109E-02
   1 F= -.49257998E+03 E0= -.49257998E+03  d E =-.425900E-17
  in kB      -1.26183    -1.20908    -1.26733    -0.99868    -0.00573     0.23982
  largest force 18.3 meV/Å
point 25
DAV:  14    -0.492580463697E+03    0.28773E-07   -0.47294E-07  3630   0.870E-03
   1 F= -.49258046E+03 E0= -.49258046E+03  d E =-.306873E-16
  in kB      -1.24683    -1.20424    -1.24328    -1.03140    -0.01688     0.18084
  largest force 15.0 meV/Å
point 26
DAV:  14    -0.492580436396E+03    0.17168E-07   -0.16534E-07  3630   0.730E-03
   1 F= -.49258044E+03 E0= -.49258044E+03  d E =-.317680E-16
  in kB      -1.26188    -1.20486    -1.23853    -1.03857    -0.02955     0.16167
  largest force 17.4 meV/Å
point 27
DAV:  14    -0.492580521857E+03   -0.34124E-08   -0.10020E-07  3630   0.674E-03
   1 F= -.49258052E+03 E0= -.49258052E+03  d E =-.836273E-16
  in kB      -1.25705    -1.21930    -1.21500    -1.05485    -0.02689     0.13528
  largest force 7.6 meV/Å
point 28
DAV:  14    -0.492580516938E+03   -0.68903E-08   -0.62170E-08  3630   0.509E-03
   1 F= -.49258052E+03 E0= -.49258052E+03  d E =-.888448E-16
  in kB      -1.25613    -1.22136    -1.21836    -1.04935    -0.02629     0.13680
  largest force 8.6 meV/Å
point 29
DAV:  14    -0.492580528476E+03    0.20023E-07   -0.17755E-07  3570   0.920E-03
   1 F= -.49258053E+03 E0= -.49258053E+03  d E =-.767265E-16
  in kB      -1.25283    -1.21387    -1.21584    -1.04781    -0.02695     0.14701
  largest force 12.9 meV/Å
point 30
DAV:  14    -0.492580418284E+03    0.33688E-08   -0.14511E-07  3630   0.681E-03
   1 F= -.49258042E+03 E0= -.49258042E+03  d E =-.614782E-16
  in kB      -1.23816    -1.19827    -1.21953    -1.06375    -0.02936     0.12990
  largest force 17.0 meV/Å
point 31
DAV:  14    -0.492580520745E+03   -0.18728E-07   -0.32252E-07  3630   0.103E-02
   1 F= -.49258052E+03 E0= -.49258052E+03  d E =-.741800E-16
  in kB      -1.25423    -1.21437    -1.21669    -1.05169    -0.02424     0.12824
  largest force 13.2 meV/Å
point 32
DAV:  14    -0.492580515047E+03   -0.84838E-08   -0.11690E-07  3630   0.489E-03
   1 F= -.49258052E+03 E0= -.49258052E+03  d E =-.776762E-16
  in kB      -1.27457    -1.22796    -1.22096    -1.04576    -0.02718     0.13729
  largest force 5.7 meV/Å
point 33
DAV:  14    -0.492580445861E+03   -0.18499E-07   -0.16838E-07  3630   0.684E-03
   1 F= -.49258045E+03 E0= -.49258045E+03  d E =-.636196E-16
  in kB      -1.31786    -1.23349    -1.22894    -1.04545    -0.03019     0.15510
  largest force 10.1 meV/Å
point 34
DAV:  14    -0.492580506825E+03   -0.15538E-07   -0.22019E-07  3540   0.958E-03
   1 F= -.49258051E+03 E0= -.49258051E+03  d E =-.664936E-16
  in kB      -1.29302    -1.22446    -1.22388    -1.05176    -0.02641     0.14458
  largest force 11.1 meV/Å
point 35
DAV:  14    -0.492580500664E+03   -0.15792E-07   -0.16002E-07  3630   0.910E-03
   1 F= -.49258050E+03 E0= -.49258050E+03  d E =-.837622E-16
  in kB      -1.27984    -1.21761    -1.22973    -1.06167    -0.02650     0.14953
  largest force 7.9 meV/Å
point 36
DAV:  14    -0.492580514967E+03   -0.20300E-07   -0.12782E-07  3630   0.676E-03
   1 F= -.49258051E+03 E0= -.49258051E+03  d E =-.778240E-16
  in kB      -1.27716    -1.23018    -1.22380    -1.04643    -0.02699     0.13759
  largest force 3.6 meV/Å
point 37
DAV:  14    -0.492580515019E+03   -0.21319E-08   -0.21913E-08  3255   0.298E-03
   1 F= -.49258052E+03 E0= -.49258052E+03  d E =-.781665E-16
  in kB      -1.27359    -1.22725    -1.22035    -1.04596    -0.02712     0.13722
  largest force 5.1 meV/Å
```

The last point's cell, positions and forces are:

```
  volume of cell :      748.23
      direct lattice vectors                 reciprocal lattice vectors
     6.077014800  0.039712900 -0.002312900     0.164985517 -0.067312301 -0.023233062
     2.958362700  7.252569200 -0.004309400    -0.000907140  0.138246410 -0.009744154
     2.893988500  1.218654100 17.020390000     0.000022190  0.000025856  0.058747436

 POSITION                                       TOTAL-FORCE (eV/Angst)
 -----------------------------------------------------------------------------------
      7.31588      7.00122     14.03586         0.001052     -0.003144      0.001069
      7.30721      4.22711      8.50568        -0.000957      0.002479      0.000056
      1.11483      1.35615      2.85042         0.001754      0.002302     -0.003047
      1.16029      0.08246      0.10848        -0.001925     -0.001501      0.004486
      4.25653      5.57088     11.26659         0.000071      0.000203     -0.000184
      4.27989      2.84042      5.74462        -0.000289      0.000016     -0.000143
      8.82616      4.76592     13.39917         0.000401     -0.000181     -0.000200
      5.78694      5.05275      6.36488        -0.000107      0.000107     -0.000925
      2.82032      3.64559      3.56840        -0.000273     -0.000756     -0.000698
      5.78407      3.38052     10.63785         0.000151      0.000070     -0.000792
      5.69370      7.81148     11.94146         0.000407     -0.000371     -0.000037
      5.83914      6.40392      2.32115        -0.000142      0.000125     -0.000492
      5.80064      0.61655      5.17597        -0.000233     -0.000496      0.000452
      5.60450      2.13392     14.76066         0.000410      0.000218     -0.000242
      8.78834      6.46806      9.16200         0.000373     -0.000027     -0.000324
      6.03749      5.97536     16.30661         0.000279     -0.000225      0.000180
      2.75877      1.97906      7.86340        -0.000072      0.000429     -0.000092
      6.11571      2.76399      0.54456         0.000035      0.000265     -0.000072
      4.61747      0.80809      1.34671        -0.000519      0.000436      0.000266
     10.40653      7.85345     15.71102        -0.000415      0.000052      0.000740
 -----------------------------------------------------------------------------------
    total drift:                               -0.010519      0.001317     -0.010855
```

Strain 6 reversed is ε₆ = −1.5%.

```
point 1
DAV:  16    -0.492568831117E+03    0.90809E-06   -0.63367E-07  3932   0.109E-02
   1 F= -.49256883E+03 E0= -.49256883E+03  d E =-.558046E-28
  in kB      -1.67972    -1.41938    -1.44571     4.29441    -0.06304    -0.57816
  largest force 167.1 meV/Å
point 2
DAV:  15    -0.492578710949E+03    0.77239E-06   -0.46993E-06  5088   0.253E-02
   1 F= -.49257871E+03 E0= -.49257871E+03  d E =-.644669E-19
  in kB      -1.02277    -1.06649    -1.22550     1.13476    -0.05696    -0.01929
  largest force 28.2 meV/Å
point 3
DAV:  14    -0.492579385506E+03   -0.38785E-06   -0.41424E-06  5264   0.255E-02
   1 F= -.49257939E+03 E0= -.49257939E+03  d E =-.634665E-16
  in kB      -1.12972    -1.09653    -1.21734     0.93987    -0.02632     0.00283
  largest force 23.5 meV/Å
point 4
DAV:  16    -0.492578158913E+03   -0.53195E-07   -0.40946E-06  4960   0.331E-02
   1 F= -.49257816E+03 E0= -.49257816E+03  d E =-.314838E-14
  in kB      -1.21422    -1.02607    -1.15017     0.83641     0.09185     0.03275
  largest force 50.2 meV/Å
point 5
DAV:  17    -0.492579936004E+03   -0.34810E-06   -0.17958E-06  3856   0.191E-02
   1 F= -.49257994E+03 E0= -.49257994E+03  d E =-.387221E-12
  in kB      -1.14263    -1.06538    -1.15883     1.10889     0.01857     0.00910
  largest force 17.4 meV/Å
point 6
DAV:  14    -0.492579695668E+03   -0.34544E-06   -0.24512E-06  4340   0.252E-02
   1 F= -.49257970E+03 E0= -.49257970E+03  d E =-.197508E-30
  in kB      -1.20563    -1.06685    -1.24801     1.19392     0.06161     0.04156
  largest force 30.3 meV/Å
point 7
DAV:  14    -0.492580022211E+03   -0.17550E-06   -0.11522E-06  3320   0.216E-02
   1 F= -.49258002E+03 E0= -.49258002E+03  d E =-.371984E-30
  in kB      -1.14440    -1.03494    -1.19864     1.10400     0.04003     0.04478
  largest force 38.0 meV/Å
point 8
DAV:  14    -0.492579935785E+03    0.76634E-07   -0.25468E-07  3024   0.112E-02
   1 F= -.49257994E+03 E0= -.49257994E+03  d E =-.167887E-29
  in kB      -1.15485    -0.99279    -1.22595     1.09774     0.04552     0.03026
  largest force 23.1 meV/Å
point 9
DAV:  14    -0.492580041316E+03   -0.75961E-08   -0.23086E-07  2928   0.107E-02
   1 F= -.49258004E+03 E0= -.49258004E+03  d E =-.148553E-29
  in kB      -1.16101    -1.06024    -1.19403     1.11368     0.02552     0.00635
  largest force 13.9 meV/Å
point 10
DAV:  14    -0.492580074135E+03   -0.88679E-07   -0.28580E-07  2816   0.110E-02
   1 F= -.49258007E+03 E0= -.49258007E+03  d E =-.256308E-29
  in kB      -1.16371    -1.07372    -1.20736     1.13895     0.01806     0.00196
  largest force 12.0 meV/Å
point 11
DAV:  14    -0.492580063253E+03   -0.28998E-07   -0.52500E-07  2912   0.148E-02
   1 F= -.49258006E+03 E0= -.49258006E+03  d E =-.453305E-29
  in kB      -1.14646    -1.05860    -1.20718     1.16911     0.01581     0.02187
  largest force 32.1 meV/Å
point 12
DAV:  14    -0.492580107394E+03   -0.33931E-07   -0.25332E-07  2864   0.101E-02
   1 F= -.49258011E+03 E0= -.49258011E+03  d E =-.152052E-29
  in kB      -1.15277    -1.04210    -1.21592     1.11832     0.02932     0.03839
  largest force 8.3 meV/Å
point 13
DAV:  14    -0.492579885448E+03   -0.82920E-07   -0.63108E-07  3088   0.173E-02
   1 F= -.49257989E+03 E0= -.49257989E+03  d E =-.453623E-29
  in kB      -1.16245    -1.16647    -1.18983     1.10171    -0.01244    -0.12102
  largest force 26.3 meV/Å
point 14
DAV:  14    -0.492580111016E+03   -0.84328E-08   -0.25596E-07  3016   0.118E-02
   1 F= -.49258011E+03 E0= -.49258011E+03  d E =-.247911E-29
  in kB      -1.16178    -1.08005    -1.20140     1.12010     0.01433     0.00909
  largest force 8.8 meV/Å
point 15
DAV:  14    -0.492580109518E+03   -0.25120E-07   -0.34760E-07  2808   0.129E-02
   1 F= -.49258011E+03 E0= -.49258011E+03  d E =-.302027E-29
  in kB      -1.18566    -1.09283    -1.20448     1.13510     0.02247     0.00516
  largest force 8.9 meV/Å
point 16
DAV:  12    -0.492580108967E+03   -0.79646E-06   -0.65408E-07  3630   0.133E-02
   1 F= -.49258011E+03 E0= -.49258011E+03  d E =-.163131E-19
  in kB      -1.21505    -1.12272    -1.23979     1.13433     0.02035     0.00579
  largest force 5.3 meV/Å
point 17
DAV:   9    -0.492580097762E+03   -0.96718E-06   -0.49959E-06  7035   0.249E-02
   1 F= -.49258010E+03 E0= -.49258010E+03  d E =-.128978E-16
  in kB      -1.17458    -1.08578    -1.21392     1.12917     0.02292     0.01825
  largest force 12.2 meV/Å
point 18
DAV:  10    -0.492579972698E+03    0.29827E-06   -0.20342E-06  5475   0.169E-02
   1 F= -.49257997E+03 E0= -.49257997E+03  d E =-.225028E-16
  in kB      -1.15925    -1.06562    -1.21165     1.13198     0.03260     0.02880
  largest force 8.7 meV/Å
point 19
DAV:  10    -0.492580131795E+03    0.34500E-06   -0.16136E-06  5085   0.148E-02
   1 F= -.49258013E+03 E0= -.49258013E+03  d E =-.279993E-16
  in kB      -1.16801    -1.07026    -1.20523     1.13660     0.02577     0.02105
  largest force 6.9 meV/Å
point 20
DAV:  14    -0.492580104375E+03   -0.11965E-07   -0.16764E-07  3615   0.514E-03
   1 F= -.49258010E+03 E0= -.49258010E+03  d E =-.325806E-16
  in kB      -1.16868    -1.07934    -1.19770     1.14110     0.02240     0.01150
  largest force 12.6 meV/Å
point 21
DAV:  14    -0.492580073554E+03    0.62464E-08   -0.73749E-08  3600   0.468E-03
   1 F= -.49258007E+03 E0= -.49258007E+03  d E =-.668253E-16
  in kB      -1.15421    -1.08520    -1.18240     1.13394     0.01925    -0.00588
  largest force 13.2 meV/Å
point 22
DAV:  14    -0.492580026485E+03   -0.78471E-08   -0.10766E-07  3630   0.623E-03
   1 F= -.49258003E+03 E0= -.49258003E+03  d E =-.198057E-15
  in kB      -1.13945    -1.08260    -1.19033     1.11250     0.02366    -0.01383
  largest force 22.6 meV/Å
point 23
DAV:  14    -0.492580123699E+03   -0.18372E-07   -0.72076E-08  3630   0.544E-03
   1 F= -.49258012E+03 E0= -.49258012E+03  d E =-.223513E-15
  in kB      -1.15541    -1.07282    -1.19674     1.12457     0.02555    -0.00021
  largest force 5.7 meV/Å
point 24
DAV:  14    -0.492580125385E+03    0.37253E-08   -0.11195E-07  3630   0.621E-03
   1 F= -.49258013E+03 E0= -.49258013E+03  d E =-.404662E-15
  in kB      -1.14808    -1.06411    -1.20222     1.12984     0.02406     0.00970
  largest force 8.3 meV/Å
point 25
DAV:  14    -0.492580091102E+03    0.36598E-08   -0.11372E-07  3630   0.689E-03
   1 F= -.49258009E+03 E0= -.49258009E+03  d E =-.127748E-14
  in kB      -1.13347    -1.05606    -1.21645     1.12566     0.03222     0.01654
  largest force 9.9 meV/Å
point 26
DAV:  14    -0.492580129739E+03    0.21719E-08   -0.73930E-08  3600   0.565E-03
   1 F= -.49258013E+03 E0= -.49258013E+03  d E =-.142296E-14
  in kB      -1.13908    -1.05613    -1.21028     1.13164     0.02822     0.01466
  largest force 4.4 meV/Å
point 27
DAV:  14    -0.492580129789E+03   -0.18372E-08   -0.14246E-08  3090   0.211E-03
   1 F= -.49258013E+03 E0= -.49258013E+03  d E =-.257058E-14
  in kB      -1.14023    -1.05726    -1.21133     1.13173     0.02822     0.01460
  largest force 3.4 meV/Å
```

The last point's cell, positions and forces are:

```
  volume of cell :      748.23
      direct lattice vectors                 reciprocal lattice vectors
     6.077102800 -0.051442900 -0.002312900     0.163994338 -0.064844953 -0.023233063
     2.849900900  7.209007200 -0.004309400     0.001166569  0.138248357 -0.009744154
     2.876033300  1.175378900 17.020390000     0.000022581  0.000026191  0.058747436

 POSITION                                       TOTAL-FORCE (eV/Angst)
 -----------------------------------------------------------------------------------
      7.28116      6.86054     14.02598         0.000210      0.003362      0.000581
      7.26355      4.09016      8.49582        -0.002013     -0.000934     -0.000985
      1.05912      1.33988      2.83282        -0.000395      0.000061      0.001327
      1.11851      0.11643      0.10982         0.001697     -0.002369      0.000512
      4.20333      5.48736     11.26383        -0.000109     -0.000547      0.000065
      4.22132      2.77592      5.73837         0.000362      0.000184     -0.000152
      8.77249      4.60294     13.40087         0.000097      0.000403      0.000289
      5.73467      4.97458      6.38006        -0.000051      0.000702     -0.000543
      2.75790      3.61366      3.57528        -0.000257     -0.000625     -0.000268
      5.72588      3.29142     10.63818         0.000137      0.000135     -0.000250
      5.63895      7.72007     11.95884        -0.000154     -0.000037      0.000074
      5.66072      6.32617      2.33000         0.000192      0.000165     -0.000056
      5.74012      0.54932      5.17211         0.000154      0.000123      0.000401
      5.62187      2.05060     14.78908         0.000453      0.000338     -0.000291
      8.73023      6.32337      9.17348        -0.000097     -0.000071     -0.000340
      5.94052      5.89694     16.27678         0.000152     -0.000060     -0.000090
      2.70659      1.92416      7.86451         0.000292      0.000374     -0.000391
      6.06437      2.69518      0.53189         0.000163      0.000271      0.000166
      4.56032      0.75078      1.34738        -0.000551     -0.000221     -0.000012
     10.31406      7.70170     15.71041        -0.000282     -0.001253     -0.000036
 -----------------------------------------------------------------------------------
    total drift:                                0.004107     -0.000116      0.011969
```

### From the stresses to their changes

With a finite basis, VASP's normal stresses carry an offset, which its energies don't, and which falls as one over the volume. It can be read from any strain that changes the volume, provided that both its cells settled and stayed in the same state. Between the two signs, Simpson's rule gives the work per volume as (σ₊ + 4σ₀ + σ₋)·ε/3, and the excess of that over the rise in energy per volume, divided by the change in relative volume, is the offset.

| strain | work (MPa) | rise in energy (MPa) | change in relative volume | offset (GPa) |
| --- | --- | --- | --- | --- |
| 1 | 2.52 | 0.86 | 0.020 | 0.083 |
| 2 | 2.32 | 0.66 | 0.020 | 0.083 |
| 3 | 2.46 | 0.83 | 0.020 | 0.082 |

Their median, 0.083 GPa, times the unstrained volume over the cell's own, is taken off every normal stress from here on. The values span 0.001 GPa. That leaves the unstrained cell with a stress of 0.040 0.038 0.042 -0.001 -0.006 -0.001 GPa.

Strain 1. Less the offset, the relaxed stress is 0.177 0.131 0.154 0.008 -0.004 -0.005 GPa, and the opposite strain's -0.079 -0.061 -0.083 -0.008 -0.021 -0.011. Half their difference is 0.128 0.096 0.119 0.008 0.008 0.003 GPa. From the first points, with the atoms clamped, it is 0.381 0.350 0.280 -0.046 0.004 -0.018 GPa. The atoms relaxed away from where the strain put them. Taking half the difference between the two signs, the root mean square and the largest shift of each element are, in mÅ: Li 14.0 and 19.2; Ag 28.1 and 36.3; In 9.4 and 9.9; I 18.6 and 39.6; Au 18.1 and 19.4.

Strain 2. Less the offset, the relaxed stress is 0.136 0.176 0.109 0.006 -0.009 -0.002 GPa, and the opposite strain's -0.063 -0.130 -0.025 -0.014 -0.006 -0.008. Half their difference is 0.099 0.153 0.067 0.010 -0.002 0.003 GPa. From the first points, with the atoms clamped, it is 0.369 0.590 0.216 0.007 -0.002 -0.002 GPa. The atoms relaxed away from where the strain put them. Taking half the difference between the two signs, the root mean square and the largest shift of each element are, in mÅ: Li 13.5 and 16.2; Ag 19.6 and 24.9; In 9.7 and 10.2; I 17.6 and 25.2; Au 6.4 and 7.0.

Strain 3. Less the offset, the relaxed stress is 0.153 0.099 0.218 -0.003 -0.003 -0.002 GPa, and the opposite strain's -0.079 -0.035 -0.143 0.001 -0.009 -0.006. Half their difference is 0.116 0.067 0.180 -0.002 0.003 0.002 GPa. From the first points, with the atoms clamped, it is 0.221 0.130 0.363 -0.085 0.000 0.005 GPa. The atoms relaxed away from where the strain put them. Taking half the difference between the two signs, the root mean square and the largest shift of each element are, in mÅ: Li 14.2 and 16.4; Ag 15.3 and 17.4; In 8.4 and 8.5; I 12.5 and 17.2; Au 11.9 and 14.2.

Strain 4. Less the offset, the relaxed stress is 0.051 0.050 0.039 0.072 -0.003 -0.001 GPa, and the opposite strain's 0.026 0.021 0.044 -0.073 -0.008 -0.004. Half their difference is 0.012 0.015 -0.002 0.072 0.003 0.001 GPa. From the first points, with the atoms clamped, it is -0.057 0.022 -0.115 0.189 0.007 -0.004 GPa. The atoms relaxed away from where the strain put them. Taking half the difference between the two signs, the root mean square and the largest shift of each element are, in mÅ: Li 14.6 and 16.6; Ag 16.2 and 16.3; In 5.0 and 6.0; I 9.2 and 14.6; Au 8.4 and 10.1.

Strain 5. Less the offset, the relaxed stress is 0.044 0.032 0.044 0.002 0.126 -0.008 GPa, and the opposite strain's 0.028 0.030 0.039 -0.010 -0.143 0.002. Half their difference is 0.008 0.001 0.002 0.006 0.135 -0.005 GPa. From the first points, with the atoms clamped, it is 0.000 -0.004 -0.005 0.004 0.340 -0.065 GPa. The atoms relaxed away from where the strain put them. Taking half the difference between the two signs, the root mean square and the largest shift of each element are, in mÅ: Li 27.5 and 31.7; Ag 22.4 and 26.8; In 8.2 and 8.9; I 15.3 and 24.3; Au 10.3 and 12.7.

Strain 6. Less the offset, the relaxed stress is 0.045 0.040 0.039 0.003 -0.014 0.105 GPa, and the opposite strain's 0.031 0.023 0.038 -0.003 -0.001 -0.113. Half their difference is 0.007 0.008 0.000 0.003 -0.006 0.109 GPa. From the first points, with the atoms clamped, it is -0.011 0.014 0.029 -0.006 -0.064 0.432 GPa. The atoms relaxed away from where the strain put them. Taking half the difference between the two signs, the root mean square and the largest shift of each element are, in mÅ: Li 29.7 and 38.2; Ag 26.9 and 32.5; In 14.1 and 18.0; I 22.4 and 41.9; Au 18.7 and 23.5.

### Checks

The energies give a second estimate of each strain's stiffness, ε·Cε/|ε|², which owes nothing to the stresses. It can be much noisier, since the number of plane waves changes in steps with the cell, and so is only a check against gross errors. The sag is the work done on a cell, by the trapezoid rule, less its rise in energy, as a mean over the two signs. It is near zero if the response is linear, and large if the atoms or electrons fell into another state.

| strain | stiffness from the stresses (GPa) | from the energies (GPa) | mean sag (meV/atom) | largest shift of an atom (mÅ) | largest stress that the fit misses (GPa) |
| --- | --- | --- | --- | --- | --- |
| 1 | 12.8 | 13.2 | -0.005 | 48.0 | 0.002 |
| 2 | 15.3 | 15.4 | -0.001 | 32.5 | 0.002 |
| 3 | 18.0 | 18.1 | 0.000 | 32.6 | 0.001 |
| 4 | 4.8 | 4.9 | -0.002 | 31.5 | 0.002 |
| 5 | 9.0 | 9.0 | -0.001 | 36.1 | 0.002 |
| 6 | 7.3 | 7.3 | -0.002 | 52.5 | 0.001 |

To test the k-mesh, strain 1's relaxed cells were calculated again on a 6×5×2 mesh, without relaxing further. Less the offset, the stress came out, in GPa, as:

```
strain 1          0.1776 0.1322 0.1545 0.0078 -0.0042 -0.0050
strain 1 reversed -0.0785 -0.0599 -0.0822 -0.0078 -0.0206 -0.0108
```

Divided by the strain's smallest component, 1%, the change in half their difference moves a constant by at most 0.02 GPa.

To test the strain's size, strain 6 was repeated at half of it.

For ε₆ = 0.75%, the points were:

```
point 1
DAV:  28    -0.492580419941E+03   -0.27019E-06   -0.40093E-07  3468   0.140E-02
   1 F= -.49258042E+03 E0= -.49258042E+03  d E =-.798775E-16
  in kB      -1.07158    -1.15821    -1.30686    -2.15750     0.02879     0.38059
  largest force 83.0 meV/Å
point 2
DAV:  13    -0.492583115655E+03    0.31270E-06   -0.15594E-06  3796   0.188E-02
   1 F= -.49258312E+03 E0= -.49258312E+03  d E =-.103416E-28
  in kB      -1.22752    -1.16211    -1.25134    -0.55070     0.00493     0.05998
  largest force 20.7 meV/Å
point 3
DAV:  12    -0.492582963815E+03    0.36503E-06   -0.18209E-06  3752   0.232E-02
   1 F= -.49258296E+03 E0= -.49258296E+03  d E =-.105496E-28
  in kB      -1.24668    -1.21226    -1.27863    -0.40584    -0.01938     0.06895
  largest force 19.5 meV/Å
point 4
DAV:   9    -0.492583203684E+03   -0.81044E-06   -0.84016E-06  6520   0.351E-02
   1 F= -.49258320E+03 E0= -.49258320E+03  d E =-.327856E-28
  in kB      -1.27633    -1.23025    -1.28706    -0.56679     0.00572     0.07790
  largest force 11.4 meV/Å
point 5
DAV:  14    -0.492583136579E+03    0.60874E-07   -0.39461E-07  3152   0.188E-02
   1 F= -.49258314E+03 E0= -.49258314E+03  d E =-.581774E-29
  in kB      -1.25708    -1.22442    -1.28869    -0.56435     0.00463     0.08972
  largest force 14.2 meV/Å
point 6
DAV:  14    -0.492583205648E+03   -0.39989E-07   -0.30637E-07  3072   0.124E-02
   1 F= -.49258321E+03 E0= -.49258321E+03  d E =-.288095E-28
  in kB      -1.24072    -1.19272    -1.26491    -0.55327     0.01081     0.07913
  largest force 11.3 meV/Å
point 7
DAV:  14    -0.492583169927E+03   -0.47246E-07   -0.37947E-07  2928   0.130E-02
   1 F= -.49258317E+03 E0= -.49258317E+03  d E =-.467925E-28
  in kB      -1.24395    -1.20302    -1.26894    -0.53280     0.00349     0.08085
  largest force 23.4 meV/Å
point 8
DAV:  14    -0.492583128376E+03   -0.11714E-07   -0.19695E-07  2904   0.100E-02
   1 F= -.49258313E+03 E0= -.49258313E+03  d E =-.704550E-28
  in kB      -1.26812    -1.22898    -1.26533    -0.52442    -0.01603     0.06607
  largest force 26.4 meV/Å
point 9
DAV:  14    -0.492583222909E+03   -0.47377E-07   -0.50722E-07  2832   0.174E-02
   1 F= -.49258322E+03 E0= -.49258322E+03  d E =-.562285E-28
  in kB      -1.25359    -1.21313    -1.26226    -0.54453    -0.00534     0.06457
  largest force 18.8 meV/Å
point 10
DAV:  20    -0.492583218235E+03    0.75208E-06   -0.44423E-06  4616   0.191E-02
   1 F= -.49258322E+03 E0= -.49258322E+03  d E =-.667593E-28
  in kB      -1.32472    -1.28416    -1.34688    -0.54856     0.00431     0.05709
  largest force 20.4 meV/Å
point 11
DAV:  14    -0.492583097027E+03    0.81363E-06   -0.91755E-07  3024   0.195E-02
   1 F= -.49258310E+03 E0= -.49258310E+03  d E =-.119788E-27
  in kB      -1.17955    -1.13003    -1.23717    -0.53790     0.02514     0.05286
  largest force 22.2 meV/Å
point 12
DAV:  16    -0.492583217658E+03    0.66352E-06   -0.25637E-06  3348   0.218E-02
   1 F= -.49258322E+03 E0= -.49258322E+03  d E =-.758290E-28
  in kB      -1.21787    -1.17444    -1.26289    -0.53601     0.01488     0.06283
  largest force 23.1 meV/Å
point 13
DAV:  14    -0.492583186445E+03   -0.24345E-07   -0.26253E-07  2896   0.111E-02
   1 F= -.49258319E+03 E0= -.49258319E+03  d E =-.754784E-28
  in kB      -1.22804    -1.18428    -1.25964    -0.53183     0.01383     0.09224
  largest force 14.9 meV/Å
point 14
DAV:  14    -0.492583129290E+03   -0.69027E-07   -0.33982E-07  3032   0.135E-02
   1 F= -.49258313E+03 E0= -.49258313E+03  d E =-.702984E-28
  in kB      -1.25877    -1.21727    -1.23960    -0.53494    -0.00854     0.09771
  largest force 15.5 meV/Å
point 15
DAV:  14    -0.492583214417E+03   -0.34874E-07   -0.18215E-07  2840   0.977E-03
   1 F= -.49258321E+03 E0= -.49258321E+03  d E =-.845844E-28
  in kB      -1.24655    -1.21387    -1.24670    -0.55255    -0.00184     0.07431
  largest force 7.7 meV/Å
point 16
DAV:  14    -0.492583217372E+03    0.66600E-07   -0.29240E-07  2844   0.115E-02
   1 F= -.49258322E+03 E0= -.49258322E+03  d E =-.584095E-28
  in kB      -1.23384    -1.18400    -1.25698    -0.54306     0.01057     0.07618
  largest force 14.3 meV/Å
point 17
DAV:  14    -0.492583191044E+03   -0.72396E-08   -0.29730E-07  2848   0.119E-02
   1 F= -.49258319E+03 E0= -.49258319E+03  d E =-.382985E-28
  in kB      -1.24699    -1.18488    -1.29003    -0.53051     0.01592     0.08651
  largest force 9.6 meV/Å
point 18
DAV:  13    -0.492583190694E+03    0.28090E-06   -0.50073E-07  3630   0.125E-02
   1 F= -.49258319E+03 E0= -.49258319E+03  d E =-.551984E-21
  in kB      -1.27473    -1.21281    -1.32314    -0.53000     0.01502     0.08786
  largest force 9.2 meV/Å
point 19
DAV:  10    -0.492583035196E+03    0.61664E-06   -0.24427E-06  5115   0.182E-02
   1 F= -.49258304E+03 E0= -.49258304E+03  d E =-.127061E-17
  in kB      -1.27988    -1.23887    -1.24334    -0.51944    -0.01345     0.08331
  largest force 25.3 meV/Å
point 20
DAV:   9    -0.492583237930E+03   -0.93904E-06   -0.11723E-06  3840   0.181E-02
   1 F= -.49258324E+03 E0= -.49258324E+03  d E =-.544454E-17
  in kB      -1.25828    -1.22136    -1.26852    -0.53747    -0.00073     0.07999
  largest force 6.7 meV/Å
point 21
DAV:   9    -0.492583218518E+03    0.72022E-06   -0.54506E-06  7035   0.255E-02
   1 F= -.49258322E+03 E0= -.49258322E+03  d E =-.133521E-16
  in kB      -1.26204    -1.23431    -1.24198    -0.54372    -0.01265     0.07772
  largest force 8.4 meV/Å
point 22
DAV:  14    -0.492583238303E+03   -0.64065E-08   -0.71221E-08  3630   0.507E-03
   1 F= -.49258324E+03 E0= -.49258324E+03  d E =-.285596E-16
  in kB      -1.26894    -1.23736    -1.25383    -0.52105    -0.00511     0.08325
  largest force 6.2 meV/Å
point 23
DAV:  14    -0.492583149036E+03    0.20500E-07   -0.83706E-08  3630   0.511E-03
   1 F= -.49258315E+03 E0= -.49258315E+03  d E =-.728105E-16
  in kB      -1.25097    -1.21975    -1.25935    -0.49525     0.00080     0.08181
  largest force 15.3 meV/Å
point 24
DAV:  14    -0.492583240175E+03   -0.19354E-07   -0.97835E-08  3630   0.699E-03
   1 F= -.49258324E+03 E0= -.49258324E+03  d E =-.885590E-16
  in kB      -1.25966    -1.23680    -1.24971    -0.52678    -0.00892     0.07159
  largest force 3.1 meV/Å
point 25
DAV:  14    -0.492583232414E+03   -0.80436E-08   -0.67695E-08  3630   0.443E-03
   1 F= -.49258323E+03 E0= -.49258323E+03  d E =-.115368E-15
  in kB      -1.24238    -1.22776    -1.25167    -0.52949    -0.01486     0.08279
  largest force 9.2 meV/Å
point 26
DAV:  14    -0.492583239646E+03   -0.19059E-07   -0.82292E-08  3525   0.529E-03
   1 F= -.49258324E+03 E0= -.49258324E+03  d E =-.167361E-15
  in kB      -1.25265    -1.23308    -1.24375    -0.52137    -0.01254     0.08902
  largest force 3.4 meV/Å
point 27
DAV:  14    -0.492583239672E+03   -0.30668E-08   -0.23640E-08  3360   0.273E-03
   1 F= -.49258324E+03 E0= -.49258324E+03  d E =-.200554E-15
  in kB      -1.25267    -1.23274    -1.24465    -0.52120    -0.01238     0.08901
  largest force 4.8 meV/Å
```

For ε₆ = −0.75%, the points were:

```
point 1
DAV:  19    -0.492580465477E+03    0.25582E-07   -0.96584E-06  7304   0.270E-02
   1 F= -.49258047E+03 E0= -.49258047E+03  d E =-.130393E-16
  in kB      -2.21501    -2.19397    -2.21594     2.15394     0.01001    -0.26024
  largest force 84.5 meV/Å
point 2
DAV:  12    -0.492582804318E+03    0.43002E-06   -0.39887E-06  5208   0.266E-02
   1 F= -.49258280E+03 E0= -.49258280E+03  d E =-.200425E-14
  in kB      -1.08714    -0.98135    -1.10745     0.54280     0.00965     0.11241
  largest force 106.2 meV/Å
point 3
DAV:  16    -0.492580563816E+03   -0.73424E-06   -0.18206E-06  4100   0.210E-02
   1 F= -.49258056E+03 E0= -.49258056E+03  d E =-.274534E-29
  in kB      -1.16624    -1.19931    -1.18221    -0.44431    -0.04193     0.34819
  largest force 64.1 meV/Å
point 4
DAV:  16    -0.492582934078E+03   -0.16240E-06   -0.37431E-06  4904   0.318E-02
   1 F= -.49258293E+03 E0= -.49258293E+03  d E =-.107223E-29
  in kB      -1.20983    -1.12891    -1.16748     0.63797    -0.00407     0.05642
  largest force 15.8 meV/Å
point 5
DAV:  15    -0.492582822472E+03    0.44475E-06   -0.21944E-06  4392   0.228E-02
   1 F= -.49258282E+03 E0= -.49258282E+03  d E =-.301844E-29
  in kB      -1.25102    -1.14619    -1.11818     0.60747     0.00922     0.06023
  largest force 15.6 meV/Å
point 6
DAV:  14    -0.492583028076E+03   -0.26240E-06   -0.42282E-06  5116   0.276E-02
   1 F= -.49258303E+03 E0= -.49258303E+03  d E =-.301177E-29
  in kB      -1.27891    -1.20792    -1.22612     0.60358    -0.00259     0.06098
  largest force 8.3 meV/Å
point 7
DAV:  14    -0.492583022824E+03   -0.27605E-07   -0.52809E-07  3076   0.194E-02
   1 F= -.49258302E+03 E0= -.49258302E+03  d E =-.239095E-29
  in kB      -1.22338    -1.17185    -1.21627     0.62558     0.01402     0.05547
  largest force 18.7 meV/Å
point 8
DAV:  15    -0.492582393184E+03   -0.46719E-07   -0.15346E-06  3624   0.175E-02
   1 F= -.49258239E+03 E0= -.49258239E+03  d E =-.926623E-30
  in kB      -1.18158    -1.15609    -1.27836     0.63533     0.04605     0.03115
  largest force 32.9 meV/Å
point 9
DAV:  15    -0.492583027567E+03   -0.58460E-06   -0.46679E-06  5148   0.220E-02
   1 F= -.49258303E+03 E0= -.49258303E+03  d E =-.237405E-29
  in kB      -1.25311    -1.20522    -1.26220     0.61568     0.02320     0.03515
  largest force 22.2 meV/Å
point 10
DAV:  14    -0.492583020028E+03   -0.27700E-07   -0.23454E-07  2848   0.106E-02
   1 F= -.49258302E+03 E0= -.49258302E+03  d E =-.151543E-29
  in kB      -1.21712    -1.16756    -1.23560     0.61039     0.02246     0.05928
  largest force 11.0 meV/Å
point 11
DAV:  14    -0.492583022141E+03   -0.23319E-07   -0.15508E-07  3032   0.926E-03
   1 F= -.49258302E+03 E0= -.49258302E+03  d E =-.440482E-29
  in kB      -1.17681    -1.16788    -1.20650     0.60696     0.01592     0.05619
  largest force 8.8 meV/Å
point 12
DAV:  14    -0.492583053334E+03   -0.39447E-07   -0.38406E-07  3024   0.125E-02
   1 F= -.49258305E+03 E0= -.49258305E+03  d E =-.351809E-29
  in kB      -1.20248    -1.16889    -1.20677     0.61779     0.01192     0.04344
  largest force 26.1 meV/Å
point 13
DAV:  14    -0.492582986797E+03    0.15146E-06   -0.71269E-07  3040   0.220E-02
   1 F= -.49258299E+03 E0= -.49258299E+03  d E =-.159813E-29
  in kB      -1.18703    -1.13537    -1.22512     0.61183     0.03750     0.02921
  largest force 14.8 meV/Å
point 14
DAV:  14    -0.492583059274E+03   -0.10030E-07   -0.46866E-07  2944   0.176E-02
   1 F= -.49258306E+03 E0= -.49258306E+03  d E =-.250683E-29
  in kB      -1.17752    -1.12815    -1.21018     0.61080     0.03187     0.04817
  largest force 14.8 meV/Å
point 15
DAV:  14    -0.492583049050E+03   -0.41589E-07   -0.25761E-07  2872   0.124E-02
   1 F= -.49258305E+03 E0= -.49258305E+03  d E =-.322869E-29
  in kB      -1.18743    -1.14088    -1.22423     0.59888     0.02826     0.06322
  largest force 9.8 meV/Å
point 16
DAV:  14    -0.492582991948E+03    0.14224E-06   -0.36182E-07  3000   0.158E-02
   1 F= -.49258299E+03 E0= -.49258299E+03  d E =-.611832E-29
  in kB      -1.16960    -1.15907    -1.20856     0.59191     0.00707     0.07154
  largest force 5.8 meV/Å
point 17
DAV:  14    -0.492583054212E+03   -0.66037E-07   -0.66503E-07  2816   0.176E-02
   1 F= -.49258305E+03 E0= -.49258305E+03  d E =-.438731E-29
  in kB      -1.18618    -1.15811    -1.21288     0.60518     0.01089     0.06087
  largest force 29.6 meV/Å
point 18
DAV:  14    -0.492582972695E+03   -0.68871E-07   -0.48990E-07  2944   0.153E-02
   1 F= -.49258297E+03 E0= -.49258297E+03  d E =-.302582E-29
  in kB      -1.21001    -1.20190    -1.18828     0.63736    -0.01331     0.03198
  largest force 22.1 meV/Å
point 19
DAV:  14    -0.492583027943E+03   -0.80527E-07   -0.41026E-07  3100   0.169E-02
   1 F= -.49258303E+03 E0= -.49258303E+03  d E =-.429420E-29
  in kB      -1.25514    -1.18355    -1.20592     0.60624    -0.00124     0.06138
  largest force 10.1 meV/Å
point 20
DAV:  12    -0.492583027342E+03   -0.96413E-06   -0.64441E-07  3645   0.131E-02
   1 F= -.49258303E+03 E0= -.49258303E+03  d E =-.471511E-16
  in kB      -1.29317    -1.22279    -1.25013     0.60546    -0.00283     0.06339
  largest force 7.8 meV/Å
point 21
DAV:  10    -0.492583044307E+03    0.34895E-06   -0.90115E-07  3675   0.174E-02
   1 F= -.49258304E+03 E0= -.49258304E+03  d E =-.422269E-15
  in kB      -1.24624    -1.17868    -1.21802     0.61629     0.01606     0.05759
  largest force 12.2 meV/Å
point 22
DAV:  10    -0.492583007935E+03    0.20010E-06   -0.14043E-06  4395   0.178E-02
   1 F= -.49258301E+03 E0= -.49258301E+03  d E =-.473345E-15
  in kB      -1.22481    -1.18153    -1.24952     0.61510     0.02407     0.07058
  largest force 9.6 meV/Å
point 23
DAV:   8    -0.492582991329E+03   -0.20738E-06   -0.88851E-06  8010   0.327E-02
   1 F= -.49258299E+03 E0= -.49258299E+03  d E =-.928016E-15
  in kB      -1.20092    -1.17966    -1.20055     0.61656     0.01013     0.07982
  largest force 10.8 meV/Å
point 24
DAV:  14    -0.492583055323E+03   -0.28271E-07   -0.21841E-07  3630   0.889E-03
   1 F= -.49258306E+03 E0= -.49258306E+03  d E =-.226993E-14
  in kB      -1.21641    -1.16827    -1.19481     0.60049     0.00173     0.05191
  largest force 13.8 meV/Å
point 25
DAV:  14    -0.492583009396E+03   -0.37136E-07   -0.59461E-07  3630   0.126E-02
   1 F= -.49258301E+03 E0= -.49258301E+03  d E =-.431243E-14
  in kB      -1.23714    -1.17938    -1.21819     0.62809    -0.00720     0.05470
  largest force 15.2 meV/Å
point 26
DAV:  16    -0.492562685702E+03    0.38215E-06   -0.94760E-06  8310   0.194E-02
   1 F= -.49256269E+03 E0= -.49256269E+03  d E =-.198620E-11
  in kB      -1.56266    -1.33369    -1.61278     0.87364     0.08104     0.12284
  largest force 132.9 meV/Å
point 27
DAV:  16    -0.492582636040E+03   -0.57338E-06   -0.38104E-06  7110   0.176E-02
   1 F= -.49258264E+03 E0= -.49258264E+03  d E =-.531165E-14
  in kB      -1.24097    -1.18514    -1.28121     0.64383     0.00023     0.05900
  largest force 32.7 meV/Å
point 28
DAV:  14    -0.492582979390E+03   -0.57178E-07   -0.39195E-07  3630   0.936E-03
   1 F= -.49258298E+03 E0= -.49258298E+03  d E =-.381455E-14
  in kB      -1.25190    -1.18767    -1.25166     0.63964     0.00449     0.06207
  largest force 26.1 meV/Å
point 29
DAV:  14    -0.492583021783E+03   -0.78544E-08   -0.85048E-08  3630   0.536E-03
   1 F= -.49258302E+03 E0= -.49258302E+03  d E =-.396918E-14
  in kB      -1.25095    -1.18458    -1.23492     0.63884     0.00946     0.07354
  largest force 5.1 meV/Å
point 30
DAV:  14    -0.492583021828E+03   -0.42128E-08   -0.24169E-08  3585   0.225E-03
   1 F= -.49258302E+03 E0= -.49258302E+03  d E =-.419421E-14
  in kB      -1.25119    -1.18439    -1.23516     0.63913     0.00961     0.07308
  largest force 7.0 meV/Å
```

Less the offset, the relaxed stress is 0.043 0.041 0.042 0.001 -0.009 0.052 GPa, and the opposite strain's 0.042 0.036 0.041 -0.001 -0.007 -0.064. Half their difference is 0.000 0.002 0.000 0.001 -0.001 0.058 GPa. Doubled, that is 0.000 0.005 0.001 0.002 -0.002 0.116 GPa, against the whole strain's 0.007 0.008 0.000 0.003 -0.006 0.109. The difference has a part of 0.0032 GPa that is common to the three normal stresses, and at most 0.0071 GPa besides. The first is read as noise in the pressure, which any strain would have, and over a normal strain of 1% it is 0.32 GPa in a constant. The second holds noise as well as any curvature, and over the whole strain's smallest component, 1.5%, it is 0.48 GPa.

### The tensor

A least-squares fit of a tensor with the crystal's symmetry to all these stresses has 15 to spare. It leaves at most 0.21 GPa unexplained in a constant, and a standard deviation of 0.14 GPa. With the atoms relaxed it is, in GPa:

```
    12.8      9.8     11.7      0.8      0.6      0.4
     9.8     15.3      6.7      1.0      0.0      0.5
    11.7      6.7     18.0     -0.2      0.2      0.1
     0.8      1.0     -0.2      4.8      0.3      0.1
     0.6      0.0      0.2      0.3      9.0     -0.4
     0.4      0.5      0.1      0.1     -0.4      7.3
```

With the atoms clamped it is:

```
    38.1     36.0     25.1     -4.1      0.1     -1.1
    36.0     59.0     17.3      1.2     -0.2      0.6
    25.1     17.3     36.3     -7.9     -0.2      1.5
    -4.1      1.2     -7.9     12.6      0.4     -0.3
     0.1     -0.2     -0.2      0.4     22.7     -4.3
    -1.1      0.6      1.5     -0.3     -4.3     28.8
```

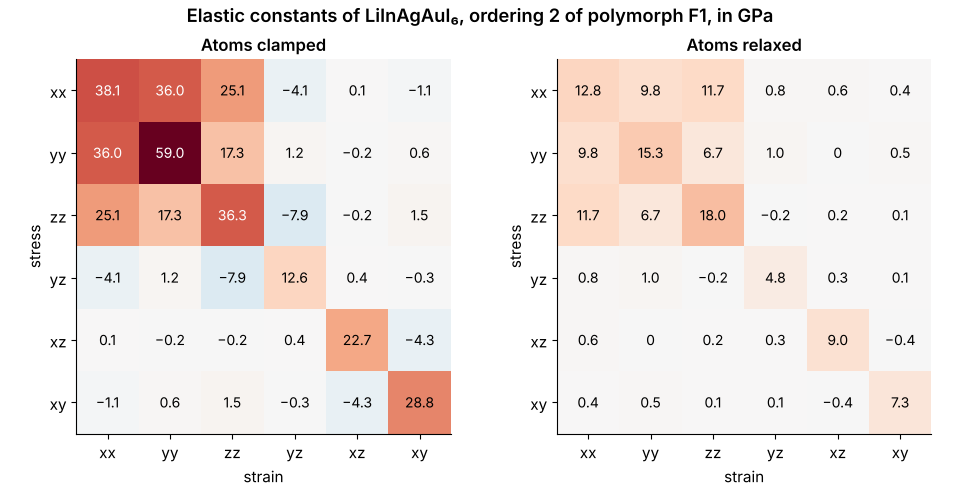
The elastic constants of ordering 2 of polymorph F1 in GPa, with the atoms carried along by the strain (left) and after they relax (right). The atoms' own relaxation lowers the six diagonal constants by 50 to 75%.

The error bar of a constant is taken as the root of the summed squares of the fit's scatter, the change with the mesh and the change with the size of the strain, which is √(0.14² + 0.02² + 0.48²) = 0.50 GPa. A constant with an index of 1, 2 or 3 also has the noise in the pressure, which makes √(0.50² + 0.32²) = 0.59 GPa. It covers those alone, as far as the runs here test them. It leaves out the cutoff, the Fourier grids, the limit on forces, the stress left in the unstrained cell, the functional's error and the effect of temperature.

A crystal is mechanically stable if every strain costs energy, which needs all six eigenvalues to be positive in Kelvin's form, where each shear's row and column is multiplied by √2. They are 1.9, 8.4, 10.9, 14.4, 18.1 and 34.5 GPa. It is mechanically stable, since the tensor's least eigenvalue is 1.9 GPa, for a strain in the proportions ε₁ = 1, ε₂ = −0.45, ε₃ = −0.54, ε₄ = −0.11, ε₅ = −0.06. This tests uniform strains only. The atoms relax within each strained cell's own size and symmetry, so an unstable vibration need not show.

### A polycrystal's moduli

The compliance is the tensor's inverse. In 1/TPa it is:

```
  352.35  -146.48  -174.19   -33.83   -20.38    -7.89
 -146.48   140.69    42.56    -3.26     9.54    -1.19
 -174.19    42.56   152.74    25.29     8.43     4.79
  -33.83    -3.26    25.29   215.58    -5.09    -2.70
  -20.38     9.54     8.43    -5.09   113.19     6.28
   -7.89    -1.19     4.79    -2.70     6.28   138.58
```

Voigt's bound gives every grain the same strain. With A = C₁₁ + C₂₂ + C₃₃ = 46.1, B = C₁₂ + C₁₃ + C₂₃ = 28.2 and D = C₄₄ + C₅₅ + C₆₆ = 21.0 GPa, the bulk modulus is (A + 2B)/9 = 11.4 GPa and the shear modulus (A − B + 3D)/15 = 5.4 GPa. Reuss's bound gives every grain the same stress. The same sums of the compliance are A′ = 645.78, B′ = -278.11 and D′ = 467.36 per TPa, so the bulk modulus is 1/(A′ + 2B′) = 11.2 GPa and the shear modulus 15/(4A′ − 4B′ + 3D′) = 2.9 GPa.

Hill's means of the two bounds are K = 11.3 GPa and G = 4.2 GPa. Young's modulus is then 9KG/(3K + G) = 11.1 GPa, and Poisson's ratio (3K − 2G)/(6K + 2G) = 0.335. The universal index of anisotropy comes from the ratios of the bounds, as 5 × 5.403/2.943 + 11.395/11.166 − 6 = 4.20, where an isotropic solid has 0. The bounds are so far apart that the means are only a rough guide.

Pugh's ratio K/G is 2.70. The larger it is, the more easily the crystal shears for its resistance to compression.

### How it depends on direction

Written with four indices, C_ijkl is the entry of Voigt's matrix, and S_ijkl is that of the compliance above, halved for each of its two pairs of indices that is a shear. Along a unit vector n, Young's modulus is 1/(S_ijkl n_i n_j n_k n_l), and the linear compressibility, by which a pressure shortens that direction, is S_ijkk n_i n_j. The shear modulus and Poisson's ratio also depend on a second direction at right angles, so the table has their ranges. The squares of the three sound speeds are the eigenvalues of C_ijkl n_j n_l over the density. The directions are those of the conventional cell.

| direction | Young's modulus (GPa) | linear compressibility (1/TPa) | shear modulus (GPa) | Poisson's ratio | sound speeds (km/s) |
| --- | --- | --- | --- | --- | --- |
| [1 0 0] | 2.8 | 31.69 | 7.1 to 9.0 | 0.39 to 0.52 | 1.16, 1.30, 1.57 |
| [0 1 0] | 11.0 | 34.59 | 2.2 to 5.1 | -0.16 to 0.78 | 0.90, 1.02, 1.87 |
| [0 0 1] | 6.9 | 20.23 | 4.6 to 6.1 | -0.26 to 1.12 | 0.98, 1.23, 1.91 |
| [1 1 0] | 9.1 | 31.59 | 1.3 to 6.9 | -0.08 to 0.80 | 0.64, 1.20, 1.93 |
| [1 −1 0] | 11.2 | 37.53 | 2.0 to 4.9 | -0.07 to 0.64 | 0.88, 1.01, 1.81 |
| [1 0 1] | 13.6 | 21.70 | 1.7 to 5.4 | -0.06 to 0.77 | 0.85, 1.04, 2.07 |
| [1 0 −1] | 7.4 | 21.23 | 4.2 to 5.0 | -0.24 to 1.08 | 0.97, 1.20, 1.89 |
| [0 1 1] | 7.9 | 19.40 | 3.0 to 5.7 | -0.18 to 1.03 | 1.04, 1.05, 1.96 |
| [0 1 −1] | 7.2 | 26.57 | 4.2 to 8.9 | -0.35 to 1.16 | 0.90, 1.31, 1.84 |
| [1 1 1] | 15.5 | 21.10 | 1.4 to 6.1 | 0.14 to 0.54 | 0.73, 1.09, 2.08 |
| [1 1 −1] | 10.8 | 27.34 | 2.5 to 4.4 | -0.27 to 0.98 | 0.93, 1.05, 1.96 |
| [1 −1 1] | 10.0 | 26.84 | 2.8 to 4.6 | -0.30 to 1.03 | 0.93, 1.09, 1.96 |
| [1 −1 −1] | 6.0 | 19.56 | 5.4 to 8.0 | -0.21 to 1.09 | 1.02, 1.26, 1.82 |

Over all directions, given as Cartesian unit vectors, Young's modulus runs from 2.8 GPa along (1.00, -0.01, -0.02) to 19.4 GPa along (0.62, -0.06, 0.78), and the linear compressibility runs from 18.87 per TPa along (0.14, 0.33, 0.93) to 39.12 per TPa along (-0.22, 0.93, -0.29). The shear modulus runs from 1.1 to 9.1 GPa, and Poisson's ratio from -0.36 to 1.17. For some directions of pull it widens sideways, with a negative Poisson's ratio.

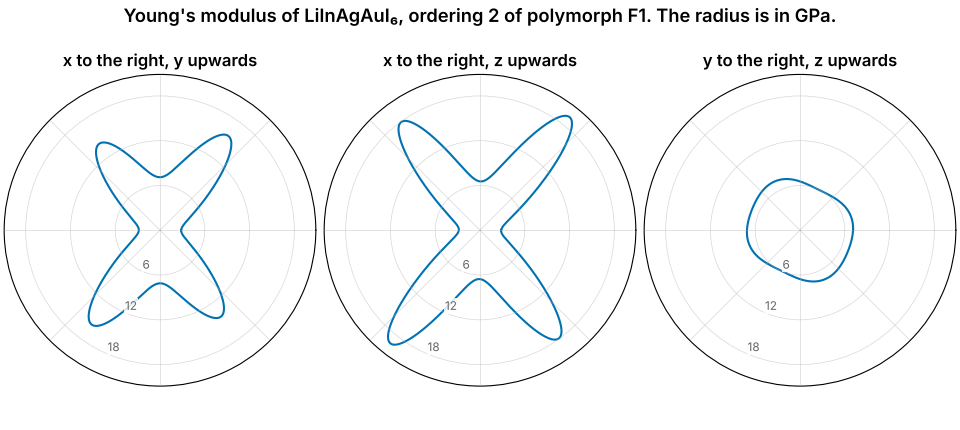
Young's modulus of ordering 2 of polymorph F1 along each direction in the three Cartesian planes. An isotropic solid would give three equal circles. Over all directions, in these planes or not, it runs from 2.8 to 19.4 GPa.

### Sound and the Debye temperature

With the standard atomic masses, the cell's 2376.04 u in 748.27 Å³ make a density ρ of 5.273 g/cm³. In a polycrystal the longitudinal speed is √((K + 4G/3)/ρ) = 1.787 km/s and the transverse √(G/ρ) = 0.890 km/s. With these as v_l and v_t, Debye's mean speed is v = [(2/v_t³ + 1/v_l³)/3]^(−1/3) = 0.998 km/s. Averaging the single crystal's own 1/v³ over directions gives 0.992 km/s instead. With 20 atoms in the cell, Debye's wave number is k_D = (6π² N/V)^(1/3) = 1.1654 per Å, and the Debye temperature is ħ k_D v/k_B = 89 K. It governs the lattice's heat capacity at low temperatures, and ignores the optical branches.

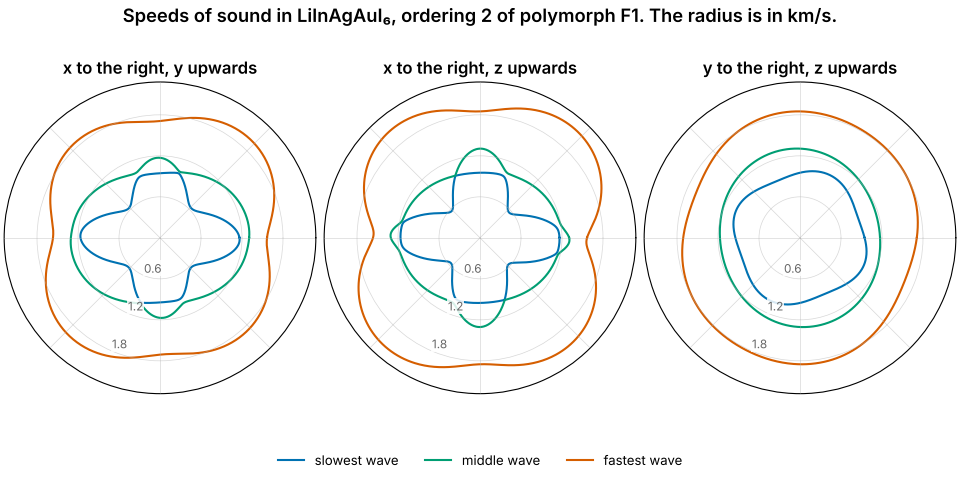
The phase speeds of the three sound waves of ordering 2 of polymorph F1 along each direction in the three Cartesian planes. In these planes the slowest falls to 0.56 km/s, and the fastest reaches 2.11 km/s.

For error bars, the working above was repeated on 1,000 tensors. In each, every independent constant was shifted by a Gaussian draw with a standard deviation of 0.50 GPa. The noise in the pressure, 0.32 GPa, was drawn once for all the constants whose indices are both at most 3, and separately for each that has one such index. 5 of those tensors were unstable, and were left out. Half the range that holds the middle 68% of the results gives K = 11.3 ± 0.4 GPa, G = 4.2 ± 0.4 GPa, a Young's modulus of 11.1 ± 0.9 GPa, a Poisson's ratio of 0.335 ± 0.014, a longitudinal speed of 1.79 ± 0.03 km/s, a transverse speed of 0.89 ± 0.04 km/s and a Debye temperature of 89 ± 4 K. These leave out the uncertainty of Hill's mean itself, which the bounds put within ±0.1 GPa for K and ±1.2 GPa for G.

### Films

A film that is held to a substrate has an equal strain e in its plane and no stress on its faces. Its energy per volume is M e², where M is the plane's biaxial modulus, and its strain along the normal is proportional to e. The tensor gives these for the low-index planes:

| plane | biaxial modulus (GPa) | normal strain over e | energy at a misfit of 2% (meV/atom) |
| --- | --- | --- | --- |
| (1 0 0) | 8.1 | -1.53 | 0.8 |
| (0 1 0) | 18.1 | -1.11 | 1.7 |
| (0 0 1) | 14.0 | -1.02 | 1.3 |
| (1 1 0) | 9.3 | -1.41 | 0.9 |
| (1 0 1) | 9.2 | -1.44 | 0.9 |
| (1 0 −1) | 12.8 | -1.31 | 1.2 |
| (1 −1 0) | 23.5 | -0.73 | 2.2 |
| (0 1 1) | 17.7 | -0.99 | 1.7 |
| (0 1 −1) | 17.3 | -1.16 | 1.6 |
| (1 1 1) | 9.0 | -1.44 | 0.8 |
| (1 1 −1) | 15.5 | -1.08 | 1.4 |
| (1 −1 1) | 23.8 | -0.73 | 2.2 |
| (1 −1 −1) | 23.2 | -0.72 | 2.2 |

### The polymorph's average

This polymorph has several orderings. The values are means over 2 of them, weighted by their shares at 300 K: ordering 1, F1-1, 20 atoms in P1, standing for 69% of the weight; ordering 2, S9, 20 atoms in P1, standing for 29% of the weight. Those shares are scaled to add to one, so the other orderings are not covered, and a mean's error bar is the same mean of their bars.

| ordering | share | K (GPa) | G (GPa) | E (GPa) | Poisson's ratio | Debye temperature (K) |
| --- | --- | --- | --- | --- | --- | --- |
| 1 | 0.695 | 12.2 | 4.9 | 13.0 | 0.322 | 96 |
| 2 | 0.288 | 11.3 | 4.2 | 11.1 | 0.335 | 89 |
| mean |  | 11.9 | 4.7 | 12.5 | 0.326 | 94 |

As a polycrystal, by Hill's mean, it has a bulk modulus of 11.9 ± 0.3 GPa, a shear modulus of 4.7 ± 0.2 GPa, a Young's modulus of 12.5 ± 0.6 GPa and a Poisson's ratio of 0.326 ± 0.009. Sound travels at 1.85 ± 0.02 km/s as a longitudinal wave and 0.94 ± 0.02 km/s as a transverse one, which gives a Debye temperature of 94 ± 2 K. Between the orderings the bulk and shear moduli have standard deviations of 0.4 and 0.3 GPa.

### How far to trust it

These are the constants of a perfect crystal at 0 K without vibrations. Warming usually softens a crystal, and pores soften a polycrystal much more. No error bar here covers the functional's own error. The cell has no centre of inversion, so a strain may polarise it. These constants are at zero electric field, and the sound speeds leave out the stiffening that such a polarisation would bring.

## Compression and biaxial strain of LiInAgAuI6, polymorph F1

The elastic constants hold for small strains. These calculations go further, to see how the crystal stiffens under pressure, which of its bonds give way, and what it would cost to hold it to a substrate. They also follow its gap.

### Ordering 1 of polymorph F1, which stands for 69% of the weight at 300 K

The settings and the unstrained structure are those of the elastic constants: VASP with plane waves up to 600 eV and r²SCAN+rVV10, in a cell of 20 atoms with a 5×4×2 k-mesh. There is no spin polarisation or spin–orbit coupling. Normal stresses first have the finite basis's offset taken off, which the strained cells put at 0.083 GPa, with tension positive, times the unstrained volume over the cell's own. The unstrained cell keeps a stress of 0.011 0.014 0.010 -0.002 -0.001 0.000 GPa, with tension positive and in the order xx, yy, zz, yz, xz, xy. All pressures, stresses and energies here are counted from the unstrained cell's. A gap is the least over the k-mesh and the two k-points at which an earlier k-mesh had its band edges, so an edge that moved elsewhere, or to another k-point that was equivalent before the strain, would be missed. The k-points are in the calculated cell's reciprocal vectors. A relaxation starts from a guess in the open learned potential PET-OMat, as far as that stays near the start, and DFT takes it to forces under 10 meV/Å, or 20 after eight points. One that doesn't get there may end by repeating its best geometry. For each point the listings have VASP's last cycle, its energy in eV and its stress, and then the largest force. The stress is in kbar, in the order xx, yy, zz, xy, yz, zx, and is positive in compression, so a tenth of the mean of the first three is a pressure in GPa. The unstrained cell's last point was:

```
DAV:  14    -0.492612434191E+03   -0.13570E-08   -0.15431E-08  2865   0.201E-03
   1 F= -.49261243E+03 E0= -.49261243E+03  d E =-.830818E-21
  in kB      -0.93791    -0.96460    -0.92709     0.00255     0.01508     0.00906
```

The levels, in eV, are:

```
on the mesh  k = 0.4000 0.0000 0.5000  highest filled 1.8301  lowest empty 4.1690
on the mesh  k = 0.0000 0.0000 0.0000  highest filled 1.5701  lowest empty 3.9525
at an edge   k = 0.5000 0.0000 0.5000  highest filled 1.8618  lowest empty 4.1386
at an edge   k = 0.0000 0.0000 0.0000  highest filled 1.5704  lowest empty 3.9524
```

The gap is 3.9524 − 1.8618 = 2.0906 eV.

### Under pressure

At each pressure the cell and the atoms relax to the least enthalpy, E + PV. The cell keeps its atoms and whatever symmetry it has, so a transition that needs a larger or less symmetric one would not show. Space groups are those found within 0.01 Å.

At a target of -0.30 GPa the points were:

```
point 1
DAV:  15    -0.492591869975E+03   -0.43107E-06   -0.55794E-06  5800   0.289E-02
   1 F= -.49259187E+03 E0= -.49259187E+03  d E =-.448108E-41
  in kB      -4.28967    -4.21996    -4.31490    -0.00959    -0.06838     0.03368
  largest force 16.3 meV/Å
point 2
DAV:  12    -0.492598045374E+03    0.28165E-07   -0.17231E-06  4160   0.281E-02
   1 F= -.49259805E+03 E0= -.49259805E+03  d E =-.175406E-33
  in kB      -3.31766    -3.30177    -3.23570     0.03041     0.07885    -0.00276
  largest force 19.9 meV/Å
point 3
DAV:  11    -0.492594398998E+03   -0.34698E-06   -0.34145E-06  5104   0.212E-02
   1 F= -.49259440E+03 E0= -.49259440E+03  d E =-.700319E-28
  in kB      -3.60635    -3.57122    -3.54274     0.00551     0.02240     0.01720
  largest force 17.6 meV/Å
point 4
DAV:  11    -0.492593489022E+03    0.84001E-06   -0.71934E-07  3344   0.172E-02
   1 F= -.49259349E+03 E0= -.49259349E+03  d E =-.695483E-24
  in kB      -3.70217    -3.69616    -3.60445     0.01319     0.04865     0.00477
  largest force 11.7 meV/Å
point 5
DAV:  11    -0.492590339461E+03    0.52460E-07   -0.12963E-06  3624   0.167E-02
   1 F= -.49259034E+03 E0= -.49259034E+03  d E =-.807651E-21
  in kB      -3.87343    -3.92610    -3.85601     0.01721     0.02635    -0.01151
  largest force 16.1 meV/Å
point 6
DAV:  11    -0.492588115763E+03   -0.20336E-08   -0.70163E-07  3288   0.188E-02
   1 F= -.49258812E+03 E0= -.49258812E+03  d E =-.975784E-18
  in kB      -4.00788    -4.01323    -3.99682     0.01164    -0.00532    -0.01088
  largest force 17.0 meV/Å
point 7
DAV:  11    -0.492588491749E+03    0.24456E-06   -0.22192E-06  4056   0.225E-02
   1 F= -.49258849E+03 E0= -.49258849E+03  d E =-.276069E-15
  in kB      -3.98852    -4.00524    -4.00103     0.00624    -0.00908     0.00874
  largest force 9.6 meV/Å
point 8
DAV:  12    -0.492590595858E+03    0.42660E-06   -0.61860E-06  6168   0.249E-02
   1 F= -.49259060E+03 E0= -.49259060E+03  d E =-.165226E-13
  in kB      -3.83517    -3.83846    -3.77683    -0.02320     0.02945     0.03922
  largest force 12.8 meV/Å
point 9
DAV:  10    -0.492590095606E+03    0.74910E-07   -0.23145E-06  4072   0.283E-02
   1 F= -.49259010E+03 E0= -.49259010E+03  d E =-.102704E-12
  in kB      -3.89157    -3.88833    -3.83220    -0.01433     0.03537     0.02426
  largest force 9.5 meV/Å
```

The last point's cell, positions and forces are:

```
  volume of cell :      761.95
      direct lattice vectors                 reciprocal lattice vectors
     6.020126092 -0.001331569  0.003018595     0.166107071 -0.067224247 -0.024853669
     2.924988049  7.232009192 -0.012278807     0.000034393  0.138247334 -0.007607334
     3.007690858  0.962175304 17.499114662    -0.000028629  0.000108602  0.057144698

 POSITION                                       TOTAL-FORCE (eV/Angst)
 -----------------------------------------------------------------------------------
      2.84382      0.76120      1.30838        -0.003955     -0.003279      0.001614
      2.80782      3.51195      7.01753        -0.006131     -0.006402      0.003447
      9.37063      5.00056     10.22875         0.002075      0.004228     -0.003291
      8.58832      6.09019     12.96170         0.001417     -0.001088     -0.000271
      5.76569      7.57501     15.96919        -0.000132      0.001718      0.000502
      5.84399      2.14148      4.14792        -0.000207      0.001583     -0.000548
      7.29438      5.77657      0.63105         0.000588      0.000945     -0.000477
      7.61038      7.38714     10.59049        -0.001012     -0.000045     -0.000344
      4.18661      5.88413      7.57393        -0.000001     -0.000217     -0.000667
      7.31659      5.37407     15.39512         0.000805      0.000242     -0.000542
      4.34485      2.55255     16.63823         0.000542     -0.000917      0.000798
      4.38741      1.31690      6.33114         0.000025      0.000723      0.000638
      7.71564      2.64295      9.45737        -0.000521      0.000833     -0.000685
      4.32874      2.99444      2.02005         0.000518     -0.000271      0.000553
      7.41957      1.12630     13.78632         0.000998     -0.000721      0.000324
      4.26864      7.17983      3.48008         0.000541      0.000439      0.000365
      4.41343      3.86874     12.65313         0.000416     -0.001175      0.000648
      7.32184      4.34938      4.83309         0.000457      0.000068      0.000912
      5.86496      4.31007      8.75509         0.001804     -0.000320     -0.001061
      6.00622      5.56641     11.50026         0.001772      0.003655     -0.001915
 -----------------------------------------------------------------------------------
    total drift:                               -0.015677     -0.028628      0.007403
```

The levels, in eV, are:

```
on the mesh  k = 0.4000 0.0000 0.5000  highest filled 1.5801  lowest empty 3.9232
on the mesh  k = 0.0000 0.0000 0.0000  highest filled 1.3276  lowest empty 3.7078
at an edge   k = 0.5000 0.0000 0.5000  highest filled 1.6096  lowest empty 3.8948
at an edge   k = 0.0000 0.0000 0.0000  highest filled 1.3275  lowest empty 3.7079
```

The gap is 3.7078 − 1.6096 = 2.0982 eV.

At a target of 0.30 GPa the points were:

```
point 1
DAV:  18    -0.492599100196E+03   -0.45008E-06   -0.85847E-06  6496   0.186E-02
   1 F= -.49259910E+03 E0= -.49259910E+03  d E =-.232628E-23
  in kB       1.35944     1.13920     1.30411     0.03147     0.10931    -0.00111
  largest force 29.4 meV/Å
point 2
DAV:  11    -0.492590368898E+03   -0.40078E-06   -0.19271E-06  4584   0.285E-02
   1 F= -.49259037E+03 E0= -.49259037E+03  d E =-.144081E-15
  in kB       2.58770     2.56579     2.62723    -0.03626    -0.00212     0.00762
  largest force 25.4 meV/Å
point 3
DAV:  11    -0.492594665735E+03    0.82761E-06   -0.58023E-07  3408   0.188E-02
   1 F= -.49259467E+03 E0= -.49259467E+03  d E =-.199040E-13
  in kB       2.37838     2.35747     2.37858    -0.00804     0.00363     0.01720
  largest force 18.8 meV/Å
point 4
DAV:  13    -0.492602916821E+03    0.22188E-06   -0.32540E-06  5256   0.263E-02
   1 F= -.49260292E+03 E0= -.49260292E+03  d E =-.221738E-14
  in kB       1.19991     1.25723     1.24247     0.05897     0.01623     0.01185
  largest force 50.3 meV/Å
point 5
DAV:  13    -0.492598751320E+03   -0.99421E-06   -0.79636E-07  3636   0.161E-02
   1 F= -.49259875E+03 E0= -.49259875E+03  d E =-.969104E-13
  in kB       1.98823     1.99617     2.00375    -0.00301     0.01373     0.02198
  largest force 10.8 meV/Å
point 6
DAV:  11    -0.492598700228E+03   -0.42063E-06   -0.46179E-06  5632   0.261E-02
   1 F= -.49259870E+03 E0= -.49259870E+03  d E =-.277221E-12
  in kB       2.00295     1.99039     2.01888     0.00210     0.01756     0.00075
  largest force 14.7 meV/Å
point 7
DAV:  11    -0.492598090924E+03   -0.55062E-06   -0.83216E-06  6560   0.281E-02
   1 F= -.49259809E+03 E0= -.49259809E+03  d E =-.786340E-12
  in kB       2.07569     2.01432     2.09013     0.00860     0.01512    -0.00114
  largest force 14.6 meV/Å
point 8
DAV:  11    -0.492598564042E+03   -0.75285E-06   -0.78505E-06  6436   0.290E-02
   1 F= -.49259856E+03 E0= -.49259856E+03  d E =-.351669E-12
  in kB       2.02118     1.99717     2.04243     0.01205     0.00723     0.00127
  largest force 5.3 meV/Å
```

The last point's cell, positions and forces are:

```
  volume of cell :      724.25
      direct lattice vectors                 reciprocal lattice vectors
     5.984118202  0.000313102  0.003481362     0.167127257 -0.069002518 -0.025178609
     2.909408249  7.045278664  0.003949740    -0.000002736  0.141944678 -0.008063599
     2.991434267  0.976085918 17.181163917    -0.000033864 -0.000018650  0.058210230

 POSITION                                       TOTAL-FORCE (eV/Angst)
 -----------------------------------------------------------------------------------
      2.82363      0.73296      1.29713        -0.000459      0.001670      0.001672
      2.77815      3.44534      6.90940        -0.002262     -0.001140      0.000710
      9.32305      4.89845     10.03878        -0.000269     -0.000227     -0.001459
      8.54168      5.98423     12.73351         0.002099     -0.000200     -0.004857
      5.73083      7.41208     15.70868         0.000934     -0.000427     -0.000426
      5.80222      2.09311      4.07537        -0.001907      0.000239     -0.000710
      7.24200      5.58483      0.67410         0.000133      0.000279      0.000046
      7.56758      7.27023     10.36161        -0.000195      0.000614     -0.000121
      4.17656      5.78562      7.39665        -0.000221     -0.000821     -0.000502
      7.29079      5.22399     15.14937         0.000579     -0.000220      0.000025
      4.32506      2.56817     16.35865         0.001319     -0.000006      0.001115
      4.34337      1.26592      6.24674        -0.000403      0.000382      0.000449
      7.67881      2.54143      9.31595        -0.000250     -0.000359      0.001590
      4.28289      2.95287      1.96319         0.000872      0.000780     -0.000186
      7.37617      1.18439     13.52018         0.000486     -0.000218      0.000373
      4.24899      6.94814      3.43798        -0.000211     -0.000051      0.000399
      4.39602      3.76189     12.46455         0.000252      0.000018      0.000102
      7.28711      4.29253      4.74223         0.000336      0.000153     -0.000363
      5.84428      4.20109      8.57064         0.000557     -0.001275      0.001179
      5.97379      5.46093     11.30198        -0.001392      0.000808      0.000962
 -----------------------------------------------------------------------------------
    total drift:                               -0.007586     -0.005482      0.003104
```

The levels, in eV, are:

```
on the mesh  k = 0.4000 0.0000 0.5000  highest filled 2.0420  lowest empty 4.3743
on the mesh  k = 0.0000 0.0000 0.0000  highest filled 1.7771  lowest empty 4.1584
at an edge   k = 0.5000 0.0000 0.5000  highest filled 2.0749  lowest empty 4.3425
at an edge   k = 0.0000 0.0000 0.0000  highest filled 1.7772  lowest empty 4.1583
```

The gap is 4.1583 − 2.0749 = 2.0834 eV.

At a target of 0.75 GPa the points were:

```
point 1
DAV:  25    -0.492534269733E+03   -0.33009E-06   -0.85809E-07  3360   0.196E-02
   1 F= -.49253427E+03 E0= -.49253427E+03  d E =-.883001E-21
  in kB       6.25451     6.02585     6.26442    -0.00861     0.16050     0.00743
  largest force 24.8 meV/Å
point 2
DAV:  14    -0.492535764220E+03    0.77136E-06   -0.73929E-07  3344   0.198E-02
   1 F= -.49253576E+03 E0= -.49253576E+03  d E =-.108776E-16
  in kB       6.49124     6.42808     6.45062     0.00234     0.00811     0.01568
  largest force 21.9 meV/Å
point 3
DAV:  12    -0.492534079441E+03    0.22227E-06   -0.12854E-06  4216   0.157E-02
   1 F= -.49253408E+03 E0= -.49253408E+03  d E =-.307278E-14
  in kB       6.67877     6.74211     6.64969     0.00453    -0.07400     0.00373
  largest force 27.9 meV/Å
point 4
DAV:  11    -0.492534770462E+03   -0.57950E-06   -0.61528E-06  6352   0.252E-02
   1 F= -.49253477E+03 E0= -.49253477E+03  d E =-.122586E-12
  in kB       6.52451     6.47074     6.50780     0.02701     0.00350     0.00283
  largest force 8.9 meV/Å
point 5
DAV:   9    -0.492533626105E+03    0.62920E-06   -0.57529E-06  5848   0.282E-02
   1 F= -.49253363E+03 E0= -.49253363E+03  d E =-.220423E-12
  in kB       6.54862     6.48394     6.51724     0.04862    -0.01203    -0.00443
  largest force 13.4 meV/Å
point 6
DAV:   9    -0.492533182179E+03   -0.96939E-06   -0.97141E-07  3376   0.203E-02
   1 F= -.49253318E+03 E0= -.49253318E+03  d E =-.307614E-12
  in kB       6.54996     6.53236     6.55067    -0.00352     0.01601     0.01551
  largest force 22.1 meV/Å
point 7
DAV:   9    -0.492533558752E+03    0.25574E-06   -0.13202E-06  3676   0.163E-02
   1 F= -.49253356E+03 E0= -.49253356E+03  d E =-.290075E-12
  in kB       6.55574     6.53844     6.56850    -0.01293     0.01450     0.00531
  largest force 4.4 meV/Å
```

The last point's cell, positions and forces are:

```
  volume of cell :      703.92
      direct lattice vectors                 reciprocal lattice vectors
     5.950926595  0.001934178  0.003784562     0.168079975 -0.069914461 -0.025462486
     2.895214131  6.959160465  0.003203452    -0.000041540  0.143716519 -0.008130916
     2.976071564  0.962754160 17.001780670    -0.000037406 -0.000011516  0.058824568

 POSITION                                       TOTAL-FORCE (eV/Angst)
 -----------------------------------------------------------------------------------
      2.81223      0.72842      1.28898         0.003044     -0.001001     -0.000833
      2.75852      3.40255      6.84457        -0.000403     -0.000555      0.001263
      9.26306      4.82885      9.92873         0.000641      0.001616     -0.002607
      8.49840      5.92459     12.59807        -0.000574      0.002902     -0.003272
      5.70253      7.32391     15.55175         0.000384     -0.000755      0.000591
      5.77072      2.06871      4.02869        -0.000408      0.000061      0.001432
      7.19823      5.50583      0.68916         0.000333     -0.001617      0.000386
      7.52376      7.20166     10.22687        -0.000737      0.000225      0.001233
      4.15778      5.72683      7.29510        -0.000576      0.000156      0.001741
      7.26344      5.14070     15.00371        -0.000370     -0.001312      0.000870
      4.31070      2.56146     16.19827         0.000443     -0.000656      0.000180
      4.31025      1.23475      6.19035        -0.000548      0.000715      0.001016
      7.63715      2.47393      9.23056        -0.000147      0.000130      0.001758
      4.25295      2.93785      1.92604         0.000477     -0.000093      0.000054
      7.33725      1.19883     13.36906         0.000045      0.000034      0.000228
      4.23637      6.83998      3.39788         0.000021     -0.000035      0.000374
      4.37417      3.69510     12.35375         0.000536      0.000087      0.000981
      7.25765      4.26213      4.68894        -0.000550      0.000241      0.000243
      5.81364      4.13219      8.46688        -0.002459      0.000774     -0.002890
      5.93775      5.39927     11.18659         0.000849     -0.000918     -0.002748
 -----------------------------------------------------------------------------------
    total drift:                                0.002261     -0.008383      0.003231
```

The levels, in eV, are:

```
on the mesh  k = 0.4000 0.0000 0.5000  highest filled 2.3137  lowest empty 4.6421
on the mesh  k = 0.0000 0.0000 0.0000  highest filled 2.0439  lowest empty 4.4259
at an edge   k = 0.5000 0.0000 0.5000  highest filled 2.3488  lowest empty 4.6083
at an edge   k = 0.0000 0.0000 0.0000  highest filled 2.0443  lowest empty 4.4258
```

The gap is 4.4258 − 2.3488 = 2.0770 eV.

At a target of 1.50 GPa the points were:

```
point 1
DAV:  19    -0.492346089746E+03   -0.35102E-06   -0.40495E-07  3448   0.123E-02
   1 F= -.49234609E+03 E0= -.49234609E+03  d E =-.102426E-15
  in kB      13.68782    13.18811    13.63682     0.00931     0.25854     0.00882
  largest force 46.7 meV/Å
point 2
DAV:  14    -0.492357496306E+03    0.58589E-06   -0.11472E-06  3368   0.160E-02
   1 F= -.49235750E+03 E0= -.49235750E+03  d E =-.187172E-13
  in kB      13.98999    13.90575    13.92802     0.02054    -0.00878     0.01644
  largest force 14.7 meV/Å
point 3
DAV:  11    -0.492354271858E+03   -0.97294E-07   -0.90017E-07  3360   0.215E-02
   1 F= -.49235427E+03 E0= -.49235427E+03  d E =-.785561E-13
  in kB      14.03922    13.97610    13.97700     0.01265    -0.00914     0.00576
  largest force 13.5 meV/Å
point 4
DAV:  11    -0.492351569801E+03   -0.72027E-06   -0.35509E-06  4784   0.232E-02
   1 F= -.49235157E+03 E0= -.49235157E+03  d E =-.194635E-12
  in kB      14.02940    14.01248    14.00621    -0.00193     0.02416     0.00551
  largest force 8.7 meV/Å
point 5
DAV:  14    -0.492348549618E+03    0.71346E-06   -0.25784E-06  4252   0.274E-02
   1 F= -.49234855E+03 E0= -.49234855E+03  d E =-.257009E-12
  in kB      13.93127    13.98009    14.04465    -0.02595     0.05181     0.02943
  largest force 13.9 meV/Å
point 6
DAV:  12    -0.492352658514E+03   -0.36718E-06   -0.63015E-06  5696   0.292E-02
   1 F= -.49235266E+03 E0= -.49235266E+03  d E =-.369579E-12
  in kB      13.97761    13.97352    14.00820    -0.00345     0.01637     0.01490
  largest force 7.4 meV/Å
```

The last point's cell, positions and forces are:

```
  volume of cell :      677.80
      direct lattice vectors                 reciprocal lattice vectors
     5.902604337  0.005813769  0.006371166     0.169514882 -0.071156021 -0.025990657
     2.876340033  6.853825801 -0.004175738    -0.000135055  0.145955678 -0.008064198
     2.960134296  0.928926048 16.763259623    -0.000064461  0.000063402  0.059662138

 POSITION                                       TOTAL-FORCE (eV/Angst)
 -----------------------------------------------------------------------------------
      2.79313      0.72377      1.27818        -0.002518     -0.003483     -0.000373
      2.71412      3.35495      6.75449        -0.000081     -0.000657      0.004285
      9.18855      4.72415      9.77862         0.004476      0.005453     -0.002377
      8.45163      5.83536     12.41263        -0.005191      0.003353      0.000266
      5.67172      7.19596     15.33611         0.000883      0.000566      0.000209
      5.72090      2.04428      3.97058         0.000366      0.000045     -0.000132
      7.13939      5.41158      0.70537         0.000125      0.000151     -0.000121
      7.46893      7.09987     10.04776        -0.000120     -0.001510      0.000069
      4.13135      5.64919      7.15746        -0.000266     -0.001103     -0.000097
      7.23391      5.02073     14.80354        -0.000347      0.000570      0.000022
      4.29569      2.53382     15.98224         0.000283     -0.000816      0.000376
      4.26134      1.20692      6.12146         0.000122     -0.000144     -0.000351
      7.57866      2.38341      9.11696        -0.000421     -0.000224     -0.000686
      4.21018      2.91897      1.87641        -0.000169     -0.000979      0.000160
      7.28930      1.19928     13.17052         0.000144     -0.000708      0.000057
      4.21830      6.71328      3.34456         0.000033      0.000140     -0.000163
      4.35282      3.59295     12.20258         0.000191     -0.000317     -0.000435
      7.21182      4.23098      4.61263         0.000105     -0.000846      0.000270
      5.77363      4.03889      8.31893         0.001797     -0.001291     -0.000109
      5.89689      5.30312     11.02953         0.000588      0.001802     -0.000870
 -----------------------------------------------------------------------------------
    total drift:                               -0.001045     -0.007749      0.004207
```

The levels, in eV, are:

```
on the mesh  k = 0.4000 0.0000 0.5000  highest filled 2.6894  lowest empty 5.0166
on the mesh  k = 0.0000 0.5000 0.5000  highest filled 2.5572  lowest empty 4.7926
at an edge   k = 0.5000 0.0000 0.5000  highest filled 2.7267  lowest empty 4.9809
at an edge   k = 0.0000 0.0000 0.0000  highest filled 2.4216  lowest empty 4.8017
```

The gap is 4.7926 − 2.7267 = 2.0659 eV.

At a target of 2.00 GPa the points were:

```
point 1
DAV:  15    -0.492182408375E+03   -0.64934E-06   -0.15865E-06  4104   0.304E-02
   1 F= -.49218241E+03 E0= -.49218241E+03  d E =-.486972E-48
  in kB      18.70306    18.21602    18.68125     0.00594     0.32422     0.00081
  largest force 64.5 meV/Å
point 2
DAV:  12    -0.492206320359E+03    0.10097E-06   -0.97920E-07  3792   0.213E-02
   1 F= -.49220632E+03 E0= -.49220632E+03  d E =-.300305E-40
  in kB      18.94886    18.90075    18.84543     0.00408    -0.01071     0.02515
  largest force 19.9 meV/Å
point 3
DAV:  11    -0.492202498011E+03   -0.41861E-06   -0.26969E-06  4016   0.207E-02
   1 F= -.49220250E+03 E0= -.49220250E+03  d E =-.215007E-37
  in kB      18.90966    18.88988    18.93084     0.02915    -0.02689     0.00882
  largest force 23.1 meV/Å
point 4
DAV:  10    -0.492202060942E+03    0.70317E-06   -0.19898E-06  3892   0.306E-02
   1 F= -.49220206E+03 E0= -.49220206E+03  d E =-.886833E-36
  in kB      18.93118    18.90695    18.90144     0.00903     0.00617     0.01921
  largest force 26.6 meV/Å
point 5
DAV:  10    -0.492195293897E+03    0.51965E-06   -0.19694E-06  3968   0.286E-02
   1 F= -.49219529E+03 E0= -.49219529E+03  d E =-.286373E-33
  in kB      19.05341    18.90664    19.09350     0.04977     0.00203     0.02272
  largest force 20.8 meV/Å
point 6
DAV:   8    -0.492197036152E+03    0.69045E-07   -0.90038E-06  7504   0.296E-02
   1 F= -.49219704E+03 E0= -.49219704E+03  d E =-.130236E-31
  in kB      19.01113    18.94246    19.05693     0.01710     0.00889     0.01169
  largest force 5.3 meV/Å
```

The last point's cell, positions and forces are:

```
  volume of cell :      663.52
      direct lattice vectors                 reciprocal lattice vectors
     5.877863424  0.008792161  0.007862587     0.170272708 -0.071934696 -0.026360266
     2.867851916  6.793579694 -0.014308568    -0.000209728  0.147269711 -0.007893799
     2.952615871  0.895508701 16.628502597    -0.000080692  0.000160737  0.060143378

 POSITION                                       TOTAL-FORCE (eV/Angst)
 -----------------------------------------------------------------------------------
      2.78392      0.71628      1.27497        -0.000945      0.000973     -0.004295
      2.68142      3.31773      6.70591         0.005104     -0.001500      0.000047
      9.15977      4.67194      9.68802        -0.002606      0.000481      0.002789
      8.41242      5.78497     12.30868         0.001048     -0.001322     -0.000667
      5.65404      7.10892     15.20877         0.001657     -0.002460     -0.000770
      5.69336      2.02140      3.93740         0.002383      0.000172      0.000781
      7.11150      5.35421      0.70906        -0.001541      0.002012     -0.000106
      7.44388      7.03674      9.93741         0.001681     -0.001233      0.002117
      4.12153      5.59176      7.06983         0.001252     -0.000238      0.000556
      7.21937      4.93893     14.68808        -0.001175     -0.000257      0.002038
      4.29615      2.49714     15.85504        -0.003151      0.000383      0.001734
      4.23390      1.18418      6.08140        -0.000051      0.000646     -0.001172
      7.55295      2.33134      9.05935         0.000122      0.003162     -0.002156
      4.19548      2.89953      1.84289        -0.002663     -0.000213      0.001266
      7.26669      1.18822     13.05747        -0.000879     -0.000757      0.000817
      4.20985      6.63265      3.30825        -0.000047      0.000552     -0.002562
      4.34035      3.53818     12.11369         0.001131      0.000785      0.000016
      7.19374      4.20020      4.56409        -0.000695      0.000064     -0.000664
      5.75885      3.97921      8.23163        -0.000899      0.000984      0.001106
      5.87493      5.24989     10.93598         0.000275     -0.002233     -0.000877
 -----------------------------------------------------------------------------------
    total drift:                               -0.001946     -0.001035      0.000153
```

The levels, in eV, are:

```
on the mesh  k = 0.4000 0.0000 0.5000  highest filled 2.9132  lowest empty 5.2367
on the mesh  k = 0.0000 0.5000 0.5000  highest filled 2.7868  lowest empty 4.9770
at an edge   k = 0.5000 0.0000 0.5000  highest filled 2.9514  lowest empty 5.2002
at an edge   k = 0.0000 0.0000 0.0000  highest filled 2.6407  lowest empty 5.0223
```

The gap is 4.9770 − 2.9514 = 2.0256 eV.

Together, the points are:

| pressure (GPa) | volume (Å³/atom) | energy (meV/atom) | a, b, c (Å) | space group | gap (eV) | Ag–I (Å) | Au–I (Å) | In–I (Å) | Li–I (Å) |
| --- | --- | --- | --- | --- | --- | --- | --- | --- | --- |
| -0.295 | 38.098 | 1.12 | 6.0201, 7.8011, 17.7797 | P1 | 2.098 | 2.9208 | 2.5909 | 2.7486 | 2.7846 |
| 0.000 | 37.043 | 0.00 | 6.0014, 7.7011, 17.6041 | P1 | 2.091 | 2.9141 | 2.5888 | 2.7449 | 2.7670 |
| 0.298 | 36.213 | 0.69 | 5.9841, 7.6224, 17.4637 | P1 | 2.083 | 2.9078 | 2.5871 | 2.7414 | 2.7515 |
| 0.754 | 35.196 | 3.94 | 5.9509, 7.5374, 17.2831 | P1 | 2.077 | 2.8991 | 2.5842 | 2.7364 | 2.7303 |
| 1.501 | 33.890 | 12.99 | 5.9026, 7.4329, 17.0383 | P1 | 2.066 | 2.8862 | 2.5799 | 2.7286 | 2.7020 |
| 2.004 | 33.176 | 20.77 | 5.8779, 7.3741, 16.8994 | P1 | 2.026 | 2.8787 | 2.5775 | 2.7236 | 2.6864 |

By 2.00 GPa the crystal's lengths have changed by -3.61% on average, and its mean bond lengths by -1.21% for Ag–I, -0.44% for Au–I, -0.78% for In–I and -2.91% for Li–I. The columns of bonds follow the same pairs of atoms at every pressure, those that at rest are within 1.2 times an atom's nearest distance and under 1 Å longer than the sum of the covalent radii, or else under 1.1 times that sum, counting only a cation's distances to anions.

The Birch–Murnaghan equation of third order is P = (3K/2)(x⁷ − x⁵)[1 + (3/4)(K′ − 4)(x² − 1)], with x = (V₀/V)^(1/3). With V₀ held at 37.043 Å³/atom, a fit to 6 points gives K = 12.0 ± 0.1 GPa and K′ = 7.73 ± 0.23, where the error bars are the standard errors of the fit. It returns the pressures -0.303 0.000 0.298 0.748 1.498 2.007 GPa, and misses none by more than 0.008. The same equation fitted to the energies, with V₀ free, gives V₀ = 37.013 Å³/atom, K = 12.4 GPa and K′ = 7.40. A single crystal under pressure has the same stress everywhere, so K should equal Reuss's bound from the elastic tensor, which is 12.0 GPa.

The parabola through the three points nearest to zero pressure gives the gap a slope of -25.0 ± 16.6 meV/GPa. Against the logarithm of the volume the slope, which is the gap's deformation potential, is +0.30 ± 0.16 eV. The error bar is the largest change as further points join the fit.

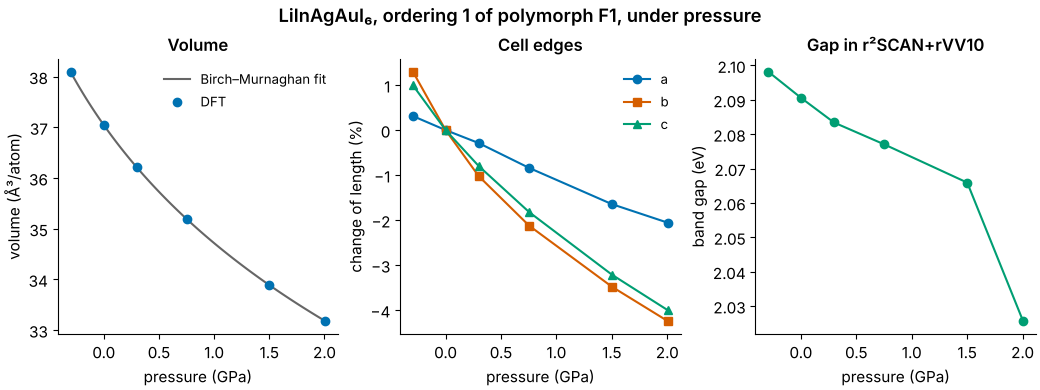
The volume of ordering 1 of polymorph F1 against pressure (left), and the change in its cell's edges (middle) and its gap in DFT (right). That is the conventional P1 cell of these runs, whose a, b and c at rest are 6.00, 7.70 and 17.60 Å. At 2.00 GPa the volume is 10.4% smaller than at rest.

### As a strained film

The (0 0 1) planes are the lattice's most widely spaced, with the normal (0.00, 0.00, 1.00), and are the one orientation tried for a film. That plane is stretched or squeezed equally in all directions, as a substrate would hold it, with a positive misfit for a stretch, while the atoms, the thickness and the tilt of the cell's third axis relax. The cell is bulk crystal, with no surface or interface.

At a misfit of -3.0% the points were:

```
point 1
DAV:  23    -0.492531068537E+03   -0.65318E-06   -0.28713E-06  4112   0.202E-02
   1 F= -.49253107E+03 E0= -.49253107E+03  d E =-.219018E-33
  in kB       2.87696     5.50428    -1.76218     0.17223     0.19616     0.00068
  largest force 20.7 meV/Å
point 2
DAV:  11    -0.492533336811E+03   -0.31485E-06   -0.10501E-06  3868   0.222E-02
   1 F= -.49253334E+03 E0= -.49253334E+03  d E =-.201549E-29
  in kB       4.17326     6.32647    -0.80539     0.18923     0.00101     0.00794
  largest force 14.6 meV/Å
point 3
DAV:  10    -0.492533448251E+03    0.75415E-06   -0.64372E-06  6024   0.358E-02
   1 F= -.49253345E+03 E0= -.49253345E+03  d E =-.113658E-25
  in kB       4.12854     6.33269    -0.77883     0.23334     0.00110     0.01355
  largest force 16.8 meV/Å
point 4
DAV:  10    -0.492533463388E+03    0.66950E-06   -0.10899E-06  3464   0.187E-02
   1 F= -.49253346E+03 E0= -.49253346E+03  d E =-.594269E-23
  in kB       3.85736     6.23929    -1.00016     0.25734     0.04821     0.01105
  largest force 9.6 meV/Å
point 5
DAV:  11    -0.492533557288E+03   -0.25897E-06   -0.64128E-06  5888   0.228E-02
   1 F= -.49253356E+03 E0= -.49253356E+03  d E =-.395246E-20
  in kB       3.84133     6.13574    -1.06279     0.26649     0.04548     0.00194
  largest force 14.0 meV/Å
point 6
DAV:  11    -0.492533438830E+03   -0.37595E-06   -0.10507E-06  3304   0.194E-02
   1 F= -.49253344E+03 E0= -.49253344E+03  d E =-.817004E-18
  in kB       3.99899     6.14507    -0.97131     0.25269     0.00465     0.00638
  largest force 19.2 meV/Å
point 7
DAV:  11    -0.492533661279E+03    0.63177E-07   -0.12450E-06  3336   0.218E-02
   1 F= -.49253366E+03 E0= -.49253366E+03  d E =-.312039E-17
  in kB       3.94625     6.20378    -0.93452     0.27256     0.01946     0.01234
  largest force 13.9 meV/Å
point 8
DAV:  10    -0.492533577773E+03   -0.16392E-06   -0.22230E-06  4344   0.276E-02
   1 F= -.49253358E+03 E0= -.49253358E+03  d E =-.136571E-16
  in kB       3.97095     6.18626    -0.95886     0.26184     0.04917    -0.01261
  largest force 17.9 meV/Å
point 9
DAV:   8    -0.492533640927E+03    0.81709E-08   -0.15530E-06  3944   0.205E-02
   1 F= -.49253364E+03 E0= -.49253364E+03  d E =-.386752E-16
  in kB       4.03014     6.21165    -0.88759     0.25260     0.02110     0.01164
  largest force 4.6 meV/Å
```

The last point's cell, positions and forces are:

```
  volume of cell :      721.09
      direct lattice vectors                 reciprocal lattice vectors
     5.821371922 -0.000593257  0.004979403     0.171794212 -0.070235385 -0.024032409
     2.829197979  6.913579580  0.019220522     0.000021621  0.144656383 -0.008042769
     2.914160630  0.995955939 17.920990777    -0.000047757 -0.000135631  0.055815790

 POSITION                                       TOTAL-FORCE (eV/Angst)
 -----------------------------------------------------------------------------------
      2.69175      0.72920      1.35736        -0.001204      0.002718     -0.000389
      2.62363      3.42534      7.21229        -0.001095      0.004315      0.001355
      9.09798      4.80631     10.48125        -0.001737     -0.003851      0.000513
      8.28828      5.88970     13.31290         0.000954     -0.002770     -0.003559
      5.56344      7.29786     16.40164        -0.000447     -0.000286     -0.000528
      5.61538      2.08537      4.25483         0.000260      0.000114      0.000862
      7.04424      5.47273      0.67509        -0.000004     -0.000022     -0.000436
      7.42458      7.16424     10.86618         0.000369      0.000423      0.000734
      4.05046      5.72529      7.76730         0.001053      0.000395      0.000838
      7.11028      5.12332     15.77387        -0.000020     -0.000291     -0.000735
      4.23792      2.57431     17.06207         0.000837     -0.000565      0.000844
      4.20677      1.27910      6.46825         0.000416      0.000231     -0.000106
      7.52441      2.47274      9.69174         0.000858      0.000107     -0.000301
      4.16265      2.92478      2.08686         0.000884     -0.000094      0.000462
      7.17946      1.18853     14.15805         0.000929      0.000124      0.000364
      4.14878      6.82283      3.60240         0.000709      0.000387     -0.001178
      4.26624      3.66240     12.97031         0.000195     -0.000463     -0.001065
      7.09765      4.27190      4.96028         0.000934      0.000015      0.001194
      5.70991      4.15589      8.96400        -0.001636      0.001298     -0.000685
      5.83586      5.34695     11.78887        -0.002256     -0.001787      0.001815
 -----------------------------------------------------------------------------------
    total drift:                               -0.007108     -0.003297     -0.003320
```

The levels, in eV, are:

```
on the mesh  k = 0.4000 0.0000 0.5000  highest filled 2.0624  lowest empty 4.4213
on the mesh  k = 0.0000 0.0000 0.0000  highest filled 1.8149  lowest empty 4.2131
at an edge   k = 0.5000 0.0000 0.5000  highest filled 2.0918  lowest empty 4.3885
at an edge   k = 0.0000 0.0000 0.0000  highest filled 1.8151  lowest empty 4.2131
```

The gap is 4.2131 − 2.0918 = 2.1213 eV.

At a misfit of -1.5% the points were:

```
point 1
DAV:  24    -0.492593457441E+03   -0.55683E-07   -0.74021E-07  3672   0.131E-02
   1 F= -.49259346E+03 E0= -.49259346E+03  d E =-.354569E-25
  in kB       0.78150     1.75091    -1.55765     0.06025     0.11013    -0.01827
  largest force 15.1 meV/Å
point 2
DAV:  10    -0.492593966191E+03   -0.51373E-06   -0.38362E-06  5120   0.220E-02
   1 F= -.49259397E+03 E0= -.49259397E+03  d E =-.259665E-17
  in kB       1.61343     2.35591    -0.74102     0.02051    -0.03076    -0.00014
  largest force 11.4 meV/Å
point 3
DAV:  10    -0.492594129779E+03    0.86661E-06   -0.65768E-06  5784   0.373E-02
   1 F= -.49259413E+03 E0= -.49259413E+03  d E =-.134725E-14
  in kB       1.59433     2.47082    -0.72884     0.05437     0.00479     0.01045
  largest force 8.6 meV/Å
point 4
DAV:  11    -0.492594104032E+03    0.38319E-06   -0.81045E-07  3248   0.180E-02
   1 F= -.49259410E+03 E0= -.49259410E+03  d E =-.409191E-13
  in kB       1.40980     2.36722    -1.00114     0.05942     0.05846     0.01230
  largest force 5.3 meV/Å
```

The last point's cell, positions and forces are:

```
  volume of cell :      730.90
      direct lattice vectors                 reciprocal lattice vectors
     5.911393304 -0.000610031  0.004253789     0.169175359 -0.069193238 -0.024517947
     2.872950339  7.020481594  0.010708621     0.000020454  0.142444197 -0.007996013
     2.957014552  0.988344475 17.614331463    -0.000040868 -0.000069889  0.056782735

 POSITION                                       TOTAL-FORCE (eV/Angst)
 -----------------------------------------------------------------------------------
      2.75973      0.73455      1.34218        -0.001516     -0.004499      0.002461
      2.72261      3.44865      7.07701        -0.003444     -0.002310     -0.001589
      9.21522      4.88229     10.30305         0.002445      0.001943      0.000067
      8.43468      5.96640     13.06142         0.003724      0.000722     -0.002088
      5.65887      7.39796     16.10769         0.000270      0.000151     -0.000790
      5.71903      2.09844      4.18102         0.001691     -0.001598      0.001829
      7.15444      5.56969      0.66401         0.000005     -0.000064      0.002435
      7.50073      7.25319     10.66033         0.000585     -0.000309     -0.000769
      4.11429      5.78275      7.62422        -0.001160      0.002930     -0.002567
      7.20792      5.21296     15.50458         0.000550      0.000539      0.000165
      4.28914      2.57372     16.77139        -0.001063      0.001569     -0.001346
      4.28429      1.27689      6.37345        -0.000104     -0.000279      0.000736
      7.60935      2.53221      9.52843         0.000496      0.000540      0.001079
      4.23254      2.94842      2.03907        -0.000489      0.000571     -0.000558
      7.29075      1.18366     13.89110        -0.000747     -0.001100     -0.000375
      4.19838      6.92973      3.53552        -0.000338     -0.000810      0.002139
      4.33792      3.73716     12.75332        -0.000319      0.000031      0.000975
      7.19872      4.29382      4.87469        -0.000802      0.003010     -0.003024
      5.77931      4.20616      8.80879        -0.000008     -0.000193      0.001117
      5.91065      5.43383     11.58482         0.000224     -0.000844      0.000105
 -----------------------------------------------------------------------------------
    total drift:                               -0.002452     -0.012036      0.001228
```

The levels, in eV, are:

```
on the mesh  k = 0.4000 0.0000 0.5000  highest filled 1.9483  lowest empty 4.2937
on the mesh  k = 0.0000 0.0000 0.0000  highest filled 1.6958  lowest empty 4.0810
at an edge   k = 0.5000 0.0000 0.5000  highest filled 1.9792  lowest empty 4.2620
at an edge   k = 0.0000 0.0000 0.0000  highest filled 1.6957  lowest empty 4.0810
```

The gap is 4.0810 − 1.9792 = 2.1018 eV.

At a misfit of +1.5% the points were:

```
point 1
DAV:  20    -0.492593405684E+03    0.87370E-07   -0.67556E-07  3776   0.154E-02
   1 F= -.49259341E+03 E0= -.49259341E+03  d E =-.815684E-27
  in kB      -3.12337    -3.85347    -0.97440    -0.06462    -0.07571     0.04962
  largest force 25.9 meV/Å
point 2
DAV:  13    -0.492593226122E+03    0.41333E-06   -0.87397E-06  6720   0.274E-02
   1 F= -.49259323E+03 E0= -.49259323E+03  d E =-.250585E-18
  in kB      -2.86644    -3.52541    -0.49080    -0.07345     0.00295     0.01408
  largest force 14.3 meV/Å
point 3
DAV:  11    -0.492593561153E+03    0.29376E-06   -0.12590E-06  3736   0.208E-02
   1 F= -.49259356E+03 E0= -.49259356E+03  d E =-.137515E-15
  in kB      -2.99365    -3.58676    -0.74860    -0.05350     0.03189    -0.00927
  largest force 18.5 meV/Å
point 4
DAV:  13    -0.492593312398E+03    0.13475E-07   -0.69698E-07  3520   0.166E-02
   1 F= -.49259331E+03 E0= -.49259331E+03  d E =-.962101E-14
  in kB      -3.20639    -3.72279    -1.29583    -0.05166     0.04475     0.00874
  largest force 25.4 meV/Å
point 5
DAV:  12    -0.492593765858E+03   -0.40642E-06   -0.50070E-06  5912   0.232E-02
   1 F= -.49259377E+03 E0= -.49259377E+03  d E =-.963094E-14
  in kB      -3.05837    -3.62773    -0.92334    -0.03887     0.03122    -0.01078
  largest force 6.1 meV/Å
point 6
DAV:  11    -0.492593812250E+03   -0.13331E-06   -0.32248E-06  4600   0.243E-02
   1 F= -.49259381E+03 E0= -.49259381E+03  d E =-.186547E-13
  in kB      -3.04098    -3.63136    -0.91569    -0.01353     0.00538    -0.00417
  largest force 15.7 meV/Å
point 7
DAV:  12    -0.492593469016E+03   -0.22113E-06   -0.19127E-06  4392   0.236E-02
   1 F= -.49259347E+03 E0= -.49259347E+03  d E =-.319858E-13
  in kB      -3.10440    -3.69934    -0.99547     0.02942    -0.03667     0.05386
  largest force 18.3 meV/Å
point 8
DAV:  10    -0.492593795151E+03   -0.45329E-06   -0.75426E-06  6088   0.298E-02
   1 F= -.49259380E+03 E0= -.49259380E+03  d E =-.358643E-13
  in kB      -3.06470    -3.66648    -0.96393     0.00591    -0.01074     0.03096
  largest force 12.8 meV/Å
point 9
DAV:   9    -0.492593835823E+03   -0.84703E-06   -0.82610E-07  3208   0.154E-02
   1 F= -.49259384E+03 E0= -.49259384E+03  d E =-.313339E-13
  in kB      -3.06899    -3.66008    -0.95466     0.00439    -0.00932     0.02394
  largest force 20.6 meV/Å
point 10
DAV:  11    -0.492593815603E+03   -0.22261E-07   -0.19297E-06  3840   0.185E-02
   1 F= -.49259382E+03 E0= -.49259382E+03  d E =-.328408E-13
  in kB      -3.04186    -3.63836    -0.90317     0.03064    -0.00122     0.02341
  largest force 5.6 meV/Å
```

The last point's cell, positions and forces are:

```
  volume of cell :      752.60
      direct lattice vectors                 reciprocal lattice vectors
     6.091436992 -0.000628223  0.001030564     0.164162257 -0.067269927 -0.025528026
     2.960462310  7.234307078 -0.025663199     0.000015532  0.138197066 -0.007559726
     3.037837557  0.933698293 17.074898599    -0.000009885  0.000211767  0.058555680

 POSITION                                       TOTAL-FORCE (eV/Angst)
 -----------------------------------------------------------------------------------
      2.89402      0.75419      1.28533         0.003018     -0.000286     -0.001010
      2.85780      3.49123      6.85102         0.003877      0.001962     -0.001193
      9.47451      4.98331      9.95194         0.000078      0.005355     -0.001580
      8.70465      6.09295     12.62426        -0.001609      0.002617      0.001978
      5.83432      7.55691     15.57769         0.002164      0.000238     -0.001281
      5.91884      2.12449      4.04513         0.001208     -0.000375      0.001341
      7.38164      5.77305      0.63667        -0.003063     -0.000241      0.001835
      7.67021      7.37251     10.28511         0.001053     -0.004170      0.001378
      4.24607      5.86361      7.33640         0.000214      0.000060      0.000936
      7.40116      5.36160     15.03175        -0.001744     -0.000739     -0.000234
      4.38520      2.53052     16.24432        -0.001010     -0.000334     -0.000110
      4.44186      1.29230      6.20818        -0.002394      0.000854      0.000759
      7.78044      2.62986      9.24078        -0.002688     -0.002425     -0.000291
      4.37785      2.98855      1.94456        -0.001831      0.000512     -0.001599
      7.50536      1.12542     13.42797         0.000483      0.003198      0.000101
      4.31452      7.16387      3.38842        -0.001803     -0.000225     -0.000123
      4.46387      3.86863     12.36536         0.000620     -0.000406      0.002201
      7.40979      4.33013      4.70196        -0.001208     -0.000027     -0.000550
      5.92818      4.28314      8.50661         0.000906     -0.004550     -0.000777
      6.05720      5.56891     11.21477         0.003730     -0.001017     -0.001780
 -----------------------------------------------------------------------------------
    total drift:                                0.004863     -0.004989      0.003858
```

The levels, in eV, are:

```
on the mesh  k = 0.4000 0.0000 0.5000  highest filled 1.6924  lowest empty 4.0277
on the mesh  k = 0.0000 0.0000 0.0000  highest filled 1.4281  lowest empty 3.8092
at an edge   k = 0.5000 0.0000 0.5000  highest filled 1.7235  lowest empty 3.9984
at an edge   k = 0.0000 0.0000 0.0000  highest filled 1.4282  lowest empty 3.8091
```

The gap is 3.8091 − 1.7235 = 2.0856 eV.

At a misfit of +3.0% the points were:

```
point 1
DAV:  18    -0.492544216079E+03    0.45220E-08   -0.61465E-06  6188   0.165E-02
   1 F= -.49254422E+03 E0= -.49254422E+03  d E =-.799972E-24
  in kB      -4.32393    -5.48951    -0.47573    -0.08884    -0.14265     0.05679
  largest force 24.1 meV/Å
point 2
DAV:  12    -0.492545307823E+03    0.88032E-06   -0.48473E-06  5544   0.229E-02
   1 F= -.49254531E+03 E0= -.49254531E+03  d E =-.916598E-17
  in kB      -4.49130    -5.58386    -0.62101    -0.09338     0.02716    -0.00477
  largest force 28.2 meV/Å
point 3
DAV:  12    -0.492545028689E+03    0.90727E-06   -0.25203E-06  4848   0.237E-02
   1 F= -.49254503E+03 E0= -.49254503E+03  d E =-.302818E-17
  in kB      -4.83098    -5.72747    -1.06853    -0.08953     0.09734    -0.03297
  largest force 22.0 meV/Å
point 4
DAV:  12    -0.492545807706E+03   -0.32444E-06   -0.69422E-07  3448   0.171E-02
   1 F= -.49254581E+03 E0= -.49254581E+03  d E =-.282375E-16
  in kB      -4.74874    -5.60566    -1.01587    -0.06253     0.05343     0.00054
  largest force 17.1 meV/Å
point 5
DAV:  12    -0.492545813215E+03   -0.40498E-06   -0.18332E-06  4440   0.195E-02
   1 F= -.49254581E+03 E0= -.49254581E+03  d E =-.932898E-15
  in kB      -4.56254    -5.45979    -0.79793    -0.02859    -0.04567     0.03127
  largest force 10.1 meV/Å
point 6
DAV:  10    -0.492546020560E+03    0.11496E-06   -0.94026E-06  6840   0.343E-02
   1 F= -.49254602E+03 E0= -.49254602E+03  d E =-.288170E-15
  in kB      -4.68004    -5.56508    -0.90635    -0.04601     0.00916     0.00783
  largest force 21.3 meV/Å
point 7
DAV:  12    -0.492545959379E+03    0.40806E-06   -0.18615E-06  4224   0.223E-02
   1 F= -.49254596E+03 E0= -.49254596E+03  d E =-.153522E-14
  in kB      -4.62468    -5.53737    -0.83045    -0.02083    -0.03518     0.01861
  largest force 16.0 meV/Å
point 8
DAV:  11    -0.492546080624E+03   -0.70759E-07   -0.24035E-06  4232   0.211E-02
   1 F= -.49254608E+03 E0= -.49254608E+03  d E =-.363396E-14
  in kB      -4.62850    -5.54012    -0.85769    -0.04434     0.00249     0.01514
  largest force 9.8 meV/Å
point 9
DAV:  16    -0.492544705370E+03   -0.62721E-06   -0.78483E-06  6168   0.318E-02
   1 F= -.49254471E+03 E0= -.49254471E+03  d E =-.707450E-14
  in kB      -4.61813    -5.51562    -0.93726    -0.11359     0.09761    -0.01572
  largest force 35.8 meV/Å
point 10
DAV:  13    -0.492546097218E+03    0.84008E-07   -0.93120E-07  3768   0.211E-02
   1 F= -.49254610E+03 E0= -.49254610E+03  d E =-.519907E-14
  in kB      -4.69305    -5.58349    -0.94375    -0.05735     0.02536     0.00102
  largest force 13.4 meV/Å
```

The last point's cell, positions and forces are:

```
  volume of cell :      764.87
      direct lattice vectors                 reciprocal lattice vectors
     6.181458053 -0.000634851  0.000511112     0.161769473 -0.066419691 -0.026175201
     3.004215448  7.341258294 -0.061652102     0.000014562  0.136151693 -0.006999108
     3.081415418  0.865726817 16.847153872    -0.000004855  0.000500262  0.059332388

 POSITION                                       TOTAL-FORCE (eV/Angst)
 -----------------------------------------------------------------------------------
      2.94703      0.76888      1.25261         0.000901      0.000075     -0.001176
      2.93557      3.49279      6.73150         0.000965     -0.003434     -0.001647
      9.61489      5.01716      9.79173         0.005624      0.006612     -0.004317
      8.82330      6.11363     12.43368         0.002590      0.009621      0.008968
      5.91563      7.59962     15.33928        -0.001163     -0.000634     -0.000513
      6.01702      2.12293      3.98159         0.000492     -0.001775     -0.000347
      7.48799      5.88451      0.61251        -0.000243     -0.001324     -0.000043
      7.76616      7.40122     10.11743        -0.000053     -0.001224     -0.000318
      4.31819      5.88141      7.19595        -0.000146     -0.000541      0.001704
      7.49556      5.40171     14.82963        -0.000554     -0.001365      0.000149
      4.43301      2.46997     16.01474        -0.000672     -0.001925     -0.000004
      4.52552      1.28298      6.13291         0.000138     -0.001231     -0.000184
      7.87902      2.66847      9.10446        -0.000194     -0.000637     -0.003102
      4.45261      2.99876      1.90112        -0.000319     -0.001668      0.000758
      7.60923      1.05430     13.23923        -0.001359     -0.003529      0.000084
      4.37687      7.27272      3.29904        -0.000291     -0.000829      0.000121
      4.52950      3.91432     12.19446         0.000377     -0.001472      0.000044
      7.51928      4.32899      4.61887        -0.000584     -0.001182      0.000085
      6.01284      4.30828      8.36461        -0.000629     -0.001186      0.001637
      6.13440      5.61192     11.04838        -0.004879      0.007647     -0.001898
 -----------------------------------------------------------------------------------
    total drift:                                0.006569      0.024572     -0.009259
```

The levels, in eV, are:

```
on the mesh  k = 0.4000 0.0000 0.5000  highest filled 1.5533  lowest empty 3.8860
on the mesh  k = 0.0000 0.0000 0.0000  highest filled 1.2887  lowest empty 3.6653
at an edge   k = 0.5000 0.0000 0.5000  highest filled 1.5834  lowest empty 3.8574
at an edge   k = 0.0000 0.0000 0.0000  highest filled 1.2888  lowest empty 3.6653
```

The gap is 3.6653 − 1.5834 = 2.0819 eV.

The stress that the unstrained cell keeps does work on any strain, which would favour one sign. So the strain energy is the energy less V₀ σ₀:ε, where ε is the whole strain of the relaxed cell. Together, the points are:

| misfit (%) | energy (meV/atom) | strain energy (meV/atom) | from the elastic tensor (meV/atom) | mean tension in the plane (GPa) | strain along the normal (%) | space group | gap (eV) |
| --- | --- | --- | --- | --- | --- | --- | --- |
| -3.0 | 3.94 | 4.03 | 3.71 | -0.609 | 3.44 | P1 | 2.121 |
| -1.5 | 0.92 | 0.97 | 0.93 | -0.285 | 1.68 | P1 | 2.102 |
| 0.0 | 0.00 | 0.00 | 0.00 | 0.000 | 0.00 | P1 | 2.091 |
| 1.5 | 0.93 | 0.87 | 0.93 | 0.240 | -1.40 | P1 | 2.086 |
| 3.0 | 3.32 | 3.20 | 3.71 | 0.421 | -2.69 | P1 | 2.082 |

The elastic tensor gives this plane a biaxial modulus M of 17.9 GPa, an energy of M e² per volume, and a strain along the normal of -0.97 e. The strain energies depart from that as the response stops being linear.

A strain can split a band edge or change which band it is, so the gap's slope is given for each side, from the unstrained point and the nearest other. For each 1% by which the misfit rises it is -7 ± 3 meV when squeezed and -3.3 ± 0.4 meV when stretched. The error bar is the change when the further point is used instead.

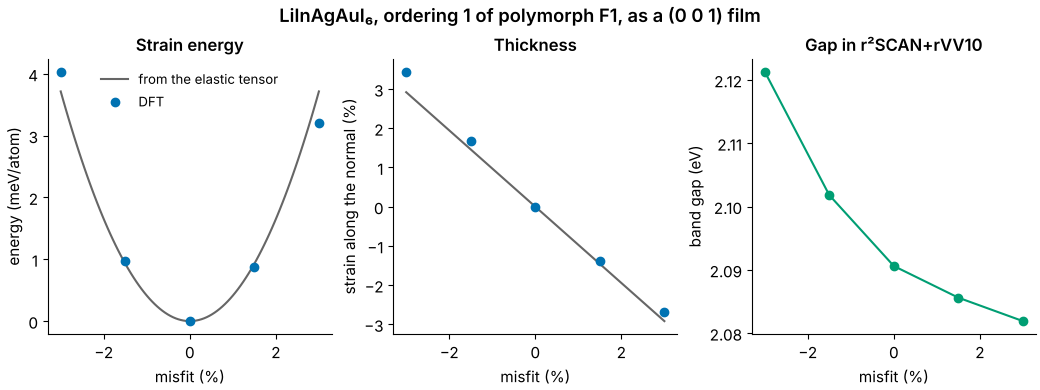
The strain energy of ordering 1 of polymorph F1 when its (0 0 1) plane is stretched or squeezed equally in all directions (left), and its strain along the normal (middle) and its gap in DFT (right). The grey lines are what the elastic tensor predicts.

### Ordering 2 of polymorph F1, which stands for 29% of the weight at 300 K

The settings and the unstrained structure are those of the elastic constants: VASP with plane waves up to 600 eV and r²SCAN+rVV10, in a cell of 20 atoms with a 5×4×2 k-mesh. There is no spin polarisation or spin–orbit coupling. Normal stresses first have the finite basis's offset taken off, which the strained cells put at 0.083 GPa, with tension positive, times the unstrained volume over the cell's own. The unstrained cell keeps a stress of 0.040 0.038 0.042 -0.001 -0.006 -0.001 GPa, with tension positive and in the order xx, yy, zz, yz, xz, xy. All pressures, stresses and energies here are counted from the unstrained cell's. A gap is the least over the k-mesh and the two k-points at which an earlier k-mesh had its band edges, so an edge that moved elsewhere, or to another k-point that was equivalent before the strain, would be missed. The k-points are in the calculated cell's reciprocal vectors. A relaxation starts from a guess in the open learned potential PET-OMat, as far as that stays near the start, and DFT takes it to forces under 10 meV/Å, or 20 after eight points. One that doesn't get there may end by repeating its best geometry. For each point the listings have VASP's last cycle, its energy in eV and its stress, and then the largest force. The stress is in kbar, in the order xx, yy, zz, xy, yz, zx, and is positive in compression, so a tenth of the mean of the first three is a pressure in GPa. The unstrained cell's last point was:

```
DAV:  14    -0.492584171151E+03   -0.31141E-08   -0.16835E-08  3315   0.262E-03
   1 F= -.49258417E+03 E0= -.49258417E+03  d E =-.140537E-14
  in kB      -1.23136    -1.21135    -1.24794     0.00814     0.01099     0.06033
```

The levels, in eV, are:

```
on the mesh  k = 0.4000 0.0000 0.5000  highest filled 1.7263  lowest empty 4.0658
on the mesh  k = 0.0000 0.0000 0.0000  highest filled 1.5430  lowest empty 3.8425
at an edge   k = 0.5000 0.0000 0.5000  highest filled 1.7464  lowest empty 4.0419
at an edge   k = 0.0000 0.0000 0.0000  highest filled 1.5430  lowest empty 3.8425
```

The gap is 3.8425 − 1.7464 = 2.0961 eV.

### Under pressure

At each pressure the cell and the atoms relax to the least enthalpy, E + PV. The cell keeps its atoms and whatever symmetry it has, so a transition that needs a larger or less symmetric one would not show. Space groups are those found within 0.01 Å.

At a target of -0.30 GPa the points were:

```
point 1
DAV:  27    -0.492558423289E+03    0.54370E-06   -0.10215E-06  3352   0.171E-02
   1 F= -.49255842E+03 E0= -.49255842E+03  d E =-.337845E-14
  in kB      -4.14508    -4.14963    -4.24054     0.00539    -0.06353     0.07042
  largest force 24.8 meV/Å
point 2
DAV:  12    -0.492557407621E+03   -0.15915E-06   -0.11322E-06  4072   0.181E-02
   1 F= -.49255741E+03 E0= -.49255741E+03  d E =-.542289E-29
  in kB      -4.00157    -3.90130    -3.92224     0.03726    -0.02371     0.04093
  largest force 40.0 meV/Å
point 3
DAV:  13    -0.492556448366E+03    0.26225E-06   -0.79456E-07  3336   0.161E-02
   1 F= -.49255645E+03 E0= -.49255645E+03  d E =-.193035E-28
  in kB      -4.10378    -4.04286    -4.08036     0.01723     0.00547     0.05386
  largest force 11.6 meV/Å
point 4
DAV:  10    -0.492554672147E+03    0.48739E-06   -0.61827E-06  5880   0.297E-02
   1 F= -.49255467E+03 E0= -.49255467E+03  d E =-.312402E-29
  in kB      -4.20813    -4.15535    -4.21141     0.00398     0.01600     0.06452
  largest force 13.2 meV/Å
point 5
DAV:  10    -0.492553806018E+03    0.34432E-06   -0.35317E-06  4824   0.266E-02
   1 F= -.49255381E+03 E0= -.49255381E+03  d E =-.144150E-29
  in kB      -4.24129    -4.21066    -4.24968     0.00891     0.01424     0.06473
  largest force 16.8 meV/Å
point 6
DAV:  10    -0.492554602040E+03   -0.71210E-06   -0.16394E-06  3728   0.241E-02
   1 F= -.49255460E+03 E0= -.49255460E+03  d E =-.441554E-29
  in kB      -4.25121    -4.24724    -4.26633    -0.00315     0.01498     0.06068
  largest force 22.8 meV/Å
point 7
DAV:   9    -0.492554552701E+03   -0.91958E-06   -0.19392E-06  4200   0.281E-02
   1 F= -.49255455E+03 E0= -.49255455E+03  d E =-.491117E-29
  in kB      -4.20655    -4.15531    -4.21536    -0.02665     0.02661     0.10631
  largest force 22.6 meV/Å
point 8
DAV:  11    -0.492553960968E+03   -0.97716E-07   -0.21577E-06  3696   0.248E-02
   1 F= -.49255396E+03 E0= -.49255396E+03  d E =-.178853E-28
  in kB      -4.23834    -4.23403    -4.23170     0.01700    -0.00119     0.03451
  largest force 20.2 meV/Å
point 9
DAV:  10    -0.492554385023E+03   -0.38497E-06   -0.10614E-06  3488   0.273E-02
   1 F= -.49255439E+03 E0= -.49255439E+03  d E =-.707466E-29
  in kB      -4.24872    -4.24289    -4.26422     0.02409     0.00221     0.04124
  largest force 10.9 meV/Å
```

The last point's cell, positions and forces are:

```
  volume of cell :      771.80
      direct lattice vectors                 reciprocal lattice vectors
     6.119637212 -0.007128192 -0.003797248     0.163318131 -0.065123759 -0.023193319
     2.923115469  7.340591297 -0.027988286     0.000152840  0.136132749 -0.009230948
     2.900812049  1.160808393 17.166969107     0.000036374  0.000207540  0.058231221

 POSITION                                       TOTAL-FORCE (eV/Angst)
 -----------------------------------------------------------------------------------
      7.35116      6.95856     14.16203         0.001209      0.001322     -0.004561
      7.32417      4.21910      8.55447         0.000366      0.001410     -0.001086
      1.07610      1.35947      2.85607        -0.000740     -0.009875     -0.004663
      1.10844      0.10093      0.10475        -0.003162      0.004374      0.000529
      4.26333      5.57746     11.35585         0.000799      0.000329     -0.002451
      4.27526      2.84126      5.76806         0.000996     -0.001348      0.001098
      8.88004      4.72326     13.49422         0.000694      0.000640     -0.000593
      5.79592      5.04694      6.39179        -0.000043     -0.000197     -0.000700
      2.80761      3.63757      3.59025         0.001401      0.001096      0.000934
      5.79269      3.38717     10.71207         0.000739      0.000463     -0.000817
      5.71583      7.80256     12.05716        -0.000221      0.000021     -0.000004
      5.78000      6.50072      2.28478        -0.000539     -0.000320      0.000518
      5.79647      0.61171      5.19768         0.000300      0.000137     -0.001122
      5.65496      2.02485     14.93627        -0.000470      0.000080      0.000456
      8.84204      6.44448      9.24738        -0.000126      0.000456     -0.000683
      6.02264      5.98414     16.42421        -0.000574     -0.000434      0.000494
      2.75282      2.00463      7.89968        -0.000065     -0.001236      0.000600
      6.13123      2.74730      0.54381        -0.000542     -0.000131     -0.000090
      4.62075      0.79829      1.34671        -0.000035      0.003325      0.004725
     10.43746      7.82997     15.84261         0.000011     -0.000112      0.007416
 -----------------------------------------------------------------------------------
    total drift:                               -0.017364     -0.001143      0.023853
```

The levels, in eV, are:

```
on the mesh  k = 0.4000 0.0000 0.5000  highest filled 1.4456  lowest empty 3.8022
on the mesh  k = 0.0000 0.0000 0.0000  highest filled 1.2666  lowest empty 3.5771
at an edge   k = 0.5000 0.0000 0.5000  highest filled 1.4654  lowest empty 3.7795
at an edge   k = 0.0000 0.0000 0.0000  highest filled 1.2666  lowest empty 3.5771
```

The gap is 3.5771 − 1.4654 = 2.1117 eV.

At a target of 0.30 GPa the points were:

```
point 1
DAV:  24    -0.492573188181E+03    0.88082E-06   -0.77627E-07  4024   0.161E-02
   1 F= -.49257319E+03 E0= -.49257319E+03  d E =-.717211E-28
  in kB       1.15749     1.14893     1.09828    -0.00303     0.05181     0.09353
  largest force 17.8 meV/Å
point 2
DAV:  12    -0.492568425680E+03    0.75187E-06   -0.90126E-07  3448   0.217E-02
   1 F= -.49256843E+03 E0= -.49256843E+03  d E =-.606189E-19
  in kB       2.11377     2.22049     2.13601    -0.00438    -0.01587     0.09491
  largest force 16.8 meV/Å
point 3
DAV:  12    -0.492568492399E+03   -0.22399E-07   -0.24609E-06  4748   0.228E-02
   1 F= -.49256849E+03 E0= -.49256849E+03  d E =-.773293E-15
  in kB       2.03423     2.15609     2.13033     0.01577    -0.04956     0.09102
  largest force 31.2 meV/Å
point 4
DAV:  12    -0.492570840676E+03    0.69053E-06   -0.26959E-06  4712   0.262E-02
   1 F= -.49257084E+03 E0= -.49257084E+03  d E =-.250870E-12
  in kB       1.78466     1.90827     1.83757     0.02510    -0.01391     0.07741
  largest force 13.4 meV/Å
point 5
DAV:  11    -0.492572266525E+03    0.13629E-06   -0.25292E-06  4304   0.265E-02
   1 F= -.49257227E+03 E0= -.49257227E+03  d E =-.102323E-11
  in kB       1.59941     1.75778     1.69280     0.06577    -0.01117     0.06350
  largest force 10.1 meV/Å
point 6
DAV:  11    -0.492572519164E+03    0.98880E-08   -0.60203E-07  3536   0.180E-02
   1 F= -.49257252E+03 E0= -.49257252E+03  d E =-.464554E-30
  in kB       1.61316     1.67914     1.68052     0.02305     0.02279     0.05648
  largest force 26.9 meV/Å
point 7
DAV:  11    -0.492572202280E+03   -0.12800E-06   -0.78516E-07  3464   0.189E-02
   1 F= -.49257220E+03 E0= -.49257220E+03  d E =-.376944E-30
  in kB       1.64552     1.75220     1.70266     0.01277    -0.00253     0.04175
  largest force 10.3 meV/Å
point 8
DAV:  10    -0.492571638563E+03   -0.47636E-06   -0.69415E-07  3408   0.205E-02
   1 F= -.49257164E+03 E0= -.49257164E+03  d E =-.846081E-30
  in kB       1.73791     1.83878     1.84274    -0.02087    -0.01254     0.01342
  largest force 10.4 meV/Å
point 9
DAV:   9    -0.492571768596E+03   -0.91350E-06   -0.66001E-06  6144   0.275E-02
   1 F= -.49257177E+03 E0= -.49257177E+03  d E =-.821222E-30
  in kB       1.78470     1.83285     1.80415    -0.01876     0.02173     0.06479
  largest force 12.9 meV/Å
```

The last point's cell, positions and forces are:

```
  volume of cell :      729.88
      direct lattice vectors                 reciprocal lattice vectors
     6.015029411  0.000607732  0.002239967     0.166265708 -0.066831301 -0.023441876
     2.882109905  7.169159601  0.003062031    -0.000010407  0.139494775 -0.009899355
     2.869585598  1.201498312 16.927655169    -0.000021999 -0.000016390  0.059079820

 POSITION                                       TOTAL-FORCE (eV/Angst)
 -----------------------------------------------------------------------------------
      7.22387      6.88293     13.97737         0.000604      0.000687     -0.000473
      7.22120      4.14847      8.45933        -0.002176     -0.003232      0.003161
      1.10254      1.34204      2.81939         0.009089      0.009132     -0.000165
      1.18258      0.08444      0.11533        -0.006455     -0.009332      0.004195
      4.19308      5.49815     11.20403        -0.000064      0.001067     -0.001501
      4.21911      2.80061      5.71787        -0.000768      0.001557     -0.000064
      8.70507      4.64746     13.33815         0.000319     -0.001238      0.000052
      5.71175      5.01380      6.34957         0.000102      0.000704     -0.000028
      2.76788      3.63162      3.54737        -0.001223     -0.000130     -0.001103
      5.70910      3.30274     10.57674        -0.000139     -0.000023      0.000206
      5.62417      7.73233     11.89189         0.000451      0.000852     -0.000053
      5.71148      6.26773      2.35981         0.000547      0.000124     -0.001053
      5.73350      0.57625      5.15628        -0.000716     -0.001440      0.000815
      5.55959      2.11234     14.65618        -0.000144     -0.000040     -0.001164
      8.66698      6.38371      9.11591         0.000093      0.001844     -0.000506
      5.94024      5.88377     16.23122         0.000171     -0.000134     -0.000162
      2.70535      1.93542      7.83524         0.000424      0.000091      0.000192
      6.02766      2.70598      0.52316        -0.001153      0.004109     -0.002223
      4.53933      0.75662      1.34610         0.001080     -0.003276      0.000705
     10.25617      7.72388     15.62465        -0.000041     -0.001322     -0.000830
 -----------------------------------------------------------------------------------
    total drift:                               -0.004995     -0.016613      0.010355
```

The levels, in eV, are:

```
on the mesh  k = 0.4000 0.0000 0.5000  highest filled 1.9559  lowest empty 4.2890
on the mesh  k = 0.0000 0.0000 0.0000  highest filled 1.7593  lowest empty 4.0678
at an edge   k = 0.5000 0.0000 0.5000  highest filled 1.9786  lowest empty 4.2635
at an edge   k = 0.0000 0.0000 0.0000  highest filled 1.7596  lowest empty 4.0677
```

The gap is 4.0677 − 1.9786 = 2.0891 eV.

At a target of 0.75 GPa the points were:

```
point 1
DAV:  27    -0.492528307350E+03   -0.13997E-06   -0.34350E-06  4840   0.177E-02
   1 F= -.49252831E+03 E0= -.49252831E+03  d E =-.354019E-59
  in kB       5.99428     5.30340     5.05471     0.06619     0.28071     0.03877
  largest force 76.2 meV/Å
point 2
DAV:  12    -0.492524365451E+03   -0.72711E-06   -0.79936E-07  3864   0.220E-02
   1 F= -.49252437E+03 E0= -.49252437E+03  d E =-.468895E-44
  in kB       6.98629     6.38698     6.45789     0.00875     0.01850     0.05639
  largest force 28.4 meV/Å
point 3
DAV:  14    -0.492530191640E+03    0.83350E-07   -0.33949E-06  4880   0.211E-02
   1 F= -.49253019E+03 E0= -.49253019E+03  d E =-.132328E-30
  in kB       6.93291     6.46005     6.71163    -0.05079    -0.17412     0.05780
  largest force 52.3 meV/Å
point 4
DAV:  15    -0.492537159171E+03    0.59936E-06   -0.86820E-07  3744   0.164E-02
   1 F= -.49253716E+03 E0= -.49253716E+03  d E =-.170452E-20
  in kB       6.56955     6.18889     6.56562    -0.02733    -0.21585     0.06356
  largest force 53.8 meV/Å
point 5
DAV:  12    -0.492540358020E+03   -0.72976E-06   -0.86485E-06  6624   0.463E-02
   1 F= -.49254036E+03 E0= -.49254036E+03  d E =-.273250E-13
  in kB       5.76785     5.91657     6.04499    -0.00982     0.09166     0.06327
  largest force 57.0 meV/Å
point 6
DAV:  11    -0.492540953096E+03    0.37981E-06   -0.52866E-06  5624   0.315E-02
   1 F= -.49254095E+03 E0= -.49254095E+03  d E =-.498525E-12
  in kB       5.99397     6.05980     6.04137     0.02990     0.04151     0.05371
  largest force 17.9 meV/Å
point 7
DAV:  11    -0.492538794956E+03    0.71886E-08   -0.73337E-07  3448   0.203E-02
   1 F= -.49253879E+03 E0= -.49253879E+03  d E =-.369645E-12
  in kB       6.32018     6.25316     6.20536     0.03433    -0.01108     0.06603
  largest force 18.7 meV/Å
point 8
DAV:  10    -0.492538286947E+03   -0.74781E-06   -0.55462E-06  6040   0.272E-02
   1 F= -.49253829E+03 E0= -.49253829E+03  d E =-.261941E-12
  in kB       6.27941     6.28683     6.24297     0.00207     0.00250     0.05368
  largest force 12.4 meV/Å
point 9
DAV:  11    -0.492538997167E+03    0.50000E-06   -0.87490E-07  3600   0.182E-02
   1 F= -.49253900E+03 E0= -.49253900E+03  d E =-.114621E-12
  in kB       6.20340     6.22228     6.19472    -0.01358     0.01133     0.07189
  largest force 27.2 meV/Å
point 10
DAV:  11    -0.492538999399E+03   -0.45360E-06   -0.21582E-06  4136   0.190E-02
   1 F= -.49253900E+03 E0= -.49253900E+03  d E =-.165880E-12
  in kB       6.20443     6.23474     6.19179     0.01255     0.02352     0.06131
  largest force 29.1 meV/Å
point 11
DAV:  11    -0.492539270782E+03   -0.37818E-06   -0.24770E-06  4356   0.198E-02
   1 F= -.49253927E+03 E0= -.49253927E+03  d E =-.778842E-13
  in kB       6.12976     6.23222     6.14759     0.02725     0.05303     0.06640
  largest force 27.7 meV/Å
point 12
DAV:   9    -0.492538918528E+03   -0.29445E-06   -0.28078E-06  4472   0.372E-02
   1 F= -.49253892E+03 E0= -.49253892E+03  d E =-.166131E-12
  in kB       6.17672     6.22940     6.16470     0.00866     0.02020     0.05919
  largest force 8.4 meV/Å
```

The last point's cell, positions and forces are:

```
  volume of cell :      705.11
      direct lattice vectors                 reciprocal lattice vectors
     5.956483089  0.020404643  0.024520124     0.168223301 -0.069643844 -0.024395857
     2.880296148  6.967239387 -0.028382197    -0.000455114  0.143680324 -0.009007484
     2.913882037  1.076260075 17.020429249    -0.000243106  0.000339923  0.058773050

 POSITION                                       TOTAL-FORCE (eV/Angst)
 -----------------------------------------------------------------------------------
      7.05922      6.70483     14.05335         0.000801      0.000508      0.000247
      7.14656      4.01513      8.51173         0.000736      0.000617     -0.001020
      1.04051      1.20983      2.79391         0.007429      0.001943      0.000964
      1.82071      0.10093      0.13105        -0.007482      0.002476      0.002956
      4.13745      5.34733     11.22853         0.000044     -0.001493      0.000516
      4.17933      2.64531      5.75972        -0.000431     -0.001578      0.001171
      8.62843      4.54110     13.41410        -0.000036     -0.000351      0.000435
      5.67460      4.85125      6.39911         0.000520      0.000270      0.000369
      2.76391      3.45415      3.56341         0.001105      0.001008      0.000098
      5.66940      3.16408     10.61345        -0.000611     -0.000566      0.000844
      5.62044      7.54684     11.87876         0.000425     -0.000481      0.000608
      5.75339      5.95611      2.54535         0.001723     -0.001433     -0.000550
      5.74886      0.46383      5.22759         0.000979      0.000870     -0.002298
      5.58315      2.06310     14.51897         0.000236      0.000881      0.000085
      8.58618      6.22449      9.13758         0.000230      0.000074     -0.000067
      5.99057      5.78283     16.43938        -0.000816     -0.000631     -0.000699
      2.68983      1.80606      7.89537        -0.000155      0.000989     -0.000412
      6.02453      2.48799      0.43640         0.000208     -0.000561      0.000119
      4.43850      0.68868      1.40206        -0.001083     -0.000152     -0.000498
     10.12111      7.44960     15.67946        -0.003821     -0.002389     -0.002867
 -----------------------------------------------------------------------------------
    total drift:                               -0.001702      0.011751      0.015329
```

The levels, in eV, are:

```
on the mesh  k = 0.4000 0.0000 0.5000  highest filled 2.2951  lowest empty 4.6276
on the mesh  k = 0.0000 0.0000 0.0000  highest filled 2.0267  lowest empty 4.4104
at an edge   k = 0.5000 0.0000 0.5000  highest filled 2.3298  lowest empty 4.5942
at an edge   k = 0.0000 0.0000 0.0000  highest filled 2.0268  lowest empty 4.4104
```

The gap is 4.4104 − 2.3298 = 2.0806 eV.

At a target of 1.50 GPa the points were:

```
point 1
DAV:  23    -0.492351271047E+03   -0.15022E-06   -0.14402E-06  3560   0.202E-02
   1 F= -.49235127E+03 E0= -.49235127E+03  d E =-.127390E-26
  in kB      14.42232    13.13756    13.73093     0.21141     0.07159    -0.06714
  largest force 90.8 meV/Å
point 2
DAV:  13    -0.492356304635E+03    0.63139E-06   -0.33774E-06  4952   0.236E-02
   1 F= -.49235630E+03 E0= -.49235630E+03  d E =-.184945E-17
  in kB      14.03801    13.33497    13.62968    -0.06835     0.07031     0.04885
  largest force 26.2 meV/Å
point 3
DAV:  11    -0.492360673712E+03    0.22487E-06   -0.16559E-06  4440   0.229E-02
   1 F= -.49236067E+03 E0= -.49236067E+03  d E =-.837422E-13
  in kB      13.89035    13.49872    13.60794     0.05447    -0.04888     0.09294
  largest force 24.2 meV/Å
point 4
DAV:  11    -0.492361159920E+03   -0.53601E-06   -0.51370E-06  5824   0.259E-02
   1 F= -.49236116E+03 E0= -.49236116E+03  d E =-.652442E-12
  in kB      13.71867    13.72601    13.62766     0.02874     0.00132     0.09314
  largest force 20.7 meV/Å
point 5
DAV:  13    -0.492359843270E+03    0.18329E-06   -0.86575E-06  7112   0.261E-02
   1 F= -.49235984E+03 E0= -.49235984E+03  d E =-.229199E-12
  in kB      13.39884    13.63486    13.69133     0.00488     0.02462     0.03929
  largest force 22.4 meV/Å
point 6
DAV:  11    -0.492362608984E+03    0.22617E-06   -0.13651E-06  3792   0.205E-02
   1 F= -.49236261E+03 E0= -.49236261E+03  d E =-.863090E-12
  in kB      13.69583    13.65944    13.69082     0.03908     0.01211     0.06507
  largest force 18.3 meV/Å
point 7
DAV:  11    -0.492362217641E+03   -0.23772E-06   -0.36594E-06  4816   0.232E-02
   1 F= -.49236222E+03 E0= -.49236222E+03  d E =-.115267E-11
  in kB      13.66604    13.68046    13.61717     0.02814     0.03169     0.07623
  largest force 23.1 meV/Å
point 8
DAV:  11    -0.492362357263E+03   -0.99961E-07   -0.18745E-06  3824   0.225E-02
   1 F= -.49236236E+03 E0= -.49236236E+03  d E =-.107859E-11
  in kB      13.68522    13.66779    13.69096    -0.00044    -0.00865     0.06459
  largest force 16.5 meV/Å
point 9
DAV:   9    -0.492361699382E+03    0.34532E-07   -0.78864E-07  3480   0.185E-02
   1 F= -.49236170E+03 E0= -.49236170E+03  d E =-.192849E-11
  in kB      13.74643    13.66876    13.75366    -0.03833    -0.04826     0.08299
  largest force 16.8 meV/Å
```

The last point's cell, positions and forces are:

```
  volume of cell :      678.76
      direct lattice vectors                 reciprocal lattice vectors
     5.908603825  0.022641517  0.027035153     0.169630055 -0.070848245 -0.024881590
     2.859013344  6.857722024 -0.035487332    -0.000518431  0.145990784 -0.008960584
     2.896508237  1.040466983 16.784280404    -0.000274326  0.000422789  0.059600690

 POSITION                                       TOTAL-FORCE (eV/Angst)
 -----------------------------------------------------------------------------------
      6.98621      6.59185     13.85679         0.011118      0.010078      0.006955
      7.09738      3.93195      8.39222         0.000712      0.001453      0.000900
      1.02397      1.21111      2.75504         0.012333     -0.010971      0.002842
      1.80550      0.09341      0.12349        -0.013130      0.003451     -0.000357
      4.10669      5.25025     11.06452         0.001720      0.001508     -0.001141
      4.14682      2.59535      5.68730         0.000852      0.003215      0.000350
      8.55125      4.44760     13.24362        -0.001524     -0.000407      0.001686
      5.64350      4.79309      6.32010        -0.001436     -0.001595     -0.000620
      2.74550      3.42965      3.49969         0.000376     -0.000276     -0.000202
      5.64158      3.07475     10.46447        -0.000299     -0.001420      0.001230
      5.59253      7.44371     11.69792        -0.003639      0.001245     -0.005190
      5.71192      5.84242      2.53315        -0.001717      0.003838     -0.001229
      5.72048      0.42324      5.17569         0.003016     -0.002090     -0.001289
      5.54710      2.03552     14.28594        -0.011669      0.002282     -0.007103
      8.51063      6.13085      8.98575        -0.000715      0.000277     -0.000821
      5.95250      5.63912     16.22355        -0.003457     -0.000136     -0.000579
      2.66904      1.74401      7.81534        -0.000273     -0.000543      0.000686
      5.97576      2.47813      0.39802         0.000921      0.001096     -0.002775
      4.39993      0.68819      1.38729        -0.003946     -0.003512      0.000072
     10.05001      7.30047     15.43145         0.010757     -0.007492      0.006586
 -----------------------------------------------------------------------------------
    total drift:                                0.003154      0.005058      0.000937
```

The levels, in eV, are:

```
on the mesh  k = 0.4000 0.0000 0.5000  highest filled 2.6795  lowest empty 5.0022
on the mesh  k = 0.0000 0.5000 0.5000  highest filled 2.5500  lowest empty 4.7783
at an edge   k = 0.5000 0.0000 0.5000  highest filled 2.7165  lowest empty 4.9665
at an edge   k = 0.0000 0.0000 0.0000  highest filled 2.4043  lowest empty 4.7869
```

The gap is 4.7783 − 2.7165 = 2.0618 eV.

At a target of 2.00 GPa the points were:

```
point 1
DAV:  18    -0.492187313835E+03    0.70762E-06   -0.10320E-06  3672   0.180E-02
   1 F= -.49218731E+03 E0= -.49218731E+03  d E =-.455028E-42
  in kB      18.84968    17.57445    17.69054     0.14344     0.63852     0.08672
  largest force 115.6 meV/Å
point 2
DAV:  14    -0.492209998395E+03    0.10305E-06   -0.71576E-07  3544   0.186E-02
   1 F= -.49221000E+03 E0= -.49221000E+03  d E =-.462450E-26
  in kB      19.05840    18.43339    18.39966     0.00599     0.04644     0.03334
  largest force 26.9 meV/Å
point 3
DAV:  14    -0.492212963127E+03   -0.16494E-06   -0.64325E-06  5984   0.285E-02
   1 F= -.49221296E+03 E0= -.49221296E+03  d E =-.176712E-16
  in kB      19.02363    18.68410    18.95296    -0.02055    -0.27248     0.09461
  largest force 34.2 meV/Å
point 4
DAV:  15    -0.492203115415E+03    0.74696E-06   -0.63345E-07  3456   0.159E-02
   1 F= -.49220312E+03 E0= -.49220312E+03  d E =-.117937E-11
  in kB      18.63979    18.90565    19.11383     0.01037    -0.12051     0.04041
  largest force 32.2 meV/Å
point 5
DAV:  11    -0.492208810830E+03    0.78020E-06   -0.40570E-06  5440   0.286E-02
   1 F= -.49220881E+03 E0= -.49220881E+03  d E =-.143473E-11
  in kB      18.69760    18.74637    18.68289     0.00358     0.03541     0.05525
  largest force 18.6 meV/Å
point 6
DAV:   9    -0.492212619227E+03   -0.82032E-06   -0.85818E-06  7260   0.393E-02
   1 F= -.49221262E+03 E0= -.49221262E+03  d E =-.118772E-29
  in kB      18.66155    18.51164    18.53409     0.01150     0.04819     0.06019
  largest force 16.0 meV/Å
point 7
DAV:  10    -0.492210113507E+03   -0.47730E-06   -0.19554E-06  4296   0.212E-02
   1 F= -.49221011E+03 E0= -.49221011E+03  d E =-.186521E-11
  in kB      18.67563    18.66182    18.61160    -0.00583     0.02092     0.06307
  largest force 4.7 meV/Å
```

The last point's cell, positions and forces are:

```
  volume of cell :      664.58
      direct lattice vectors                 reciprocal lattice vectors
     5.878453052  0.025069652  0.027452091     0.170535458 -0.071523523 -0.025193507
     2.847652976  6.805224492 -0.043972744    -0.000586153  0.147134022 -0.008848989
     2.884096633  1.012708311 16.647474773    -0.000282765  0.000506585  0.060087341

 POSITION                                       TOTAL-FORCE (eV/Angst)
 -----------------------------------------------------------------------------------
      6.95132      6.53053     13.75108        -0.002529     -0.000605     -0.002073
      7.06569      3.89786      8.32564        -0.001735     -0.002284     -0.001185
      1.02415      1.20799      2.73062         0.004440     -0.000389     -0.001419
      1.78794      0.08467      0.11588        -0.003307     -0.001454     -0.000147
      4.08800      5.20024     10.96846        -0.001479      0.001216     -0.000796
      4.13054      2.57052      5.64199        -0.001646     -0.000241      0.001630
      8.49978      4.39408     13.13821         0.000974      0.002054     -0.000128
      5.62605      4.76420      6.26888        -0.000302      0.000552     -0.001410
      2.73597      3.41638      3.45915         0.001542     -0.000144     -0.000243
      5.61928      3.02658     10.37398         0.000646     -0.000159      0.001963
      5.57735      7.38649     11.59430         0.000279      0.000982     -0.001558
      5.68613      5.78113      2.51675         0.001160      0.000651      0.000438
      5.70231      0.40105      5.13986        -0.000231      0.000817      0.002217
      5.52060      2.01380     14.15040        -0.000453      0.000364      0.000211
      8.46816      6.08903      8.89441        -0.000401     -0.003231     -0.000266
      5.92297      5.55301     16.09523         0.001094      0.001417      0.000081
      2.65443      1.71544      7.76330         0.000146      0.000730      0.001745
      5.94199      2.46997      0.37564         0.001502      0.000107      0.000525
      4.37330      0.68424      1.37792         0.001041      0.001471      0.000344
     10.00499      7.21762     15.28338        -0.000740     -0.001855      0.000070
 -----------------------------------------------------------------------------------
    total drift:                               -0.008986     -0.003862     -0.000127
```

The levels, in eV, are:

```
on the mesh  k = 0.4000 0.0000 0.5000  highest filled 2.8953  lowest empty 5.2207
on the mesh  k = 0.0000 0.5000 0.5000  highest filled 2.7691  lowest empty 4.9637
at an edge   k = 0.5000 0.0000 0.5000  highest filled 2.9337  lowest empty 5.1841
at an edge   k = 0.0000 0.0000 0.0000  highest filled 2.6232  lowest empty 5.0062
```

The gap is 4.9637 − 2.9337 = 2.0300 eV.

Together, the points are:

| pressure (GPa) | volume (Å³/atom) | energy (meV/atom) | a, b, c (Å) | space group | gap (eV) | Ag–I (Å) | Au–I (Å) | In–I (Å) | Li–I (Å) |
| --- | --- | --- | --- | --- | --- | --- | --- | --- | --- |
| -0.305 | 38.590 | 1.49 | 6.1196, 7.9012, 17.4490 | P1 | 2.112 | 2.9109 | 2.5891 | 2.7501 | 2.7879 |
| 0.000 | 37.414 | 0.00 | 6.0771, 7.7922, 17.3046 | P1 | 2.096 | 2.9026 | 2.5859 | 2.7465 | 2.7699 |
| 0.306 | 36.494 | 0.62 | 6.0150, 7.7268, 17.2111 | P1 | 2.089 | 2.8955 | 2.5826 | 2.7430 | 2.7537 |
| 0.747 | 35.256 | 2.26 | 5.9566, 7.5392, 17.3016 | P1 | 2.081 | 2.8995 | 2.5845 | 2.7367 | 2.7318 |
| 1.504 | 33.938 | 11.12 | 5.9087, 7.4299, 17.0641 | P1 | 2.062 | 2.8870 | 2.5801 | 2.7287 | 2.7031 |
| 1.998 | 33.229 | 18.70 | 5.8786, 7.3771, 16.9258 | P1 | 2.030 | 2.8792 | 2.5776 | 2.7239 | 2.6872 |

By 0.31 GPa the crystal's lengths have changed by -0.83% on average, and its mean bond lengths by -0.25% for Ag–I, -0.13% for Au–I, -0.13% for In–I and -0.58% for Li–I. The columns of bonds follow the same pairs of atoms at every pressure, those that at rest are within 1.2 times an atom's nearest distance and under 1 Å longer than the sum of the covalent radii, or else under 1.1 times that sum, counting only a cation's distances to anions. No kind of bond shortens nearly as much as the cell, so the volume is lost largely by bending or from the spaces between the polyhedra.

The Birch–Murnaghan equation of third order is P = (3K/2)(x⁷ − x⁵)[1 + (3/4)(K′ − 4)(x² − 1)], with x = (V₀/V)^(1/3). With V₀ held at 37.414 Å³/atom, a fit to 3 points gives K = 11.1 GPa and K′ = 7.93. It returns the pressures -0.305 0.000 0.306 GPa, and misses none by more than 0.000. A single crystal under pressure has the same stress everywhere, so K should equal Reuss's bound from the elastic tensor, which is 11.2 GPa.

The parabola through the three points nearest to zero pressure gives the gap a slope of -37.1 meV/GPa. Against the logarithm of the volume the slope, which is the gap's deformation potential, is +0.38 eV.

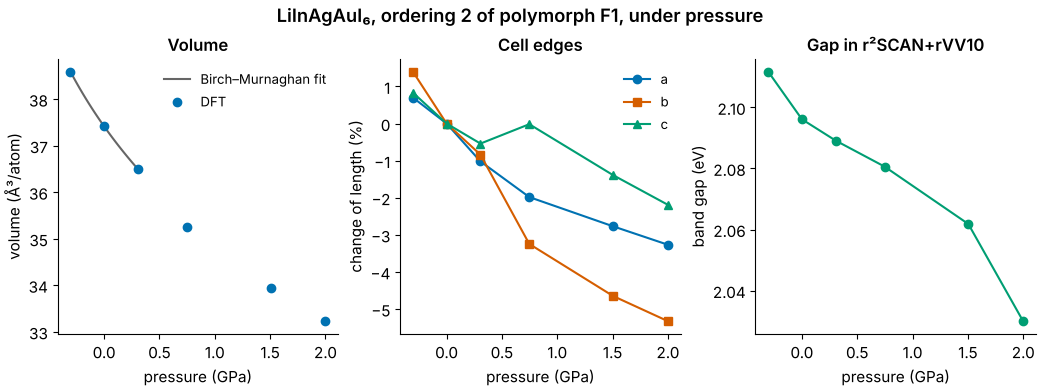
The volume of ordering 2 of polymorph F1 against pressure (left), and the change in its cell's edges (middle) and its gap in DFT (right). That is the conventional P1 cell of these runs, whose a, b and c at rest are 6.08, 7.79 and 17.30 Å. At 2.00 GPa the volume is 11.2% smaller than at rest.

### As a strained film

The (0 0 1) planes are the lattice's most widely spaced, with the normal (0.00, 0.00, 1.00), and are the one orientation tried for a film. That plane is stretched or squeezed equally in all directions, as a substrate would hold it, with a positive misfit for a stretch, while the atoms, the thickness and the tilt of the cell's third axis relax. The cell is bulk crystal, with no surface or interface.

At a misfit of -3.0% the points were:

```
point 1
DAV:  17    -0.492234914717E+03   -0.62298E-06   -0.36690E-07  3712   0.180E-02
   1 F= -.49223491E+03 E0= -.49223491E+03  d E =-.616783E-49
  in kB      22.97502    29.94172    13.52131    -0.79759    -1.18559     0.17366
  largest force 908.5 meV/Å
point 2
DAV:  17    -0.492497945676E+03   -0.36296E-06   -0.51431E-07  3368   0.151E-02
   1 F= -.49249795E+03 E0= -.49249795E+03  d E =-.976569E-38
  in kB       7.36654    10.50431     2.40010    -0.18954     0.35623     0.08104
  largest force 127.3 meV/Å
point 3
DAV:  14    -0.492520949717E+03    0.76395E-06   -0.16373E-06  4544   0.252E-02
   1 F= -.49252095E+03 E0= -.49252095E+03  d E =-.680477E-17
  in kB       2.70784     5.83556    -0.92996     0.09522    -0.17049     0.11941
  largest force 71.7 meV/Å
point 4
DAV:  13    -0.492525265253E+03    0.67738E-06   -0.22142E-06  4680   0.260E-02
   1 F= -.49252527E+03 E0= -.49252527E+03  d E =-.194731E-27
  in kB       0.58866     3.88761    -2.44125     0.62285     0.27629     0.03773
  largest force 100.2 meV/Å
point 5
DAV:  17    -0.492535361861E+03   -0.35456E-07   -0.22401E-06  4340   0.159E-02
   1 F= -.49253536E+03 E0= -.49253536E+03  d E =-.327010E-29
  in kB       0.36132     3.51221    -2.38164     0.62040     0.43913     0.13492
  largest force 113.3 meV/Å
point 6
DAV:  58    -0.492555390858E+03   -0.57360E-06   -0.65931E-07  2816   0.139E-02
   1 F= -.49255539E+03 E0= -.49255539E+03  d E =-.850150E-29
  in kB       1.50749     4.11154    -0.73202     0.54650     0.01273     0.17969
  largest force 85.1 meV/Å
point 7
DAV:  17    -0.492565692084E+03   -0.26574E-06   -0.34856E-06  4984   0.232E-02
   1 F= -.49256569E+03 E0= -.49256569E+03  d E =-.813095E-12
  in kB       0.92054     3.39147    -1.30989     1.12451     0.05176    -0.18897
  largest force 125.1 meV/Å
point 8
DAV:  17    -0.492573506305E+03   -0.79843E-07   -0.24883E-06  4824   0.210E-02
   1 F= -.49257351E+03 E0= -.49257351E+03  d E =-.972527E-14
  in kB       1.15187     2.65315    -1.62020     1.40821     0.29261    -0.50098
  largest force 117.3 meV/Å
point 9
DAV:  14    -0.492567020661E+03    0.95948E-06   -0.17559E-06  4304   0.284E-02
   1 F= -.49256702E+03 E0= -.49256702E+03  d E =-.272634E-13
  in kB       1.66958     3.43917    -1.14537     0.50273    -0.36035     0.09218
  largest force 194.9 meV/Å
point 10
DAV:  15    -0.492583007322E+03    0.67127E-06   -0.96618E-06  6640   0.349E-02
   1 F= -.49258301E+03 E0= -.49258301E+03  d E =-.248579E-13
  in kB       1.39723     2.75640    -1.43733     1.15632     0.04338    -0.15220
  largest force 57.0 meV/Å
point 11
DAV:  15    -0.492581648675E+03    0.22819E-06   -0.92131E-07  3540   0.188E-02
   1 F= -.49258165E+03 E0= -.49258165E+03  d E =-.427280E-13
  in kB       1.25021     2.75957    -1.48537     0.55851    -0.05494     0.34663
  largest force 78.9 meV/Å
point 12
DAV:  17    -0.492586598355E+03   -0.16189E-06   -0.60447E-07  3416   0.187E-02
   1 F= -.49258660E+03 E0= -.49258660E+03  d E =-.209216E-13
  in kB       1.47911     2.79598    -1.27253     0.85904    -0.09869     0.09397
  largest force 34.5 meV/Å
point 13
DAV:  11    -0.492586595075E+03    0.96220E-06   -0.16326E-06  4740   0.187E-02
   1 F= -.49258660E+03 E0= -.49258660E+03  d E =-.288775E-18
  in kB       1.37664     2.69416    -1.37878     0.86046    -0.10260     0.09709
  largest force 31.8 meV/Å
point 14
DAV:  13    -0.492587961287E+03   -0.86318E-06   -0.58319E-06  7755   0.219E-02
   1 F= -.49258796E+03 E0= -.49258796E+03  d E =-.440396E-15
  in kB       1.56048     2.59345    -1.23198     0.89714     0.01109     0.04919
  largest force 17.5 meV/Å
point 15
DAV:  11    -0.492588304495E+03   -0.14623E-06   -0.24693E-06  4650   0.137E-02
   1 F= -.49258830E+03 E0= -.49258830E+03  d E =-.173107E-13
  in kB       1.55902     2.60184    -1.23017     0.84631     0.01178     0.04655
  largest force 10.6 meV/Å
point 16
DAV:  11    -0.492586735618E+03   -0.56689E-06   -0.88704E-06  8235   0.187E-02
   1 F= -.49258674E+03 E0= -.49258674E+03  d E =-.750211E-31
  in kB       1.52161     2.57818    -1.28308     0.73417     0.01782     0.07210
  largest force 24.8 meV/Å
point 17
DAV:  11    -0.492588298047E+03   -0.95026E-06   -0.80524E-06  7755   0.230E-02
   1 F= -.49258830E+03 E0= -.49258830E+03  d E =-.135648E-12
  in kB       1.51493     2.58903    -1.27226     0.82106     0.01351     0.05331
  largest force 12.5 meV/Å
point 18
DAV:   9    -0.492588112999E+03   -0.47836E-07   -0.16509E-06  4440   0.158E-02
   1 F= -.49258811E+03 E0= -.49258811E+03  d E =-.177342E-12
  in kB       1.49456     2.61623    -1.27439     0.82051     0.01983     0.07568
  largest force 22.5 meV/Å
point 19
DAV:  10    -0.492588359679E+03   -0.12448E-06   -0.52655E-07  3630   0.102E-02
   1 F= -.49258836E+03 E0= -.49258836E+03  d E =-.248519E-12
  in kB       1.53026     2.61488    -1.25809     0.83901     0.01196     0.06920
  largest force 9.8 meV/Å
point 20
DAV:   8    -0.492588359154E+03   -0.31097E-06   -0.32280E-06  5220   0.147E-02
   1 F= -.49258836E+03 E0= -.49258836E+03  d E =-.242959E-12
  in kB       1.50857     2.61843    -1.26769     0.86271     0.02123     0.06678
  largest force 16.0 meV/Å
point 21
DAV:   8    -0.492588385237E+03   -0.25942E-07   -0.18675E-06  4845   0.130E-02
   1 F= -.49258839E+03 E0= -.49258839E+03  d E =-.411414E-12
  in kB       1.52503     2.61358    -1.24835     0.84575     0.00181     0.04809
  largest force 16.0 meV/Å
```

The last point's cell, positions and forces are:

```
  volume of cell :      730.67
      direct lattice vectors                 reciprocal lattice vectors
     5.894765299 -0.005686084  0.022371926     0.169664732 -0.068202993 -0.023314121
     2.816997471  7.013862953 -0.018071556     0.000171178  0.142483129 -0.008889819
     2.870195123  1.099141918 17.671955613    -0.000214613  0.000232047  0.056607257

 POSITION                                       TOTAL-FORCE (eV/Angst)
 -----------------------------------------------------------------------------------
      6.95292      6.76801     14.58309        -0.000801      0.003730     -0.001029
      7.02065      4.00376      8.82243         0.000803     -0.000674      0.000843
      1.00697      1.18815      2.90670         0.005836      0.012398     -0.008183
      1.80702      0.11081      0.14892        -0.002050     -0.006735      0.004044
      4.06114      5.39743     11.66707         0.000406     -0.001292      0.000571
      4.11144      2.64606      5.96812        -0.000520     -0.002387      0.000552
      8.52057      4.59026     13.88974        -0.000668      0.000399      0.000696
      5.59715      4.85488      6.63777        -0.000470     -0.000972      0.000136
      2.70843      3.44034      3.75120        -0.000296     -0.000660     -0.000102
      5.58980      3.21080     11.02913        -0.000347     -0.000606      0.000346
      5.52382      7.60333     12.36214        -0.000012     -0.000442      0.000826
      5.63868      5.97599      2.60284        -0.000162     -0.000537      0.000058
      5.67049      0.46347      5.38259        -0.000228     -0.000637     -0.000075
      5.50223      2.09769     15.14580         0.000252      0.001082      0.000665
      8.47244      6.22720      9.53868        -0.000003     -0.000510      0.000523
      5.91025      5.86638     17.02771        -0.000481      0.000345      0.000450
      2.65847      1.82269      8.14464        -0.000558     -0.000789      0.000217
      5.98107      2.47183      0.51636        -0.000561     -0.000455      0.000037
      4.39465      0.65398      1.44822         0.000154     -0.000881     -0.000220
      9.97688      7.53497     16.32349        -0.000293     -0.000376     -0.000356
 -----------------------------------------------------------------------------------
    total drift:                                0.007200      0.001439     -0.006082
```

The levels, in eV, are:

```
on the mesh  k = 0.4000 0.0000 0.5000  highest filled 1.9478  lowest empty 4.2976
on the mesh  k = 0.0000 0.0000 0.0000  highest filled 1.6944  lowest empty 4.0846
at an edge   k = 0.5000 0.0000 0.5000  highest filled 1.9781  lowest empty 4.2661
at an edge   k = 0.0000 0.0000 0.0000  highest filled 1.6945  lowest empty 4.0846
```

The gap is 4.0846 − 1.9781 = 2.1065 eV.

At a misfit of -1.5% the points were:

```
point 1
DAV:  22    -0.492504145954E+03   -0.82993E-06   -0.33493E-06  5028   0.166E-02
   1 F= -.49250415E+03 E0= -.49250415E+03  d E =-.398264E-15
  in kB       9.64528    12.73901     5.27017    -0.34990    -0.57213     0.10417
  largest force 419.5 meV/Å
point 2
DAV:  15    -0.492569986255E+03    0.10560E-06   -0.92434E-07  4056   0.219E-02
   1 F= -.49256999E+03 E0= -.49256999E+03  d E =-.138846E-14
  in kB       0.97502     2.43489    -0.79579     0.02580     0.04044     0.08956
  largest force 48.1 meV/Å
point 3
DAV:  15    -0.492570730853E+03    0.21611E-06   -0.10815E-06  3608   0.193E-02
   1 F= -.49257073E+03 E0= -.49257073E+03  d E =-.565747E-30
  in kB       0.03836     1.52895    -1.50231     0.15372     0.12579     0.04100
  largest force 22.2 meV/Å
point 4
DAV:  13    -0.492571275635E+03    0.42544E-06   -0.69937E-06  6768   0.337E-02
   1 F= -.49257128E+03 E0= -.49257128E+03  d E =-.896667E-28
  in kB      -0.10377     1.36561    -1.40969     0.22686     0.01268     0.07705
  largest force 19.5 meV/Å
point 5
DAV:  19    -0.492570854219E+03    0.25182E-07   -0.16649E-06  3880   0.174E-02
   1 F= -.49257085E+03 E0= -.49257085E+03  d E =-.251956E-27
  in kB      -0.50564     0.88832    -1.31216     0.45110    -0.04508     0.11952
  largest force 30.0 meV/Å
point 6
DAV:  19    -0.492571869733E+03    0.31806E-06   -0.59408E-07  3440   0.169E-02
   1 F= -.49257187E+03 E0= -.49257187E+03  d E =-.983165E-27
  in kB      -0.00508     1.49877    -1.14568     0.25794    -0.04747     0.08357
  largest force 23.3 meV/Å
point 7
DAV:  12    -0.492572124145E+03    0.35368E-07   -0.68956E-06  6816   0.271E-02
   1 F= -.49257212E+03 E0= -.49257212E+03  d E =-.537910E-27
  in kB      -0.15729     1.41052    -1.11272     0.25620    -0.12815     0.09760
  largest force 18.9 meV/Å
point 8
DAV:  11    -0.492572603884E+03   -0.68775E-06   -0.13504E-06  3792   0.226E-02
   1 F= -.49257260E+03 E0= -.49257260E+03  d E =-.279990E-27
  in kB      -0.24101     1.32737    -1.15444     0.32603     0.00258     0.07715
  largest force 21.4 meV/Å
point 9
DAV:  18    -0.492570771911E+03   -0.12051E-06   -0.15767E-06  4152   0.140E-02
   1 F= -.49257077E+03 E0= -.49257077E+03  d E =-.133733E-29
  in kB      -1.15074     0.59802    -1.51131     0.85190     0.57905    -0.07377
  largest force 86.1 meV/Å
point 10
DAV:  13    -0.492573252168E+03    0.81392E-06   -0.77682E-06  6340   0.346E-02
   1 F= -.49257325E+03 E0= -.49257325E+03  d E =-.304712E-27
  in kB      -0.47984     1.13579    -1.25117     0.41992     0.10073     0.04826
  largest force 19.6 meV/Å
```

The last point's cell, positions and forces are:

```
  volume of cell :      737.74
      direct lattice vectors                 reciprocal lattice vectors
     5.985907567 -0.005771575  0.009969437     0.167033012 -0.067082628 -0.023205227
     2.860571834  7.122328765  0.001094531     0.000151276  0.140344230 -0.009581254
     2.876767359  1.178071881 17.301574320    -0.000096257  0.000029776  0.057812186

 POSITION                                       TOTAL-FORCE (eV/Angst)
 -----------------------------------------------------------------------------------
      7.15733      6.86620     14.28766        -0.019124     -0.002797      0.003474
      7.17629      4.09979      8.64587        -0.010492      0.006070      0.000190
      1.05186      1.29574      2.86966         0.010690     -0.009794      0.000186
      1.36675      0.09389      0.15709         0.007119      0.003539     -0.005320
      4.15892      5.47498     11.44961         0.001776      0.000488     -0.000532
      4.18802      2.74732      5.83504         0.003310      0.000093      0.003455
      8.66135      4.64084     13.61837         0.002049     -0.000187     -0.001112
      5.68358      4.95327      6.49569         0.000774     -0.003533     -0.000588
      2.75457      3.55974      3.64315         0.002132     -0.000635      0.000746
      5.67925      3.28405     10.80751         0.000840      0.001489     -0.000638
      5.59908      7.69931     12.15020         0.000720     -0.001915      0.001016
      5.70161      6.18681      2.46072         0.001933     -0.000486     -0.002861
      5.72182      0.53745      5.26332         0.000471     -0.000450     -0.000159
      5.54594      2.12440     14.95253         0.003429     -0.005160      0.007603
      8.62469      6.33342      9.34205         0.002939      0.000379      0.001616
      5.93402      5.89682     16.61344         0.000591      0.002325     -0.004991
      2.70090      1.89927      7.98104         0.000851      0.000899      0.000019
      6.01561      2.64111      0.52744        -0.001243     -0.001435      0.004243
      4.51726      0.70420      1.36221        -0.003928      0.005160     -0.001203
     10.16329      7.66737     15.98583        -0.004835      0.005952     -0.005142
 -----------------------------------------------------------------------------------
    total drift:                               -0.028830     -0.000824      0.009069
```

The levels, in eV, are:

```
on the mesh  k = 0.4000 0.0000 0.5000  highest filled 1.8677  lowest empty 4.1965
on the mesh  k = 0.0000 0.0000 0.0000  highest filled 1.6466  lowest empty 3.9785
at an edge   k = 0.5000 0.0000 0.5000  highest filled 1.8966  lowest empty 4.1702
at an edge   k = 0.0000 0.0000 0.0000  highest filled 1.6464  lowest empty 3.9785
```

The gap is 3.9785 − 1.8966 = 2.0819 eV.

At a misfit of +1.5% the points were:

```
point 1
DAV:  19    -0.492566703675E+03   -0.82595E-06   -0.11963E-06  3824   0.187E-02
   1 F= -.49256670E+03 E0= -.49256670E+03  d E =-.370703E-25
  in kB      -3.07261    -4.07007    -1.62011    -0.05913    -0.06268     0.09230
  largest force 19.2 meV/Å
point 2
DAV:  12    -0.492566991998E+03   -0.73395E-06   -0.25608E-06  4288   0.312E-02
   1 F= -.49256699E+03 E0= -.49256699E+03  d E =-.416904E-18
  in kB      -2.38827    -3.35462    -0.48151    -0.01756    -0.03658     0.08278
  largest force 35.5 meV/Å
point 3
DAV:  12    -0.492567012690E+03    0.52378E-06   -0.10461E-06  3816   0.214E-02
   1 F= -.49256701E+03 E0= -.49256701E+03  d E =-.246443E-15
  in kB      -2.48428    -3.44517    -0.78754    -0.04939    -0.06061     0.09714
  largest force 13.8 meV/Å
point 4
DAV:  11    -0.492567170093E+03    0.45071E-07   -0.10703E-06  3328   0.197E-02
   1 F= -.49256717E+03 E0= -.49256717E+03  d E =-.136283E-15
  in kB      -2.67370    -3.59832    -0.95818    -0.01060     0.00585     0.08799
  largest force 18.6 meV/Å
point 5
DAV:  12    -0.492566917154E+03   -0.16884E-06   -0.18299E-06  4240   0.204E-02
   1 F= -.49256692E+03 E0= -.49256692E+03  d E =-.137674E-15
  in kB      -2.75505    -3.60551    -1.07953     0.03812     0.06037     0.03530
  largest force 31.7 meV/Å
point 6
DAV:  11    -0.492567239879E+03    0.10516E-06   -0.10588E-06  3856   0.202E-02
   1 F= -.49256724E+03 E0= -.49256724E+03  d E =-.380412E-15
  in kB      -2.70894    -3.57609    -1.07811     0.02165     0.02091     0.04340
  largest force 6.2 meV/Å
point 7
DAV:  11    -0.492567193535E+03    0.32703E-06   -0.83188E-07  3360   0.196E-02
   1 F= -.49256719E+03 E0= -.49256719E+03  d E =-.622722E-15
  in kB      -2.74781    -3.54455    -1.09668     0.02699     0.00340     0.04511
  largest force 15.8 meV/Å
point 8
DAV:  10    -0.492567228287E+03   -0.23953E-06   -0.90449E-07  3312   0.209E-02
   1 F= -.49256723E+03 E0= -.49256723E+03  d E =-.533216E-15
  in kB      -2.76903    -3.60837    -1.17991     0.01418     0.00140     0.05694
  largest force 23.2 meV/Å
point 9
DAV:   9    -0.492567149198E+03    0.84215E-06   -0.11739E-06  3192   0.194E-02
   1 F= -.49256715E+03 E0= -.49256715E+03  d E =-.516791E-15
  in kB      -2.76444    -3.57341    -1.18584    -0.00751     0.02072     0.06742
  largest force 26.9 meV/Å
point 10
DAV:  10    -0.492567025554E+03    0.38105E-06   -0.37020E-06  4312   0.263E-02
   1 F= -.49256703E+03 E0= -.49256703E+03  d E =-.184546E-14
  in kB      -2.85093    -3.59327    -1.26123     0.02683    -0.01276     0.06276
  largest force 12.7 meV/Å
```

The last point's cell, positions and forces are:

```
  volume of cell :      759.81
      direct lattice vectors                 reciprocal lattice vectors
     6.168214352 -0.005951982 -0.002073415     0.162050540 -0.065200041 -0.023857012
     2.947674249  7.339252532 -0.035518342     0.000128258  0.136157146 -0.009298256
     2.928709407  1.142541099 16.770969358     0.000020306  0.000280299  0.059604204

 POSITION                                       TOTAL-FORCE (eV/Angst)
 -----------------------------------------------------------------------------------
      7.42814      6.93250     13.81856         0.003322      0.000135     -0.003609
      7.41680      4.20156      8.35460        -0.002502      0.007312     -0.002376
      1.10988      1.38338      2.79638         0.008112     -0.008754     -0.004261
      1.08158      0.10299      0.09297        -0.005106     -0.003668     -0.004721
      4.31023      5.55531     11.07995         0.003110     -0.006493     -0.001124
      4.32287      2.84039      5.64669        -0.002108      0.005158      0.004945
      8.95206      4.69230     13.19531         0.000359     -0.001805      0.001806
      5.84943      5.04560      6.24643        -0.000148      0.001639     -0.001225
      2.83675      3.66052      3.49296         0.000290      0.001585     -0.001352
      5.84590      3.36406     10.46489         0.001252     -0.001283      0.001307
      5.76234      7.78610     11.75844        -0.000228     -0.000268      0.000470
      5.82478      6.51258      2.23787        -0.001898      0.002555      0.001936
      5.84515      0.60822      5.10098        -0.001763     -0.001618      0.003623
      5.70293      1.99817     14.57251         0.001113     -0.001804      0.002001
      8.91608      6.43534      8.99768        -0.000758      0.000328      0.000117
      6.05472      5.95451     16.04524         0.002154     -0.003461      0.001480
      2.77917      1.98179      7.75077        -0.000827      0.000847      0.001942
      6.15849      2.76093      0.51852         0.000751      0.004917     -0.003053
      4.65158      0.81360      1.32839        -0.001923     -0.006553      0.003387
     10.51573      7.79491     15.45318        -0.003200      0.011230     -0.001293
 -----------------------------------------------------------------------------------
    total drift:                                0.001806      0.004455      0.001232
```

The levels, in eV, are:

```
on the mesh  k = 0.4000 0.0000 0.5000  highest filled 1.5767  lowest empty 3.9326
on the mesh  k = 0.0000 0.0000 0.0000  highest filled 1.3918  lowest empty 3.7048
at an edge   k = 0.5000 0.0000 0.5000  highest filled 1.5962  lowest empty 3.9094
at an edge   k = 0.0000 0.0000 0.0000  highest filled 1.3918  lowest empty 3.7048
```

The gap is 3.7048 − 1.5962 = 2.1086 eV.

At a misfit of +3.0% the points were:

```
point 1
DAV:  34    -0.492522873666E+03   -0.25878E-06   -0.29840E-06  4880   0.175E-02
   1 F= -.49252287E+03 E0= -.49252287E+03  d E =-.373219E-21
  in kB      -3.45192    -4.92480    -0.43555    -0.06026    -0.14443     0.10753
  largest force 31.2 meV/Å
point 2
DAV:  11    -0.492523259779E+03    0.19816E-06   -0.17366E-06  4424   0.228E-02
   1 F= -.49252326E+03 E0= -.49252326E+03  d E =-.286210E-20
  in kB      -4.24954    -5.43203    -1.19109    -0.04131    -0.01662     0.07773
  largest force 20.5 meV/Å
point 3
DAV:  11    -0.492523619337E+03    0.27527E-06   -0.45958E-06  5400   0.242E-02
   1 F= -.49252362E+03 E0= -.49252362E+03  d E =-.115670E-16
  in kB      -4.35293    -5.51647    -1.34392    -0.04158     0.03685     0.04620
  largest force 10.4 meV/Å
point 4
DAV:  18    -0.492523205674E+03    0.20564E-06   -0.10107E-06  3224   0.189E-02
   1 F= -.49252321E+03 E0= -.49252321E+03  d E =-.363234E-12
  in kB      -4.14772    -5.23392    -1.09141    -0.00181     0.06530     0.02330
  largest force 43.9 meV/Å
point 5
DAV:  17    -0.492523873789E+03   -0.31760E-07   -0.81030E-06  5792   0.309E-02
   1 F= -.49252387E+03 E0= -.49252387E+03  d E =-.687115E-28
  in kB      -4.15348    -5.32113    -1.14896    -0.01590     0.02186     0.06624
  largest force 15.7 meV/Å
point 6
DAV:  10    -0.492523917956E+03    0.26819E-07   -0.13751E-06  3888   0.243E-02
   1 F= -.49252392E+03 E0= -.49252392E+03  d E =-.101576E-27
  in kB      -4.30827    -5.46013    -1.31800     0.02750     0.01251     0.07696
  largest force 11.9 meV/Å
point 7
DAV:  10    -0.492524050499E+03   -0.43379E-06   -0.35091E-06  4632   0.338E-02
   1 F= -.49252405E+03 E0= -.49252405E+03  d E =-.377147E-27
  in kB      -4.27849    -5.48809    -1.29400     0.00383     0.00699     0.06284
  largest force 7.2 meV/Å
```

The last point's cell, positions and forces are:

```
  volume of cell :      771.43
      direct lattice vectors                 reciprocal lattice vectors
     6.259371798 -0.006039791  0.000485726     0.159700223 -0.064386403 -0.024607924
     2.991201735  7.447695002 -0.074557737     0.000130101  0.134130333 -0.008705107
     2.978596285  1.069971599 16.530889554    -0.000004106  0.000606847  0.060454274

 POSITION                                       TOTAL-FORCE (eV/Angst)
 -----------------------------------------------------------------------------------
      7.54995      6.92543     13.57838        -0.004972      0.005166     -0.001099
      7.54362      4.22681      8.21200        -0.003772     -0.004064     -0.000921
      1.13845      1.41297      2.75476        -0.001610     -0.002203      0.000675
      1.04327      0.10404      0.08326         0.002630      0.002498      0.000323
      4.39014      5.56518     10.88994        -0.000983     -0.000189     -0.001082
      4.39428      2.86629      5.56133         0.001528     -0.002091      0.000300
      9.10818      4.69303     12.99365         0.000593      0.000677      0.000410
      5.94189      5.06828      6.12521         0.000913      0.000277      0.000275
      2.88631      3.68554      3.42239         0.000702     -0.000160      0.000284
      5.94514      3.37913     10.30190         0.000658     -0.000032      0.000225
      5.85272      7.79668     11.55067         0.000135      0.000605     -0.000144
      5.90505      6.65883      2.15853         0.000671     -0.000441      0.000568
      5.92506      0.63209      5.03881         0.000734      0.000240     -0.000038
      5.79280      1.88675     14.36993         0.000760      0.001260      0.000275
      9.07041      6.45412      8.82586         0.000413     -0.000078      0.000188
      6.13002      5.96937     15.79343         0.000745     -0.000450      0.000266
      2.83092      2.00467      7.65068         0.000448      0.000090     -0.000289
      6.23224      2.78522      0.50242         0.000223      0.000224      0.000502
      4.71737      0.84029      1.31203         0.000296      0.000299     -0.001116
     10.67501      7.80866     15.19936        -0.000113     -0.001630      0.000400
 -----------------------------------------------------------------------------------
    total drift:                               -0.010678      0.003241     -0.005264
```

The levels, in eV, are:

```
on the mesh  k = 0.4000 0.0000 0.5000  highest filled 1.4365  lowest empty 3.8013
on the mesh  k = 0.0000 0.0000 0.0000  highest filled 1.2475  lowest empty 3.5691
at an edge   k = 0.5000 0.0000 0.5000  highest filled 1.4553  lowest empty 3.7779
at an edge   k = 0.0000 0.0000 0.0000  highest filled 1.2477  lowest empty 3.5690
```

The gap is 3.5690 − 1.4553 = 2.1137 eV.

The stress that the unstrained cell keeps does work on any strain, which would favour one sign. So the strain energy is the energy less V₀ σ₀:ε, where ε is the whole strain of the relaxed cell. Together, the points are:

| misfit (%) | energy (meV/atom) | strain energy (meV/atom) | from the elastic tensor (meV/atom) | mean tension in the plane (GPa) | strain along the normal (%) | space group | gap (eV) |
| --- | --- | --- | --- | --- | --- | --- | --- |
| -3.0 | -0.21 | -0.02 | 2.94 | -0.331 | 3.78 | P1 | 2.107 |
| -1.5 | 0.55 | 0.67 | 0.74 | -0.156 | 1.62 | P1 | 2.082 |
| 0.0 | 0.00 | 0.00 | 0.00 | 0.000 | 0.00 | P1 | 2.096 |
| 1.5 | 0.86 | 0.72 | 0.74 | 0.201 | -1.44 | P1 | 2.109 |
| 3.0 | 3.01 | 2.73 | 2.94 | 0.369 | -2.82 | P1 | 2.114 |

The elastic tensor gives this plane a biaxial modulus M of 14.0 GPa, an energy of M e² per volume, and a strain along the normal of -1.02 e. The strain energies depart from that as the response stops being linear.

A strain can split a band edge or change which band it is, so the gap's slope is given for each side, from the unstrained point and the nearest other. For each 1% by which the misfit rises it is +9 ± 13 meV when squeezed and +8 ± 2 meV when stretched. The error bar is the change when the further point is used instead.

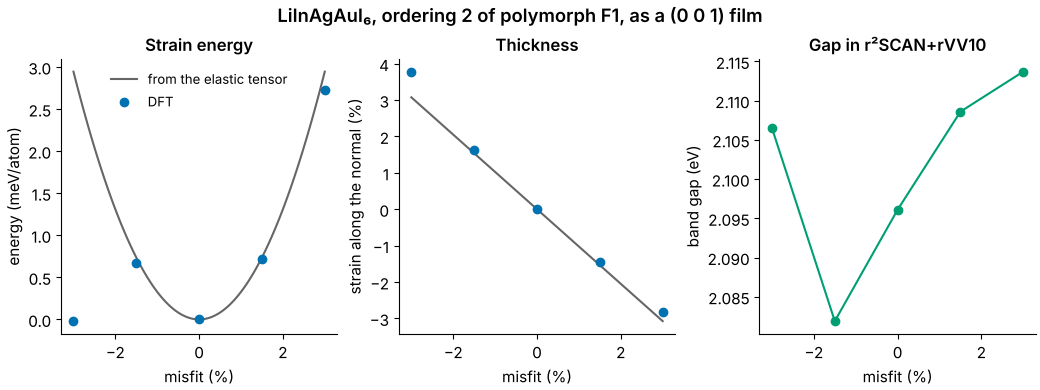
The strain energy of ordering 2 of polymorph F1 when its (0 0 1) plane is stretched or squeezed equally in all directions (left), and its strain along the normal (middle) and its gap in DFT (right). The grey lines are what the elastic tensor predicts.

Between 0.31 and 0.75 GPa an atom of Ag moves by 0.65 Å, so the structure has rearranged, and any fits, slopes and changes of lengths use only the points before that.

At a misfit of -3% the energy rises by -0.2 meV per atom, before the work of the stress at rest is taken off, but the mean stress does 2.1 of work, so the atoms or electrons may have changed their state.

### The polymorph's average

This polymorph has several orderings. The values are means over 2 of them, weighted by their shares at 300 K: ordering 1, F1-1, 20 atoms in P1, standing for 69% of the weight; ordering 2, S9, 20 atoms in P1, standing for 29% of the weight. Those shares are scaled to add to one, so the other orderings are not covered, and a mean's error bar is the same mean of their bars.

| ordering | share | K (GPa) | K′ | gap's slope (meV/GPa) | deformation potential (eV) |
| --- | --- | --- | --- | --- | --- |
| 1 | 0.695 | 12.0 | 7.73 | -25.0 | 0.30 |
| 2 | 0.288 | 11.1 | 7.93 | -37.1 | 0.38 |
| mean |  | 11.8 | 7.79 | -28.5 | 0.32 |
| spread |  | 0.4 | 0.09 | 5.5 | 0.04 |

### How far to trust it

The error bars are those of the fits, and leave out the functional's error and the effect of temperature. These runs follow this polymorph alone, in its own cell and symmetry, so they would miss most transitions. These gaps are those of r²SCAN+rVV10, which are usually too small, so their changes mean more than their sizes.

## Ideal strength of LiInAgAuI6, polymorph F1

The ideal strength is the highest stress that a perfect crystal bears before it gives way. A real one fails at its flaws far sooner, but the ideal strength sets the limit, and shows which bonds go first and whether shear or tension is the easier way to fail.

This polymorph has several orderings, and the values are for one of them: ordering 1, F1-1, 20 atoms in P1, standing for 69% of the weight at 300 K.

The settings and the unstrained structure are those of the elastic constants: VASP with plane waves up to 600 eV and r²SCAN+rVV10, in a cell of 20 atoms with a 5×4×2 k-mesh. There is no spin polarisation or spin–orbit coupling. A load is applied in steps, each to the last one's relaxed cell. One strain is imposed, and the other five and the atoms relax until those stresses match the unstrained cell's, to forces under 10 meV/Å, or 20 after eight points. A relaxation starts from a guess in the open learned potential PET-OMat, where that stays near the start. That guess could break a bond too soon, so where the stress falls by over 3% straight after its highest, the step is done again without it. A load ends once its stress has fallen by about 2% from its highest, or after twelve steps, or at a step that doesn't settle. So only the first peak is found, which may be a slip or a change of structure rather than a fracture. The first pull is across the most widely spaced planes. The shear slides the most widely spaced planes along their shortest repeat, in one sense only. The cell keeps whatever symmetry the load leaves it, so a weaker way of failing that breaks that symmetry, or needs a larger cell, would be missed. The numbers of k-points and of points in the Fourier grids stay as they were, so along a stretch the k-mesh gets finer and the grids coarser.

For each point the listings have VASP's last cycle, its energy in eV and its stress, and then the largest force. The stress is in kbar, in the order xx, yy, zz, xy, yz, zx, and is positive in compression. In the tables it is multiplied by −0.1 and resolved on the load. It is the true stress, and the strain is the engineering one. Normal stresses first have the finite basis's offset taken off, which is 0.083 GPa, with tension positive, times the unstrained volume over the cell's own. The unstrained cell keeps a stress of 0.011 0.014 0.010 -0.002 -0.001 0.000 GPa, with tension positive and in the order xx, yy, zz, yz, xz, xy. Indices are the conventional cell's, and Cartesian directions refer to the frame that has x along a and y in the plane of a and b. The unstrained cell's last point was:

```
DAV:  14    -0.492612434191E+03   -0.13570E-08   -0.15431E-08  2865   0.201E-03
   1 F= -.49261243E+03 E0= -.49261243E+03  d E =-.830818E-21
  in kB      -0.93791    -0.96460    -0.92709     0.00255     0.01508     0.00906
```

Gaps are followed on the k-mesh alone, whose points are in the calculated cell's reciprocal vectors, so the true one may be smaller.

The levels, in eV, are:

```
on the mesh  k = 0.4000 0.0000 0.5000  highest filled 1.8301  lowest empty 4.1690
on the mesh  k = 0.0000 0.0000 0.0000  highest filled 1.5701  lowest empty 3.9525
```

The gap is 3.9525 − 1.8301 = 2.1224 eV.

### The pull across (0 0 1)

In Cartesian axes the pull is along (0.00, 0.00, 1.00). Each step adds a strain of 3% to the last cell. Step 9, where the stress falls, started without a guess.

Step 1:

```
point 1
DAV:  22    -0.492594962215E+03    0.45392E-06   -0.25998E-06  4456   0.160E-02
   1 F= -.49259496E+03 E0= -.49259496E+03  d E =-.726746E-29
  in kB      -1.09048    -1.20656    -0.89154     0.00044     0.00129    -0.01385
  largest force 101.5 meV/Å
point 2
DAV:  18    -0.492593294932E+03    0.82175E-07   -0.57098E-06  5840   0.259E-02
   1 F= -.49259329E+03 E0= -.49259329E+03  d E =-.158779E-28
  in kB      -0.13375    -0.09269     0.09467     0.04872     0.14300     0.02409
  largest force 132.5 meV/Å
point 3
DAV:  16    -0.492596243747E+03    0.56437E-06   -0.87077E-07  3384   0.185E-02
   1 F= -.49259624E+03 E0= -.49259624E+03  d E =-.689439E-24
  in kB      -0.74542    -0.73998    -0.58429    -0.02775     0.03569     0.03799
  largest force 37.3 meV/Å
point 4
DAV:  12    -0.492596630114E+03    0.59495E-06   -0.27314E-06  4968   0.219E-02
   1 F= -.49259663E+03 E0= -.49259663E+03  d E =-.142258E-23
  in kB      -0.88415    -0.90017    -0.80661     0.00434     0.03252     0.02615
  largest force 25.2 meV/Å
point 5
DAV:  11    -0.492597010332E+03    0.46384E-08   -0.16394E-06  3904   0.205E-02
   1 F= -.49259701E+03 E0= -.49259701E+03  d E =-.360717E-22
  in kB      -0.90708    -0.93868    -0.82175     0.01388     0.02948     0.01293
  largest force 8.6 meV/Å
point 6
DAV:  13    -0.492596610975E+03   -0.29217E-06   -0.30511E-06  4952   0.200E-02
   1 F= -.49259661E+03 E0= -.49259661E+03  d E =-.669189E-21
  in kB      -0.97930    -1.00612    -0.83178    -0.00413    -0.01545    -0.00482
  largest force 10.3 meV/Å
point 7
DAV:  12    -0.492597033362E+03   -0.24775E-07   -0.18433E-06  4072   0.237E-02
   1 F= -.49259703E+03 E0= -.49259703E+03  d E =-.164385E-21
  in kB      -0.91953    -0.93934    -0.82648     0.01604     0.02075     0.01192
  largest force 15.5 meV/Å
point 8
DAV:   9    -0.492597004197E+03   -0.38783E-06   -0.17251E-06  4324   0.229E-02
   1 F= -.49259700E+03 E0= -.49259700E+03  d E =-.167384E-21
  in kB      -0.90678    -0.94612    -0.81170     0.00422     0.01107     0.01589
  largest force 16.8 meV/Å
point 9
DAV:   9    -0.492597036024E+03    0.50340E-06   -0.39049E-06  5104   0.271E-02
   1 F= -.49259704E+03 E0= -.49259704E+03  d E =-.217269E-21
  in kB      -0.93845    -0.95688    -0.82324     0.00001     0.01473     0.00450
  largest force 3.7 meV/Å
```

The last point's cell, positions and forces are:

```
  volume of cell :      740.31
      direct lattice vectors                 reciprocal lattice vectors
     5.458369158 -0.005774614  0.017869782     0.183216689 -0.063577795 -0.024144750
     2.647043912  7.600579223  0.072668174     0.000168353  0.131595368 -0.008898748
     2.771040287  1.203985386 17.857053104    -0.000184032 -0.000471896  0.056060656

 POSITION                                       TOTAL-FORCE (eV/Angst)
 -----------------------------------------------------------------------------------
      2.66414      0.77905      1.36825         0.000008     -0.000843      0.000937
      2.60617      3.90774      7.24603        -0.001781      0.003209      0.000352
      8.17638      5.33242     10.48862         0.002813     -0.000203     -0.001384
      8.04278      6.50224     13.20419        -0.000796     -0.000357      0.000998
      5.35395      8.07568     16.37664        -0.002020     -0.001011      0.000618
      5.35534      2.34612      4.27912        -0.001194      0.000447     -0.000475
      6.63412      6.05897      0.75571         0.000600      0.000012      0.000128
      6.81355      7.93072     10.98876         0.000088      0.000667      0.000691
      3.72948      6.39721      7.88452         0.000444      0.000141     -0.000413
      6.73195      5.80162     15.68849         0.000121     -0.000211      0.000811
      4.06532      2.77207     16.97118         0.000676      0.000056      0.000451
      3.95381      1.58849      6.51953         0.000362      0.000237     -0.000115
      6.95609      2.80656      9.62509         0.000779      0.000612      0.000379
      3.93751      3.12786      2.05953         0.000397      0.000126     -0.000134
      6.77288      1.27576     14.09274        -0.000166     -0.000868      0.000073
      3.92580      7.65835      3.71138         0.000161      0.000343      0.000288
      3.98337      4.01751     12.85000         0.000066      0.000136     -0.000299
      6.68720      4.64589      4.97041         0.000451      0.000114      0.000079
      5.31909      4.71225      9.02132        -0.002357     -0.001451     -0.001897
      5.39630      5.91679     11.79513         0.001351     -0.001155     -0.001090
 -----------------------------------------------------------------------------------
    total drift:                               -0.009488     -0.009186     -0.000792
```

The levels, in eV, are:

```
on the mesh  k = 0.4000 0.0000 0.5000  highest filled 1.7757  lowest empty 4.1372
on the mesh  k = 0.0000 0.0000 0.0000  highest filled 1.5678  lowest empty 3.9414
```

The gap is 3.9414 − 1.7757 = 2.1657 eV.

Step 2:

```
point 1
DAV:  23    -0.492586734379E+03    0.31241E-06   -0.50532E-07  3472   0.139E-02
   1 F= -.49258673E+03 E0= -.49258673E+03  d E =-.928886E-47
  in kB      -1.15666    -0.95665    -2.35562    -0.01468    -0.04884    -0.01460
  largest force 12.8 meV/Å
point 2
DAV:  10    -0.492587238171E+03   -0.57635E-06   -0.13602E-06  3896   0.222E-02
   1 F= -.49258724E+03 E0= -.49258724E+03  d E =-.453795E-39
  in kB      -0.94779    -0.72661    -2.27344    -0.00139     0.04782     0.00960
  largest force 14.0 meV/Å
point 3
DAV:   9    -0.492587513606E+03   -0.67444E-06   -0.59866E-06  5852   0.343E-02
   1 F= -.49258751E+03 E0= -.49258751E+03  d E =-.126008E-31
  in kB      -0.83359    -0.76151    -2.19924     0.01309     0.05918     0.03163
  largest force 12.1 meV/Å
point 4
DAV:  10    -0.492587577602E+03    0.72055E-06   -0.37338E-06  5104   0.264E-02
   1 F= -.49258758E+03 E0= -.49258758E+03  d E =-.435186E-27
  in kB      -0.86165    -0.98652    -2.20667     0.01712     0.02285     0.01072
  largest force 8.6 meV/Å
```

The last point's cell, positions and forces are:

```
  volume of cell :      742.73
      direct lattice vectors                 reciprocal lattice vectors
     5.275083100 -0.009846090  0.017444179     0.189531434 -0.063089873 -0.023804563
     2.552726191  7.658619176  0.026908481     0.000269451  0.130509495 -0.007817422
     2.673767752  1.095699040 18.384522795    -0.000180232 -0.000131157  0.054427608

 POSITION                                       TOTAL-FORCE (eV/Angst)
 -----------------------------------------------------------------------------------
      2.58539      0.77887      1.40293        -0.005607      0.001017     -0.001856
      2.51898      3.89272      7.44425         0.006061     -0.005983      0.001155
      7.85892      5.30152     10.76521        -0.001843      0.001866      0.000981
      7.78787      6.46016     13.55166        -0.004918     -0.003085     -0.000592
      5.17336      8.02477     16.81040         0.001276     -0.001064      0.000324
      5.17938      2.33794      4.39453         0.000685      0.003340     -0.001033
      6.40309      6.09129      0.68125         0.000127      0.000505      0.000585
      6.57460      7.91877     11.32859        -0.000036     -0.000219     -0.000025
      3.58078      6.41290      8.13745         0.001097      0.001991     -0.000622
      6.50358      5.74039     16.05940        -0.000113     -0.000318     -0.000319
      3.93585      2.67828     17.49213         0.000853      0.000770      0.001631
      3.81216      1.55559      6.65201         0.001236      0.001980      0.000386
      6.73202      2.74912      9.84379         0.000519      0.000208     -0.000649
      3.80290      3.14770      2.15367         0.000427     -0.001139     -0.000355
      6.53569      1.18449     14.55441         0.000893      0.000171     -0.000749
      3.79490      7.69675      3.73400        -0.000136      0.001084     -0.001053
      3.82248      3.93134     13.15591         0.000782     -0.001452      0.001238
      6.46909      4.64910      5.13530         0.000833     -0.001511     -0.000806
      5.14814      4.71453      9.28679        -0.001251      0.001640      0.001346
      5.19032      5.87150     12.11583        -0.000885      0.000199      0.000413
 -----------------------------------------------------------------------------------
    total drift:                               -0.002528     -0.016443      0.006624
```

The levels, in eV, are:

```
on the mesh  k = 0.4000 0.0000 0.0000  highest filled 1.7207  lowest empty 4.0511
on the mesh  k = 0.0000 0.0000 0.0000  highest filled 1.5364  lowest empty 3.9034
```

The gap is 3.9034 − 1.7207 = 2.1827 eV.

Step 3:

```
point 1
DAV:  13    -0.492563062752E+03    0.67701E-06   -0.42544E-07  3872   0.129E-02
   1 F= -.49256306E+03 E0= -.49256306E+03  d E =-.133992E-45
  in kB      -0.80799    -0.98852    -2.84786    -0.00120    -0.07045    -0.00631
  largest force 11.8 meV/Å
point 2
DAV:  11    -0.492563564315E+03    0.16693E-06   -0.16774E-06  3976   0.192E-02
   1 F= -.49256356E+03 E0= -.49256356E+03  d E =-.100696E-38
  in kB      -0.89327    -0.96708    -2.90946     0.00973     0.02983     0.01898
  largest force 12.9 meV/Å
point 3
DAV:  10    -0.492563403456E+03   -0.75405E-06   -0.67788E-06  6440   0.329E-02
   1 F= -.49256340E+03 E0= -.49256340E+03  d E =-.422877E-37
  in kB      -1.00955    -1.01230    -3.03973    -0.01621     0.06195     0.02748
  largest force 13.1 meV/Å
point 4
DAV:  11    -0.492563632432E+03   -0.13050E-06   -0.84712E-07  3408   0.197E-02
   1 F= -.49256363E+03 E0= -.49256363E+03  d E =-.162458E-35
  in kB      -0.97696    -0.99673    -2.98798     0.00596     0.03549     0.01667
  largest force 12.1 meV/Å
point 5
DAV:  12    -0.492563622807E+03   -0.52891E-06   -0.13065E-06  4064   0.189E-02
   1 F= -.49256362E+03 E0= -.49256362E+03  d E =-.154783E-34
  in kB      -0.96213    -0.95464    -3.03852     0.00098    -0.00566     0.00351
  largest force 14.1 meV/Å
point 6
DAV:  11    -0.492563685269E+03   -0.30233E-06   -0.31812E-06  4856   0.212E-02
   1 F= -.49256369E+03 E0= -.49256369E+03  d E =-.207560E-33
  in kB      -0.93954    -0.97185    -2.98225     0.00239     0.01453     0.01006
  largest force 18.0 meV/Å
point 7
DAV:  11    -0.492563655682E+03    0.30101E-06   -0.48836E-06  5504   0.237E-02
   1 F= -.49256366E+03 E0= -.49256366E+03  d E =-.390469E-32
  in kB      -0.92382    -0.96700    -2.98432     0.00038     0.00602     0.00516
  largest force 13.3 meV/Å
point 8
DAV:  12    -0.492563544562E+03    0.15421E-06   -0.10805E-06  3464   0.152E-02
   1 F= -.49256354E+03 E0= -.49256354E+03  d E =-.160160E-30
  in kB      -0.87915    -0.93142    -2.95725    -0.00229    -0.02071     0.00294
  largest force 21.7 meV/Å
point 9
DAV:  12    -0.492563672986E+03   -0.21522E-06   -0.16235E-06  3920   0.174E-02
   1 F= -.49256367E+03 E0= -.49256367E+03  d E =-.704200E-30
  in kB      -0.91120    -0.95438    -2.96085     0.00148    -0.00005     0.02011
  largest force 8.2 meV/Å
```

The last point's cell, positions and forces are:

```
  volume of cell :      744.83
      direct lattice vectors                 reciprocal lattice vectors
     5.162610769 -0.010435280  0.016476439     0.193647661 -0.063670574 -0.023786612
     2.497682837  7.619448913 -0.061557597     0.000284389  0.131100772 -0.006076466
     2.610880786  0.871398609 18.922766219    -0.000167688  0.000481923  0.052847340

 POSITION                                       TOTAL-FORCE (eV/Angst)
 -----------------------------------------------------------------------------------
      2.54359      0.77630      1.42627        -0.000685      0.000132     -0.000757
      2.48786      3.76748      7.62963        -0.002695      0.002371     -0.004100
      7.67760      5.13603     11.02490        -0.000522     -0.000911     -0.000488
      7.61942      6.29035     13.88687         0.000896     -0.007157      0.003985
      5.05377      7.78787     17.21336         0.000778      0.000539      0.000769
      5.07224      2.27065      4.50192        -0.000082      0.000126      0.000420
      6.25028      6.02971      0.54052         0.000495     -0.000170      0.000232
      6.44007      7.75139     11.64197         0.000061      0.000334     -0.000557
      3.49397      6.30099      8.37951        -0.000117     -0.001220      0.000374
      6.35314      5.51085     16.38949         0.000759      0.000622     -0.000783
      3.83976      2.47976     18.04957         0.000722     -0.000050      0.001566
      3.72663      1.42198      6.75310        -0.000293      0.000809      0.000258
      6.60467      2.58805     10.03572         0.000128     -0.000737     -0.000442
      3.71790      3.14723      2.26682         0.000264      0.000092      0.000752
      6.38645      1.03872     15.04258         0.000527      0.001224      0.000854
      3.71109      7.59678      3.66559         0.000080     -0.000159      0.000115
      3.71528      3.73481     13.44166        -0.000057      0.001481      0.000579
      6.33468      4.56960      5.32563        -0.000534      0.000646     -0.000992
      5.04281      4.58571      9.52944         0.000651      0.002384     -0.001519
      5.06809      5.68949     12.41322        -0.000375     -0.000357     -0.000265
 -----------------------------------------------------------------------------------
    total drift:                                0.000175      0.002513      0.000172
```

The levels, in eV, are:

```
on the mesh  k = 0.4000 0.0000 0.0000  highest filled 1.6773  lowest empty 4.0068
on the mesh  k = 0.0000 0.0000 0.0000  highest filled 1.5095  lowest empty 3.8697
```

The gap is 3.8697 − 1.6773 = 2.1924 eV.

Step 4:

```
point 1
DAV:  13    -0.492530879487E+03    0.82837E-06   -0.43898E-07  3840   0.137E-02
   1 F= -.49253088E+03 E0= -.49253088E+03  d E =-.983043E-63
  in kB      -0.79017    -0.98954    -3.66557     0.01757     0.02009     0.01493
  largest force 16.7 meV/Å
point 2
DAV:  11    -0.492530743792E+03    0.39916E-07   -0.25398E-06  4248   0.206E-02
   1 F= -.49253074E+03 E0= -.49253074E+03  d E =-.383107E-38
  in kB      -0.93108    -0.95109    -3.66527     0.00464     0.03240    -0.00688
  largest force 25.8 meV/Å
point 3
DAV:   9    -0.492531196509E+03   -0.44623E-06   -0.48677E-06  5848   0.231E-02
   1 F= -.49253120E+03 E0= -.49253120E+03  d E =-.172938E-32
  in kB      -0.91895    -0.97496    -3.69786     0.00430    -0.00091     0.01004
  largest force 24.9 meV/Å
point 4
DAV:  13    -0.492530302714E+03   -0.53999E-06   -0.19859E-06  4368   0.188E-02
   1 F= -.49253030E+03 E0= -.49253030E+03  d E =-.495918E-30
  in kB      -1.01228    -0.99056    -3.69056    -0.00265    -0.00573     0.04086
  largest force 24.2 meV/Å
point 5
DAV:  28    -0.492519836438E+03   -0.11338E-06   -0.11885E-06  3520   0.169E-02
   1 F= -.49251984E+03 E0= -.49251984E+03  d E =-.331190E-27
  in kB      -0.76508    -0.88840    -3.50592     0.00548    -0.03095     0.03649
  largest force 100.6 meV/Å
point 6
DAV:  15    -0.492529945066E+03   -0.90651E-06   -0.86061E-07  3952   0.161E-02
   1 F= -.49252995E+03 E0= -.49252995E+03  d E =-.221726E-23
  in kB      -1.13741    -1.17617    -3.84072     0.00945    -0.00594     0.02664
  largest force 77.0 meV/Å
point 7
DAV:  13    -0.492530619913E+03   -0.69488E-06   -0.75991E-06  5808   0.249E-02
   1 F= -.49253062E+03 E0= -.49253062E+03  d E =-.561089E-24
  in kB      -0.90218    -0.92157    -3.58577    -0.00002     0.01212     0.01615
  largest force 18.6 meV/Å
point 8
DAV:  10    -0.492530903634E+03   -0.19492E-06   -0.30314E-06  4828   0.199E-02
   1 F= -.49253090E+03 E0= -.49253090E+03  d E =-.189691E-22
  in kB      -0.90910    -0.96134    -3.61079    -0.00334     0.01483     0.00903
  largest force 21.5 meV/Å
point 9
DAV:  10    -0.492530618417E+03   -0.18808E-06   -0.41809E-06  5328   0.311E-02
   1 F= -.49253062E+03 E0= -.49253062E+03  d E =-.585026E-21
  in kB      -0.89353    -0.97198    -3.61467    -0.02282     0.00961    -0.01259
  largest force 29.6 meV/Å
point 10
DAV:  11    -0.492531005167E+03    0.38642E-06   -0.91436E-07  3432   0.244E-02
   1 F= -.49253101E+03 E0= -.49253101E+03  d E =-.109392E-22
  in kB      -0.92866    -0.96408    -3.62119    -0.00613     0.02045     0.01375
  largest force 10.3 meV/Å
```

The last point's cell, positions and forces are:

```
  volume of cell :      746.08
      direct lattice vectors                 reciprocal lattice vectors
     5.046254375 -0.009249697  0.014249968     0.198115806 -0.064300870 -0.023685291
     2.443458102  7.583021332 -0.148075056     0.000254008  0.131704611 -0.004460365
     2.541359194  0.654801862 19.479561941    -0.000142998  0.001048199  0.051319278

 POSITION                                       TOTAL-FORCE (eV/Angst)
 -----------------------------------------------------------------------------------
      2.49195      0.79790      1.45336        -0.005173     -0.005375      0.002551
      2.43275      3.61134      7.82033         0.000761     -0.002501     -0.002797
      7.50273      4.96677     11.28047        -0.000394     -0.001125      0.003242
      7.44266      6.12498     14.27074         0.005148      0.008039     -0.003754
      4.92301      7.57933     17.63909         0.000977      0.004976      0.000759
      4.95224      2.21103      4.61037        -0.001007      0.001240     -0.001886
      6.09089      5.99786      0.40590         0.001025     -0.001030      0.000407
      6.32708      7.57884     11.96635         0.000712     -0.000784      0.000289
      3.40542      6.16494      8.61356        -0.000139     -0.002344      0.000896
      6.18675      5.30237     16.75596         0.000037      0.001421      0.000409
      3.73301      2.30556     18.62430         0.000706     -0.000332      0.001573
      3.63880      1.28167      6.85465         0.000203      0.000383     -0.000749
      6.47886      2.41740     10.24634         0.001891     -0.000598     -0.001326
      3.62962      3.16336      2.38090        -0.001241     -0.002567     -0.000405
      6.22710      0.91078     15.54480        -0.000488     -0.000005      0.000535
      3.62272      7.51240      3.59621        -0.001212     -0.000474      0.002373
      3.60077      3.55698     13.73804         0.000435     -0.001300      0.001002
      6.19347      4.49031      5.51899        -0.000833      0.000876     -0.002282
      4.94249      4.44266      9.76789        -0.000333      0.001406     -0.000375
      4.95212      5.51598     12.72220        -0.001075      0.000093     -0.000465
 -----------------------------------------------------------------------------------
    total drift:                               -0.005696     -0.013778      0.010713
```

The levels, in eV, are:

```
on the mesh  k = 0.4000 0.0000 0.0000  highest filled 1.6496  lowest empty 3.9672
on the mesh  k = 0.0000 0.0000 0.0000  highest filled 1.4960  lowest empty 3.8354
```

The gap is 3.8354 − 1.6496 = 2.1858 eV.

Step 5:

```
point 1
DAV:  30    -0.492485912338E+03    0.37116E-06   -0.11024E-06  3344   0.192E-02
   1 F= -.49248591E+03 E0= -.49248591E+03  d E =-.121179E-43
  in kB      -0.85728    -1.33355    -4.77124     0.00221     0.07018    -0.02973
  largest force 21.9 meV/Å
point 2
DAV:  10    -0.492486327168E+03    0.34611E-06   -0.18754E-06  4456   0.226E-02
   1 F= -.49248633E+03 E0= -.49248633E+03  d E =-.167544E-37
  in kB      -0.62027    -0.71168    -4.48383     0.02961     0.03238    -0.00177
  largest force 15.7 meV/Å
point 3
DAV:  11    -0.492486687941E+03   -0.48502E-06   -0.98336E-07  3408   0.169E-02
   1 F= -.49248669E+03 E0= -.49248669E+03  d E =-.352560E-34
  in kB      -0.82307    -0.76460    -4.64398     0.00544     0.01215     0.01781
  largest force 14.1 meV/Å
point 4
DAV:  15    -0.492484469980E+03   -0.41073E-06   -0.40505E-06  4776   0.221E-02
   1 F= -.49248447E+03 E0= -.49248447E+03  d E =-.528930E-29
  in kB      -1.46405    -1.28503    -5.17509    -0.01663    -0.04585     0.03872
  largest force 24.5 meV/Å
point 5
DAV:  12    -0.492486629911E+03   -0.66174E-06   -0.18929E-06  4512   0.256E-02
   1 F= -.49248663E+03 E0= -.49248663E+03  d E =-.136632E-31
  in kB      -0.99097    -0.98138    -4.75635    -0.00549     0.01821     0.01402
  largest force 23.6 meV/Å
point 6
DAV:  11    -0.492486745857E+03    0.71117E-06   -0.95943E-06  6944   0.368E-02
   1 F= -.49248675E+03 E0= -.49248675E+03  d E =-.524701E-32
  in kB      -1.00317    -0.96813    -4.78062     0.00444     0.01964     0.01468
  largest force 9.5 meV/Å
point 7
DAV:   9    -0.492486741739E+03    0.53952E-06   -0.19545E-06  3816   0.185E-02
   1 F= -.49248674E+03 E0= -.49248674E+03  d E =-.127269E-31
  in kB      -0.94391    -0.91992    -4.73014    -0.00708     0.03177    -0.00202
  largest force 24.8 meV/Å
point 8
DAV:   8    -0.492486756552E+03   -0.81731E-06   -0.50084E-06  5072   0.294E-02
   1 F= -.49248676E+03 E0= -.49248676E+03  d E =-.620139E-32
  in kB      -0.97957    -0.97096    -4.75848    -0.00672     0.01519     0.01903
  largest force 10.2 meV/Å
point 9
DAV:   9    -0.492486777337E+03   -0.20086E-06   -0.15822E-06  3968   0.257E-02
   1 F= -.49248678E+03 E0= -.49248678E+03  d E =-.458616E-32
  in kB      -0.89517    -0.91188    -4.65866    -0.00617     0.01369    -0.00128
  largest force 16.9 meV/Å
```

The last point's cell, positions and forces are:

```
  volume of cell :      746.50
      direct lattice vectors                 reciprocal lattice vectors
     4.925308729 -0.006934927  0.012744284     0.203002239 -0.064889157 -0.023438165
     2.388560559  7.550089774 -0.214855539     0.000194713  0.132294338 -0.003261673
     2.472708134  0.490873711 20.057581752    -0.000126899  0.001458358  0.049836412

 POSITION                                       TOTAL-FORCE (eV/Angst)
 -----------------------------------------------------------------------------------
      2.41563      0.76181      1.49276         0.002919      0.004549      0.002967
      2.37449      3.51955      7.99988        -0.003561      0.005914      0.005771
      7.33556      4.83916     11.54758        -0.011739     -0.002106      0.005150
      7.26587      6.03747     14.69851         0.008874     -0.005575     -0.013237
      4.78360      7.41559     18.11571         0.001035     -0.002172      0.000722
      4.82156      2.15214      4.72620         0.000536      0.000184      0.000263
      5.93602      5.94282      0.30656         0.000428     -0.000413     -0.000268
      6.23104      7.44713     12.31342         0.000477     -0.001769     -0.000398
      3.32049      6.06617      8.85115         0.000022      0.001714     -0.000801
      6.01995      5.14828     17.16624         0.001401      0.000624     -0.000600
      3.62678      2.16217     19.23784         0.001086      0.001446     -0.000394
      3.54506      1.18685      6.98210        -0.000351     -0.000605      0.000271
      6.36610      2.29362     10.47315         0.000317      0.000080     -0.000721
      3.52826      3.13253      2.48679        -0.000738     -0.000256     -0.000265
      6.06436      0.84218     16.08118        -0.000707     -0.000177     -0.000630
      3.53092      7.42066      3.59247         0.001711     -0.000714     -0.000636
      3.47463      3.44472     14.06703         0.000888     -0.003841      0.000693
      6.04069      4.42651      5.68325         0.001409      0.000611      0.000766
      4.84513      4.33175     10.00209        -0.003348     -0.001703      0.003468
      4.84177      5.39528     13.06556        -0.000661      0.004209     -0.002120
 -----------------------------------------------------------------------------------
    total drift:                               -0.013050     -0.017293     -0.021109
```

The levels, in eV, are:

```
on the mesh  k = 0.4000 0.0000 0.0000  highest filled 1.6270  lowest empty 3.9297
on the mesh  k = 0.0000 0.0000 0.0000  highest filled 1.4938  lowest empty 3.8048
```

The gap is 3.8048 − 1.6270 = 2.1778 eV.

Step 6:

```
point 1
DAV:  27    -0.492423434131E+03    0.11412E-06   -0.65665E-07  3328   0.148E-02
   1 F= -.49242343E+03 E0= -.49242343E+03  d E =-.687786E-59
  in kB      -0.72063    -0.78062    -6.01910    -0.11569    -0.02893     0.02871
  largest force 21.2 meV/Å
point 2
DAV:  12    -0.492424102547E+03   -0.30305E-06   -0.29509E-06  4672   0.213E-02
   1 F= -.49242410E+03 E0= -.49242410E+03  d E =-.309358E-58
  in kB      -0.94246    -0.91885    -6.40444     0.00954     0.01743     0.01656
  largest force 9.2 meV/Å
point 3
DAV:  11    -0.492423909933E+03    0.19617E-06   -0.86118E-06  7160   0.265E-02
   1 F= -.49242391E+03 E0= -.49242391E+03  d E =-.830408E-56
  in kB      -0.95727    -0.96571    -6.46769     0.04493     0.00928    -0.00164
  largest force 9.0 meV/Å
point 4
DAV:  11    -0.492423820430E+03   -0.14163E-06   -0.29631E-06  4472   0.227E-02
   1 F= -.49242382E+03 E0= -.49242382E+03  d E =-.669438E-53
  in kB      -0.94048    -1.01304    -6.43861     0.02603    -0.00117     0.00116
  largest force 14.5 meV/Å
point 5
DAV:  15    -0.492421928169E+03    0.27877E-06   -0.28143E-06  4304   0.175E-02
   1 F= -.49242193E+03 E0= -.49242193E+03  d E =-.956657E-50
  in kB      -0.91097    -1.11085    -6.32610    -0.07125     0.00153     0.01658
  largest force 45.3 meV/Å
point 6
DAV:  15    -0.492423934184E+03    0.40306E-06   -0.11276E-06  3504   0.190E-02
   1 F= -.49242393E+03 E0= -.49242393E+03  d E =-.103939E-49
  in kB      -0.92637    -0.98497    -6.35709    -0.01937     0.02215     0.00610
  largest force 13.7 meV/Å
point 7
DAV:  12    -0.492423719989E+03   -0.66782E-06   -0.21453E-06  4408   0.186E-02
   1 F= -.49242372E+03 E0= -.49242372E+03  d E =-.225150E-49
  in kB      -0.91359    -0.93248    -6.27926    -0.02869     0.02575     0.02745
  largest force 24.9 meV/Å
point 8
DAV:  11    -0.492423949622E+03   -0.56134E-07   -0.32892E-06  4840   0.254E-02
   1 F= -.49242395E+03 E0= -.49242395E+03  d E =-.416601E-49
  in kB      -0.91910    -0.94897    -6.34985     0.00555     0.02143     0.01974
  largest force 17.2 meV/Å
point 9
DAV:  11    -0.492423875277E+03    0.41910E-06   -0.61749E-06  5272   0.243E-02
   1 F= -.49242388E+03 E0= -.49242388E+03  d E =-.480844E-49
  in kB      -0.94921    -0.98505    -6.35862     0.04510     0.02600     0.02446
  largest force 8.9 meV/Å
```

The last point's cell, positions and forces are:

```
  volume of cell :      747.36
      direct lattice vectors                 reciprocal lattice vectors
     4.816830201 -0.001818680  0.010670475     0.207631934 -0.065685216 -0.023169491
     2.343910192  7.508538511 -0.281809020     0.000054944  0.133085000 -0.002119747
     2.408568158  0.327984146 20.654400672    -0.000106517  0.001849748  0.048398880

 POSITION                                       TOTAL-FORCE (eV/Angst)
 -----------------------------------------------------------------------------------
      2.33435      0.75031      1.54309        -0.002500      0.003689      0.002466
      2.27508      3.40214      8.19653         0.001787     -0.002682     -0.002066
      7.18762      4.68735     11.83075         0.007976      0.003409      0.002217
      7.10664      5.96035     15.13705        -0.001874     -0.006944      0.005043
      4.66044      7.25978     18.60742         0.000944      0.000609     -0.000224
      4.69889      2.09029      4.84902        -0.000308      0.000045     -0.000417
      5.80793      5.91207      0.20910        -0.000431     -0.001457     -0.000875
      6.16439      7.29892     12.65726         0.001974     -0.005729     -0.002399
      3.23897      5.93310      9.08227        -0.000889     -0.000355      0.001114
      5.88061      5.00716     17.59832        -0.000294      0.000536     -0.001200
      3.53844      2.03233     19.85447        -0.000525      0.000175      0.000792
      3.46527      1.09156      7.12105        -0.001017      0.000217     -0.000632
      6.26719      2.15355     10.72600        -0.002494     -0.003336     -0.001405
      3.44911      3.10188      2.59261        -0.000722      0.000706     -0.001000
      5.92050      0.78279     16.62691         0.001028      0.004787      0.001483
      3.46082      7.32266      3.60019        -0.000697     -0.000413     -0.000777
      3.35953      3.33823     14.41918        -0.001466      0.004285      0.001229
      5.91400      4.35333      5.84191        -0.000705      0.001152     -0.001442
      4.75579      4.19177     10.22802         0.000486      0.000980     -0.002637
      4.74627      5.27728     13.42859        -0.000273      0.000326      0.000728
 -----------------------------------------------------------------------------------
    total drift:                                0.000953     -0.007174     -0.010759
```

The levels, in eV, are:

```
on the mesh  k = 0.2000 0.2500 0.5000  highest filled 1.6116  lowest empty 4.0048
on the mesh  k = 0.0000 0.0000 0.0000  highest filled 1.4942  lowest empty 3.7634
```

The gap is 3.7634 − 1.6116 = 2.1518 eV.

Step 7:

```
point 1
DAV:  18    -0.492331714914E+03   -0.44888E-06   -0.97214E-07  3428   0.145E-02
   1 F= -.49233171E+03 E0= -.49233171E+03  d E =-.185040E-65
  in kB      -1.14666    -0.66397    -8.76423    -0.02606     0.01631     0.01201
  largest force 22.1 meV/Å
point 2
DAV:  12    -0.492332911441E+03    0.33607E-06   -0.40300E-06  5448   0.212E-02
   1 F= -.49233291E+03 E0= -.49233291E+03  d E =-.868804E-57
  in kB      -1.01784    -0.96818    -8.71385    -0.00337     0.01323    -0.01802
  largest force 12.1 meV/Å
point 3
DAV:  14    -0.492331718992E+03   -0.63496E-06   -0.38900E-06  5272   0.200E-02
   1 F= -.49233172E+03 E0= -.49233172E+03  d E =-.183662E-50
  in kB      -0.92532    -1.07423    -8.68758    -0.01255     0.02237     0.00519
  largest force 18.9 meV/Å
point 4
DAV:  16    -0.492327864026E+03   -0.81625E-06   -0.40208E-06  5336   0.264E-02
   1 F= -.49232786E+03 E0= -.49232786E+03  d E =-.129474E-47
  in kB      -0.77044    -1.06002    -8.52712    -0.05801     0.04971     0.04313
  largest force 64.4 meV/Å
point 5
DAV:  22    -0.492331918106E+03    0.43135E-06   -0.11137E-06  3056   0.158E-02
   1 F= -.49233192E+03 E0= -.49233192E+03  d E =-.110187E-43
  in kB      -0.93113    -1.05449    -8.68076    -0.00266     0.02012     0.01143
  largest force 13.9 meV/Å
point 6
DAV:  11    -0.492332112220E+03    0.27151E-06   -0.43807E-06  5208   0.225E-02
   1 F= -.49233211E+03 E0= -.49233211E+03  d E =-.492609E-44
  in kB      -0.82034    -0.83664    -8.51223     0.00709     0.02089     0.00981
  largest force 24.9 meV/Å
point 7
DAV:  14    -0.492330299819E+03   -0.41963E-06   -0.36087E-06  4600   0.230E-02
   1 F= -.49233030E+03 E0= -.49233030E+03  d E =-.104831E-44
  in kB      -0.79233    -0.59600    -8.38355     0.00407    -0.01807     0.04480
  largest force 29.6 meV/Å
point 8
DAV:  14    -0.492332491036E+03    0.77696E-06   -0.86963E-07  3348   0.203E-02
   1 F= -.49233249E+03 E0= -.49233249E+03  d E =-.725457E-44
  in kB      -0.88174    -0.89274    -8.56184     0.01921     0.01567     0.03926
  largest force 12.6 meV/Å
point 9
DAV:  13    -0.492332777136E+03    0.43846E-06   -0.15573E-06  3736   0.164E-02
   1 F= -.49233278E+03 E0= -.49233278E+03  d E =-.216461E-44
  in kB      -0.92707    -0.89014    -8.61029     0.02812     0.02050     0.03906
  largest force 13.4 meV/Å
point 10
DAV:  14    -0.492332634117E+03   -0.80898E-06   -0.66419E-06  5932   0.247E-02
   1 F= -.49233263E+03 E0= -.49233263E+03  d E =-.220384E-45
  in kB      -1.05871    -1.03955    -8.77384     0.01930     0.03120     0.06672
  largest force 13.7 meV/Å
```

The last point's cell, positions and forces are:

```
  volume of cell :      748.95
      direct lattice vectors                 reciprocal lattice vectors
     4.722109727 -0.004077439  0.006984340     0.211746310 -0.066261017 -0.022834383
     2.294586250  7.453436171 -0.350440365     0.000117281  0.134082385 -0.001016972
     2.343506108  0.159272294 21.269469708    -0.000067600  0.002230929  0.047006489

 POSITION                                       TOTAL-FORCE (eV/Angst)
 -----------------------------------------------------------------------------------
      2.19670      0.74771      1.59128        -0.010323     -0.006821      0.002465
      2.17969      3.28578      8.37923        -0.000108      0.009304      0.008407
      7.07791      4.52943     12.12979         0.009115      0.006992     -0.007446
      6.94790      5.80973     15.59456         0.000693     -0.006881      0.010658
      4.51079      7.09189     19.11341         0.000247      0.000459     -0.003328
      4.57344      2.02269      4.96918         0.001395     -0.001012     -0.000815
      5.67373      5.89470      0.12112         0.001538     -0.000530     -0.001658
      6.11573      7.11535     13.00902        -0.004325     -0.004337     -0.001738
      3.18065      5.78628      9.30161        -0.000829     -0.001312      0.003725
      5.72294      4.84591     18.07342         0.004923      0.003820     -0.007308
      3.44102      1.90510     20.46263         0.001170      0.000216      0.000529
      3.39791      1.00411      7.27057         0.000650     -0.000632     -0.002501
      6.19866      2.01700     11.00167        -0.001659     -0.004622     -0.002087
      3.37762      3.05133      2.68492         0.002222      0.001211     -0.000013
      5.76320      0.68810     17.17780         0.003167      0.000121      0.000021
      3.38395      7.21281      3.62734         0.002460      0.000753     -0.003979
      3.25910      3.20630     14.80650         0.000912      0.004926     -0.000555
      5.80405      4.27136      5.97976         0.000333     -0.000811     -0.001158
      4.69189      4.04510     10.45034        -0.006151     -0.002382      0.007073
      4.67065      5.12658     13.81588        -0.005430      0.001539     -0.000293
 -----------------------------------------------------------------------------------
    total drift:                               -0.010428      0.003748      0.011971
```

The levels, in eV, are:

```
on the mesh  k = 0.2000 0.2500 0.5000  highest filled 1.6014  lowest empty 3.9472
on the mesh  k = 0.0000 0.0000 0.0000  highest filled 1.4996  lowest empty 3.7144
```

The gap is 3.7144 − 1.6014 = 2.1130 eV.

Step 8:

```
point 1
DAV:   5    -0.492206546621E+03    0.14888E-06   -0.10918E-06  3856   0.232E-02
   1 F= -.49220655E+03 E0= -.49220655E+03  d E =-.961263E-63
  in kB      -0.79653    -0.67314   -10.93034     0.00866     0.00092     0.11698
  largest force 21.7 meV/Å
point 2
DAV:   5    -0.492206546653E+03    0.14236E-06   -0.10776E-06  3864   0.229E-02
   1 F= -.49220655E+03 E0= -.49220655E+03  d E =-.919026E-62
  in kB      -0.79645    -0.67316   -10.93034     0.00867     0.00095     0.11700
  largest force 21.7 meV/Å
point 3
DAV:  15    -0.492207774733E+03    0.15030E-06   -0.18898E-06  4104   0.170E-02
   1 F= -.49220777E+03 E0= -.49220777E+03  d E =-.254564E-49
  in kB      -1.00934    -1.03087   -11.11071     0.01215     0.00973     0.01214
  largest force 30.3 meV/Å
point 4
DAV:  16    -0.492207905020E+03   -0.40136E-06   -0.26843E-06  4488   0.175E-02
   1 F= -.49220791E+03 E0= -.49220791E+03  d E =-.279952E-47
  in kB      -1.04935    -1.12280   -11.11462     0.05373    -0.00968    -0.00650
  largest force 31.1 meV/Å
point 5
DAV:  12    -0.492208449966E+03    0.59567E-06   -0.93882E-07  3544   0.222E-02
   1 F= -.49220845E+03 E0= -.49220845E+03  d E =-.497139E-45
  in kB      -0.92069    -0.96845   -10.94752     0.00588    -0.00102     0.00015
  largest force 12.6 meV/Å
point 6
DAV:  10    -0.492208376665E+03    0.43465E-06   -0.28582E-06  4880   0.235E-02
   1 F= -.49220838E+03 E0= -.49220838E+03  d E =-.152450E-43
  in kB      -0.90927    -0.95711   -10.85129    -0.01307     0.00329    -0.01197
  largest force 20.0 meV/Å
point 7
DAV:  11    -0.492208555810E+03   -0.96908E-06   -0.33265E-06  4436   0.212E-02
   1 F= -.49220856E+03 E0= -.49220856E+03  d E =-.133399E-43
  in kB      -0.91129    -0.93802   -10.92347    -0.00341     0.01589     0.02353
  largest force 20.4 meV/Å
point 8
DAV:  28    -0.492208555107E+03    0.31634E-06   -0.91707E-07  3472   0.139E-02
   1 F= -.49220856E+03 E0= -.49220856E+03  d E =-.992384E-45
  in kB      -0.80734    -0.82824   -10.80368    -0.00140     0.00561     0.01255
  largest force 8.1 meV/Å
```

The last point's cell, positions and forces are:

```
  volume of cell :      751.34
      direct lattice vectors                 reciprocal lattice vectors
     4.633790800 -0.004711500  0.002441700     0.215749914 -0.067037102 -0.022857282
     2.251253300  7.403761600 -0.464579000     0.000136896  0.135078181  0.000849881
     2.276985900 -0.140118900 21.903421000    -0.000021147  0.002872527  0.045675543

 POSITION                                       TOTAL-FORCE (eV/Angst)
 -----------------------------------------------------------------------------------
      1.93278      0.74651      1.60939         0.001357      0.000102     -0.002078
      1.99433      3.10577      8.54672        -0.004347      0.004582      0.005066
      6.96399      4.29128     12.42436         0.001383     -0.000856     -0.003365
      6.79800      5.56148     16.03068         0.000206      0.000483      0.004335
      4.36575      6.86533     19.56947        -0.000124      0.000387     -0.002153
      4.45327      1.90508      5.08113        -0.001196     -0.000530      0.001806
      5.59954      5.96949     -0.00424         0.000177      0.000602      0.000502
      6.03990      6.84511     13.33256         0.000464     -0.000221     -0.000039
      3.12753      5.52926      9.50458        -0.001031     -0.002820     -0.000903
      5.60085      4.62087     18.54482         0.000146      0.001786      0.000372
      3.37968      1.70790     21.03074         0.000556      0.001368      0.000321
      3.37881      0.90161      7.44768         0.001580     -0.000491      0.000671
      6.11964      1.78477     11.31603        -0.000101      0.000922     -0.000952
      3.35838      2.92270      2.73495         0.000240     -0.000050     -0.001006
      5.62764      0.50231     17.70711        -0.000067     -0.001263      0.000682
      3.36518      7.07033      3.63951         0.000565     -0.000190     -0.001443
      3.17349      2.98129     15.21051        -0.000836     -0.000375      0.000214
      5.73608      4.14086      6.06301        -0.000472     -0.001013     -0.000505
      4.61229      3.78966     10.68839         0.000471     -0.001628     -0.000523
      4.58480      4.88858     14.19731         0.001029     -0.000796     -0.001001
 -----------------------------------------------------------------------------------
    total drift:                                0.000893      0.002694     -0.002606
```

The levels, in eV, are:

```
on the mesh  k = 0.0000 0.5000 0.5000  highest filled 1.6153  lowest empty 3.9047
on the mesh  k = 0.0000 0.0000 0.0000  highest filled 1.4934  lowest empty 3.6403
```

The gap is 3.6403 − 1.6153 = 2.0250 eV.

Step 9:

```
point 1
DAV:  21    -0.491981647270E+03    0.24585E-07   -0.59251E-07  3336   0.140E-02
   1 F= -.49198165E+03 E0= -.49198165E+03  d E =-.372042E-57
  in kB      -6.23846    -7.33389   -21.93792    -0.10943     0.56861    -0.16913
  largest force 283.5 meV/Å
point 2
DAV:  13    -0.492050017826E+03    0.62211E-06   -0.20279E-06  4616   0.264E-02
   1 F= -.49205002E+03 E0= -.49205002E+03  d E =-.313693E-41
  in kB      -0.67164    -0.48952   -13.10733     0.00836    -0.26854     0.03015
  largest force 46.0 meV/Å
point 3
DAV:  13    -0.492058763339E+03   -0.99670E-07   -0.58155E-07  3752   0.199E-02
   1 F= -.49205876E+03 E0= -.49205876E+03  d E =-.901567E-31
  in kB      -0.93616    -0.88797   -13.10198     0.00193     0.03494     0.01113
  largest force 27.3 meV/Å
point 4
DAV:  13    -0.492070068499E+03   -0.52126E-06   -0.13075E-06  3936   0.211E-02
   1 F= -.49207007E+03 E0= -.49207007E+03  d E =-.665692E-19
  in kB      -1.53088    -1.70640   -13.00998    -0.01727     0.42939    -0.02102
  largest force 53.3 meV/Å
point 5
DAV:  12    -0.492079421563E+03   -0.91074E-06   -0.10414E-06  3992   0.264E-02
   1 F= -.49207942E+03 E0= -.49207942E+03  d E =-.250071E-17
  in kB      -2.01480    -2.26905   -12.82127    -0.02915     0.75935    -0.01094
  largest force 104.2 meV/Å
point 6
DAV:  13    -0.492087752340E+03    0.53816E-06   -0.74577E-07  3840   0.172E-02
   1 F= -.49208775E+03 E0= -.49208775E+03  d E =-.221671E-14
  in kB      -2.49826    -2.73704   -12.59825    -0.06833     0.90052    -0.00066
  largest force 125.3 meV/Å
point 7
DAV:  16    -0.492099327452E+03   -0.45489E-07   -0.45408E-07  3448   0.121E-02
   1 F= -.49209933E+03 E0= -.49209933E+03  d E =-.550943E-20
  in kB      -1.82757    -2.25453   -10.56382     0.00279     0.68676     0.02786
  largest force 120.8 meV/Å
point 8
DAV:  12    -0.492108543877E+03   -0.74626E-07   -0.22818E-06  4304   0.172E-02
   1 F= -.49210854E+03 E0= -.49210854E+03  d E =-.654277E-17
  in kB      -1.34493    -1.49696    -9.00642    -0.05761    -0.10426    -0.05159
  largest force 84.2 meV/Å
point 9
DAV:  16    -0.492119684967E+03    0.15627E-06   -0.10555E-06  3504   0.182E-02
   1 F= -.49211968E+03 E0= -.49211968E+03  d E =-.738047E-15
  in kB      -1.20516    -0.69198    -6.81300    -0.06175     0.05101    -0.15210
  largest force 134.9 meV/Å
point 10
DAV:  13    -0.492143266958E+03   -0.38213E-07   -0.22138E-06  4912   0.212E-02
   1 F= -.49214327E+03 E0= -.49214327E+03  d E =-.372777E-11
  in kB      -0.80904    -0.00961    -5.88293    -0.06053     0.10500    -0.08651
  largest force 203.8 meV/Å
point 11
DAV:  12    -0.492165975857E+03   -0.21234E-06   -0.42789E-06  5608   0.260E-02
   1 F= -.49216598E+03 E0= -.49216598E+03  d E =-.164251E-89
  in kB      -0.38673     0.31398    -6.35568     0.25107     0.73330     0.01660
  largest force 177.4 meV/Å
point 12
DAV:  15    -0.492154269239E+03    0.13276E-06   -0.35822E-06  5184   0.241E-02
   1 F= -.49215427E+03 E0= -.49215427E+03  d E =-.417054E-12
  in kB      -2.24035    -2.23437    -8.35856     0.19699     0.14028     0.35655
  largest force 211.8 meV/Å
point 13
DAV:  15    -0.492179695227E+03   -0.51681E-06   -0.31205E-06  5256   0.228E-02
   1 F= -.49217970E+03 E0= -.49217970E+03  d E =-.230919E-91
  in kB      -0.92646    -0.67467    -6.46146    -0.00191     0.28341     0.15028
  largest force 126.3 meV/Å
point 14
DAV:  13    -0.492191846186E+03    0.44232E-06   -0.95748E-07  3552   0.189E-02
   1 F= -.49219185E+03 E0= -.49219185E+03  d E =-.100924E-90
  in kB      -1.35460    -1.25680    -6.30884     0.00268     0.01586     0.02567
  largest force 76.4 meV/Å
point 15
DAV:  15    -0.492199006774E+03    0.24845E-06   -0.58760E-07  3352   0.182E-02
   1 F= -.49219901E+03 E0= -.49219901E+03  d E =-.396625E-90
  in kB      -0.79128    -1.04123    -6.17133    -0.05786     0.20991     0.22047
  largest force 58.0 meV/Å
point 16
DAV:  13    -0.492195349500E+03    0.86714E-06   -0.96114E-06  6984   0.399E-02
   1 F= -.49219535E+03 E0= -.49219535E+03  d E =-.981214E-84
  in kB      -1.49967    -1.71318    -5.73774     0.24953     0.06351     0.07907
  largest force 125.9 meV/Å
point 17
DAV:  15    -0.492201823252E+03    0.44884E-06   -0.11217E-06  3472   0.228E-02
   1 F= -.49220182E+03 E0= -.49220182E+03  d E =-.106757E-87
  in kB      -1.10939    -1.18333    -6.11305    -0.01343     0.06876     0.02845
  largest force 26.6 meV/Å
point 18
DAV:  12    -0.492203803256E+03    0.62549E-06   -0.38738E-06  5080   0.226E-02
   1 F= -.49220380E+03 E0= -.49220380E+03  d E =-.123095E-86
  in kB      -1.08486    -1.17086    -5.79711     0.07713     0.04489    -0.04129
  largest force 38.8 meV/Å
```

The last point's cell, positions and forces are:

```
  volume of cell :      718.25
      direct lattice vectors                 reciprocal lattice vectors
     4.353047681  0.006932263 -0.015468370     0.229750943 -0.069101241 -0.023416614
     2.135381978  7.342068181 -0.714877079    -0.000199910  0.136749036  0.005027243
     2.050455105 -0.826221256 22.556075055     0.000151221  0.004286644  0.044477226

 POSITION                                       TOTAL-FORCE (eV/Angst)
 -----------------------------------------------------------------------------------
      1.23163      0.94023      1.56142         0.010033     -0.010051     -0.026481
      5.72753      2.74430      8.46541        -0.001209      0.004055     -0.001371
      6.51167      3.63261     12.72860         0.001430      0.001253      0.000569
      6.37177      4.91395     16.45205        -0.003035     -0.003126      0.001433
      8.21570      6.36209     19.92972        -0.038560     -0.002826      0.003651
      3.42665      1.84166      5.06790        -0.001832     -0.004379      0.019257
      5.48751      6.26956     -0.06415         0.007669     -0.000972      0.000792
      5.65888      6.19804     13.49453         0.000545     -0.001990     -0.001881
      2.99502      4.87794      9.48350        -0.003179      0.005214     -0.006612
      5.39239      4.15771     19.14106         0.009169      0.005110      0.003532
      3.28745      1.19773     21.44551         0.006093     -0.008101      0.001331
      3.48681      0.88136      7.75593        -0.015319     -0.005071      0.000019
      5.67086      1.14323     11.78424        -0.002074      0.012509     -0.005061
      3.41789      2.81446      2.41226        -0.005879      0.015451     -0.019838
      5.30867     -0.02238     18.13580         0.016140      0.002952      0.006175
      1.26744     -0.15100      4.35683         0.000559      0.016506      0.010010
      3.03270      2.34578     15.73377         0.003744      0.004547      0.002420
      5.58615      3.82724      5.77338         0.003328     -0.019880     -0.002206
      4.28227      3.12587     10.86893         0.008583     -0.011545      0.011708
      4.28539      4.28901     14.58095         0.003794      0.000344      0.002555
 -----------------------------------------------------------------------------------
    total drift:                                0.017672     -0.009774     -0.006155
```

The levels, in eV, are:

```
on the mesh  k = 0.0000 0.2500 0.0000  highest filled 2.2147  lowest empty 3.5534
on the mesh  k = -0.4000 0.2500 0.0000  highest filled 1.8858  lowest empty 3.4711
```

The gap is 3.4711 − 2.2147 = 1.2564 eV.

The table follows the longest of each kind of bond that the unstrained crystal has, which are the contacts within 1.2 times an atom's nearest distance and under 1 Å longer than the sum of the covalent radii, or else under 1.1 times that sum, counting only a cation's distances to anions. Together, the steps are:

| strain (%) | stress (GPa) | energy (meV/atom) | volume (Å³/atom) | space group | gap on the mesh (eV) | longest Ag–I (Å) | longest Au–I (Å) | longest In–I (Å) | longest Li–I (Å) |
| --- | --- | --- | --- | --- | --- | --- | --- | --- | --- |
| 0.00 | 0.010 | 0.00 | 37.043 | P1 | 2.122 | 2.976 | 2.596 | 2.749 | 2.797 |
| 3.00 | 0.000 | 0.77 | 37.015 | P1 | 2.166 | 3.001 | 2.592 | 2.751 | 2.829 |
| 6.08 | 0.138 | 1.24 | 37.136 | P1 | 2.183 | 3.039 | 2.594 | 2.754 | 2.844 |
| 9.26 | 0.214 | 2.44 | 37.242 | P1 | 2.192 | 3.058 | 2.594 | 2.758 | 2.858 |
| 12.55 | 0.280 | 4.07 | 37.304 | P1 | 2.186 | 3.071 | 2.592 | 2.763 | 2.867 |
| 15.95 | 0.384 | 6.28 | 37.325 | P1 | 2.178 | 3.085 | 2.590 | 2.768 | 2.900 |
| 19.45 | 0.554 | 9.43 | 37.368 | P1 | 2.152 | 3.130 | 2.587 | 2.776 | 2.929 |
| 23.06 | 0.796 | 13.99 | 37.447 | P1 | 2.113 | 3.195 | 2.587 | 2.784 | 2.989 |
| 26.83 | 0.999 | 20.19 | 37.567 | P1 | 2.025 | 3.266 | 2.587 | 2.788 | 3.106 |
| 30.84 | 0.495 | 20.43 | 35.912 | P1 | 1.256 | 3.592 | 2.591 | 3.047 | 3.685 |

In the relaxed steps the other five stresses stay within 0.018 GPa of the unstrained cell's. The first step's rise in stress over its strain is -0.3 GPa, where the elastic tensor, calculated separately, gives 9.8 for a very small one. The work of a step is the mean of stress times volume at its two ends, times its logarithmic strain, summed over the components. Up to step 8 that comes to 19.3 meV per atom, against a rise in energy of 20.2.

The highest stress is 1.00 GPa, at step 8, so the peak lies at a strain between 23.1 and 30.8%. The curve doesn't bend steadily downwards before it, so the steps set no upper limit, and the strength is at least that. At step 9 the bond that has stretched most in proportion, which need not be the longest, is Li–I, from 2.80 Å at rest to 3.69. By the last relaxed step a new bond has formed, Li–I, from 5.00 Å at rest to 3.00, so the structure is rearranging and not only stretching. A contact that was no bond at rest counts as a new one once it comes from beyond 1.25 to within 1.15 times its atom's nearest distance at rest, or from beyond 1.5 to within 1.2, if it is then under 1 Å longer than the sum of the covalent radii.

### The pull along [0 −1 0]

In Cartesian axes the pull is along (0.38, 0.93, 0.00). Each step adds a strain of 3% to the last cell. At step 2 the stress fell when the relaxation started from the guess, so that run is set aside, and from that step on the listings are of runs without one.

Step 1:

```
point 1
DAV:  19    -0.492592486564E+03   -0.76702E-06   -0.65317E-07  3752   0.142E-02
   1 F= -.49259249E+03 E0= -.49259249E+03  d E =-.416589E-38
  in kB      -0.91534    -0.60967    -1.32205     0.34943     0.02643    -0.01453
  largest force 89.6 meV/Å
point 2
DAV:  14    -0.492591844575E+03    0.47180E-06   -0.29152E-06  4808   0.262E-02
   1 F= -.49259184E+03 E0= -.49259184E+03  d E =-.620347E-27
  in kB      -0.29409     0.22054    -0.49962     0.38262     0.09515     0.00898
  largest force 55.1 meV/Å
point 3
DAV:  13    -0.492594630874E+03    0.40235E-06   -0.14115E-06  3608   0.149E-02
   1 F= -.49259463E+03 E0= -.49259463E+03  d E =-.187584E-21
  in kB      -0.50820    -0.10129    -0.83714     0.35294     0.01204     0.02137
  largest force 39.6 meV/Å
point 4
DAV:  15    -0.492593888940E+03   -0.38953E-06   -0.19354E-06  4260   0.226E-02
   1 F= -.49259389E+03 E0= -.49259389E+03  d E =-.727837E-15
  in kB      -1.10603    -1.21790    -1.38545     0.11361    -0.07892    -0.03173
  largest force 42.6 meV/Å
point 5
DAV:  14    -0.492596378957E+03   -0.81101E-06   -0.47984E-06  5368   0.258E-02
   1 F= -.49259638E+03 E0= -.49259638E+03  d E =-.383565E-18
  in kB      -0.70849    -0.46340    -1.05620     0.25931    -0.00772    -0.00193
  largest force 11.4 meV/Å
point 6
DAV:  13    -0.492597135177E+03   -0.98542E-06   -0.86562E-06  7088   0.231E-02
   1 F= -.49259714E+03 E0= -.49259714E+03  d E =-.225912E-16
  in kB      -0.79088    -0.88913    -1.07231     0.15691    -0.00213    -0.01334
  largest force 19.0 meV/Å
point 7
DAV:  21    -0.492597456029E+03   -0.28748E-06   -0.30685E-06  4280   0.206E-02
   1 F= -.49259746E+03 E0= -.49259746E+03  d E =-.936516E-15
  in kB      -0.86513    -1.49242    -1.10466    -0.00863    -0.01482    -0.04641
  largest force 36.2 meV/Å
point 8
DAV:  13    -0.492597909878E+03   -0.34539E-06   -0.45856E-06  5944   0.236E-02
   1 F= -.49259791E+03 E0= -.49259791E+03  d E =-.152231E-12
  in kB      -1.14128    -2.11904    -1.07133    -0.23406    -0.07902    -0.04296
  largest force 25.1 meV/Å
point 9
DAV:  11    -0.492598910613E+03    0.65262E-07   -0.11639E-06  3992   0.222E-02
   1 F= -.49259891E+03 E0= -.49259891E+03  d E =-.114411E-12
  in kB      -1.07725    -1.99975    -0.94864    -0.40478    -0.03178     0.02572
  largest force 16.0 meV/Å
point 10
DAV:  12    -0.492598230083E+03    0.43824E-06   -0.72553E-06  6272   0.268E-02
   1 F= -.49259823E+03 E0= -.49259823E+03  d E =-.342342E-13
  in kB      -1.08688    -1.70269    -0.81954    -0.59170     0.08657     0.05487
  largest force 46.6 meV/Å
point 11
DAV:  10    -0.492599329988E+03    0.85154E-06   -0.69471E-06  6780   0.359E-02
   1 F= -.49259933E+03 E0= -.49259933E+03  d E =-.147196E-12
  in kB      -1.10223    -1.96082    -0.88502    -0.46601     0.02578     0.00003
  largest force 21.8 meV/Å
point 12
DAV:  15    -0.492599166496E+03    0.17299E-06   -0.87717E-07  3440   0.199E-02
   1 F= -.49259917E+03 E0= -.49259917E+03  d E =-.511740E-13
  in kB      -1.05380    -1.80165    -0.81313    -0.50150     0.06495    -0.03400
  largest force 28.0 meV/Å
point 13
DAV:  12    -0.492599459860E+03    0.76583E-07   -0.11077E-06  3840   0.203E-02
   1 F= -.49259946E+03 E0= -.49259946E+03  d E =-.155966E-12
  in kB      -1.14333    -1.98557    -0.95371    -0.47015     0.05097     0.01750
  largest force 10.2 meV/Å
```

The last point's cell, positions and forces are:

```
  volume of cell :      745.11
      direct lattice vectors                 reciprocal lattice vectors
     5.738007343  0.016521964  0.011734440     0.174516592 -0.065853601 -0.024667216
     2.802358299  7.413315411  0.035046825    -0.000371763  0.135072624 -0.008393069
     2.894456704  1.098224481 17.545907203    -0.000115972 -0.000225757  0.057026610

 POSITION                                       TOTAL-FORCE (eV/Angst)
 -----------------------------------------------------------------------------------
      2.75924      0.77911      1.33828         0.001310      0.002009      0.004578
      2.71366      3.73129      7.09566        -0.000751     -0.003778     -0.003356
      8.78972      5.18995     10.29151        -0.004010     -0.002347     -0.003600
      8.32699      6.32538     12.99297         0.004383      0.000770      0.001079
      5.58079      7.83317     16.06080        -0.000299     -0.000729      0.000216
      5.59790      2.26365      4.18991        -0.003014      0.001889     -0.000598
      6.97503      5.92364      0.70743        -0.000134      0.000743      0.000646
      7.22610      7.69350     10.69635         0.001791      0.000846     -0.000847
      3.95976      6.16069      7.65892         0.001826     -0.001482     -0.000179
      7.04854      5.59443     15.44219         0.000671     -0.000816      0.001858
      4.21375      2.67353     16.67736         0.000872      0.000799     -0.000384
      4.16166      1.46851      6.39410         0.000697      0.000845     -0.001662
      7.33910      2.74448      9.48588         0.004294     -0.004491      0.001062
      4.12815      3.07734      2.01789         0.000280      0.000164     -0.000161
      7.10709      1.23038     13.82024         0.001369      0.000507      0.000856
      4.11342      7.41509      3.58087         0.000846     -0.000560      0.001087
      4.23514      3.95691     12.66249         0.002897      0.000089     -0.001285
      7.00283      4.51940      4.86934         0.001234      0.001189     -0.000818
      5.58846      4.51433      8.79793        -0.007962      0.005846     -0.002401
      5.74560      5.74715     11.54596        -0.006300     -0.001495      0.003907
 -----------------------------------------------------------------------------------
    total drift:                                0.001677     -0.010057      0.004004
```

The levels, in eV, are:

```
on the mesh  k = 0.4000 0.0000 0.5000  highest filled 1.7485  lowest empty 4.1096
on the mesh  k = 0.0000 0.0000 0.0000  highest filled 1.5256  lowest empty 3.8962
```

The gap is 3.8962 − 1.7485 = 2.1477 eV.

Step 2:

```
point 1
DAV:  25    -0.492463067837E+03   -0.78497E-06   -0.90921E-06  6504   0.355E-02
   1 F= -.49246307E+03 E0= -.49246307E+03  d E =-.560690E-18
  in kB      -9.28651   -15.45323    -6.38460    -5.34191     0.86966     0.59909
  largest force 525.3 meV/Å
point 2
DAV:  14    -0.492560964097E+03   -0.23931E-07   -0.39184E-06  5032   0.243E-02
   1 F= -.49256096E+03 E0= -.49256096E+03  d E =-.819831E-29
  in kB      -1.62192    -2.92104    -0.39416    -0.96317     0.23215    -0.08048
  largest force 89.0 meV/Å
point 3
DAV:  14    -0.492575613398E+03    0.37816E-06   -0.10057E-06  3800   0.192E-02
   1 F= -.49257561E+03 E0= -.49257561E+03  d E =-.380244E-16
  in kB      -1.63418    -2.93222    -0.44643    -1.10805     0.07428     0.00036
  largest force 31.3 meV/Å
point 4
DAV:  14    -0.492584060629E+03   -0.76133E-06   -0.21763E-06  4168   0.204E-02
   1 F= -.49258406E+03 E0= -.49258406E+03  d E =-.146494E-21
  in kB      -1.73315    -2.88019    -0.71073    -0.89838     0.03243     0.02293
  largest force 26.1 meV/Å
point 5
DAV:  14    -0.492590879603E+03    0.10768E-07   -0.85738E-07  3560   0.208E-02
   1 F= -.49259088E+03 E0= -.49259088E+03  d E =-.218674E-26
  in kB      -1.50217    -2.32204    -0.88218    -0.40073    -0.05344    -0.01220
  largest force 41.8 meV/Å
point 6
DAV:  14    -0.492593381108E+03    0.33394E-06   -0.98149E-07  3768   0.226E-02
   1 F= -.49259338E+03 E0= -.49259338E+03  d E =-.950616E-28
  in kB      -0.80243    -1.46514    -0.72176     0.01958    -0.05350    -0.09069
  largest force 30.8 meV/Å
point 7
DAV:  14    -0.492594208021E+03   -0.58074E-06   -0.43237E-06  5144   0.240E-02
   1 F= -.49259421E+03 E0= -.49259421E+03  d E =-.293352E-26
  in kB      -1.02586    -1.54775    -0.89713    -0.27679     0.02285     0.09581
  largest force 21.6 meV/Å
point 8
DAV:  15    -0.492593111371E+03   -0.22295E-06   -0.32505E-06  4740   0.230E-02
   1 F= -.49259311E+03 E0= -.49259311E+03  d E =-.184469E-25
  in kB      -1.15620    -1.79716    -1.00630    -0.45507     0.04388     0.07765
  largest force 23.9 meV/Å
point 9
DAV:  11    -0.492594372901E+03   -0.61191E-07   -0.71999E-06  6536   0.260E-02
   1 F= -.49259437E+03 E0= -.49259437E+03  d E =-.521269E-25
  in kB      -1.13081    -1.69546    -0.99093    -0.27776     0.02558     0.02251
  largest force 9.0 meV/Å
```

The last point's cell, positions and forces are:

```
  volume of cell :      741.85
      direct lattice vectors                 reciprocal lattice vectors
     5.333107620  0.007375118  0.017603130     0.187672026 -0.062024281 -0.023727405
     2.582115191  7.770518640  0.110840510    -0.000147139  0.128874752 -0.009416543
     2.701755241  1.313602707 17.935742105    -0.000183282 -0.000735555  0.055836073

 POSITION                                       TOTAL-FORCE (eV/Angst)
 -----------------------------------------------------------------------------------
      2.61098      0.82377      1.37564         0.000448     -0.003237     -0.001981
      2.53695      4.05360      7.29793        -0.005232     -0.007353     -0.000384
      7.94552      5.50738     10.55132        -0.000570      0.003810      0.001491
      7.86948      6.68397     13.29379         0.000869      0.004008      0.000060
      5.23422      8.31927     16.48589        -0.002236      0.000305     -0.001157
      5.23867      2.44726      4.30490        -0.000542      0.001358     -0.000724
      6.48109      6.24252      0.81403        -0.000364      0.000734      0.001039
      6.63489      8.13659     11.07749         0.001914      0.001920     -0.000432
      3.62377      6.57433      7.94280        -0.000520      0.001137     -0.001822
      6.57699      6.01908     15.80332         0.000624     -0.000052      0.000136
      3.97242      2.87657     17.02070         0.001230      0.002041      0.000070
      3.86060      1.71480      6.56915         0.000685     -0.000453      0.000033
      6.79272      2.93799      9.68887        -0.001813      0.000852      0.000169
      3.84947      3.19573      2.05395         0.000742      0.000998      0.000797
      6.60837      1.32523     14.13923        -0.000739     -0.004111     -0.000944
      3.84194      7.89363      3.78894         0.000615      0.000339      0.000934
      3.88001      4.15349     12.92177         0.004730      0.006349     -0.003059
      6.53725      4.77392      4.98206         0.000520      0.001103     -0.000482
      5.19973      4.88365      9.09125         0.004588     -0.004124      0.004375
      5.25137      6.09412     11.87971        -0.004951     -0.005622      0.001880
 -----------------------------------------------------------------------------------
    total drift:                               -0.019080     -0.012021      0.000020
```

The levels, in eV, are:

```
on the mesh  k = 0.4000 0.0000 0.5000  highest filled 1.7476  lowest empty 4.0971
on the mesh  k = 0.0000 0.0000 0.0000  highest filled 1.5442  lowest empty 3.9083
```

The gap is 3.9083 − 1.7476 = 2.1607 eV.

The table follows the longest of each kind of bond that the unstrained crystal has, which are the contacts within 1.2 times an atom's nearest distance and under 1 Å longer than the sum of the covalent radii, or else under 1.1 times that sum, counting only a cation's distances to anions. Together, the steps are:

| strain (%) | stress (GPa) | energy (meV/atom) | volume (Å³/atom) | space group | gap on the mesh (eV) | longest Ag–I (Å) | longest Au–I (Å) | longest In–I (Å) | longest Li–I (Å) |
| --- | --- | --- | --- | --- | --- | --- | --- | --- | --- |
| 0.00 | 0.013 | 0.00 | 37.043 | P1 | 2.122 | 2.976 | 2.596 | 2.749 | 2.797 |
| 2.87 | 0.137 | 0.65 | 37.256 | P1 | 2.148 | 2.979 | 2.595 | 2.750 | 2.811 |
| 6.08 | 0.098 | 0.90 | 37.092 | P1 | 2.161 | 3.020 | 2.595 | 2.753 | 2.838 |

In the relaxed steps the other five stresses stay within 0.007 GPa of the unstrained cell's. The first step's rise in stress over its strain is 4.3 GPa, where the elastic tensor, calculated separately, gives 10.2 for a very small one. The work of a step is the mean of stress times volume at its two ends, times its logarithmic strain, summed over the components. Up to step 1 that comes to 0.4 meV per atom, against a rise in energy of 0.6.

The highest stress is 0.14 GPa, at step 1, so the peak lies at a strain between 0.0 and 6.1%. If the curve bends downwards, no step rises by more than the one before it, so the peak is at most 2 × 0.137 − 0.013 = 0.26 GPa. The strength is then 0.14 to 0.26 GPa. At step 2 the bond that has stretched most in proportion, which need not be the longest, is Ag–I, from 2.89 Å at rest to 3.02.

### The pull along [−1 0 0]

In Cartesian axes the pull is along (1.00, 0.00, 0.00). Each step adds a strain of 3% to the last cell. At step 6 the stress fell when the relaxation started from the guess, so that run is set aside, and from that step on the listings are of runs without one.

Step 1:

```
point 1
DAV:  19    -0.492601482716E+03   -0.32058E-06   -0.41687E-07  3776   0.123E-02
   1 F= -.49260148E+03 E0= -.49260148E+03  d E =-.185272E-20
  in kB      -2.88377    -1.44853    -1.42148    -0.04819     0.03239     0.01342
  largest force 16.4 meV/Å
point 2
DAV:  11    -0.492601072602E+03   -0.23788E-06   -0.77016E-06  6624   0.238E-02
   1 F= -.49260107E+03 E0= -.49260107E+03  d E =-.255910E-16
  in kB      -2.08073    -0.29444    -0.29704    -0.00164    -0.00177     0.00411
  largest force 20.4 meV/Å
point 3
DAV:  12    -0.492601413878E+03   -0.22679E-07   -0.31189E-06  4576   0.207E-02
   1 F= -.49260141E+03 E0= -.49260141E+03  d E =-.388781E-16
  in kB      -2.34877    -0.55871    -0.52961     0.00899     0.01413     0.01246
  largest force 15.7 meV/Å
point 4
DAV:  14    -0.492598432158E+03   -0.22733E-06   -0.51496E-07  3496   0.152E-02
   1 F= -.49259843E+03 E0= -.49259843E+03  d E =-.653744E-18
  in kB      -3.19960    -1.48068    -1.46019     0.05798     0.02960     0.02225
  largest force 32.9 meV/Å
point 5
DAV:  13    -0.492601612086E+03   -0.35894E-06   -0.16309E-06  4368   0.213E-02
   1 F= -.49260161E+03 E0= -.49260161E+03  d E =-.415315E-16
  in kB      -2.65198    -0.96514    -0.94093    -0.00364    -0.00436     0.00236
  largest force 12.5 meV/Å
point 6
DAV:  11    -0.492601619971E+03    0.64264E-06   -0.59782E-06  6208   0.270E-02
   1 F= -.49260162E+03 E0= -.49260162E+03  d E =-.921211E-16
  in kB      -2.69988    -1.08943    -1.07725     0.00058     0.00568     0.00694
  largest force 20.4 meV/Å
point 7
DAV:  12    -0.492601432151E+03   -0.43191E-06   -0.71247E-06  6204   0.276E-02
   1 F= -.49260143E+03 E0= -.49260143E+03  d E =-.198752E-15
  in kB      -2.70928    -1.15223    -1.12836     0.00933     0.03581     0.01524
  largest force 17.6 meV/Å
point 8
DAV:  13    -0.492601778596E+03   -0.34981E-06   -0.45515E-06  5128   0.225E-02
   1 F= -.49260178E+03 E0= -.49260178E+03  d E =-.241588E-15
  in kB      -2.65834    -1.04039    -0.99469     0.01033     0.01832     0.00992
  largest force 5.2 meV/Å
point 9
DAV:  10    -0.492601857663E+03   -0.99877E-07   -0.26004E-06  4452   0.266E-02
   1 F= -.49260186E+03 E0= -.49260186E+03  d E =-.409557E-15
  in kB      -2.60651    -1.00098    -0.93247     0.01575     0.02774     0.01044
  largest force 10.6 meV/Å
```

The last point's cell, positions and forces are:

```
  volume of cell :      742.56
      direct lattice vectors                 reciprocal lattice vectors
     6.181461088 -0.002282863 -0.002116536     0.161739824 -0.069228141 -0.025293927
     3.002326527  7.019998367 -0.015247772     0.000049936  0.142411957 -0.007763316
     3.073894025  0.931446442 17.106429107     0.000020056  0.000118373  0.058447504

 POSITION                                       TOTAL-FORCE (eV/Angst)
 -----------------------------------------------------------------------------------
      2.90218      0.72443      1.28726        -0.000581      0.005885      0.003208
      2.88450      3.37544      6.84993         0.001678     -0.000790     -0.001659
      9.67683      4.86793      9.97470        -0.005187     -0.009244     -0.000844
      8.77895      5.93773     12.66747         0.003438     -0.003114     -0.003840
      5.88583      7.36404     15.61546         0.001937      0.003306      0.000946
      5.98828      2.05182      4.04851         0.000469      0.001777     -0.000235
      7.48119      5.57492      0.63264         0.000130      0.000356      0.000971
      7.81154      7.19027     10.29258        -0.000339      0.000496     -0.000115
      4.32706      5.70354      7.34407         0.000641      0.001070     -0.000173
      7.49094      5.19755     15.06951         0.000372     -0.000338      0.001171
      4.42174      2.52355     16.29409         0.000179      0.000468      0.000670
      4.50600      1.21548      6.20515        -0.000434      0.000899      0.001122
      7.92323      2.55211      9.26572        -0.000087      0.001855      0.000157
      4.43342      2.91945      1.96088         0.000408      0.001628      0.000532
      7.60184      1.15123     13.45846         0.000583      0.001738     -0.000007
      4.36100      6.90437      3.38936         0.000660      0.000319     -0.000016
      4.52693      3.78281     12.41322         0.000061      0.001438      0.000309
      7.51024      4.22990      4.71502        -0.000270      0.001003      0.000265
      6.03410      4.16407      8.53364        -0.002114     -0.004492     -0.001719
      6.15270      5.44074     11.24596        -0.001544     -0.004260     -0.000743
 -----------------------------------------------------------------------------------
    total drift:                                0.005361     -0.016939      0.000299
```

The levels, in eV, are:

```
on the mesh  k = 0.4000 0.0000 0.5000  highest filled 1.8192  lowest empty 4.1442
on the mesh  k = 0.0000 0.0000 0.0000  highest filled 1.5479  lowest empty 3.9313
```

The gap is 3.9313 − 1.8192 = 2.1121 eV.

Step 2:

```
point 1
DAV:  21    -0.492562241935E+03    0.93381E-06   -0.31162E-06  4844   0.284E-02
   1 F= -.49256224E+03 E0= -.49256224E+03  d E =-.201733E-16
  in kB      -5.62205    -1.57253    -1.60018    -0.08624    -0.05620     0.03698
  largest force 40.4 meV/Å
point 2
DAV:  13    -0.492560338050E+03    0.32258E-06   -0.26528E-06  4544   0.245E-02
   1 F= -.49256034E+03 E0= -.49256034E+03  d E =-.204295E-13
  in kB      -4.54778    -0.21343    -0.08705     0.04851     0.05028    -0.03039
  largest force 27.1 meV/Å
point 3
DAV:  11    -0.492561270385E+03    0.22800E-06   -0.40344E-06  5464   0.212E-02
   1 F= -.49256127E+03 E0= -.49256127E+03  d E =-.871439E-30
  in kB      -4.75002    -0.46452    -0.44460     0.03112     0.04094    -0.00034
  largest force 42.1 meV/Å
point 4
DAV:  13    -0.492559505660E+03    0.41740E-06   -0.70856E-06  6384   0.290E-02
   1 F= -.49255951E+03 E0= -.49255951E+03  d E =-.116166E-26
  in kB      -5.62802    -1.72199    -1.84085    -0.00303    -0.04565     0.06707
  largest force 28.1 meV/Å
point 5
DAV:  12    -0.492562218509E+03    0.12806E-06   -0.36723E-06  5288   0.236E-02
   1 F= -.49256222E+03 E0= -.49256222E+03  d E =-.460187E-20
  in kB      -5.08557    -0.90368    -0.90042     0.04239     0.00792    -0.01441
  largest force 19.1 meV/Å
point 6
DAV:  12    -0.492562399374E+03   -0.17786E-06   -0.80902E-06  6808   0.247E-02
   1 F= -.49256240E+03 E0= -.49256240E+03  d E =-.203983E-17
  in kB      -5.07324    -0.98967    -0.98886     0.02296     0.01040    -0.00852
  largest force 15.7 meV/Å
point 7
DAV:  12    -0.492561730521E+03    0.18409E-06   -0.80370E-06  6896   0.308E-02
   1 F= -.49256173E+03 E0= -.49256173E+03  d E =-.153650E-16
  in kB      -5.08425    -1.06895    -1.02314    -0.03447     0.02811     0.02223
  largest force 23.5 meV/Å
point 8
DAV:  12    -0.492562489623E+03    0.61999E-06   -0.70499E-06  6328   0.306E-02
   1 F= -.49256249E+03 E0= -.49256249E+03  d E =-.439837E-17
  in kB      -5.05510    -0.95670    -0.94580     0.00106     0.00727     0.00748
  largest force 17.9 meV/Å
point 9
DAV:  11    -0.492562519903E+03    0.22961E-06   -0.14635E-06  3656   0.209E-02
   1 F= -.49256252E+03 E0= -.49256252E+03  d E =-.425910E-17
  in kB      -5.01058    -0.92626    -0.85607     0.00060     0.00517     0.04145
  largest force 11.9 meV/Å
```

The last point's cell, positions and forces are:

```
  volume of cell :      746.14
      direct lattice vectors                 reciprocal lattice vectors
     6.366907671 -0.002515491 -0.004324015     0.157016929 -0.070075807 -0.025770542
     3.092122504  6.941244802 -0.034836241     0.000051815  0.144005758 -0.007479613
     3.160078883  0.875287655 16.873893823     0.000040343  0.000279343  0.059241099

 POSITION                                       TOTAL-FORCE (eV/Angst)
 -----------------------------------------------------------------------------------
      2.98441      0.70739      1.26187         0.006928     -0.005597     -0.003421
      2.96257      3.28253      6.72595         0.011779      0.001357      0.000805
      9.99623      4.78880      9.82251         0.001175     -0.002130      0.003356
      9.02832      5.85424     12.49031         0.003043      0.005331     -0.005275
      6.05024      7.25545     15.38435        -0.002373      0.000425     -0.000631
      6.16370      1.99817      3.98388         0.000963     -0.001427     -0.001426
      7.71342      5.51271      0.60664        -0.001098     -0.001127      0.001857
      8.04192      7.07045     10.12453        -0.002701      0.002362     -0.001226
      4.47101      5.58268      7.21004        -0.002449     -0.000608      0.000425
      7.69874      5.11242     14.86288         0.000555      0.000464     -0.001029
      4.52793      2.47092     16.08500        -0.001531      0.002814      0.002217
      4.65909      1.15733      6.12376        -0.002465     -0.001683      0.001401
      8.15005      2.51785      9.13736        -0.001851     -0.000280      0.001217
      4.57356      2.87326      1.92617        -0.002816      0.001257     -0.000542
      7.83096      1.12914     13.26976        -0.001597      0.002372     -0.001215
      4.47559      6.79735      3.30817        -0.001175     -0.001284      0.000111
      4.66321      3.75637     12.26011         0.000685     -0.000922      0.001593
      7.72021      4.15730      4.63569        -0.001437      0.001931      0.000246
      6.21652      4.08265      8.40275        -0.001659     -0.005668      0.001912
      6.32848      5.37412     11.08529        -0.001977      0.002412     -0.000378
 -----------------------------------------------------------------------------------
    total drift:                                0.028337     -0.016977     -0.007939
```

The levels, in eV, are:

```
on the mesh  k = 0.4000 0.0000 0.5000  highest filled 1.7775  lowest empty 4.0915
on the mesh  k = 0.0000 0.0000 0.0000  highest filled 1.5144  lowest empty 3.8867
```

The gap is 3.8867 − 1.7775 = 2.1092 eV.

Step 3:

```
point 1
DAV:  20    -0.492485370706E+03   -0.35810E-06   -0.46204E-07  3536   0.124E-02
   1 F= -.49248537E+03 E0= -.49248537E+03  d E =-.979237E-13
  in kB      -7.64705    -1.05642    -0.83078     0.00825    -0.00693     0.04688
  largest force 28.7 meV/Å
point 2
DAV:  15    -0.492484992359E+03   -0.17941E-06   -0.56662E-06  4984   0.192E-02
   1 F= -.49248499E+03 E0= -.49248499E+03  d E =-.420904E-17
  in kB      -7.67671    -0.70304    -0.64326    -0.02382     0.04758     0.00221
  largest force 22.2 meV/Å
point 3
DAV:  11    -0.492485473210E+03   -0.87839E-06   -0.91116E-06  6760   0.278E-02
   1 F= -.49248547E+03 E0= -.49248547E+03  d E =-.128370E-17
  in kB      -7.87196    -0.83855    -0.84313    -0.00288     0.02296    -0.01633
  largest force 27.8 meV/Å
point 4
DAV:  15    -0.492484103127E+03   -0.15454E-06   -0.23294E-06  4424   0.203E-02
   1 F= -.49248410E+03 E0= -.49248410E+03  d E =-.306016E-18
  in kB      -8.12247    -1.22372    -1.27615     0.05845     0.02879    -0.00119
  largest force 22.0 meV/Å
point 5
DAV:  13    -0.492485439839E+03   -0.20529E-06   -0.30922E-06  4752   0.267E-02
   1 F= -.49248544E+03 E0= -.49248544E+03  d E =-.183554E-16
  in kB      -7.92959    -1.00287    -0.98801     0.00495    -0.00424    -0.00171
  largest force 14.7 meV/Å
point 6
DAV:  16    -0.492485086021E+03   -0.94499E-06   -0.32329E-06  4840   0.266E-02
   1 F= -.49248509E+03 E0= -.49248509E+03  d E =-.952098E-15
  in kB      -7.61789    -0.76563    -0.62933    -0.01284     0.02074     0.02719
  largest force 30.8 meV/Å
point 7
DAV:  34    -0.492474568190E+03   -0.26398E-06   -0.80360E-07  3216   0.137E-02
   1 F= -.49247457E+03 E0= -.49247457E+03  d E =-.540331E-13
  in kB      -6.99205    -0.34440    -0.05207     0.04739     0.11824     0.04592
  largest force 114.5 meV/Å
point 8
DAV:  16    -0.492485170650E+03   -0.14118E-06   -0.52794E-06  5596   0.308E-02
   1 F= -.49248517E+03 E0= -.49248517E+03  d E =-.172252E-14
  in kB      -7.50205    -0.72784    -0.62089    -0.00179     0.02943     0.02682
  largest force 44.5 meV/Å
point 9
DAV:  11    -0.492485690848E+03    0.20727E-06   -0.61070E-06  6184   0.275E-02
   1 F= -.49248569E+03 E0= -.49248569E+03  d E =-.158131E-14
  in kB      -7.60145    -0.86011    -0.82323    -0.00180     0.04110     0.02652
  largest force 21.1 meV/Å
point 10
DAV:  13    -0.492485370492E+03    0.63538E-06   -0.25755E-06  5088   0.230E-02
   1 F= -.49248537E+03 E0= -.49248537E+03  d E =-.542098E-15
  in kB      -7.62760    -1.04392    -1.04023     0.04900     0.02960     0.00012
  largest force 24.0 meV/Å
point 11
DAV:  12    -0.492485863595E+03    0.14444E-06   -0.12917E-06  3800   0.181E-02
   1 F= -.49248586E+03 E0= -.49248586E+03  d E =-.421458E-15
  in kB      -7.63992    -0.99176    -0.93074     0.01318     0.00803    -0.01116
  largest force 20.1 meV/Å
point 12
DAV:  12    -0.492485911751E+03    0.14609E-06   -0.59143E-06  5780   0.231E-02
   1 F= -.49248591E+03 E0= -.49248591E+03  d E =-.202396E-14
  in kB      -7.60397    -0.83471    -0.76190    -0.02659    -0.00052     0.00872
  largest force 22.0 meV/Å
point 13
DAV:   9    -0.492485995162E+03    0.95581E-06   -0.70178E-06  5880   0.255E-02
   1 F= -.49248600E+03 E0= -.49248600E+03  d E =-.403035E-14
  in kB      -7.63314    -0.84003    -0.80420    -0.06168     0.00133    -0.00649
  largest force 25.8 meV/Å
point 14
DAV:  10    -0.492485995115E+03   -0.88534E-06   -0.24483E-06  4632   0.255E-02
   1 F= -.49248600E+03 E0= -.49248600E+03  d E =-.268044E-14
  in kB      -7.66872    -0.90606    -0.84251     0.00271     0.02293     0.00650
  largest force 16.4 meV/Å
point 15
DAV:   9    -0.492486050622E+03    0.92921E-06   -0.19618E-06  3688   0.214E-02
   1 F= -.49248605E+03 E0= -.49248605E+03  d E =-.261052E-14
  in kB      -7.67688    -0.90151    -0.86138    -0.02234     0.03075    -0.02160
  largest force 18.4 meV/Å
```

The last point's cell, positions and forces are:

```
  volume of cell :      752.20
      direct lattice vectors                 reciprocal lattice vectors
     6.557905749  0.001538833  0.000659603     0.152506969 -0.070734344 -0.026505831
     3.189054300  6.896445500 -0.055177999    -0.000033302  0.144960848 -0.007097269
     3.267789440  0.814828827 16.627446069    -0.000006160  0.000483857  0.060119026

 POSITION                                       TOTAL-FORCE (eV/Angst)
 -----------------------------------------------------------------------------------
      3.07049      0.69748      1.24349        -0.000705      0.001759      0.001403
      3.06799      3.19892      6.58569        -0.001729      0.003152     -0.001916
     10.29571      4.71529      9.67589        -0.009511     -0.014876      0.005292
      9.38425      5.84658     12.31887        -0.005491     -0.005430     -0.013880
      6.25607      7.19477     15.14361         0.000766      0.001425      0.000042
      6.35126      1.94171      3.91843         0.001117      0.001961     -0.000690
      7.96064      5.49324      0.57839         0.001598      0.000583     -0.000983
      8.27005      6.96808      9.97818         0.000034     -0.001353      0.002872
      4.62139      5.47405      7.08500         0.000060     -0.000549     -0.000741
      7.93902      5.07741     14.62312        -0.000199      0.001999      0.000526
      4.65871      2.43604     15.87744         0.001128     -0.000256      0.001393
      4.82210      1.09352      6.03982         0.002656     -0.000856     -0.001617
      8.38500      2.48330      8.99199         0.000043      0.003210      0.000980
      4.72477      2.83089      1.89323         0.000154      0.001834      0.000581
      8.10341      1.14280     13.08013         0.000935      0.000734      0.000682
      4.59939      6.71207      3.22358        -0.000744      0.002921     -0.000856
      4.81087      3.73011     12.09663        -0.000606      0.001632     -0.000879
      7.93593      4.08776      4.55492         0.003840     -0.000180      0.002550
      6.40856      4.00179      8.25974         0.000901     -0.000791      0.003951
      6.49117      5.31832     10.90288         0.005752      0.003082      0.001290
 -----------------------------------------------------------------------------------
    total drift:                               -0.010626     -0.024295     -0.007655
```

The levels, in eV, are:

```
on the mesh  k = 0.4000 0.0000 0.5000  highest filled 1.6896  lowest empty 4.0015
on the mesh  k = 0.0000 0.0000 0.0000  highest filled 1.4876  lowest empty 3.8115
```

The gap is 3.8115 − 1.6896 = 2.1219 eV.

Step 4:

```
point 1
DAV:  25    -0.492377736589E+03    0.29783E-06   -0.33239E-07  3384   0.116E-02
   1 F= -.49237774E+03 E0= -.49237774E+03  d E =-.458307E-17
  in kB      -8.50609    -0.64361    -0.52389     0.08097    -0.10441    -0.00758
  largest force 40.8 meV/Å
point 2
DAV:  14    -0.492379511171E+03   -0.29214E-06   -0.20749E-06  4176   0.303E-02
   1 F= -.49237951E+03 E0= -.49237951E+03  d E =-.984144E-14
  in kB      -9.24937    -1.00883    -0.90366    -0.10207    -0.01457     0.03245
  largest force 26.4 meV/Å
point 3
DAV:  12    -0.492379978912E+03   -0.28519E-06   -0.27321E-06  4768   0.230E-02
   1 F= -.49237998E+03 E0= -.49237998E+03  d E =-.135412E-11
  in kB      -9.14698    -0.96764    -0.94814    -0.00801     0.00090     0.01123
  largest force 16.2 meV/Å
point 4
DAV:  12    -0.492380133721E+03    0.53360E-06   -0.27552E-06  5136   0.199E-02
   1 F= -.49238013E+03 E0= -.49238013E+03  d E =-.708472E-11
  in kB      -9.15249    -0.91456    -0.93757     0.03235     0.02324    -0.00282
  largest force 15.7 meV/Å
point 5
DAV:  15    -0.492379821967E+03    0.49251E-07   -0.33733E-06  5068   0.211E-02
   1 F= -.49237982E+03 E0= -.49237982E+03  d E =-.251464E-11
  in kB      -9.21525    -0.92764    -0.91719     0.07241     0.04056    -0.00672
  largest force 27.5 meV/Å
point 6
DAV:  14    -0.492380315969E+03   -0.86453E-06   -0.56839E-06  5816   0.238E-02
   1 F= -.49238032E+03 E0= -.49238032E+03  d E =-.436845E-94
  in kB      -9.23216    -0.99813    -0.91788     0.02190     0.00885     0.00647
  largest force 16.4 meV/Å
point 7
DAV:  12    -0.492380174231E+03    0.11655E-06   -0.15581E-06  4296   0.236E-02
   1 F= -.49238017E+03 E0= -.49238017E+03  d E =-.588158E-95
  in kB      -9.24846    -0.99782    -0.81739    -0.01416    -0.02487     0.01098
  largest force 40.1 meV/Å
point 8
DAV:  11    -0.492380359571E+03    0.27138E-06   -0.40456E-06  5640   0.277E-02
   1 F= -.49238036E+03 E0= -.49238036E+03  d E =-.175695E-93
  in kB      -9.21530    -0.97898    -0.89103     0.00190     0.00389     0.00566
  largest force 8.0 meV/Å
point 9
DAV:  11    -0.492380326746E+03   -0.12564E-06   -0.30009E-06  4812   0.179E-02
   1 F= -.49238033E+03 E0= -.49238033E+03  d E =-.497338E-94
  in kB      -9.23390    -0.93029    -0.90246     0.00161     0.02544     0.00139
  largest force 12.0 meV/Å
```

The last point's cell, positions and forces are:

```
  volume of cell :      760.87
      direct lattice vectors                 reciprocal lattice vectors
     6.754622306  0.011580884  0.005667902     0.148191526 -0.070933953 -0.027577565
     3.294867645  6.918923250 -0.091201545    -0.000242479  0.144562206 -0.006404805
     3.379023014  0.727259598 16.286977223    -0.000052929  0.000834184  0.061372480

 POSITION                                       TOTAL-FORCE (eV/Angst)
 -----------------------------------------------------------------------------------
      3.19563      0.72100      1.22316         0.007213     -0.005501     -0.003931
      3.19100      3.06297      6.41090        -0.001416      0.003995      0.001916
     10.46215      4.70901      9.47075        -0.011221     -0.000492      0.004171
      9.87785      5.98471     12.10784         0.002227      0.005864      0.000485
      6.50724      7.21271     14.82178         0.002267     -0.000244     -0.001879
      6.57295      1.88615      3.82262         0.005740     -0.002695     -0.000874
      8.23636      5.55934      0.53204        -0.000540     -0.000626     -0.000734
      8.43320      6.88253      9.82526        -0.000014     -0.000808      0.001049
      4.76100      5.34577      6.92023         0.000592     -0.000887      0.001409
      8.18727      5.11543     14.24422        -0.000503      0.000518     -0.000278
      4.82828      2.41332     15.58943        -0.000982     -0.000362      0.000742
      5.02402      0.99682      5.91522        -0.000235     -0.000613     -0.000152
      8.60928      2.42085      8.78585        -0.000145     -0.000332     -0.000350
      4.91361      2.81985      1.84063        -0.001345      0.000161      0.000593
      8.40843      1.21395     12.84135        -0.000639      0.000593      0.000158
      4.75994      6.68857      3.09084        -0.000674      0.000402     -0.000184
      4.89381      3.69245     11.83113         0.000117      0.001017     -0.001804
      8.19182      4.01362      4.44572        -0.000884      0.000007      0.000981
      6.62461      3.90034      8.00542        -0.001045      0.000661     -0.000625
      6.56138      5.25755     10.60428         0.001488     -0.000658     -0.000694
 -----------------------------------------------------------------------------------
    total drift:                                0.004908     -0.001587     -0.007542
```

The levels, in eV, are:

```
on the mesh  k = 0.4000 0.5000 0.5000  highest filled 1.6209  lowest empty 3.8413
on the mesh  k = 0.0000 0.0000 0.0000  highest filled 1.5021  lowest empty 3.7029
```

The gap is 3.7029 − 1.6209 = 2.0820 eV.

Step 5:

```
point 1
DAV:  26    -0.492177454503E+03   -0.36912E-06   -0.42238E-07  3336   0.135E-02
   1 F= -.49217745E+03 E0= -.49217745E+03  d E =-.941587E-18
  in kB     -20.96500    -8.90335    -8.10274     0.32296     1.42818    -0.24488
  largest force 350.6 meV/Å
point 2
DAV:  20    -0.492250096886E+03    0.20428E-06   -0.17010E-06  4096   0.189E-02
   1 F= -.49225010E+03 E0= -.49225010E+03  d E =-.239795E-80
  in kB     -10.53805     0.45685    -0.53545    -0.01085    -0.15949     0.00007
  largest force 54.4 meV/Å
point 3
DAV:  15    -0.492258892722E+03    0.31188E-07   -0.60560E-06  6240   0.315E-02
   1 F= -.49225889E+03 E0= -.49225889E+03  d E =-.100458E-76
  in kB     -10.18305    -0.32817    -0.96407     0.09630    -0.07790     0.06022
  largest force 37.0 meV/Å
point 4
DAV:  16    -0.492266736299E+03    0.23661E-07   -0.84384E-06  7036   0.342E-02
   1 F= -.49226674E+03 E0= -.49226674E+03  d E =-.310277E-74
  in kB     -10.38039    -1.49216    -1.66963     0.09121     0.08510     0.06034
  largest force 40.0 meV/Å
point 5
DAV:  22    -0.492274017022E+03   -0.76181E-06   -0.92049E-06  6488   0.271E-02
   1 F= -.49227402E+03 E0= -.49227402E+03  d E =-.174448E-77
  in kB     -10.33966    -1.86471    -1.83671     0.14593     0.14912     0.05797
  largest force 47.1 meV/Å
point 6
DAV:  20    -0.492282265550E+03    0.72088E-06   -0.12353E-06  3976   0.221E-02
   1 F= -.49228227E+03 E0= -.49228227E+03  d E =-.869100E-89
  in kB     -10.40397    -1.94058    -1.35289    -0.16992     0.06204    -0.02072
  largest force 72.0 meV/Å
point 7
DAV:  29    -0.492289573240E+03    0.40135E-06   -0.39080E-06  5648   0.200E-02
   1 F= -.49228957E+03 E0= -.49228957E+03  d E =-.357954E-11
  in kB     -10.42982    -1.52904    -0.97629    -0.00185     0.03831    -0.01783
  largest force 50.5 meV/Å
point 8
DAV:  13    -0.492286662560E+03    0.67660E-06   -0.31143E-06  5056   0.291E-02
   1 F= -.49228666E+03 E0= -.49228666E+03  d E =-.203024E-88
  in kB      -9.38434    -0.13002    -0.28105     0.00985     0.12635     0.07537
  largest force 89.1 meV/Å
point 9
DAV:  13    -0.492290936849E+03   -0.26975E-06   -0.34357E-06  5240   0.202E-02
   1 F= -.49229094E+03 E0= -.49229094E+03  d E =-.725832E-94
  in kB     -10.13646    -1.05433    -0.79293    -0.02849     0.04822    -0.02825
  largest force 50.0 meV/Å
point 10
DAV:  11    -0.492292048551E+03    0.21015E-06   -0.91984E-06  7384   0.281E-02
   1 F= -.49229205E+03 E0= -.49229205E+03  d E =-.196358E-92
  in kB     -10.00732    -0.55239    -0.63830    -0.00164     0.09269    -0.00355
  largest force 49.7 meV/Å
point 11
DAV:  12    -0.492292720938E+03    0.86210E-06   -0.18264E-06  4256   0.278E-02
   1 F= -.49229272E+03 E0= -.49229272E+03  d E =-.559392E-92
  in kB     -10.34313    -0.79951    -0.73862     0.11984     0.07966     0.00744
  largest force 51.8 meV/Å
point 12
DAV:  15    -0.492292668657E+03    0.11716E-06   -0.33785E-06  5064   0.234E-02
   1 F= -.49229267E+03 E0= -.49229267E+03  d E =-.225550E-11
  in kB     -11.13221    -1.63240    -1.22717    -0.00314    -0.16846     0.00468
  largest force 67.3 meV/Å
point 13
DAV:  10    -0.492294987139E+03    0.91695E-06   -0.44022E-06  5400   0.311E-02
   1 F= -.49229499E+03 E0= -.49229499E+03  d E =-.232103E-11
  in kB     -10.74275    -1.02103    -1.16025     0.05123    -0.04745    -0.03047
  largest force 24.7 meV/Å
point 14
DAV:  12    -0.492296144282E+03    0.46198E-06   -0.27029E-06  4920   0.232E-02
   1 F= -.49229614E+03 E0= -.49229614E+03  d E =-.259133E-11
  in kB     -10.64330    -0.73234    -0.85771     0.00068     0.07250    -0.02650
  largest force 27.4 meV/Å
point 15
DAV:  25    -0.492296151437E+03    0.71932E-06   -0.11054E-06  3328   0.257E-02
   1 F= -.49229615E+03 E0= -.49229615E+03  d E =-.557384E-16
  in kB     -10.37504    -0.43066    -0.50197    -0.00912     0.08416    -0.01858
  largest force 20.0 meV/Å
point 16
DAV:  12    -0.492296076254E+03    0.87145E-06   -0.27189E-06  4880   0.311E-02
   1 F= -.49229608E+03 E0= -.49229608E+03  d E =-.738507E-17
  in kB     -10.91729    -1.22885    -1.24899     0.02387    -0.00777     0.02885
  largest force 32.8 meV/Å
point 17
DAV:  12    -0.492296249246E+03   -0.48810E-06   -0.36919E-06  5560   0.211E-02
   1 F= -.49229625E+03 E0= -.49229625E+03  d E =-.552027E-15
  in kB     -10.81785    -1.07946    -1.13363     0.01476     0.01494    -0.01281
  largest force 27.2 meV/Å
point 18
DAV:  10    -0.492296511036E+03    0.34316E-06   -0.56453E-06  6184   0.257E-02
   1 F= -.49229651E+03 E0= -.49229651E+03  d E =-.586238E-15
  in kB     -10.84890    -1.08704    -1.12570     0.00981     0.00345    -0.00342
  largest force 9.5 meV/Å
point 19
DAV:  11    -0.492296887656E+03   -0.46107E-06   -0.15763E-06  4064   0.219E-02
   1 F= -.49229689E+03 E0= -.49229689E+03  d E =-.138319E-14
  in kB     -10.78861    -1.03965    -1.02482     0.01053    -0.00692     0.02832
  largest force 9.8 meV/Å
point 20
DAV:  11    -0.492297002576E+03   -0.68863E-07   -0.40781E-06  5056   0.241E-02
   1 F= -.49229700E+03 E0= -.49229700E+03  d E =-.125724E-13
  in kB     -10.72548    -0.92366    -0.87597     0.00149     0.00968     0.01242
  largest force 22.8 meV/Å
point 21
DAV:  14    -0.492295656118E+03   -0.46760E-06   -0.60397E-06  6220   0.275E-02
   1 F= -.49229566E+03 E0= -.49229566E+03  d E =-.532823E-12
  in kB     -10.65237    -0.56542    -0.47994    -0.03339     0.09266    -0.07405
  largest force 34.2 meV/Å
point 22
DAV:  13    -0.492297046877E+03    0.12962E-06   -0.16266E-06  4376   0.203E-02
   1 F= -.49229705E+03 E0= -.49229705E+03  d E =-.465338E-13
  in kB     -10.77308    -0.86958    -0.79624    -0.00302     0.03844    -0.01454
  largest force 15.5 meV/Å
point 23
DAV:  11    -0.492297113407E+03    0.94587E-09   -0.16495E-06  3816   0.219E-02
   1 F= -.49229711E+03 E0= -.49229711E+03  d E =-.770007E-13
  in kB     -10.74628    -0.89603    -0.84350     0.00136     0.04146    -0.00944
  largest force 15.7 meV/Å
point 24
DAV:  14    -0.492296384367E+03   -0.28434E-07   -0.93331E-06  6648   0.371E-02
   1 F= -.49229638E+03 E0= -.49229638E+03  d E =-.742567E-13
  in kB     -10.71415    -0.98343    -0.98199     0.01996     0.01937    -0.02417
  largest force 41.2 meV/Å
point 25
DAV:  16    -0.492297150483E+03   -0.37966E-07   -0.12414E-06  3480   0.216E-02
   1 F= -.49229715E+03 E0= -.49229715E+03  d E =-.671086E-13
  in kB     -10.74950    -0.93732    -0.92079     0.01189     0.02277     0.00052
  largest force 9.2 meV/Å
```

The last point's cell, positions and forces are:

```
  volume of cell :      764.82
      direct lattice vectors                 reciprocal lattice vectors
     6.957310393  0.036744902  0.013163867     0.144161602 -0.070534281 -0.029264962
     3.418477437  7.037532359 -0.122129023    -0.000740789  0.142353754 -0.005839890
     3.501244521  0.660470108 15.655555554    -0.000126996  0.001169810  0.063854139

 POSITION                                       TOTAL-FORCE (eV/Angst)
 -----------------------------------------------------------------------------------
      3.37428      0.73021      1.17662        -0.001933      0.000447      0.002849
      3.36838      2.92122      6.08913         0.003983      0.004136      0.000205
      9.87308      4.65577      9.17849        -0.004311     -0.005275      0.006192
     10.36728      6.26103     11.68692         0.002916      0.004060     -0.002057
      6.84194      7.38846     14.23597        -0.000165     -0.000097     -0.000559
      6.84504      1.82858      3.63469        -0.000733     -0.000789     -0.000846
      8.61418      5.72550      0.50708        -0.000371     -0.000754     -0.000880
      8.72261      7.24677      9.52118         0.000126     -0.001280      0.000030
      4.81232      5.16231      6.89138        -0.000691     -0.000561     -0.000549
      8.49925      5.27769     13.62489        -0.000253     -0.000441     -0.000621
      5.10080      2.44236     14.96349        -0.000263     -0.000885     -0.000263
      5.22370      0.86400      5.63761        -0.000761     -0.000511     -0.001058
      8.79096      2.16001      8.33746         0.000554     -0.000201     -0.000515
      5.14985      2.82485      1.70834        -0.000144     -0.000635     -0.000382
      8.75831      1.36588     12.37243        -0.000605     -0.000708     -0.000518
      5.01949      6.75048      2.95535        -0.000591     -0.000837     -0.000848
      5.06304      3.96089     11.11025        -0.000694     -0.000017     -0.000687
      8.42796      3.97882      4.28994        -0.000625     -0.000934     -0.001058
      6.83684      3.75216      7.70932         0.004056      0.004478     -0.000297
      6.98669      5.41128     10.11669         0.000509      0.000804      0.001861
 -----------------------------------------------------------------------------------
    total drift:                                0.011116      0.009799      0.017357
```

The levels, in eV, are:

```
on the mesh  k = 0.4000 0.5000 0.0000  highest filled 1.5908  lowest empty 3.8216
on the mesh  k = 0.0000 0.0000 0.0000  highest filled 1.4746  lowest empty 3.6407
```

The gap is 3.6407 − 1.5908 = 2.0499 eV.

Step 6:

```
point 1
DAV:  21    -0.492064435451E+03   -0.63230E-06   -0.10058E-06  3584   0.150E-02
   1 F= -.49206444E+03 E0= -.49206444E+03  d E =-.141268E-14
  in kB     -22.71027    -8.63994    -6.52338     0.33626     0.92225    -0.12348
  largest force 353.9 meV/Å
point 2
DAV:  17    -0.492139385599E+03    0.45373E-06   -0.24687E-06  4816   0.214E-02
   1 F= -.49213939E+03 E0= -.49213939E+03  d E =-.182974E-85
  in kB     -12.76435    -0.83574    -1.07225    -0.02181    -0.44533     0.01684
  largest force 51.9 meV/Å
point 3
DAV:  12    -0.492144110501E+03   -0.41900E-06   -0.24545E-06  4912   0.276E-02
   1 F= -.49214411E+03 E0= -.49214411E+03  d E =-.227786E-87
  in kB     -12.20210    -0.33514    -0.58422     0.00966    -0.23295     0.01693
  largest force 20.0 meV/Å
point 4
DAV:  14    -0.492145102161E+03   -0.28156E-06   -0.14169E-06  4696   0.202E-02
   1 F= -.49214510E+03 E0= -.49214510E+03  d E =-.705557E-90
  in kB     -11.92770    -1.07104    -0.88693     0.07066     0.14553     0.01885
  largest force 22.4 meV/Å
point 5
DAV:  11    -0.492145646253E+03   -0.32457E-06   -0.53945E-06  5856   0.234E-02
   1 F= -.49214565E+03 E0= -.49214565E+03  d E =-.117337E-85
  in kB     -11.79713    -0.95918    -0.86259     0.03608     0.01433    -0.02828
  largest force 17.8 meV/Å
point 6
DAV:  14    -0.492145672664E+03    0.10309E-06   -0.50583E-06  5920   0.274E-02
   1 F= -.49214567E+03 E0= -.49214567E+03  d E =-.490390E-84
  in kB     -11.70485    -0.98523    -0.88195     0.00865    -0.07876    -0.04738
  largest force 16.7 meV/Å
point 7
DAV:  11    -0.492145844413E+03   -0.49263E-06   -0.63738E-06  6496   0.272E-02
   1 F= -.49214584E+03 E0= -.49214584E+03  d E =-.434331E-85
  in kB     -11.78384    -0.89156    -0.96722     0.01373    -0.02392     0.01595
  largest force 42.1 meV/Å
point 8
DAV:  11    -0.492146009410E+03    0.12675E-06   -0.95412E-07  3576   0.225E-02
   1 F= -.49214601E+03 E0= -.49214601E+03  d E =-.133392E-83
  in kB     -11.84427    -0.97733    -0.97337     0.00235     0.02315     0.00311
  largest force 8.2 meV/Å
point 9
DAV:   8    -0.492146126424E+03   -0.39110E-06   -0.18087E-06  4400   0.264E-02
   1 F= -.49214613E+03 E0= -.49214613E+03  d E =-.246414E-84
  in kB     -11.84050    -0.93070    -0.98010     0.05692     0.01742    -0.02281
  largest force 11.6 meV/Å
```

The last point's cell, positions and forces are:

```
  volume of cell :      771.74
      direct lattice vectors                 reciprocal lattice vectors
     7.166120423  0.056777087 -0.004723090     0.140089881 -0.071317354 -0.031385105
     3.541126965  7.084724136 -0.292741563    -0.001123625  0.141603864 -0.002577635
     3.571673614  0.305890991 15.247359893     0.000021822  0.002696631  0.065525913

 POSITION                                       TOTAL-FORCE (eV/Angst)
 -----------------------------------------------------------------------------------
      3.44898      0.70821      1.10279         0.001723      0.004574      0.007492
      3.45498      2.77393      5.80176        -0.003167     -0.010915      0.002455
     10.41330      4.50354      8.78419         0.002571     -0.000724     -0.001148
     10.65113      6.07640     11.28141        -0.001561      0.004486      0.000511
      7.01737      7.11985     13.72034         0.000481     -0.002602      0.000380
      7.03911      1.76339      3.46400        -0.000008      0.002032     -0.002402
      8.90067      5.78876      0.33806         0.003134      0.000030     -0.002330
      8.92685      6.93355      9.11514        -0.006200      0.000379     -0.000558
      4.99755      5.00465      6.50507         0.004187      0.000119      0.002778
      8.75475      5.04979     13.18021        -0.001334      0.002069      0.000168
      5.16409      2.13412     14.58455        -0.001154     -0.000661      0.000283
      5.41348      0.75612      5.44658        -0.001063     -0.001332     -0.000317
      9.02936      2.10419      8.03820        -0.002590     -0.000345     -0.001437
      5.27871      2.78628      1.60326         0.002629     -0.000825      0.002565
      8.98281      1.09832     12.04807        -0.001290      0.000282     -0.000679
      5.17350      6.73282      2.66918         0.000540      0.000651     -0.000973
      5.20890      3.75079     10.81027         0.001378      0.003027     -0.004920
      8.67163      3.90312      4.03859        -0.001779     -0.000750     -0.000471
      7.02293      3.61536      7.36403         0.001680      0.000794      0.000163
      7.09071      5.23527      9.80374         0.001823     -0.000288     -0.001562
 -----------------------------------------------------------------------------------
    total drift:                                0.002454      0.002423     -0.000381
```

The levels, in eV, are:

```
on the mesh  k = 0.4000 0.5000 0.0000  highest filled 1.5691  lowest empty 3.7028
on the mesh  k = 0.0000 0.0000 0.0000  highest filled 1.4869  lowest empty 3.5475
```

The gap is 3.5475 − 1.5691 = 1.9784 eV.

Step 7:

```
point 1
DAV:  16    -0.491891902156E+03    0.79742E-06   -0.91446E-06  7368   0.232E-02
   1 F= -.49189190E+03 E0= -.49189190E+03  d E =-.139201E-19
  in kB     -24.12142    -8.10982    -6.40095     0.31131     1.01457    -0.20828
  largest force 362.3 meV/Å
point 2
DAV:  14    -0.491969311811E+03    0.32201E-06   -0.28440E-06  4824   0.349E-02
   1 F= -.49196931E+03 E0= -.49196931E+03  d E =-.124994E-10
  in kB     -14.30321    -0.67651    -1.07857     0.07625    -0.49017    -0.00740
  largest force 47.8 meV/Å
point 3
DAV:  11    -0.491975336505E+03   -0.86188E-06   -0.46134E-06  5712   0.267E-02
   1 F= -.49197534E+03 E0= -.49197534E+03  d E =-.201267E-12
  in kB     -14.11591    -0.50220    -0.79383     0.18397    -0.18193    -0.05460
  largest force 33.7 meV/Å
point 4
DAV:  14    -0.491981605237E+03    0.19798E-06   -0.80146E-07  3808   0.193E-02
   1 F= -.49198161E+03 E0= -.49198161E+03  d E =-.729879E-95
  in kB     -13.97726    -1.10404    -0.85894     0.35334     0.18629    -0.12905
  largest force 33.7 meV/Å
point 5
DAV:  12    -0.491993392202E+03    0.41644E-06   -0.41199E-06  5232   0.303E-02
   1 F= -.49199339E+03 E0= -.49199339E+03  d E =-.641129E-90
  in kB     -13.31590    -1.45249    -0.89831     0.50777     0.43976    -0.26301
  largest force 44.6 meV/Å
point 6
DAV:  11    -0.492012615796E+03   -0.92117E-06   -0.27335E-06  4632   0.207E-02
   1 F= -.49201262E+03 E0= -.49201262E+03  d E =-.257676E-84
  in kB     -12.64293    -1.48671    -1.28631     0.30461     0.26294    -0.20314
  largest force 31.6 meV/Å
point 7
DAV:  12    -0.492026063672E+03   -0.26767E-06   -0.87805E-07  4040   0.157E-02
   1 F= -.49202606E+03 E0= -.49202606E+03  d E =-.508187E-65
  in kB     -11.25759    -0.89155    -1.12891    -0.14756    -0.23461    -0.00860
  largest force 24.7 meV/Å
point 8
DAV:  12    -0.492027811528E+03   -0.20971E-06   -0.25373E-06  4488   0.365E-02
   1 F= -.49202781E+03 E0= -.49202781E+03  d E =-.247054E-63
  in kB     -10.31033    -0.98880    -1.35570    -0.53305    -0.00089     0.35488
  largest force 41.6 meV/Å
point 9
DAV:  11    -0.492031938133E+03   -0.33649E-06   -0.41214E-06  5472   0.205E-02
   1 F= -.49203194E+03 E0= -.49203194E+03  d E =-.145406E-62
  in kB     -10.33443    -1.10785    -1.04841    -0.37217    -0.05361     0.24131
  largest force 37.4 meV/Å
point 10
DAV:  12    -0.492032865044E+03    0.52678E-06   -0.94576E-06  6728   0.288E-02
   1 F= -.49203287E+03 E0= -.49203287E+03  d E =-.303907E-63
  in kB     -10.33233    -1.18191    -0.94951    -0.28322    -0.10419     0.12818
  largest force 22.4 meV/Å
point 11
DAV:  11    -0.492033713004E+03    0.37179E-06   -0.15629E-06  4520   0.267E-02
   1 F= -.49203371E+03 E0= -.49203371E+03  d E =-.292836E-65
  in kB     -10.14122    -1.06248    -1.02196    -0.27580    -0.00851     0.13294
  largest force 28.8 meV/Å
point 12
DAV:  11    -0.492034704494E+03   -0.54279E-06   -0.96854E-07  3928   0.200E-02
   1 F= -.49203470E+03 E0= -.49203470E+03  d E =-.407796E-69
  in kB      -9.69092    -0.81479    -0.85050    -0.28174     0.07053     0.16173
  largest force 26.8 meV/Å
point 13
DAV:  11    -0.492034803451E+03    0.17661E-06   -0.11104E-06  3704   0.177E-02
   1 F= -.49203480E+03 E0= -.49203480E+03  d E =-.154787E-72
  in kB      -9.47474    -0.79960    -0.91073    -0.30130     0.07771     0.15120
  largest force 34.6 meV/Å
point 14
DAV:  11    -0.492036159751E+03    0.97513E-06   -0.91210E-07  4088   0.237E-02
   1 F= -.49203616E+03 E0= -.49203616E+03  d E =-.116081E-74
  in kB      -9.08339    -0.86325    -0.92851    -0.31261     0.04770     0.19600
  largest force 34.1 meV/Å
point 15
DAV:  16    -0.492045002571E+03    0.49564E-07   -0.10158E-06  3600   0.234E-02
   1 F= -.49204500E+03 E0= -.49204500E+03  d E =-.621675E-85
  in kB      -8.21138    -1.36136    -1.32555    -0.22232     0.00599     0.20102
  largest force 111.4 meV/Å
point 16
DAV:  13    -0.492061811960E+03   -0.60918E-06   -0.13079E-06  4088   0.237E-02
   1 F= -.49206181E+03 E0= -.49206181E+03  d E =-.338423E-14
  in kB      -6.97188    -0.69845    -0.89465    -0.27957    -0.23222     0.13112
  largest force 107.3 meV/Å
point 17
DAV:  13    -0.492067713552E+03    0.48686E-06   -0.37002E-06  5064   0.224E-02
   1 F= -.49206771E+03 E0= -.49206771E+03  d E =-.297677E-22
  in kB      -6.33838     0.03022    -0.37300    -0.15840    -0.33915    -0.07978
  largest force 188.3 meV/Å
point 18
DAV:  15    -0.492062792156E+03   -0.15166E-06   -0.15306E-06  4048   0.228E-02
   1 F= -.49206279E+03 E0= -.49206279E+03  d E =-.366468E-16
  in kB      -6.76961    -0.30342    -1.41978    -0.17745    -0.95016    -0.25482
  largest force 88.9 meV/Å
point 19
DAV:  13    -0.492067713584E+03    0.70663E-06   -0.18392E-06  4512   0.356E-02
   1 F= -.49206771E+03 E0= -.49206771E+03  d E =-.265867E-21
  in kB      -6.40923    -0.04706    -0.44247    -0.16857    -0.33705    -0.07848
  largest force 186.2 meV/Å
```

The last point's cell, positions and forces are:

```
  volume of cell :      732.31
      direct lattice vectors                 reciprocal lattice vectors
     7.385704889  0.591500701 -0.275903746     0.140628498 -0.081857350 -0.035440234
     4.169624767  7.556515834 -0.908241445    -0.010862965  0.139264352  0.007771937
     3.148456264 -0.518450671 13.690701846     0.002113386  0.007589159  0.072843651

 POSITION                                       TOTAL-FORCE (eV/Angst)
 -----------------------------------------------------------------------------------
      3.56657      0.96248      0.80416        -0.006408      0.017832      0.042895
      3.51227      2.56221      4.42836         0.007877      0.007052     -0.028685
     10.89332      4.61290      7.14553         0.010900      0.005228      0.010568
     10.99452      6.13443      9.61497         0.011091      0.008624     -0.008375
      7.23363      6.85780     11.72307        -0.032284      0.013363      0.055016
      7.23441      2.41833      3.18253         0.016676     -0.014964     -0.110913
      9.86622      6.67518     -0.39899         0.018680     -0.000066     -0.023207
      9.01777      6.77305      7.52444        -0.010645     -0.009794     -0.001748
      5.09651      4.94370      5.22013         0.016371     -0.006030     -0.029600
      9.21327      4.93820     11.45998         0.022951     -0.034026     -0.002098
      4.61858      1.56090     12.94361        -0.000868     -0.003360     -0.015611
      5.61556      0.72020      4.72350        -0.000616     -0.011577      0.015096
      9.41526      2.27092      6.51373        -0.008933     -0.015136     -0.006691
      5.26188      3.16590      1.32188         0.013442      0.000558      0.022713
      8.55623      0.81820     10.54935        -0.012198     -0.016446     -0.014729
      6.00827      7.49743      1.91314        -0.002913      0.023943      0.003438
      5.54103      3.38326      9.36526         0.004899     -0.014363     -0.019295
      8.87360      4.68404      2.92294        -0.032833     -0.023996     -0.027946
      7.26007      3.57988      5.79315        -0.015799      0.091208      0.161621
      7.28159      5.01600      8.33480         0.000610     -0.018048     -0.022448
 -----------------------------------------------------------------------------------
    total drift:                                0.005679      0.010275      0.012365
```

The levels, in eV, are:

```
on the mesh  k = 0.4000 0.5000 0.5000  highest filled 1.8750  lowest empty 3.8790
on the mesh  k = 0.0000 0.0000 0.0000  highest filled 1.8175  lowest empty 3.6172
```

The gap is 3.6172 − 1.8750 = 1.7422 eV.

The table follows the longest of each kind of bond that the unstrained crystal has, which are the contacts within 1.2 times an atom's nearest distance and under 1 Å longer than the sum of the covalent radii, or else under 1.1 times that sum, counting only a cation's distances to anions. Together, the steps are:

| strain (%) | stress (GPa) | energy (meV/atom) | volume (Å³/atom) | space group | gap on the mesh (eV) | longest Ag–I (Å) | longest Au–I (Å) | longest In–I (Å) | longest Li–I (Å) |
| --- | --- | --- | --- | --- | --- | --- | --- | --- | --- |
| 0.00 | 0.011 | 0.00 | 37.043 | P1 | 2.122 | 2.976 | 2.596 | 2.749 | 2.797 |
| 3.00 | 0.178 | 0.53 | 37.128 | P1 | 2.112 | 2.996 | 2.599 | 2.751 | 2.798 |
| 6.09 | 0.419 | 2.50 | 37.307 | P1 | 2.109 | 3.019 | 2.602 | 2.754 | 2.794 |
| 9.27 | 0.686 | 6.32 | 37.610 | P1 | 2.122 | 3.045 | 2.602 | 2.754 | 2.800 |
| 12.55 | 0.843 | 11.61 | 38.044 | P1 | 2.082 | 3.023 | 2.598 | 2.751 | 2.817 |
| 15.93 | 0.995 | 15.76 | 38.241 | P1 | 2.050 | 3.010 | 2.606 | 2.754 | 2.826 |
| 19.41 | 1.105 | 23.32 | 38.587 | P1 | 1.978 | 2.931 | 2.602 | 2.759 | 2.843 |
| 23.06 | 0.557 | 27.24 | 36.615 | P1 | 1.742 | 2.947 | 2.622 | 2.815 | 2.968 |

At step 7 the atoms were still moving when the relaxation stopped, with a force of 186 meV/Å, so that row is no relaxed state. In the relaxed steps the other five stresses stay within 0.009 GPa of the unstrained cell's. The first step's rise in stress over its strain is 5.6 GPa, where the elastic tensor, calculated separately, gives 4.0 for a very small one. The work of a step is the mean of stress times volume at its two ends, times its logarithmic strain, summed over the components. Up to step 6 that comes to 25.5 meV per atom, against a rise in energy of 23.3.

The stress was at its highest in the last relaxed step, and the next step did not settle, so that stress, 1.10 GPa at a strain of 19.4%, is only a lower bound on this path's strength.

### The shear on (0 0 −1) along [−1 0 0]

In Cartesian axes the plane's normal is (0.00, 0.00, -1.00), and the side that it faces slides along (1.00, 0.00, 0.00). Each step adds a strain of 4% to the last cell. At step 4 the stress fell when the relaxation started from the guess, so that run is set aside, and from that step on the listings are of runs without one.

Step 1:

```
point 1
DAV:  29    -0.492575839124E+03   -0.89582E-06   -0.81961E-07  3344   0.194E-02
   1 F= -.49257584E+03 E0= -.49257584E+03  d E =-.315657E-15
  in kB      -0.95886    -0.98934    -0.90571     0.01138     0.06460     3.67560
  largest force 16.3 meV/Å
point 2
DAV:  10    -0.492576314466E+03   -0.66035E-06   -0.62130E-06  6392   0.303E-02
   1 F= -.49257631E+03 E0= -.49257631E+03  d E =-.285600E-13
  in kB      -0.86652    -0.96178    -0.82293     0.02392     0.05123     3.79349
  largest force 13.8 meV/Å
point 3
DAV:  12    -0.492576219678E+03    0.25305E-06   -0.11129E-06  3792   0.197E-02
   1 F= -.49257622E+03 E0= -.49257622E+03  d E =-.957106E-13
  in kB      -0.92848    -0.94678    -0.92722     0.01038     0.01268     3.82863
  largest force 16.8 meV/Å
point 4
DAV:  10    -0.492576354773E+03   -0.32094E-07   -0.27822E-06  4888   0.301E-02
   1 F= -.49257635E+03 E0= -.49257635E+03  d E =-.259803E-12
  in kB      -0.94150    -0.96701    -0.93766     0.03366     0.01638     3.79250
  largest force 20.5 meV/Å
point 5
DAV:  10    -0.492576315973E+03   -0.90148E-06   -0.70716E-06  6328   0.244E-02
   1 F= -.49257632E+03 E0= -.49257632E+03  d E =-.715657E-12
  in kB      -0.96658    -0.94702    -0.90978     0.00858     0.02501     3.81894
  largest force 5.3 meV/Å
```

The last point's cell, positions and forces are:

```
  volume of cell :      742.34
      direct lattice vectors                 reciprocal lattice vectors
     5.996398887  0.000620530  0.002525933     0.166781467 -0.068128055 -0.018183266
     2.915735573  7.135123604  0.010370095    -0.000011086  0.140168070 -0.008117906
     2.302574333  1.005218459 17.353490931    -0.000024270 -0.000073845  0.057632791

 POSITION                                       TOTAL-FORCE (eV/Angst)
 -----------------------------------------------------------------------------------
      2.77918      0.72017      1.34599         0.001735      0.001085      0.003734
      2.57652      3.49712      7.00433        -0.002105      0.000526     -0.004576
      8.90862      4.97623     10.09825         0.004916     -0.001701     -0.000790
      8.02205      6.02720     12.90623        -0.001887      0.000750      0.003343
      5.10232      7.51518     15.87275        -0.001096     -0.000249      0.000200
      5.67426      2.12934      4.13160         0.000252      0.000830     -0.001229
      7.26660      5.68260      0.64909        -0.000141     -0.000009     -0.000185
      7.13427      7.31826     10.47740         0.002041     -0.000070      0.000641
      3.86626      5.90341      7.51511         0.000372     -0.001661     -0.000559
      6.67712      5.33149     15.30556        -0.001856     -0.000620     -0.000621
      3.66560      2.59849     16.52360         0.001177      0.000143     -0.000643
      4.15120      1.31968      6.27505         0.000171      0.000332      0.000843
      7.32618      2.58332      9.35615        -0.002657      0.001898     -0.000792
      4.20329      2.98282      1.98202        -0.000910      0.000361      0.000982
      6.80555      1.18414     13.63959        -0.000058     -0.000343     -0.000022
      4.12721      7.07652      3.50020        -0.000482     -0.000415     -0.000230
      3.89175      3.84881     12.56700        -0.001178     -0.000093     -0.001334
      7.12299      4.34825      4.81625         0.000017     -0.000211     -0.000389
      5.50104      4.27618      8.67143         0.001064      0.000356     -0.000832
      5.50950      5.52528     11.41445         0.000623     -0.000909      0.002459
 -----------------------------------------------------------------------------------
    total drift:                               -0.009010      0.011750      0.001209
```

The levels, in eV, are:

```
on the mesh  k = 0.4000 0.0000 0.5000  highest filled 1.8171  lowest empty 4.1501
on the mesh  k = 0.0000 0.0000 0.0000  highest filled 1.5551  lowest empty 3.9307
```

The gap is 3.9307 − 1.8171 = 2.1136 eV.

Step 2:

```
point 1
DAV:  33    -0.492479959355E+03    0.11678E-06   -0.88130E-07  3304   0.217E-02
   1 F= -.49247996E+03 E0= -.49247996E+03  d E =-.151404E-18
  in kB      -0.21396    -0.25818    -0.36208     0.04884    -0.09599     5.85057
  largest force 29.4 meV/Å
point 2
DAV:  13    -0.492480519929E+03    0.51075E-06   -0.14939E-06  4072   0.201E-02
   1 F= -.49248052E+03 E0= -.49248052E+03  d E =-.162625E-12
  in kB      -1.32110    -1.50748    -1.48624     0.01105    -0.02598     5.92234
  largest force 21.4 meV/Å
point 3
DAV:  11    -0.492481771492E+03   -0.12347E-06   -0.16805E-06  3984   0.177E-02
   1 F= -.49248177E+03 E0= -.49248177E+03  d E =-.317985E-29
  in kB      -1.17894    -1.31805    -1.25384    -0.00059     0.03100     6.05875
  largest force 15.3 meV/Å
point 4
DAV:  11    -0.492482148477E+03   -0.66394E-06   -0.81966E-07  3560   0.202E-02
   1 F= -.49248215E+03 E0= -.49248215E+03  d E =-.212803E-27
  in kB      -0.76900    -0.84233    -0.77086    -0.00810     0.04627     6.25647
  largest force 20.9 meV/Å
point 5
DAV:  11    -0.492482331106E+03    0.26081E-07   -0.36491E-06  5168   0.231E-02
   1 F= -.49248233E+03 E0= -.49248233E+03  d E =-.764676E-26
  in kB      -0.67286    -0.78236    -0.66617     0.01003     0.03163     6.28043
  largest force 27.2 meV/Å
point 6
DAV:  10    -0.492482288336E+03    0.31618E-06   -0.18804E-06  4216   0.272E-02
   1 F= -.49248229E+03 E0= -.49248229E+03  d E =-.683980E-24
  in kB      -0.94076    -0.96941    -0.92448     0.00629    -0.01138     6.16365
  largest force 13.5 meV/Å
point 7
DAV:   9    -0.492482328355E+03    0.31751E-06   -0.34942E-06  5248   0.286E-02
   1 F= -.49248233E+03 E0= -.49248233E+03  d E =-.316807E-24
  in kB      -0.95588    -0.98886    -0.96716     0.01839    -0.02376     6.21891
  largest force 24.7 meV/Å
point 8
DAV:  10    -0.492482362048E+03    0.11768E-06   -0.15123E-06  3808   0.251E-02
   1 F= -.49248236E+03 E0= -.49248236E+03  d E =-.338699E-23
  in kB      -1.01777    -1.03278    -1.00582    -0.01154     0.02751     6.17993
  largest force 4.5 meV/Å
point 9
DAV:  10    -0.492482383926E+03    0.23639E-06   -0.80060E-07  3312   0.202E-02
   1 F= -.49248238E+03 E0= -.49248238E+03  d E =-.169810E-23
  in kB      -0.88977    -0.92959    -0.88646    -0.00998     0.01001     6.23237
  largest force 12.2 meV/Å
```

The last point's cell, positions and forces are:

```
  volume of cell :      747.14
      direct lattice vectors                 reciprocal lattice vectors
     5.938871534 -0.000197492  0.002517232     0.168384503 -0.067911467 -0.010862991
     2.886394215  7.146800585  0.062077399     0.000008470  0.139997494 -0.008998779
     1.592832926  1.132036220 17.613025695    -0.000024095 -0.000483718  0.056809431

 POSITION                                       TOTAL-FORCE (eV/Angst)
 -----------------------------------------------------------------------------------
      2.67512      0.75794      1.39550        -0.005018     -0.000266      0.011159
      2.37101      3.51909      7.13370         0.004175      0.000461     -0.007789
      8.48703      4.97452     10.10655        -0.002112     -0.002923     -0.002013
      7.31224      6.15800     13.31995        -0.003023      0.005604      0.004982
      4.35065      7.68371     16.19869        -0.000731      0.000628      0.000462
      5.48234      2.16960      4.21254         0.001064     -0.001063      0.000300
      7.13926      5.74082      0.70330         0.001479     -0.000990     -0.001075
      6.73252      7.28467     10.67573        -0.000339     -0.001619      0.000378
      3.60786      5.96783      7.62840        -0.000297      0.000153      0.000305
      5.89392      5.47085     15.64061         0.001808     -0.000996     -0.001113
      2.92990      2.76371     16.78861         0.001832     -0.000748      0.000115
      3.92997      1.35420      6.33478         0.000760      0.000630     -0.000310
      6.96862      2.55424      9.43770         0.003305     -0.001805      0.003470
      4.05244      3.03660      2.04239         0.000938      0.000964     -0.000764
      6.09368      1.32780     13.87435         0.000380     -0.001067     -0.000814
      3.95885      7.13359      3.60207         0.001440      0.001509     -0.003137
      3.26046      4.02791     12.74757         0.002335      0.000620     -0.001527
      6.90862      4.39155      4.92235         0.001368      0.000252      0.001974
      5.19644      4.32095      8.82406        -0.009266     -0.001116     -0.001819
      4.99621      5.59252     11.60599        -0.000099      0.001770     -0.002784
 -----------------------------------------------------------------------------------
    total drift:                               -0.009700      0.009531     -0.003880
```

The levels, in eV, are:

```
on the mesh  k = 0.4000 0.0000 0.5000  highest filled 1.7745  lowest empty 4.0901
on the mesh  k = 0.0000 0.0000 0.0000  highest filled 1.5670  lowest empty 3.8679
```

The gap is 3.8679 − 1.7745 = 2.0934 eV.

Step 3:

```
point 1
DAV:  24    -0.492354088461E+03   -0.91647E-06   -0.62144E-06  6236   0.178E-02
   1 F= -.49235409E+03 E0= -.49235409E+03  d E =-.910369E-26
  in kB      -0.93295    -1.00295    -0.88815    -0.06689    -0.03783     8.10189
  largest force 53.5 meV/Å
point 2
DAV:  12    -0.492355200132E+03    0.27120E-06   -0.17783E-06  4584   0.217E-02
   1 F= -.49235520E+03 E0= -.49235520E+03  d E =-.332183E-22
  in kB      -0.72430    -0.63374    -0.53896    -0.02151    -0.00996     8.19555
  largest force 39.6 meV/Å
point 3
DAV:  12    -0.492355610365E+03    0.36657E-06   -0.17465E-06  4424   0.190E-02
   1 F= -.49235561E+03 E0= -.49235561E+03  d E =-.142255E-19
  in kB      -0.85342    -0.78910    -0.73555     0.00605     0.01296     8.00689
  largest force 13.5 meV/Å
point 4
DAV:  11    -0.492355778714E+03    0.75754E-06   -0.36267E-06  4840   0.272E-02
   1 F= -.49235578E+03 E0= -.49235578E+03  d E =-.278323E-19
  in kB      -0.97070    -0.91167    -0.87328     0.00336     0.01611     7.98760
  largest force 26.2 meV/Å
point 5
DAV:  11    -0.492355834861E+03    0.37753E-06   -0.28547E-06  4632   0.246E-02
   1 F= -.49235583E+03 E0= -.49235583E+03  d E =-.288782E-19
  in kB      -1.04827    -1.05228    -1.01924    -0.00443    -0.01406     7.94102
  largest force 18.1 meV/Å
point 6
DAV:  10    -0.492355985539E+03   -0.16436E-06   -0.22234E-06  4148   0.281E-02
   1 F= -.49235599E+03 E0= -.49235599E+03  d E =-.219704E-19
  in kB      -1.11607    -1.07842    -1.04275     0.00884     0.01418     7.95108
  largest force 15.0 meV/Å
point 7
DAV:  11    -0.492356085400E+03   -0.23748E-06   -0.89206E-07  3336   0.172E-02
   1 F= -.49235609E+03 E0= -.49235609E+03  d E =-.143019E-19
  in kB      -0.94127    -0.92430    -0.87896    -0.00920     0.02021     7.98750
  largest force 8.8 meV/Å
```

The last point's cell, positions and forces are:

```
  volume of cell :      753.62
      direct lattice vectors                 reciprocal lattice vectors
     5.519736537 -0.008491487  0.002353750     0.181070321 -0.064522043 -0.003548868
     2.670075190  7.486891886  0.113222301     0.000209670  0.133636853 -0.009578512
     0.823165186  1.306502018 18.245987070    -0.000024659 -0.000820937  0.054866467

 POSITION                                       TOTAL-FORCE (eV/Angst)
 -----------------------------------------------------------------------------------
      2.45144      0.79617      1.47561         0.000006     -0.002372     -0.004501
      2.05960      3.80490      7.43034        -0.003264     -0.002493     -0.004824
      7.32663      5.27350     10.39877         0.008028     -0.001327     -0.000197
      6.28359      6.45218     13.91123         0.002343     -0.008095      0.002526
      3.41138      8.12300     16.85569        -0.001820      0.000528      0.001564
      4.99497      2.33641      4.38127        -0.001453      0.002652      0.000891
      6.59943      6.04496      0.78400         0.000989      0.002080      0.000583
      5.85510      7.66488     11.17180        -0.002308      0.006746      0.001303
      3.05735      6.37690      8.02073         0.000591      0.000105      0.001412
      4.82256      5.83277     16.24132        -0.000282      0.001169      0.000151
      2.11735      2.92510     17.37546        -0.002382      0.000927      0.000741
      3.46343      1.55891      6.53641         0.001146      0.001946      0.001690
      6.18226      2.68716      9.66959        -0.000333     -0.004280      0.000136
      3.66417      3.16664      2.13217        -0.000014     -0.000337      0.000213
      5.03064      1.39960     14.42731        -0.000275      0.000684     -0.001089
      3.56653      7.57584      3.80773        -0.001379      0.000988      0.000803
      2.46050      4.27600     13.12573         0.000392     -0.000275      0.000914
      6.30892      4.62273      5.11660        -0.001230      0.000381      0.000625
      4.58554      4.65680      9.19517         0.000018      0.003279     -0.002567
      4.16335      5.88937     12.01593         0.001228     -0.002307     -0.000374
 -----------------------------------------------------------------------------------
    total drift:                                0.005229     -0.005462     -0.017000
```

The levels, in eV, are:

```
on the mesh  k = 0.4000 0.5000 0.0000  highest filled 1.6356  lowest empty 4.0086
on the mesh  k = 0.0000 0.0000 0.0000  highest filled 1.5189  lowest empty 3.7794
```

The gap is 3.7794 − 1.6356 = 2.1438 eV.

Step 4:

```
point 1
DAV:  23    -0.492121994053E+03    0.29529E-07   -0.57588E-07  3352   0.163E-02
   1 F= -.49212199E+03 E0= -.49212199E+03  d E =-.134653E-19
  in kB      -2.28886    -1.02411     0.39512    -1.36840     0.70405    16.84191
  largest force 467.4 meV/Å
point 2
DAV:  17    -0.492181548829E+03    0.41068E-06   -0.29201E-06  4424   0.333E-02
   1 F= -.49218155E+03 E0= -.49218155E+03  d E =-.416704E-17
  in kB      -0.07398     0.44712     0.86995     0.01518    -0.31374    10.80193
  largest force 24.8 meV/Å
point 3
DAV:  12    -0.492187348709E+03   -0.27551E-06   -0.17927E-06  4440   0.358E-02
   1 F= -.49218735E+03 E0= -.49218735E+03  d E =-.861315E-29
  in kB      -0.93991    -0.46213    -0.60704     0.11546    -0.11771    10.12754
  largest force 45.2 meV/Å
point 4
DAV:  13    -0.492189774411E+03   -0.61249E-07   -0.65259E-06  6432   0.243E-02
   1 F= -.49218977E+03 E0= -.49218977E+03  d E =-.119150E-16
  in kB      -1.71990    -1.45106    -1.75479     0.01611     0.11984     9.90091
  largest force 27.6 meV/Å
point 5
DAV:  11    -0.492191755836E+03   -0.36171E-06   -0.36713E-06  5576   0.224E-02
   1 F= -.49219176E+03 E0= -.49219176E+03  d E =-.202767E-20
  in kB      -1.51722    -1.36033    -1.56979    -0.06953     0.17896     9.94259
  largest force 20.9 meV/Å
point 6
DAV:  11    -0.492193434680E+03    0.30758E-06   -0.17605E-06  4616   0.207E-02
   1 F= -.49219343E+03 E0= -.49219343E+03  d E =-.741324E-24
  in kB      -0.85941    -0.95939    -0.92141    -0.04351     0.12164    10.02130
  largest force 19.7 meV/Å
point 7
DAV:  11    -0.492194493885E+03    0.47604E-06   -0.12833E-06  4416   0.219E-02
   1 F= -.49219449E+03 E0= -.49219449E+03  d E =-.101621E-25
  in kB      -0.58547    -0.56571    -0.66043    -0.05155     0.07765     9.87936
  largest force 26.2 meV/Å
point 8
DAV:  13    -0.492195880504E+03    0.60247E-06   -0.61722E-06  5832   0.262E-02
   1 F= -.49219588E+03 E0= -.49219588E+03  d E =-.132094E-28
  in kB      -0.69152    -0.52039    -0.71331    -0.02622     0.09899     9.75494
  largest force 24.9 meV/Å
point 9
DAV:  15    -0.492195374994E+03    0.93178E-06   -0.59809E-06  5680   0.341E-02
   1 F= -.49219537E+03 E0= -.49219537E+03  d E =-.570010E-37
  in kB      -1.64408    -0.85492    -1.51759     0.04417     0.13637     9.25983
  largest force 77.1 meV/Å
point 10
DAV:  11    -0.492200060653E+03   -0.63453E-06   -0.19834E-06  4384   0.237E-02
   1 F= -.49220006E+03 E0= -.49220006E+03  d E =-.190083E-34
  in kB      -1.40878    -0.84852    -1.47371     0.13822     0.21067     9.22785
  largest force 47.6 meV/Å
point 11
DAV:  12    -0.492204273865E+03    0.55989E-06   -0.59770E-07  3880   0.176E-02
   1 F= -.49220427E+03 E0= -.49220427E+03  d E =-.679761E-31
  in kB      -1.19604    -0.66203    -1.13719     0.07858     0.31478     9.06971
  largest force 42.0 meV/Å
point 12
DAV:  18    -0.492206045976E+03    0.94372E-06   -0.37869E-06  4624   0.192E-02
   1 F= -.49220605E+03 E0= -.49220605E+03  d E =-.355425E-22
  in kB      -0.14516    -0.52865     0.13054     0.00728     0.12696     8.81801
  largest force 58.4 meV/Å
point 13
DAV:  11    -0.492209602112E+03   -0.46103E-06   -0.40050E-06  5432   0.259E-02
   1 F= -.49220960E+03 E0= -.49220960E+03  d E =-.433631E-20
  in kB      -0.51819    -0.45665    -0.29763     0.25082    -0.03017     8.46421
  largest force 62.1 meV/Å
point 14
DAV:  14    -0.492206456763E+03   -0.65591E-06   -0.79448E-06  6968   0.339E-02
   1 F= -.49220646E+03 E0= -.49220646E+03  d E =-.501667E-20
  in kB      -1.53735    -1.03345    -2.17169     0.08280     0.06967     7.54839
  largest force 69.3 meV/Å
point 15
DAV:  12    -0.492210780824E+03   -0.17208E-06   -0.15491E-06  4304   0.297E-02
   1 F= -.49221078E+03 E0= -.49221078E+03  d E =-.690270E-16
  in kB      -1.27262    -1.51077    -1.19004    -0.05187     0.12323     8.07228
  largest force 33.9 meV/Å
point 16
DAV:  11    -0.492212105123E+03   -0.29218E-06   -0.23046E-06  4648   0.215E-02
   1 F= -.49221211E+03 E0= -.49221211E+03  d E =-.295375E-17
  in kB      -1.24999    -1.01856    -1.32111     0.09432     0.14659     7.62483
  largest force 27.1 meV/Å
point 17
DAV:  11    -0.492212966284E+03   -0.30645E-06   -0.12788E-06  3904   0.201E-02
   1 F= -.49221297E+03 E0= -.49221297E+03  d E =-.421756E-19
  in kB      -0.95646    -0.89451    -0.98762     0.13010     0.09011     7.55309
  largest force 17.9 meV/Å
point 18
DAV:  12    -0.492212607014E+03   -0.81728E-06   -0.98163E-06  7040   0.272E-02
   1 F= -.49221261E+03 E0= -.49221261E+03  d E =-.147843E-21
  in kB      -0.79226    -0.88137    -0.61494     0.15209     0.00566     7.28197
  largest force 53.6 meV/Å
point 19
DAV:  11    -0.492212968036E+03   -0.75210E-06   -0.80247E-06  6392   0.315E-02
   1 F= -.49221297E+03 E0= -.49221297E+03  d E =-.573120E-19
  in kB      -0.94524    -0.89701    -0.98926     0.13027     0.08891     7.54941
  largest force 17.9 meV/Å
```

The last point's cell, positions and forces are:

```
  volume of cell :      752.72
      direct lattice vectors                 reciprocal lattice vectors
     4.932162317  0.063683470  0.001863095     0.203534382 -0.060843445  0.005427421
     2.480884680  8.328822055  0.333288094    -0.001558060  0.121048385 -0.012977027
     0.099800021  1.981762516 18.473695693     0.000007583 -0.002177725  0.054364595

 POSITION                                       TOTAL-FORCE (eV/Angst)
 -----------------------------------------------------------------------------------
      2.01335      0.95257      1.49817        -0.010429     -0.011560     -0.008888
      1.40583      4.59834      7.58810        -0.005289      0.001804     -0.005814
      6.16365      6.29506     10.75362         0.002361     -0.002624     -0.005905
      5.35310      7.29203     14.44858        -0.000093      0.000282      0.003511
      2.56480      9.44265     17.26364        -0.003409      0.001874     -0.004035
      4.27895      2.85831      4.48168        -0.003507     -0.007365     -0.001743
      6.05535      7.01424      1.15200         0.002952     -0.000590     -0.002612
      5.02349      8.89147     11.31654         0.003775      0.008502     -0.004366
      2.31519      7.23921      8.12126        -0.000652     -0.001348      0.002252
      3.86355      7.01914     16.85335         0.002215     -0.001312      0.000945
      1.31740      3.54485     17.35720        -0.000012      0.004947      0.004288
      2.90836      2.31180      6.81822         0.006469     -0.001922     -0.001439
      5.27705      3.54967     10.07967         0.001178      0.004045     -0.000260
      3.09798      3.41070      2.06243         0.000192      0.005904      0.002635
      3.88454      1.60986     14.46971         0.000450      0.000306      0.003166
      0.69465      0.43446      3.95817         0.003041     -0.001084     -0.001554
      2.12132      5.20513     13.47836         0.004195     -0.005589      0.007600
      5.46302      5.28625      5.00805         0.002132      0.007137      0.003582
      3.74087      5.50751      9.38622         0.004532     -0.000659      0.003520
      3.59511      6.94359     12.22800        -0.010101     -0.000748      0.005117
 -----------------------------------------------------------------------------------
    total drift:                               -0.012250      0.002990     -0.005047
```

The levels, in eV, are:

```
on the mesh  k = 0.0000 0.0000 0.0000  highest filled 1.5726  lowest empty 3.6648
```

The gap is 3.6648 − 1.5726 = 2.0922 eV.

The table follows the longest of each kind of bond that the unstrained crystal has, which are the contacts within 1.2 times an atom's nearest distance and under 1 Å longer than the sum of the covalent radii, or else under 1.1 times that sum, counting only a cation's distances to anions. Together, the steps are:

| strain (%) | stress (GPa) | energy (meV/atom) | volume (Å³/atom) | space group | gap on the mesh (eV) | longest Ag–I (Å) | longest Au–I (Å) | longest In–I (Å) | longest Li–I (Å) |
| --- | --- | --- | --- | --- | --- | --- | --- | --- | --- |
| 0.00 | 0.001 | 0.00 | 37.043 | P1 | 2.122 | 2.976 | 2.596 | 2.749 | 2.797 |
| 4.00 | 0.382 | 1.81 | 37.117 | P1 | 2.114 | 2.963 | 2.599 | 2.751 | 2.812 |
| 7.93 | 0.623 | 6.50 | 37.357 | P1 | 2.093 | 2.956 | 2.601 | 2.755 | 2.833 |
| 11.15 | 0.799 | 12.82 | 37.681 | P1 | 2.144 | 3.026 | 2.595 | 2.759 | 2.861 |
| 13.70 | 0.755 | 19.97 | 37.636 | P1 | 2.092 | 3.532 | 2.600 | 2.780 | 2.926 |

In the relaxed steps the other five stresses stay within 0.013 GPa of the unstrained cell's. The first step's rise in stress over its strain is 9.5 GPa, where the elastic tensor, calculated separately, gives 9.6 for a very small one. The work of a step is the mean of stress times volume at its two ends, times its logarithmic strain, summed over the components. Up to step 3 that comes to 12.7 meV per atom, against a rise in energy of 12.8.

The highest stress is 0.80 GPa, at step 3, so the peak lies at a strain between 7.9 and 13.7%. If the curve bends downwards, no step rises by more than the one before it, so the peak is at most 2 × 0.799 − 0.623 = 0.97 GPa. The strength is then 0.80 to 0.97 GPa. At step 4 the bond that has stretched most in proportion, which need not be the longest, is Ag–I, from 2.87 Å at rest to 3.53.

### All the loads

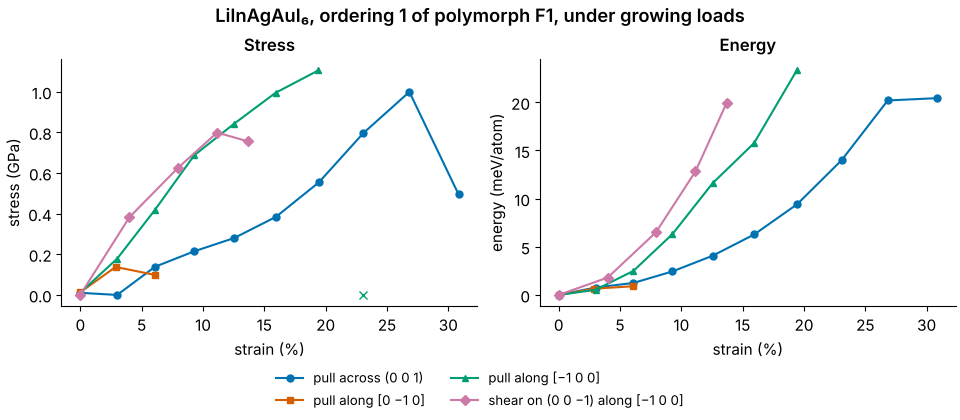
The stress (left) and the energy (right) of ordering 1 of polymorph F1 along each load, with the other strains and the atoms relaxed at every step. A curve's peak, which lies near its highest point, is its ideal strength. A curve that ends without a peak gives only a lower bound on its strength. A cross at zero stress marks the strain of a further step, which isn't drawn since its atoms didn't settle.

In the pull across (0 0 1), step 9 stopped short of the limits, with a force of 39 meV/Å. In the pull along [−1 0 0], the atoms were still moving when the last step stopped, with a force of 186 meV/Å. By then the volume had changed by -5.1% in that step, so the structure may have been changing into another. In the shear on (0 0 −1) along [−1 0 0], step 4 stopped short of the limits, with a force of 18 meV/Å. These strengths are for a perfect crystal at 0 K, with its symmetry kept, and along these loads alone. The weakest direction may be another, and vibrations and flaws would lower them all. Their ranges come from the steps' size alone, and leave out the k-mesh and the functional's error.

## Vibrations at the zone centre, in DFT: polymorph F1 of LiInAgAuI6

Polymorph F1 of LiInAgAuI6 has several orderings, and each that is calculated stands for those nearest to it. At 300 K, ordering F1-1 (P1) stands for 69% and ordering S9 (P1) stands for 29% of the polymorph. Orderings that stand for the other 2% weren't taken further.

### Ordering F1-1 (P1)

#### The relaxed cell

Frequencies are curvatures of the energy at its minimum, and a low one moves a lot with a small error in the structure. So the cell and the atoms were relaxed again with the settings that give the forces: r²SCAN+rVV10 in our DFT code, with projector-augmented waves up to 500 eV and a mesh of 4×3×2 k-points through Γ. All the runs here are without spin polarisation or spin–orbit coupling. Our DFT code's steps follow, between which the energy can also shift slightly as the basis follows the cell. The aim was forces under 0.004 eV/Å and stresses under 0.01 GPa.

| Step | Energy above the lowest (meV/atom) | Largest force component (eV/Å) | Pressure (GPa) |
| --- | --- | --- | --- |
| 1 | 0.164 | 0.0197 | -0.125 |
| 2 | 0.018 | 0.0149 | 0.063 |
| 3 | 0.005 | 0.0061 | 0.008 |
| 4 | 0.000 | 0.0036 | 0.000 |
| 5 | 0.043 | 0.0036 | -0.001 |

The volume went from 37.022 to 36.745 Å³ per atom. The total energy at rest is -7173.8984 eV per atom, which compares only with runs of the same build and settings. The space group is P1 and the point group 1. The gap on this mesh is 2.09 eV. The primitive cell that it returned, averaged over that symmetry, has these vectors, as rows in Å. They fix the Cartesian axes x, y and z of every tensor below:

```
 5.9935  -0.0003   0.0035
 2.9133   7.0998   0.0012
 2.9961   0.9767  17.2721
```

| Atom | Fractional coordinates in the primitive cell |
| --- | --- |
| Li1 | 0.38879 0.09437 0.07544 |
| Li2 | 0.05375 0.43359 0.40192 |
| Ag1 | 0.96670 0.61439 0.58409 |
| Ag2 | 0.69521 0.74518 0.74031 |
| In1 | 0.05145 0.92512 0.91375 |
| In2 | 0.72285 0.26437 0.23719 |
| I1 | 0.80782 0.78922 0.03814 |
| I2 | 0.50250 0.94647 0.60351 |
| I3 | 0.11181 0.76037 0.43122 |
| I4 | 0.47543 0.62123 0.88078 |
| I5 | 0.13484 0.23024 0.95177 |
| I6 | 0.48126 0.13116 0.36320 |
| I7 | 0.87222 0.28816 0.54153 |
| I8 | 0.46403 0.40214 0.11469 |
| I9 | 0.81201 0.05597 0.78695 |
| I10 | 0.14260 0.96088 0.19993 |
| I11 | 0.16049 0.43447 0.72464 |
| I12 | 0.80273 0.56905 0.27614 |
| Au1 | 0.46938 0.52856 0.49953 |
| Au2 | 0.33692 0.68338 0.65744 |

#### Displaced cells and force constants

Each atom that symmetry doesn't relate to an earlier one was moved by 0.015 Å, in as many directions as its site's symmetry needs, and in both senses unless symmetry turns one into the other. That takes 120 cells, where there would be 120 without symmetry. Our DFT code returned these energies in eV (at zero smearing) and forces along x, y and z in eV/Å, with the shifts in Å:

```
at rest; energy -143477.967724
Li1 -0.00051 -0.00008 0.00001
Li2 -0.00007 0.00065 0.00055
Ag1 0.00104 0.00014 -0.00054
Ag2 0.00026 0.00085 0.00033
In1 -0.00013 -0.00032 0.00090
In2 0.00150 0.00108 0.00236
I1 0.00011 -0.00016 -0.00023
I2 0.00082 0.00055 0.00049
I3 0.00065 -0.00086 0.00034
I4 -0.00045 -0.00051 0.00031
I5 0.00026 0.00012 -0.00039
I6 -0.00003 -0.00089 -0.00101
I7 0.00178 -0.00054 -0.00017
I8 -0.00012 0.00027 -0.00067
I9 -0.00047 0.00025 -0.00051
I10 0.00000 0.00001 0.00033
I11 0.00031 -0.00044 0.00016
I12 -0.00120 -0.00007 -0.00039
Au1 -0.00358 0.00033 -0.00153
Au2 -0.00018 -0.00039 -0.00034

Li1 moved by 0.01500 0.00000 0.00001; energy -143477.967517
Li1 -0.02714 0.00026 -0.00014
Li2 -0.00001 0.00061 0.00073
Ag1 0.00115 0.00012 -0.00057
Ag2 0.00039 0.00086 0.00015
In1 0.00481 0.00271 -0.00131
In2 0.00639 -0.00193 0.00454
I1 0.00460 -0.00967 -0.00104
I2 0.00081 0.00061 0.00048
I3 0.00069 -0.00097 0.00032
I4 -0.00081 -0.00077 0.00073
I5 0.00493 -0.00487 0.00778
I6 -0.00029 -0.00054 -0.00135
I7 0.00177 -0.00057 -0.00019
I8 0.00404 0.00952 0.00032
I9 -0.00077 -0.00012 -0.00017
I10 0.00457 0.00486 -0.00781
I11 0.00030 -0.00026 0.00022
I12 -0.00153 0.00022 -0.00081
Au1 -0.00366 0.00034 -0.00146
Au2 -0.00025 -0.00042 -0.00042

Li1 moved by -0.01500 0.00000 -0.00001; energy -143477.967532
Li1 0.02613 -0.00040 0.00017
Li2 -0.00012 0.00069 0.00036
Ag1 0.00094 0.00016 -0.00050
Ag2 0.00014 0.00083 0.00050
In1 -0.00507 -0.00335 0.00308
In2 -0.00339 0.00410 0.00021
I1 -0.00426 0.00903 0.00047
I2 0.00083 0.00049 0.00049
I3 0.00061 -0.00075 0.00037
I4 -0.00009 -0.00026 -0.00011
I5 -0.00454 0.00522 -0.00887
I6 0.00022 -0.00125 -0.00067
I7 0.00178 -0.00050 -0.00014
I8 -0.00418 -0.00868 -0.00156
I9 -0.00018 0.00062 -0.00085
I10 -0.00469 -0.00496 0.00878
I11 0.00032 -0.00062 0.00009
I12 -0.00085 -0.00036 0.00003
Au1 -0.00350 0.00032 -0.00160
Au2 -0.00012 -0.00035 -0.00026

Li1 moved by 0.00569 0.01388 0.00000; energy -143477.967466
Li1 -0.01078 -0.03271 0.00215
Li2 0.00000 0.00047 0.00099
Ag1 0.00108 0.00013 -0.00040
Ag2 0.00022 0.00073 0.00054
In1 -0.00089 -0.00356 0.00429
In2 0.00601 -0.00457 0.00745
I1 -0.00490 0.01109 0.00019
I2 0.00083 0.00058 0.00044
I3 0.00062 -0.00090 0.00010
I4 0.00016 -0.00066 -0.00054
I5 -0.00039 0.00348 -0.00262
I6 -0.00058 -0.00017 -0.00132
I7 0.00178 -0.00054 -0.00028
I8 0.00839 0.01942 0.00090
I9 -0.00011 0.00066 -0.00052
I10 0.00404 0.00711 -0.00813
I11 0.00038 -0.00041 -0.00004
I12 -0.00207 -0.00001 -0.00157
Au1 -0.00360 0.00029 -0.00140
Au2 -0.00022 -0.00043 -0.00026

Li1 moved by -0.00569 -0.01388 0.00000; energy -143477.967479
Li1 0.00885 0.03176 -0.00274
Li2 -0.00014 0.00083 0.00010
Ag1 0.00100 0.00016 -0.00067
Ag2 0.00031 0.00096 0.00011
In1 0.00062 0.00295 -0.00251
In2 -0.00299 0.00670 -0.00272
I1 0.00539 -0.01162 -0.00073
I2 0.00080 0.00052 0.00054
I3 0.00067 -0.00082 0.00058
I4 -0.00106 -0.00037 0.00115
I5 0.00095 -0.00331 0.00194
I6 0.00051 -0.00161 -0.00071
I7 0.00178 -0.00054 -0.00005
I8 -0.00792 -0.01782 -0.00190
I9 -0.00083 -0.00017 -0.00050
I10 -0.00416 -0.00708 0.00903
I11 0.00024 -0.00047 0.00036
I12 -0.00033 -0.00013 0.00078
Au1 -0.00356 0.00038 -0.00167
Au2 -0.00015 -0.00034 -0.00041

Li1 moved by 0.00256 0.00083 0.01476; energy -143477.967481
Li1 -0.00469 0.00054 -0.03196
Li2 -0.00019 0.00103 0.00164
Ag1 0.00108 0.00013 0.00053
Ag2 0.00049 0.00111 0.00130
In1 0.00294 0.00478 0.00223
In2 0.00005 0.00511 0.00448
I1 -0.00259 0.00130 0.00233
I2 0.00070 0.00056 -0.00017
I3 0.00049 -0.00077 -0.00038
I4 -0.00065 -0.00114 0.00018
I5 0.00793 -0.00788 0.01292
I6 0.00070 -0.00135 -0.00224
I7 0.00188 -0.00064 -0.00086
I8 0.00411 0.00518 0.00212
I9 -0.00129 -0.00033 -0.00160
I10 -0.00656 -0.00652 0.01143
I11 0.00042 -0.00026 -0.00038
I12 -0.00108 -0.00055 -0.00059
Au1 -0.00324 0.00021 -0.00108
Au2 -0.00051 -0.00051 0.00009

Li1 moved by -0.00256 -0.00083 -0.01476; energy -143477.967481
Li1 0.00464 -0.00102 0.03234
Li2 0.00006 0.00028 -0.00055
Ag1 0.00101 0.00016 -0.00160
Ag2 0.00003 0.00058 -0.00065
In1 -0.00322 -0.00544 -0.00043
In2 0.00297 -0.00293 0.00024
I1 0.00278 -0.00154 -0.00276
I2 0.00094 0.00054 0.00114
I3 0.00081 -0.00095 0.00107
I4 -0.00025 0.00011 0.00043
I5 -0.00802 0.00849 -0.01441
I6 -0.00077 -0.00044 0.00022
I7 0.00168 -0.00043 0.00053
I8 -0.00430 -0.00456 -0.00350
I9 0.00034 0.00083 0.00059
I10 0.00617 0.00633 -0.01041
I11 0.00021 -0.00063 0.00069
I12 -0.00131 0.00042 -0.00019
Au1 -0.00392 0.00045 -0.00198
Au2 0.00014 -0.00026 -0.00077

Li2 moved by 0.01500 0.00000 0.00001; energy -143477.967572
Li1 -0.00046 -0.00003 -0.00012
Li2 -0.02023 0.00173 -0.00102
Ag1 0.00037 -0.00058 0.00029
Ag2 0.00036 0.00083 0.00049
In1 -0.00034 -0.00032 0.00099
In2 0.00610 0.00413 0.00030
I1 0.00025 -0.00013 -0.00020
I2 0.00100 0.00049 0.00032
I3 0.00506 0.00785 0.00070
I4 -0.00042 -0.00055 0.00027
I5 0.00027 0.00012 -0.00037
I6 0.00411 -0.00993 -0.00193
I7 0.00433 0.00234 -0.00593
I8 -0.00037 -0.00009 -0.00039
I9 -0.00043 0.00025 -0.00061
I10 -0.00039 -0.00022 0.00074
I11 0.00044 -0.00041 0.00029
I12 0.00277 -0.00461 0.00731
Au1 -0.00222 -0.00042 -0.00085
Au2 -0.00020 -0.00045 -0.00027

Li2 moved by -0.01500 0.00000 -0.00001; energy -143477.967574
Li1 -0.00056 -0.00013 0.00016
Li2 0.02001 -0.00041 0.00237
Ag1 0.00170 0.00086 -0.00137
Ag2 0.00017 0.00087 0.00017
In1 0.00009 -0.00031 0.00081
In2 -0.00309 -0.00198 0.00440
I1 -0.00003 -0.00018 -0.00026
I2 0.00063 0.00061 0.00066
I3 -0.00370 -0.00930 0.00005
I4 -0.00049 -0.00048 0.00034
I5 0.00024 0.00012 -0.00040
I6 -0.00404 0.00783 -0.00021
I7 -0.00076 -0.00346 0.00573
I8 0.00012 0.00063 -0.00097
I9 -0.00052 0.00025 -0.00041
I10 0.00040 0.00023 -0.00009
I11 0.00019 -0.00048 0.00002
I12 -0.00526 0.00458 -0.00841
Au1 -0.00493 0.00108 -0.00221
Au2 -0.00017 -0.00032 -0.00040

Li2 moved by 0.00569 0.01388 0.00000; energy -143477.967514
Li1 -0.00052 -0.00023 0.00033
Li2 -0.00716 -0.02815 0.00150
Ag1 0.00007 -0.00090 0.00122
Ag2 0.00028 0.00091 0.00065
In1 -0.00027 -0.00034 0.00137
In2 0.00099 -0.00194 0.00581
I1 0.00025 -0.00012 -0.00048
I2 0.00097 0.00046 0.00010
I3 0.00901 0.01707 0.00146
I4 -0.00035 -0.00056 0.00010
I5 0.00021 0.00013 -0.00053
I6 -0.00459 0.00903 -0.00058
I7 0.00440 0.00374 -0.00636
I8 0.00020 0.00070 -0.00069
I9 -0.00047 0.00026 -0.00072
I10 0.00061 -0.00017 -0.00049
I11 0.00045 -0.00035 0.00018
I12 -0.00187 0.00308 -0.00251
Au1 -0.00200 -0.00212 -0.00022
Au2 -0.00022 -0.00050 -0.00016

Li2 moved by -0.00569 -0.01388 0.00000; energy -143477.967502
Li1 -0.00050 0.00007 -0.00030
Li2 0.00615 0.02862 -0.00085
Ag1 0.00201 0.00118 -0.00229
Ag2 0.00024 0.00078 0.00001
In1 0.00002 -0.00029 0.00043
In2 0.00200 0.00412 -0.00111
I1 -0.00003 -0.00019 0.00002
I2 0.00067 0.00063 0.00088
I3 -0.00707 -0.01769 -0.00054
I4 -0.00055 -0.00047 0.00051
I5 0.00030 0.00011 -0.00024
I6 0.00477 -0.01099 -0.00150
I7 -0.00088 -0.00480 0.00620
I8 -0.00045 -0.00015 -0.00066
I9 -0.00048 0.00024 -0.00029
I10 -0.00061 0.00018 0.00115
I11 0.00017 -0.00054 0.00013
I12 -0.00047 -0.00327 0.00182
Au1 -0.00514 0.00275 -0.00284
Au2 -0.00015 -0.00027 -0.00052

Li2 moved by 0.00256 0.00083 0.01476; energy -143477.967501
Li1 -0.00032 0.00032 0.00105
Li2 -0.00463 0.00095 -0.03003
Ag1 0.00191 0.00160 0.00076
Ag2 0.00008 0.00107 0.00136
In1 -0.00031 -0.00017 0.00371
In2 0.00453 0.00601 0.00383
I1 0.00079 -0.00014 -0.00136
I2 0.00071 0.00047 0.00010
I3 0.00357 0.00411 0.00255
I4 -0.00004 -0.00074 -0.00058
I5 -0.00015 -0.00011 -0.00121
I6 -0.00220 0.00031 0.00130
I7 -0.00258 -0.00645 0.01218
I8 -0.00107 -0.00029 -0.00172
I9 -0.00092 0.00030 -0.00164
I10 -0.00019 -0.00060 0.00038
I11 0.00042 -0.00047 -0.00037
I12 0.00539 -0.00744 0.01194
Au1 -0.00464 0.00166 -0.00247
Au2 -0.00035 -0.00040 0.00020

Li2 moved by -0.00256 -0.00083 -0.01476; energy -143477.967482
Li1 -0.00070 -0.00048 -0.00103
Li2 0.00541 0.00017 0.03127
Ag1 0.00019 -0.00130 -0.00182
Ag2 0.00044 0.00062 -0.00071
In1 0.00005 -0.00046 -0.00192
In2 -0.00154 -0.00388 0.00089
I1 -0.00057 -0.00018 0.00090
I2 0.00092 0.00062 0.00088
I3 -0.00228 -0.00581 -0.00191
I4 -0.00086 -0.00029 0.00119
I5 0.00066 0.00035 0.00044
I6 0.00210 -0.00203 -0.00329
I7 0.00583 0.00512 -0.01195
I8 0.00082 0.00084 0.00036
I9 -0.00002 0.00020 0.00063
I10 0.00020 0.00061 0.00027
I11 0.00020 -0.00041 0.00069
I12 -0.00834 0.00765 -0.01341
Au1 -0.00253 -0.00098 -0.00061
Au2 -0.00002 -0.00037 -0.00088

Ag1 moved by 0.01500 0.00000 0.00001; energy -143477.967512
Li1 -0.00040 -0.00008 0.00003
Li2 -0.00073 -0.00012 0.00158
Ag1 -0.02958 0.00263 -0.00295
Ag2 -0.00084 0.00185 -0.00324
In1 -0.00048 -0.00026 0.00055
In2 0.00116 0.00099 0.00278
I1 0.00012 -0.00017 -0.00016
I2 0.00715 -0.00912 0.00126
I3 -0.00102 0.00322 -0.00635
I4 -0.00036 -0.00061 0.00037
I5 0.00034 0.00033 -0.00053
I6 0.00017 -0.00061 -0.00138
I7 0.00706 0.00771 0.00087
I8 -0.00012 0.00029 -0.00077
I9 -0.00017 0.00003 -0.00016
I10 0.00008 -0.00019 0.00042
I11 0.00034 -0.00651 0.00991
I12 -0.00118 0.00004 -0.00062
Au1 0.00684 -0.00461 -0.00487
Au2 0.01160 0.00517 0.00324

Ag1 moved by -0.01500 0.00000 -0.00001; energy -143477.967487
Li1 -0.00062 -0.00008 0.00000
Li2 0.00060 0.00142 -0.00049
Ag1 0.03026 -0.00232 0.00176
Ag2 0.00140 -0.00015 0.00393
In1 0.00023 -0.00037 0.00125
In2 0.00184 0.00116 0.00193
I1 0.00010 -0.00015 -0.00030
I2 -0.00562 0.01070 -0.00023
I3 0.00224 -0.00490 0.00699
I4 -0.00055 -0.00042 0.00025
I5 0.00017 -0.00010 -0.00024
I6 -0.00023 -0.00118 -0.00064
I7 -0.00356 -0.00921 -0.00131
I8 -0.00012 0.00026 -0.00058
I9 -0.00078 0.00047 -0.00085
I10 -0.00008 0.00020 0.00023
I11 0.00021 0.00554 -0.00942
I12 -0.00121 -0.00018 -0.00017
Au1 -0.01324 0.00503 0.00127
Au2 -0.01104 -0.00573 -0.00338

Ag1 moved by 0.00569 0.01388 0.00000; energy -143477.967553
Li1 -0.00049 -0.00009 0.00001
Li2 -0.00098 -0.00041 0.00246
Ag1 -0.00771 -0.02194 0.00437
Ag2 0.00064 0.00023 0.00300
In1 -0.00031 -0.00030 0.00102
In2 0.00137 0.00091 0.00282
I1 0.00015 -0.00017 -0.00023
I2 -0.00387 0.00848 0.00069
I3 0.00272 0.00265 -0.00983
I4 -0.00026 -0.00039 -0.00003
I5 0.00021 0.00003 -0.00041
I6 0.00006 -0.00073 -0.00145
I7 0.00968 0.01327 0.00285
I8 -0.00013 0.00029 -0.00072
I9 -0.00041 0.00042 -0.00048
I10 0.00008 -0.00017 0.00036
I11 -0.00314 0.00069 -0.00536
I12 -0.00126 0.00012 -0.00073
Au1 0.00014 -0.00276 -0.00092
Au2 0.00350 -0.00015 0.00257

Ag1 moved by -0.00569 -0.01388 0.00000; energy -143477.967532
Li1 -0.00053 -0.00007 0.00002
Li2 0.00085 0.00172 -0.00137
Ag1 0.01044 0.02297 -0.00507
Ag2 -0.00010 0.00143 -0.00233
In1 0.00005 -0.00033 0.00078
In2 0.00164 0.00125 0.00189
I1 0.00008 -0.00014 -0.00024
I2 0.00527 -0.00716 0.00034
I3 -0.00135 -0.00437 0.01028
I4 -0.00064 -0.00064 0.00064
I5 0.00030 0.00021 -0.00036
I6 -0.00013 -0.00106 -0.00057
I7 -0.00689 -0.01539 -0.00355
I8 -0.00011 0.00025 -0.00063
I9 -0.00053 0.00009 -0.00053
I10 -0.00008 0.00018 0.00030
I11 0.00382 -0.00145 0.00569
I12 -0.00113 -0.00026 -0.00005
Au1 -0.00736 0.00344 -0.00213
Au2 -0.00360 -0.00067 -0.00309

Ag1 moved by 0.00256 0.00083 0.01476; energy -143477.967339
Li1 -0.00053 0.00008 0.00108
Li2 0.00059 0.00200 0.00187
Ag1 -0.00693 0.00524 -0.05108
Ag2 -0.00379 0.00547 0.00718
In1 -0.00077 0.00012 0.00286
In2 0.00188 0.00121 0.00455
I1 0.00066 -0.00020 -0.00117
I2 0.00122 0.00165 -0.00145
I3 -0.00479 -0.01041 0.02205
I4 0.00012 -0.00089 -0.00039
I5 0.00001 0.00010 -0.00117
I6 0.00025 -0.00101 -0.00211
I7 0.00454 0.00567 0.00077
I8 -0.00064 0.00029 -0.00160
I9 -0.00062 0.00028 -0.00117
I10 0.00028 0.00001 -0.00050
I11 0.00956 -0.01614 0.02367
I12 -0.00152 -0.00036 -0.00106
Au1 -0.00946 0.00319 -0.00225
Au2 0.00992 0.00370 -0.00008

Ag1 moved by -0.00256 -0.00083 -0.01476; energy -143477.967354
Li1 -0.00050 -0.00024 -0.00105
Li2 -0.00073 -0.00071 -0.00080
Ag1 0.00758 -0.00476 0.04922
Ag2 0.00408 -0.00350 -0.00596
In1 0.00051 -0.00074 -0.00106
In2 0.00112 0.00094 0.00016
I1 -0.00043 -0.00012 0.00070
I2 0.00049 -0.00065 0.00238
I3 0.00653 0.00921 -0.02247
I4 -0.00102 -0.00013 0.00100
I5 0.00050 0.00014 0.00040
I6 -0.00032 -0.00078 0.00009
I7 -0.00106 -0.00688 -0.00103
I8 0.00040 0.00025 0.00025
I9 -0.00032 0.00023 0.00016
I10 -0.00028 0.00000 0.00116
I11 -0.00835 0.01444 -0.02214
I12 -0.00087 0.00022 0.00028
Au1 0.00248 -0.00258 -0.00081
Au2 -0.00983 -0.00434 -0.00051

Ag2 moved by 0.01500 0.00000 0.00001; energy -143477.967524
Li1 -0.00039 -0.00018 0.00023
Li2 0.00003 0.00063 0.00035
Ag1 -0.00009 0.00100 -0.00440
Ag2 -0.02690 0.00469 -0.00032
In1 0.00441 -0.00450 0.00414
In2 0.00117 0.00107 0.00226
I1 -0.00019 0.00028 -0.00067
I2 0.00038 -0.00584 0.00952
I3 0.00079 -0.00100 0.00051
I4 0.00154 0.00505 -0.00993
I5 -0.00032 0.00037 -0.00111
I6 0.00007 -0.00087 -0.00097
I7 0.00202 -0.00064 0.00016
I8 0.00008 0.00021 -0.00066
I9 0.00272 0.01002 0.00010
I10 0.00003 0.00000 0.00030
I11 0.01055 -0.01398 0.00135
I12 -0.00115 -0.00002 -0.00035
Au1 -0.00355 0.00042 -0.00172
Au2 0.00881 0.00327 0.00119

Ag2 moved by -0.01500 0.00000 -0.00001; energy -143477.967515
Li1 -0.00063 0.00002 -0.00020
Li2 -0.00016 0.00067 0.00074
Ag1 0.00215 -0.00072 0.00329
Ag2 0.02768 -0.00248 0.00117
In1 -0.00466 0.00388 -0.00233
In2 0.00183 0.00109 0.00246
I1 0.00041 -0.00060 0.00021
I2 0.00139 0.00700 -0.00867
I3 0.00051 -0.00071 0.00017
I4 -0.00247 -0.00619 0.01089
I5 0.00083 -0.00013 0.00034
I6 -0.00013 -0.00092 -0.00105
I7 0.00154 -0.00043 -0.00049
I8 -0.00032 0.00033 -0.00069
I9 -0.00351 -0.00911 -0.00096
I10 -0.00003 0.00002 0.00035
I11 -0.00963 0.01237 -0.00111
I12 -0.00124 -0.00011 -0.00044
Au1 -0.00361 0.00024 -0.00135
Au2 -0.00995 -0.00421 -0.00233

Ag2 moved by 0.00569 0.01388 0.00000; energy -143477.967542
Li1 -0.00045 -0.00024 0.00035
Li2 -0.00005 0.00072 0.00067
Ag1 0.00154 -0.00050 0.00211
Ag2 -0.00708 -0.02447 0.00888
In1 0.00422 -0.00548 0.00589
In2 0.00148 0.00109 0.00253
I1 -0.00020 0.00042 -0.00075
I2 -0.00301 0.00304 -0.00596
I3 0.00053 -0.00073 0.00004
I4 0.00370 0.00471 -0.01168
I5 -0.00042 0.00005 -0.00144
I6 -0.00010 -0.00094 -0.00105
I7 0.00178 -0.00051 -0.00015
I8 -0.00007 0.00024 -0.00079
I9 0.00655 0.01466 0.00121
I10 0.00004 0.00002 0.00022
I11 -0.00611 0.00857 -0.00005
I12 -0.00124 -0.00008 -0.00052
Au1 -0.00342 0.00026 -0.00135
Au2 0.00229 -0.00084 0.00182

Ag2 moved by -0.00569 -0.01388 0.00000; energy -143477.967520
Li1 -0.00057 0.00008 -0.00033
Li2 -0.00008 0.00058 0.00041
Ag1 0.00054 0.00081 -0.00319
Ag2 0.00703 0.02548 -0.00863
In1 -0.00446 0.00483 -0.00408
In2 0.00152 0.00106 0.00218
I1 0.00042 -0.00073 0.00029
I2 0.00455 -0.00206 0.00686
I3 0.00077 -0.00098 0.00065
I4 -0.00473 -0.00571 0.01261
I5 0.00094 0.00020 0.00068
I6 0.00004 -0.00085 -0.00097
I7 0.00177 -0.00058 -0.00018
I8 -0.00017 0.00031 -0.00055
I9 -0.00676 -0.01324 -0.00186
I10 -0.00004 -0.00001 0.00044
I11 0.00701 -0.00964 0.00031
I12 -0.00115 -0.00006 -0.00026
Au1 -0.00375 0.00040 -0.00172
Au2 -0.00289 0.00011 -0.00265

Ag2 moved by 0.00256 0.00083 0.01476; energy -143477.967371
Li1 -0.00066 0.00019 0.00106
Li2 0.00011 0.00092 0.00151
Ag1 -0.00251 0.00438 0.00571
Ag2 -0.00408 0.00933 -0.04795
In1 -0.00193 0.00248 0.00268
In2 0.00151 0.00104 0.00512
I1 0.00061 -0.00059 -0.00123
I2 0.00921 -0.01624 0.02086
I3 0.00074 -0.00084 -0.00053
I4 -0.01215 -0.00957 0.02214
I5 0.00020 -0.00023 -0.00088
I6 0.00051 -0.00081 -0.00221
I7 0.00182 -0.00039 -0.00028
I8 -0.00077 0.00035 -0.00180
I9 0.00279 0.00535 0.00004
I10 0.00038 -0.00016 -0.00047
I11 0.00010 0.00104 -0.00255
I12 -0.00151 -0.00020 -0.00119
Au1 -0.00334 0.00028 -0.00116
Au2 0.00897 0.00366 0.00113

Ag2 moved by -0.00256 -0.00083 -0.01476; energy -143477.967353
Li1 -0.00036 -0.00036 -0.00103
Li2 -0.00024 0.00038 -0.00043
Ag1 0.00482 -0.00436 -0.00735
Ag2 0.00623 -0.00797 0.04946
In1 0.00169 -0.00311 -0.00087
In2 0.00149 0.00112 -0.00041
I1 -0.00040 0.00027 0.00077
I2 -0.00810 0.01824 -0.02105
I3 0.00056 -0.00087 0.00122
I4 0.01048 0.00811 -0.02048
I5 0.00032 0.00048 0.00011
I6 -0.00057 -0.00098 0.00019
I7 0.00174 -0.00070 -0.00006
I8 0.00053 0.00019 0.00045
I9 -0.00364 -0.00473 -0.00111
I10 -0.00038 0.00018 0.00113
I11 0.00039 -0.00176 0.00292
I12 -0.00088 0.00007 0.00041
Au1 -0.00382 0.00038 -0.00191
Au2 -0.00986 -0.00457 -0.00197

In1 moved by 0.01500 0.00000 0.00001; energy -143477.966932
Li1 0.00442 -0.00291 0.00247
Li2 -0.00028 0.00058 0.00041
Ag1 0.00069 0.00010 -0.00112
Ag2 0.00480 0.00368 -0.00246
In1 -0.10552 -0.00018 0.00012
In2 0.00233 0.00087 0.00308
I1 0.02408 0.01431 -0.03459
I2 0.00060 0.00020 0.00072
I3 0.00070 -0.00082 0.00052
I4 0.02547 -0.03950 -0.00716
I5 0.02410 0.03782 0.00919
I6 -0.00011 -0.00084 -0.00108
I7 0.00182 -0.00021 -0.00015
I8 -0.00089 0.00083 -0.00106
I9 0.02252 -0.01345 0.03324
I10 0.00012 0.00051 -0.00028
I11 -0.00016 -0.00098 0.00026
I12 -0.00135 -0.00058 -0.00011
Au1 -0.00353 0.00031 -0.00168
Au2 0.00016 0.00026 -0.00031

In1 moved by -0.01500 0.00000 -0.00001; energy -143477.966937
Li1 -0.00545 0.00276 -0.00241
Li2 0.00015 0.00072 0.00068
Ag1 0.00140 0.00019 0.00005
Ag2 -0.00427 -0.00199 0.00311
In1 0.10502 -0.00029 0.00158
In2 0.00067 0.00129 0.00163
I1 -0.02419 -0.01508 0.03530
I2 0.00103 0.00090 0.00025
I3 0.00059 -0.00089 0.00017
I4 -0.02591 0.03711 0.00740
I5 -0.02320 -0.03633 -0.00957
I6 0.00005 -0.00095 -0.00094
I7 0.00174 -0.00086 -0.00018
I8 0.00065 -0.00030 -0.00029
I9 -0.02372 0.01436 -0.03536
I10 -0.00013 -0.00050 0.00093
I11 0.00078 0.00010 0.00006
I12 -0.00104 0.00044 -0.00068
Au1 -0.00363 0.00035 -0.00138
Au2 -0.00053 -0.00104 -0.00037

In1 moved by 0.00569 0.01388 0.00000; energy -143477.966748
Li1 0.00417 -0.00557 0.00552
Li2 -0.00015 0.00060 0.00063
Ag1 0.00096 0.00012 -0.00037
Ag2 -0.00190 -0.00163 0.00277
In1 -0.04190 -0.12393 0.01029
In2 0.00203 0.00008 0.00406
I1 0.02126 0.01780 -0.03259
I2 0.00142 0.00070 0.00129
I3 0.00063 -0.00080 0.00026
I4 -0.02435 0.03741 0.00636
I5 0.04349 0.06977 0.01569
I6 -0.00011 -0.00079 -0.00111
I7 0.00181 -0.00049 -0.00031
I8 -0.00070 0.00113 -0.00261
I9 -0.00249 0.00603 -0.00597
I10 0.00001 0.00113 -0.00059
I11 0.00084 -0.00072 -0.00137
I12 -0.00148 -0.00047 -0.00061
Au1 -0.00356 0.00030 -0.00150
Au2 0.00001 -0.00068 0.00016

In1 moved by -0.00569 -0.01388 0.00000; energy -143477.966779
Li1 -0.00518 0.00540 -0.00547
Li2 0.00002 0.00070 0.00046
Ag1 0.00113 0.00017 -0.00071
Ag2 0.00242 0.00334 -0.00212
In1 0.03799 0.12023 -0.01094
In2 0.00097 0.00208 0.00066
I1 -0.02149 -0.01803 0.03300
I2 0.00022 0.00040 -0.00032
I3 0.00067 -0.00091 0.00043
I4 0.02440 -0.03913 -0.00604
I5 -0.04009 -0.06558 -0.01506
I6 0.00004 -0.00100 -0.00091
I7 0.00175 -0.00058 -0.00002
I8 0.00046 -0.00060 0.00125
I9 0.00180 -0.00580 0.00542
I10 -0.00001 -0.00111 0.00123
I11 -0.00022 -0.00018 0.00169
I12 -0.00091 0.00033 -0.00017
Au1 -0.00360 0.00036 -0.00157
Au2 -0.00037 -0.00008 -0.00083

In1 moved by 0.00256 0.00083 0.01476; energy -143477.966755
Li1 -0.00165 0.00368 0.00215
Li2 -0.00002 0.00110 0.00330
Ag1 0.00064 0.00040 0.00139
Ag2 0.00398 0.00510 0.00106
In1 -0.01680 0.00332 -0.12904
In2 0.00058 0.00224 0.00870
I1 -0.03190 -0.02009 0.04911
I2 0.00021 0.00018 -0.00128
I3 0.00031 -0.00072 -0.00138
I4 -0.00995 0.00833 0.00746
I5 0.01908 0.02423 0.01063
I6 0.00112 -0.00101 -0.00367
I7 0.00208 -0.00057 -0.00158
I8 -0.00029 -0.00012 -0.00328
I9 0.03699 -0.02394 0.06084
I10 0.00132 -0.00116 -0.00188
I11 -0.00049 -0.00082 -0.00109
I12 -0.00180 -0.00048 -0.00214
Au1 -0.00284 0.00008 -0.00051
Au2 -0.00057 0.00022 0.00119

In1 moved by -0.00256 -0.00083 -0.01476; energy -143477.966719
Li1 0.00064 -0.00382 -0.00212
Li2 -0.00012 0.00020 -0.00221
Ag1 0.00145 -0.00012 -0.00246
Ag2 -0.00347 -0.00342 -0.00040
In1 0.02043 -0.00523 0.13248
In2 0.00242 -0.00007 -0.00398
I1 0.03062 0.01893 -0.04818
I2 0.00142 0.00092 0.00225
I3 0.00098 -0.00099 0.00206
I4 0.00885 -0.00901 -0.00658
I5 -0.01837 -0.02369 -0.01167
I6 -0.00119 -0.00079 0.00165
I7 0.00148 -0.00051 0.00125
I8 0.00005 0.00066 0.00193
I9 -0.04031 0.02591 -0.06488
I10 -0.00131 0.00116 0.00252
I11 0.00111 -0.00007 0.00141
I12 -0.00059 0.00035 0.00137
Au1 -0.00431 0.00058 -0.00256
Au2 0.00020 -0.00100 -0.00187

In2 moved by 0.01500 0.00000 0.00001; energy -143477.966943
Li1 0.00438 0.00277 -0.00250
Li2 0.00453 -0.00177 0.00299
Ag1 0.00071 0.00014 -0.00009
Ag2 -0.00007 0.00096 0.00039
In1 0.00071 -0.00009 -0.00019
In2 -0.10569 0.00191 0.00050
I1 -0.00071 -0.00074 0.00029
I2 0.00093 0.00003 0.00056
I3 0.00012 -0.00027 0.00006
I4 -0.00055 -0.00001 0.00007
I5 0.00043 -0.00034 0.00033
I6 0.02367 0.01289 -0.03475
I7 0.00172 -0.00012 -0.00063
I8 0.02528 -0.01483 0.03438
I9 -0.00046 0.00020 -0.00024
I10 0.02478 -0.03843 -0.00935
I11 0.00033 -0.00051 0.00004
I12 0.02352 0.03871 0.00972
Au1 -0.00349 -0.00021 -0.00139
Au2 -0.00016 -0.00031 -0.00020

In2 moved by -0.01500 0.00000 -0.00001; energy -143477.966898
Li1 -0.00541 -0.00295 0.00249
Li2 -0.00466 0.00309 -0.00187
Ag1 0.00138 0.00015 -0.00098
Ag2 0.00060 0.00073 0.00027
In1 -0.00096 -0.00055 0.00199
In2 0.10863 0.00021 0.00433
I1 0.00093 0.00043 -0.00074
I2 0.00071 0.00106 0.00042
I3 0.00117 -0.00145 0.00061
I4 -0.00035 -0.00101 0.00054
I5 0.00008 0.00058 -0.00110
I6 -0.02402 -0.01511 0.03384
I7 0.00183 -0.00096 0.00030
I8 -0.02593 0.01588 -0.03698
I9 -0.00049 0.00030 -0.00077
I10 -0.02437 0.03714 0.00960
I11 0.00029 -0.00037 0.00028
I12 -0.02556 -0.03760 -0.01010
Au1 -0.00367 0.00087 -0.00168
Au2 -0.00021 -0.00046 -0.00047

In2 moved by 0.00569 0.01388 0.00000; energy -143477.966748
Li1 -0.00145 -0.00348 0.00357
Li2 0.00451 -0.00446 0.00587
Ag1 0.00084 0.00000 -0.00022
Ag2 0.00013 0.00091 0.00031
In1 0.00000 -0.00115 0.00165
In2 -0.04032 -0.12666 0.00848
I1 0.00005 0.00026 -0.00175
I2 0.00088 0.00019 0.00040
I3 0.00015 -0.00047 -0.00144
I4 -0.00031 -0.00049 -0.00004
I5 0.00042 0.00089 -0.00072
I6 0.02030 0.01627 -0.03244
I7 0.00143 0.00025 -0.00041
I8 -0.00291 0.00716 -0.00646
I9 -0.00038 0.00030 -0.00034
I10 -0.02347 0.03933 0.00798
I11 0.00035 -0.00044 0.00002
I12 0.04386 0.07243 0.01658
Au1 -0.00392 -0.00052 -0.00085
Au2 -0.00015 -0.00034 -0.00020

In2 moved by -0.00569 -0.01388 0.00000; energy -143477.966723
Li1 0.00042 0.00333 -0.00356
Li2 -0.00462 0.00576 -0.00476
Ag1 0.00125 0.00029 -0.00085
Ag2 0.00040 0.00078 0.00034
In1 -0.00025 0.00052 0.00013
In2 0.03955 0.12565 -0.00614
I1 0.00016 -0.00058 0.00130
I2 0.00076 0.00090 0.00058
I3 0.00115 -0.00125 0.00213
I4 -0.00059 -0.00053 0.00066
I5 0.00009 -0.00066 -0.00005
I6 -0.02077 -0.01796 0.03123
I7 0.00213 -0.00132 0.00008
I8 0.00293 -0.00690 0.00554
I9 -0.00056 0.00020 -0.00067
I10 0.02445 -0.04005 -0.00766
I11 0.00028 -0.00044 0.00030
I12 -0.04333 -0.06849 -0.01590
Au1 -0.00323 0.00119 -0.00222
Au2 -0.00022 -0.00043 -0.00048

In2 moved by 0.00256 0.00083 0.01476; energy -143477.966784
Li1 0.00228 0.00466 0.00135
Li2 -0.00112 0.00450 0.00279
Ag1 0.00140 0.00046 0.00165
Ag2 0.00010 0.00109 0.00310
In1 0.00071 0.00118 0.00691
In2 -0.01665 0.00157 -0.12694
I1 0.00017 -0.00086 -0.00276
I2 0.00050 0.00064 -0.00077
I3 0.00106 -0.00128 -0.00127
I4 0.00036 -0.00096 -0.00168
I5 -0.00100 -0.00125 -0.00240
I6 -0.03154 -0.02096 0.04902
I7 0.00198 -0.00119 -0.00214
I8 0.03849 -0.02368 0.05711
I9 -0.00158 0.00013 -0.00312
I10 -0.01064 0.01090 0.00852
I11 0.00060 -0.00030 -0.00135
I12 0.01860 0.02539 0.01140
Au1 -0.00285 0.00058 -0.00021
Au2 -0.00087 -0.00065 0.00077

In2 moved by -0.00256 -0.00083 -0.01476; energy -143477.966697
Li1 -0.00331 -0.00483 -0.00133
Li2 0.00100 -0.00318 -0.00169
Ag1 0.00069 -0.00017 -0.00273
Ag2 0.00042 0.00060 -0.00245
In1 -0.00097 -0.00182 -0.00512
In2 0.02347 -0.00066 0.13283
I1 0.00004 0.00055 0.00231
I2 0.00114 0.00046 0.00175
I3 0.00023 -0.00044 0.00195
I4 -0.00126 -0.00007 0.00229
I5 0.00152 0.00150 0.00164
I6 0.02997 0.01832 -0.04955
I7 0.00157 0.00011 0.00180
I8 -0.04108 0.02569 -0.06114
I9 0.00063 0.00037 0.00210
I10 0.01050 -0.01059 -0.00757
I11 0.00002 -0.00059 0.00167
I12 -0.02078 -0.02520 -0.01248
Au1 -0.00430 0.00008 -0.00285
Au2 0.00050 -0.00012 -0.00144

I1 moved by 0.01500 0.00000 0.00001; energy -143477.967372
Li1 0.00386 -0.00731 -0.00301
Li2 0.00007 0.00075 0.00120
Ag1 0.00106 0.00018 0.00001
Ag2 -0.00005 0.00063 0.00091
In1 0.02418 0.01311 -0.03641
In2 0.00069 0.00135 0.00255
I1 -0.04717 -0.00763 0.04158
I2 0.00082 0.00054 0.00025
I3 0.00058 -0.00083 -0.00006
I4 0.00665 -0.00099 -0.00258
I5 0.00548 0.00228 -0.00063
I6 0.00042 -0.00095 -0.00151
I7 0.00185 -0.00057 -0.00055
I8 0.00251 0.00029 -0.00045
I9 0.00003 0.00015 0.00021
I10 0.00309 -0.00053 0.00137
I11 0.00086 -0.00061 -0.00033
I12 -0.00119 0.00040 -0.00119
Au1 -0.00343 0.00027 -0.00128
Au2 -0.00030 -0.00052 -0.00009

I1 moved by -0.01500 0.00000 -0.00001; energy -143477.967370
Li1 -0.00500 0.00744 0.00315
Li2 -0.00021 0.00055 -0.00012
Ag1 0.00103 0.00011 -0.00109
Ag2 0.00056 0.00105 -0.00025
In1 -0.02409 -0.01326 0.03693
In2 0.00233 0.00080 0.00217
I1 0.04711 0.00658 -0.04082
I2 0.00082 0.00056 0.00072
I3 0.00072 -0.00088 0.00074
I4 -0.00753 -0.00013 0.00302
I5 -0.00495 -0.00193 -0.00018
I6 -0.00048 -0.00083 -0.00051
I7 0.00171 -0.00050 0.00022
I8 -0.00277 0.00017 -0.00086
I9 -0.00098 0.00034 -0.00120
I10 -0.00308 0.00059 -0.00064
I11 -0.00023 -0.00027 0.00065
I12 -0.00119 -0.00054 0.00040
Au1 -0.00373 0.00039 -0.00178
Au2 -0.00007 -0.00025 -0.00059

I1 moved by 0.00569 0.01388 0.00000; energy -143477.967377
Li1 -0.00763 0.01213 0.00088
Li2 0.00001 0.00071 0.00081
Ag1 0.00104 0.00015 -0.00036
Ag2 0.00056 0.00117 0.00005
In1 0.02289 0.01697 -0.03494
In2 0.00065 0.00184 0.00183
I1 -0.02447 -0.03986 0.03517
I2 0.00077 0.00052 0.00036
I3 0.00063 -0.00085 0.00021
I4 0.00039 0.00063 0.00309
I5 0.00473 0.00521 -0.00168
I6 0.00022 -0.00100 -0.00120
I7 0.00181 -0.00052 -0.00036
I8 0.00122 0.00332 -0.00088
I9 -0.00009 -0.00008 -0.00195
I10 0.00189 -0.00017 0.00160
I11 0.00033 -0.00042 0.00020
I12 -0.00119 0.00031 -0.00110
Au1 -0.00351 0.00030 -0.00144
Au2 -0.00025 -0.00036 -0.00028

I1 moved by -0.00569 -0.01388 0.00000; energy -143477.967381
Li1 0.00632 -0.01208 -0.00077
Li2 -0.00015 0.00059 0.00028
Ag1 0.00105 0.00014 -0.00071
Ag2 -0.00003 0.00052 0.00060
In1 -0.02265 -0.01771 0.03572
In2 0.00236 0.00034 0.00289
I1 0.02450 0.03943 -0.03471
I2 0.00086 0.00058 0.00062
I3 0.00067 -0.00087 0.00048
I4 -0.00135 -0.00165 -0.00249
I5 -0.00414 -0.00495 0.00086
I6 -0.00028 -0.00079 -0.00082
I7 0.00175 -0.00056 0.00003
I8 -0.00153 -0.00278 -0.00041
I9 -0.00087 0.00057 0.00093
I10 -0.00185 0.00017 -0.00094
I11 0.00029 -0.00046 0.00011
I12 -0.00120 -0.00046 0.00034
Au1 -0.00364 0.00036 -0.00163
Au2 -0.00012 -0.00041 -0.00039

I1 moved by 0.00256 0.00083 0.01476; energy -143477.967306
Li1 -0.00100 0.00032 0.00224
Li2 -0.00001 0.00039 -0.00046
Ag1 0.00112 0.00013 -0.00139
Ag2 -0.00019 0.00046 -0.00051
In1 -0.02884 -0.01767 0.04844
In2 0.00184 -0.00067 -0.00017
I1 0.03145 0.01654 -0.06267
I2 0.00090 0.00062 0.00088
I3 0.00078 -0.00092 0.00095
I4 -0.00088 0.00146 0.00480
I5 -0.00060 -0.00025 -0.00067
I6 -0.00056 -0.00067 0.00010
I7 0.00167 -0.00054 0.00052
I8 -0.00023 0.00005 0.00089
I9 -0.00134 -0.00153 0.00395
I10 0.00067 0.00257 0.00341
I11 0.00008 -0.00029 0.00080
I12 -0.00096 -0.00010 0.00162
Au1 -0.00387 0.00044 -0.00194
Au2 -0.00004 -0.00034 -0.00080

I1 moved by -0.00256 -0.00083 -0.01476; energy -143477.967307
Li1 0.00002 -0.00055 -0.00221
Li2 -0.00012 0.00091 0.00155
Ag1 0.00097 0.00016 0.00032
Ag2 0.00072 0.00124 0.00116
In1 0.03011 0.01788 -0.04803
In2 0.00117 0.00281 0.00487
I1 -0.03281 -0.01762 0.06366
I2 0.00074 0.00048 0.00010
I3 0.00051 -0.00079 -0.00027
I4 -0.00005 -0.00256 -0.00426
I5 0.00111 0.00048 -0.00009
I6 0.00050 -0.00112 -0.00212
I7 0.00189 -0.00053 -0.00085
I8 -0.00002 0.00049 -0.00225
I9 0.00039 0.00208 -0.00508
I10 -0.00063 -0.00250 -0.00269
I11 0.00054 -0.00060 -0.00048
I12 -0.00143 -0.00005 -0.00234
Au1 -0.00329 0.00022 -0.00113
Au2 -0.00033 -0.00043 0.00013

I2 moved by 0.01500 0.00000 0.00001; energy -143477.967214
Li1 -0.00052 -0.00006 -0.00011
Li2 0.00012 0.00074 0.00040
Ag1 0.00751 -0.00764 -0.00088
Ag2 -0.00032 -0.00308 0.00950
In1 -0.00034 0.00043 0.00027
In2 0.00161 0.00110 0.00201
I1 0.00011 -0.00020 -0.00015
I2 -0.06866 -0.03358 0.01868
I3 0.00596 -0.00242 -0.00484
I4 0.00011 -0.00060 -0.00071
I5 0.00070 0.00035 -0.00013
I6 -0.00008 -0.00088 -0.00071
I7 0.00820 -0.00037 -0.00015
I8 -0.00006 0.00026 -0.00054
I9 0.00378 0.00070 0.00193
I10 -0.00006 0.00007 0.00039
I11 0.00504 0.00157 -0.00114
I12 -0.00107 -0.00012 -0.00029
Au1 -0.00462 0.00274 0.00046
Au2 0.04261 0.04097 -0.02400

I2 moved by -0.01500 0.00000 -0.00001; energy -143477.967183
Li1 -0.00050 -0.00010 0.00014
Li2 -0.00025 0.00056 0.00069
Ag1 -0.00527 0.00748 -0.00025
Ag2 0.00069 0.00469 -0.00872
In1 0.00008 -0.00105 0.00152
In2 0.00139 0.00106 0.00271
I1 0.00012 -0.00011 -0.00032
I2 0.07145 0.03746 -0.01888
I3 -0.00465 0.00068 0.00539
I4 -0.00100 -0.00043 0.00131
I5 -0.00018 -0.00011 -0.00064
I6 0.00002 -0.00091 -0.00130
I7 -0.00463 -0.00051 -0.00026
I8 -0.00018 0.00028 -0.00081
I9 -0.00472 -0.00019 -0.00288
I10 0.00006 -0.00006 0.00026
I11 -0.00447 -0.00266 0.00156
I12 -0.00132 -0.00002 -0.00050
Au1 -0.00251 -0.00208 -0.00353
Au2 -0.04414 -0.04400 0.02449

I2 moved by 0.00569 0.01388 0.00000; energy -143477.966867
Li1 -0.00046 -0.00006 -0.00003
Li2 -0.00005 0.00062 0.00044
Ag1 -0.00559 0.00876 0.00133
Ag2 -0.00582 0.00442 -0.01165
In1 -0.00054 0.00025 0.00036
In2 0.00106 0.00092 0.00241
I1 0.00010 -0.00020 -0.00013
I2 -0.05677 -0.10025 0.04474
I3 0.00013 -0.00082 0.00341
I4 -0.00047 -0.00041 -0.00088
I5 0.00053 0.00031 -0.00026
I6 0.00040 -0.00061 -0.00124
I7 0.00395 0.00664 -0.00082
I8 -0.00011 0.00034 -0.00079
I9 0.00143 0.00032 0.00061
I10 0.00003 -0.00004 0.00037
I11 0.00300 0.00988 -0.00280
I12 -0.00113 0.00004 -0.00025
Au1 -0.00086 0.00311 0.00178
Au2 0.06116 0.06678 -0.03658

I2 moved by -0.00569 -0.01388 0.00000; energy -143477.966815
Li1 -0.00056 -0.00010 0.00006
Li2 -0.00008 0.00068 0.00066
Ag1 0.00789 -0.00866 -0.00247
Ag2 0.00643 -0.00261 0.01234
In1 0.00028 -0.00088 0.00145
In2 0.00193 0.00123 0.00232
I1 0.00012 -0.00012 -0.00033
I2 0.06226 0.10551 -0.04642
I3 0.00113 -0.00085 -0.00272
I4 -0.00043 -0.00063 0.00149
I5 -0.00001 -0.00007 -0.00051
I6 -0.00046 -0.00117 -0.00079
I7 -0.00023 -0.00766 0.00042
I8 -0.00013 0.00021 -0.00057
I9 -0.00240 0.00015 -0.00164
I10 -0.00003 0.00005 0.00029
I11 -0.00262 -0.01085 0.00337
I12 -0.00126 -0.00017 -0.00054
Au1 -0.00633 -0.00251 -0.00492
Au2 -0.06550 -0.07155 0.03847

I2 moved by 0.00256 0.00083 0.01476; energy -143477.967417
Li1 -0.00051 -0.00013 -0.00066
Li2 -0.00021 0.00032 0.00018
Ag1 0.00229 -0.00053 -0.00250
Ag2 0.00903 -0.01044 0.02153
In1 0.00005 0.00060 -0.00107
In2 0.00156 0.00095 0.00104
I1 -0.00012 -0.00022 0.00021
I2 0.00502 0.03027 -0.04504
I3 -0.00147 0.00054 0.00480
I4 -0.00020 -0.00157 0.00227
I5 0.00092 0.00054 0.00034
I6 -0.00043 -0.00117 0.00096
I7 0.00280 -0.00118 0.00041
I8 0.00026 0.00017 0.00013
I9 0.00412 0.00205 0.00587
I10 -0.00022 0.00009 0.00069
I11 -0.00117 -0.00301 0.00158
I12 -0.00108 0.00010 -0.00002
Au1 -0.00288 0.00142 -0.00068
Au2 -0.01778 -0.01880 0.00994

I2 moved by -0.00256 -0.00083 -0.01476; energy -143477.967402
Li1 -0.00051 -0.00003 0.00069
Li2 0.00007 0.00099 0.00091
Ag1 -0.00026 0.00088 0.00144
Ag2 -0.00796 0.01127 -0.01971
In1 -0.00030 -0.00121 0.00287
In2 0.00144 0.00121 0.00367
I1 0.00035 -0.00010 -0.00068
I2 -0.00410 -0.02858 0.04516
I3 0.00277 -0.00227 -0.00415
I4 -0.00071 0.00050 -0.00159
I5 -0.00040 -0.00030 -0.00111
I6 0.00038 -0.00060 -0.00306
I7 0.00075 0.00014 -0.00073
I8 -0.00051 0.00038 -0.00148
I9 -0.00494 -0.00149 -0.00677
I10 0.00022 -0.00007 -0.00003
I11 0.00179 0.00214 -0.00125
I12 -0.00131 -0.00024 -0.00077
Au1 -0.00426 -0.00076 -0.00236
Au2 0.01747 0.01814 -0.01105

I3 moved by 0.01500 0.00000 0.00001; energy -143477.967192
Li1 -0.00047 -0.00012 -0.00015
Li2 0.00429 0.00742 0.00234
Ag1 -0.00053 0.00299 -0.00615
Ag2 0.00040 0.00066 0.00041
In1 -0.00007 -0.00036 0.00056
In2 0.00098 0.00075 0.00288
I1 0.00005 -0.00015 -0.00008
I2 0.00612 -0.00215 -0.00239
I3 -0.07190 0.03852 -0.02965
I4 -0.00051 -0.00047 0.00045
I5 0.00033 0.00013 -0.00022
I6 0.00376 -0.00198 -0.00143
I7 0.00816 -0.00334 0.00324
I8 0.00026 0.00038 -0.00045
I9 -0.00035 0.00028 -0.00037
I10 -0.00007 -0.00009 0.00057
I11 0.00075 -0.00098 0.00119
I12 0.00261 0.00115 -0.00114
Au1 0.04647 -0.04237 0.02827
Au2 -0.00028 -0.00028 0.00212

I3 moved by -0.01500 0.00000 -0.00001; energy -143477.967180
Li1 -0.00055 -0.00004 0.00018
Li2 -0.00447 -0.00635 -0.00131
Ag1 0.00274 -0.00274 0.00509
Ag2 0.00012 0.00104 0.00025
In1 -0.00018 -0.00027 0.00125
In2 0.00203 0.00141 0.00183
I1 0.00018 -0.00016 -0.00038
I2 -0.00449 0.00329 0.00344
I3 0.07154 -0.03768 0.02863
I4 -0.00039 -0.00056 0.00016
I5 0.00019 0.00011 -0.00056
I6 -0.00385 0.00033 -0.00066
I7 -0.00449 0.00205 -0.00350
I8 -0.00051 0.00016 -0.00090
I9 -0.00060 0.00022 -0.00065
I10 0.00008 0.00010 0.00010
I11 -0.00013 0.00010 -0.00088
I12 -0.00499 -0.00134 0.00027
Au1 -0.05211 0.04081 -0.02957
Au2 -0.00010 -0.00049 -0.00280

I3 moved by 0.00569 0.01388 0.00000; energy -143477.967329
Li1 -0.00060 -0.00010 0.00006
Li2 0.00921 0.01685 0.00360
Ag1 0.00417 0.00323 -0.01255
Ag2 0.00018 0.00095 0.00039
In1 -0.00007 -0.00029 0.00089
In2 0.00184 0.00110 0.00208
I1 0.00011 -0.00015 -0.00024
I2 0.00141 0.00010 0.00091
I3 0.00874 -0.05972 0.02800
I4 -0.00045 -0.00051 0.00031
I5 0.00025 0.00014 -0.00043
I6 0.00056 0.00286 -0.00189
I7 0.00143 0.00536 -0.00206
I8 0.00001 0.00031 -0.00056
I9 -0.00047 0.00026 -0.00043
I10 0.00003 0.00042 -0.00071
I11 0.00070 -0.00062 -0.00007
I12 0.00040 0.00116 0.00109
Au1 -0.02658 0.02936 -0.01801
Au2 -0.00089 -0.00071 -0.00037

I3 moved by -0.00569 -0.01388 0.00000; energy -143477.967342
Li1 -0.00042 -0.00007 -0.00002
Li2 -0.00998 -0.01663 -0.00278
Ag1 -0.00211 -0.00289 0.01169
Ag2 0.00034 0.00074 0.00028
In1 -0.00018 -0.00033 0.00092
In2 0.00114 0.00101 0.00267
I1 0.00012 -0.00016 -0.00023
I2 0.00026 0.00096 0.00005
I3 -0.00722 0.05881 -0.02747
I4 -0.00045 -0.00052 0.00030
I5 0.00026 0.00010 -0.00034
I6 -0.00058 -0.00459 -0.00021
I7 0.00212 -0.00639 0.00179
I8 -0.00025 0.00025 -0.00079
I9 -0.00048 0.00024 -0.00059
I10 -0.00002 -0.00040 0.00133
I11 -0.00007 -0.00026 0.00039
I12 -0.00279 -0.00125 -0.00186
Au1 0.01979 -0.02855 0.01519
Au2 0.00050 -0.00006 -0.00033

I3 moved by 0.00256 0.00083 0.01476; energy -143477.967206
Li1 -0.00053 -0.00033 -0.00071
Li2 0.00147 0.00359 0.00313
Ag1 -0.00582 -0.00749 0.02231
Ag2 0.00044 0.00044 -0.00054
In1 0.00006 -0.00048 -0.00088
In2 0.00117 -0.00074 0.00096
I1 -0.00029 -0.00014 0.00047
I2 -0.00344 0.00549 0.00515
I3 -0.03845 0.04337 -0.06666
I4 -0.00080 -0.00037 0.00112
I5 0.00055 0.00023 0.00028
I6 0.00104 -0.00195 0.00002
I7 0.00266 -0.00488 -0.00013
I8 0.00054 0.00052 0.00018
I9 -0.00034 0.00030 0.00023
I10 -0.00024 -0.00076 0.00360
I11 -0.00079 -0.00081 0.00129
I12 0.00016 0.00283 0.00188
Au1 0.04111 -0.03955 0.02536
Au2 0.00149 0.00073 0.00292

I3 moved by -0.00256 -0.00083 -0.01476; energy -143477.967201
Li1 -0.00049 0.00017 0.00075
Li2 -0.00161 -0.00231 -0.00203
Ag1 0.00744 0.00729 -0.02227
Ag2 0.00007 0.00126 0.00120
In1 -0.00031 -0.00015 0.00270
In2 0.00183 0.00292 0.00376
I1 0.00052 -0.00018 -0.00093
I2 0.00499 -0.00430 -0.00412
I3 0.03901 -0.04327 0.06598
I4 -0.00010 -0.00066 -0.00051
I5 -0.00004 0.00000 -0.00106
I6 -0.00115 0.00020 -0.00204
I7 0.00095 0.00374 -0.00021
I8 -0.00080 0.00003 -0.00154
I9 -0.00062 0.00020 -0.00125
I10 0.00024 0.00081 -0.00307
I11 0.00140 -0.00010 -0.00093
I12 -0.00259 -0.00303 -0.00271
Au1 -0.04694 0.03885 -0.02816
Au2 -0.00183 -0.00150 -0.00355

I4 moved by 0.01500 0.00000 0.00001; energy -143477.967331
Li1 -0.00087 0.00072 -0.00017
Li2 -0.00003 0.00074 0.00095
Ag1 0.00114 0.00031 0.00002
Ag2 0.00227 0.00464 -0.01192
In1 0.02534 -0.03649 -0.01083
In2 0.00140 0.00127 0.00318
I1 0.00719 -0.00209 -0.00167
I2 0.00137 0.00029 0.00068
I3 0.00059 -0.00084 0.00000
I4 -0.05187 0.03552 0.02271
I5 0.00343 0.00068 0.00039
I6 0.00016 -0.00092 -0.00144
I7 0.00195 -0.00057 -0.00030
I8 -0.00025 0.00034 -0.00110
I9 0.00639 -0.00038 0.00176
I10 0.00035 -0.00026 0.00008
I11 0.00679 -0.00222 -0.00071
I12 -0.00130 -0.00007 -0.00072
Au1 -0.00346 0.00032 -0.00134
Au2 -0.00060 -0.00102 0.00043

I4 moved by -0.01500 0.00000 -0.00001; energy -143477.967343
Li1 -0.00015 -0.00090 0.00020
Li2 -0.00010 0.00056 0.00014
Ag1 0.00095 -0.00003 -0.00109
Ag2 -0.00173 -0.00282 0.01216
In1 -0.02605 0.03728 0.01302
In2 0.00161 0.00088 0.00153
I1 -0.00699 0.00185 0.00140
I2 0.00027 0.00080 0.00032
I3 0.00071 -0.00088 0.00069
I4 0.05139 -0.03806 -0.02215
I5 -0.00292 -0.00055 -0.00113
I6 -0.00022 -0.00087 -0.00058
I7 0.00161 -0.00050 -0.00003
I8 0.00000 0.00021 -0.00026
I9 -0.00734 0.00098 -0.00282
I10 -0.00035 0.00028 0.00058
I11 -0.00615 0.00124 0.00091
I12 -0.00109 -0.00006 -0.00007
Au1 -0.00370 0.00034 -0.00173
Au2 0.00024 0.00025 -0.00109

I4 moved by 0.00569 0.01388 0.00000; energy -143477.967347
Li1 -0.00089 0.00018 -0.00061
Li2 -0.00009 0.00065 0.00049
Ag1 0.00099 0.00037 -0.00068
Ag2 0.00628 0.00529 -0.01381
In1 -0.02634 0.03886 0.00785
In2 0.00192 0.00098 0.00217
I1 0.00243 0.00038 0.00108
I2 0.00095 0.00060 -0.00041
I3 0.00067 -0.00086 0.00035
I4 0.01446 -0.05960 0.00455
I5 0.00119 0.00843 0.00171
I6 -0.00003 -0.00083 -0.00114
I7 0.00191 -0.00046 -0.00003
I8 -0.00057 0.00050 -0.00099
I9 0.00146 0.00519 -0.00095
I10 -0.00009 0.00005 0.00052
I11 0.00136 0.00048 0.00232
I12 -0.00123 -0.00009 -0.00034
Au1 -0.00357 0.00035 -0.00159
Au2 -0.00084 -0.00048 -0.00051

I4 moved by -0.00569 -0.01388 0.00000; energy -143477.967368
Li1 -0.00014 -0.00033 0.00063
Li2 -0.00005 0.00065 0.00059
Ag1 0.00110 -0.00009 -0.00040
Ag2 -0.00565 -0.00369 0.01411
In1 0.02504 -0.03877 -0.00573
In2 0.00107 0.00118 0.00252
I1 -0.00216 -0.00072 -0.00152
I2 0.00068 0.00050 0.00138
I3 0.00063 -0.00085 0.00034
I4 -0.01440 0.05790 -0.00391
I5 -0.00072 -0.00816 -0.00242
I6 -0.00004 -0.00097 -0.00088
I7 0.00165 -0.00062 -0.00030
I8 0.00034 0.00004 -0.00035
I9 -0.00237 -0.00469 -0.00012
I10 0.00009 -0.00004 0.00014
I11 -0.00081 -0.00133 -0.00203
I12 -0.00116 -0.00004 -0.00044
Au1 -0.00359 0.00031 -0.00147
Au2 0.00048 -0.00029 -0.00016

I4 moved by 0.00256 0.00083 0.01476; energy -143477.967434
Li1 -0.00017 -0.00102 -0.00019
Li2 -0.00010 0.00046 -0.00027
Ag1 0.00112 -0.00020 -0.00115
Ag2 -0.00895 -0.00682 0.02076
In1 -0.00495 0.00596 0.00719
In2 0.00128 0.00082 0.00054
I1 -0.00144 0.00371 0.00444
I2 -0.00008 -0.00032 0.00257
I3 0.00078 -0.00091 0.00109
I4 0.01443 -0.00325 -0.04158
I5 -0.00018 0.00236 -0.00095
I6 -0.00041 -0.00096 0.00009
I7 0.00168 -0.00033 0.00025
I8 0.00069 -0.00031 0.00177
I9 -0.00099 -0.00292 -0.00010
I10 -0.00029 0.00031 0.00084
I11 0.00082 0.00312 0.00437
I12 -0.00092 0.00008 0.00014
Au1 -0.00386 0.00044 -0.00183
Au2 0.00157 -0.00023 0.00201

I4 moved by -0.00256 -0.00083 -0.01476; energy -143477.967423
Li1 -0.00085 0.00085 0.00022
Li2 -0.00004 0.00084 0.00135
Ag1 0.00098 0.00048 0.00007
Ag2 0.01026 0.00896 -0.02117
In1 0.00486 -0.00686 -0.00555
In2 0.00171 0.00133 0.00417
I1 0.00170 -0.00397 -0.00481
I2 0.00173 0.00146 -0.00168
I3 0.00052 -0.00080 -0.00040
I4 -0.01623 0.00205 0.04351
I5 0.00071 -0.00210 0.00016
I6 0.00035 -0.00083 -0.00210
I7 0.00188 -0.00074 -0.00058
I8 -0.00091 0.00082 -0.00303
I9 0.00002 0.00342 -0.00093
I10 0.00030 -0.00030 -0.00019
I11 -0.00027 -0.00408 -0.00412
I12 -0.00147 -0.00022 -0.00093
Au1 -0.00330 0.00023 -0.00123
Au2 -0.00197 -0.00054 -0.00276

I5 moved by 0.01500 0.00000 0.00001; energy -143477.967388
Li1 0.00428 -0.00280 0.00761
Li2 -0.00005 0.00059 0.00013
Ag1 0.00113 0.00006 -0.00079
Ag2 -0.00031 0.00035 0.00040
In1 0.02333 0.03447 0.01363
In2 0.00167 0.00119 0.00104
I1 0.00532 0.00245 -0.00213
I2 0.00126 0.00066 0.00108
I3 0.00072 -0.00089 0.00063
I4 0.00272 -0.00072 -0.00070
I5 -0.04497 -0.03562 -0.02107
I6 -0.00021 -0.00089 -0.00059
I7 0.00173 -0.00055 0.00005
I8 0.00285 -0.00034 -0.00047
I9 0.00541 0.00241 0.00220
I10 -0.00028 -0.00002 0.00078
I11 0.00020 -0.00045 0.00037
I12 -0.00086 0.00015 -0.00003
Au1 -0.00370 0.00038 -0.00168
Au2 -0.00023 -0.00044 -0.00047

I5 moved by -0.01500 0.00000 -0.00001; energy -143477.967379
Li1 -0.00519 0.00254 -0.00728
Li2 -0.00008 0.00071 0.00096
Ag1 0.00096 0.00022 -0.00028
Ag2 0.00084 0.00135 0.00026
In1 -0.02397 -0.03642 -0.01224
In2 0.00132 0.00098 0.00367
I1 -0.00511 -0.00286 0.00172
I2 0.00038 0.00044 -0.00010
I3 0.00058 -0.00082 0.00006
I4 -0.00363 -0.00019 0.00128
I5 0.04580 0.03728 0.02043
I6 0.00015 -0.00090 -0.00144
I7 0.00183 -0.00053 -0.00038
I8 -0.00310 0.00091 -0.00079
I9 -0.00639 -0.00198 -0.00336
I10 0.00028 0.00004 -0.00014
I11 0.00043 -0.00044 -0.00004
I12 -0.00152 -0.00029 -0.00075
Au1 -0.00346 0.00029 -0.00139
Au2 -0.00014 -0.00033 -0.00020

I5 moved by 0.00569 0.01388 0.00000; energy -143477.966989
Li1 -0.00338 0.00425 -0.00437
Li2 -0.00006 0.00064 0.00017
Ag1 0.00128 -0.00006 -0.00068
Ag2 0.00027 0.00049 -0.00001
In1 0.04173 0.06480 0.01866
In2 0.00114 0.00208 0.00058
I1 0.00397 0.00514 -0.00184
I2 0.00120 0.00070 0.00106
I3 0.00069 -0.00085 0.00055
I4 0.00137 0.00742 0.00143
I5 -0.04925 -0.08506 -0.01553
I6 -0.00013 -0.00099 -0.00064
I7 0.00173 -0.00057 -0.00002
I8 0.00170 0.00008 0.00179
I9 0.00227 0.00218 0.00175
I10 -0.00007 -0.00043 0.00015
I11 0.00040 0.00021 -0.00074
I12 -0.00080 0.00016 0.00009
Au1 -0.00366 0.00036 -0.00165
Au2 -0.00039 -0.00055 -0.00080

I5 moved by -0.00569 -0.01388 0.00000; energy -143477.966960
Li1 0.00236 -0.00434 0.00436
Li2 -0.00008 0.00066 0.00092
Ag1 0.00081 0.00035 -0.00039
Ag2 0.00025 0.00120 0.00067
In1 -0.04486 -0.06932 -0.01830
In2 0.00185 0.00010 0.00413
I1 -0.00388 -0.00544 0.00148
I2 0.00044 0.00040 -0.00008
I3 0.00061 -0.00086 0.00013
I4 -0.00217 -0.00850 -0.00091
I5 0.05270 0.08917 0.01624
I6 0.00007 -0.00080 -0.00138
I7 0.00182 -0.00050 -0.00031
I8 -0.00190 0.00045 -0.00313
I9 -0.00328 -0.00169 -0.00280
I10 0.00008 0.00044 0.00049
I11 0.00022 -0.00109 0.00105
I12 -0.00158 -0.00029 -0.00088
Au1 -0.00349 0.00031 -0.00141
Au2 0.00002 -0.00022 0.00012

I5 moved by 0.00256 0.00083 0.01476; energy -143477.967397
Li1 0.00849 -0.00618 0.01377
Li2 -0.00005 0.00049 -0.00036
Ag1 0.00093 0.00015 -0.00135
Ag2 -0.00053 -0.00008 -0.00001
In1 0.01507 0.02129 0.01287
In2 0.00221 0.00050 -0.00005
I1 0.00091 -0.00068 -0.00080
I2 0.00116 0.00060 0.00129
I3 0.00083 -0.00098 0.00104
I4 0.00087 0.00181 -0.00055
I5 -0.03005 -0.01865 -0.03778
I6 -0.00041 -0.00083 -0.00022
I7 0.00169 -0.00048 0.00029
I8 -0.00032 0.00101 0.00223
I9 0.00420 0.00419 0.00454
I10 -0.00050 -0.00042 0.00303
I11 0.00005 -0.00203 0.00390
I12 -0.00091 0.00025 0.00020
Au1 -0.00384 0.00044 -0.00188
Au2 0.00020 -0.00042 -0.00018

I5 moved by -0.00256 -0.00083 -0.01476; energy -143477.967411
Li1 -0.00893 0.00567 -0.01305
Li2 -0.00008 0.00081 0.00145
Ag1 0.00116 0.00014 0.00028
Ag2 0.00106 0.00178 0.00066
In1 -0.01557 -0.02234 -0.01086
In2 0.00079 0.00165 0.00476
I1 -0.00067 0.00041 0.00032
I2 0.00048 0.00050 -0.00032
I3 0.00047 -0.00073 -0.00036
I4 -0.00178 -0.00284 0.00118
I5 0.03028 0.01959 0.03628
I6 0.00034 -0.00096 -0.00181
I7 0.00187 -0.00060 -0.00062
I8 0.00007 -0.00045 -0.00354
I9 -0.00523 -0.00375 -0.00565
I10 0.00050 0.00042 -0.00232
I11 0.00059 0.00121 -0.00373
I12 -0.00148 -0.00038 -0.00098
Au1 -0.00332 0.00022 -0.00118
Au2 -0.00058 -0.00035 -0.00051

I6 moved by 0.01500 0.00000 0.00001; energy -143477.967380
Li1 -0.00077 -0.00057 0.00083
Li2 0.00395 -0.00594 -0.00192
Ag1 0.00125 0.00016 -0.00028
Ag2 0.00036 0.00073 0.00087
In1 -0.00021 -0.00037 0.00209
In2 0.02550 0.01370 -0.03432
I1 0.00056 -0.00007 -0.00085
I2 0.00077 0.00103 0.00006
I3 0.00446 -0.00187 0.00088
I4 -0.00026 -0.00059 -0.00011
I5 0.00007 0.00009 -0.00073
I6 -0.04592 -0.00720 0.04148
I7 0.00427 -0.00145 -0.00111
I8 0.00024 0.00006 0.00014
I9 -0.00067 0.00027 -0.00099
I10 0.00631 -0.00050 -0.00312
I11 0.00045 -0.00039 0.00006
I12 0.00399 0.00245 -0.00093
Au1 -0.00397 0.00098 -0.00181
Au2 -0.00039 -0.00054 -0.00025

I6 moved by -0.01500 0.00000 -0.00001; energy -143477.967382
Li1 -0.00026 0.00040 -0.00080
Li2 -0.00421 0.00753 0.00311
Ag1 0.00084 0.00012 -0.00079
Ag2 0.00016 0.00096 -0.00021
In1 -0.00005 -0.00027 -0.00029
In2 -0.02220 -0.01109 0.03781
I1 -0.00034 -0.00024 0.00039
I2 0.00087 0.00006 0.00091
I3 -0.00315 0.00003 -0.00014
I4 -0.00064 -0.00044 0.00073
I5 0.00044 0.00015 -0.00004
I6 0.04564 0.00476 -0.04235
I7 -0.00073 0.00039 0.00084
I8 -0.00047 0.00048 -0.00147
I9 -0.00028 0.00023 -0.00002
I10 -0.00628 0.00044 0.00363
I11 0.00017 -0.00050 0.00025
I12 -0.00636 -0.00247 0.00011
Au1 -0.00319 -0.00031 -0.00124
Au2 0.00002 -0.00024 -0.00042

I6 moved by 0.00569 0.01388 0.00000; energy -143477.967383
Li1 -0.00028 0.00032 -0.00020
Li2 -0.00687 0.01156 0.00140
Ag1 0.00138 0.00021 -0.00060
Ag2 0.00033 0.00075 0.00061
In1 -0.00010 -0.00025 0.00123
In2 0.02375 0.01752 -0.03320
I1 0.00023 -0.00021 -0.00024
I2 0.00082 0.00100 0.00004
I3 0.00099 0.00295 -0.00050
I4 -0.00040 -0.00046 0.00009
I5 0.00019 0.00001 -0.00045
I6 -0.02306 -0.03888 0.03524
I7 0.00302 -0.00086 -0.00034
I8 0.00008 -0.00015 -0.00207
I9 -0.00057 0.00026 -0.00071
I10 0.00020 0.00108 0.00255
I11 0.00036 -0.00040 0.00014
I12 0.00351 0.00514 -0.00186
Au1 -0.00321 0.00093 -0.00072
Au2 -0.00035 -0.00053 -0.00042

I6 moved by -0.00569 -0.01388 0.00000; energy -143477.967409
Li1 -0.00074 -0.00048 0.00022
Li2 0.00647 -0.01009 -0.00024
Ag1 0.00070 0.00008 -0.00048
Ag2 0.00020 0.00095 0.00004
In1 -0.00015 -0.00038 0.00056
In2 -0.02029 -0.01549 0.03695
I1 -0.00001 -0.00010 -0.00022
I2 0.00083 0.00009 0.00095
I3 0.00023 -0.00466 0.00124
I4 -0.00050 -0.00056 0.00053
I5 0.00032 0.00023 -0.00032
I6 0.02280 0.03698 -0.03639
I7 0.00058 -0.00022 0.00001
I8 -0.00033 0.00069 0.00072
I9 -0.00038 0.00024 -0.00029
I10 -0.00025 -0.00107 -0.00190
I11 0.00027 -0.00048 0.00018
I12 -0.00581 -0.00525 0.00102
Au1 -0.00392 -0.00022 -0.00232
Au2 -0.00002 -0.00024 -0.00025

I6 moved by 0.00256 0.00083 0.01476; energy -143477.967291
Li1 -0.00087 -0.00032 -0.00104
Li2 -0.00070 0.00112 0.00262
Ag1 0.00073 -0.00017 -0.00152
Ag2 0.00032 0.00076 -0.00078
In1 -0.00020 -0.00040 -0.00156
In2 -0.02665 -0.01568 0.05044
I1 -0.00031 -0.00015 0.00088
I2 0.00110 0.00028 0.00241
I3 0.00085 -0.00150 0.00149
I4 -0.00084 -0.00048 0.00140
I5 0.00064 0.00033 0.00027
I6 0.03232 0.01671 -0.06398
I7 0.00126 0.00070 0.00267
I8 -0.00051 -0.00163 0.00397
I9 -0.00010 0.00022 0.00046
I10 -0.00150 0.00131 0.00450
I11 0.00021 -0.00044 0.00081
I12 -0.00211 -0.00057 -0.00069
Au1 -0.00374 0.00034 -0.00156
Au2 0.00009 -0.00043 -0.00081

I6 moved by -0.00256 -0.00083 -0.01476; energy -143477.967316
Li1 -0.00015 0.00016 0.00106
Li2 0.00059 0.00013 -0.00152
Ag1 0.00136 0.00045 0.00045
Ag2 0.00020 0.00093 0.00143
In1 -0.00005 -0.00024 0.00334
In2 0.03121 0.01868 -0.04722
I1 0.00053 -0.00017 -0.00133
I2 0.00054 0.00080 -0.00136
I3 0.00044 -0.00021 -0.00083
I4 -0.00006 -0.00054 -0.00078
I5 -0.00013 -0.00009 -0.00104
I6 -0.03395 -0.01929 0.06352
I7 0.00230 -0.00174 -0.00294
I8 0.00026 0.00223 -0.00544
I9 -0.00085 0.00028 -0.00147
I10 0.00150 -0.00136 -0.00392
I11 0.00041 -0.00044 -0.00049
I12 -0.00029 0.00042 -0.00008
Au1 -0.00342 0.00033 -0.00149
Au2 -0.00046 -0.00034 0.00013

I7 moved by 0.01500 0.00000 0.00001; energy -143477.967107
Li1 -0.00052 -0.00008 0.00012
Li2 0.00247 0.00247 -0.00432
Ag1 0.00640 0.00712 0.00108
Ag2 0.00050 0.00075 0.00033
In1 -0.00008 -0.00030 0.00119
In2 0.00144 0.00071 0.00259
I1 0.00018 -0.00015 -0.00035
I2 0.00725 0.00007 0.00049
I3 0.00694 -0.00371 0.00019
I4 -0.00028 -0.00044 0.00017
I5 0.00021 0.00009 -0.00047
I6 0.00247 -0.00061 -0.00202
I7 -0.08369 0.04138 -0.02085
I8 -0.00017 0.00030 -0.00078
I9 -0.00035 0.00018 -0.00070
I10 0.00028 -0.00010 0.00012
I11 0.00519 0.00035 0.00380
I12 -0.00130 -0.00009 -0.00008
Au1 0.05437 -0.04473 0.02193
Au2 -0.00132 -0.00321 -0.00246

I7 moved by -0.01500 0.00000 -0.00001; energy -143477.967042
Li1 -0.00051 -0.00008 -0.00009
Li2 -0.00263 -0.00114 0.00530
Ag1 -0.00421 -0.00642 -0.00201
Ag2 0.00003 0.00094 0.00033
In1 -0.00017 -0.00033 0.00060
In2 0.00155 0.00143 0.00212
I1 0.00005 -0.00016 -0.00011
I2 -0.00558 0.00082 0.00058
I3 -0.00572 0.00223 0.00032
I4 -0.00062 -0.00059 0.00045
I5 0.00030 0.00015 -0.00030
I6 -0.00253 -0.00119 -0.00007
I7 0.08954 -0.04586 0.02176
I8 -0.00007 0.00025 -0.00057
I9 -0.00060 0.00032 -0.00032
I10 -0.00028 0.00011 0.00053
I11 -0.00455 -0.00123 -0.00337
I12 -0.00109 -0.00004 -0.00070
Au1 -0.06390 0.04834 -0.02624
Au2 0.00097 0.00246 0.00179

I7 moved by 0.00569 0.01388 0.00000; energy -143477.967318
Li1 -0.00054 -0.00007 -0.00004
Li2 0.00361 0.00450 -0.00747
Ag1 0.01129 0.01438 0.00418
Ag2 0.00026 0.00090 0.00049
In1 0.00019 -0.00039 0.00093
In2 0.00187 0.00157 0.00173
I1 0.00010 -0.00012 -0.00028
I2 0.00327 0.00749 -0.00052
I3 0.00058 0.00490 -0.00378
I4 -0.00042 -0.00040 0.00045
I5 0.00023 0.00008 -0.00036
I6 0.00006 -0.00075 -0.00008
I7 0.00905 -0.06254 0.01481
I8 -0.00013 0.00022 -0.00061
I9 -0.00071 0.00041 -0.00060
I10 -0.00010 0.00009 0.00043
I11 0.00394 0.00028 0.00481
I12 -0.00128 -0.00032 -0.00064
Au1 -0.02774 0.02936 -0.01562
Au2 -0.00353 0.00041 0.00218

I7 moved by -0.00569 -0.01388 0.00000; energy -143477.967318
Li1 -0.00048 -0.00010 0.00007
Li2 -0.00370 -0.00321 0.00835
Ag1 -0.00841 -0.01299 -0.00483
Ag2 0.00027 0.00081 0.00017
In1 -0.00045 -0.00024 0.00086
In2 0.00113 0.00059 0.00297
I1 0.00012 -0.00019 -0.00018
I2 -0.00173 -0.00647 0.00158
I3 0.00076 -0.00664 0.00429
I4 -0.00049 -0.00063 0.00016
I5 0.00028 0.00016 -0.00041
I6 -0.00014 -0.00103 -0.00192
I7 -0.00582 0.06054 -0.01525
I8 -0.00011 0.00033 -0.00074
I9 -0.00023 0.00009 -0.00041
I10 0.00010 -0.00008 0.00022
I11 -0.00330 -0.00121 -0.00444
I12 -0.00111 0.00019 -0.00013
Au1 0.02016 -0.02878 0.01247
Au2 0.00312 -0.00115 -0.00285

I7 moved by 0.00256 0.00083 0.01476; energy -143477.967409
Li1 -0.00053 -0.00019 -0.00066
Li2 -0.00506 -0.00304 0.01239
Ag1 0.00354 0.00500 0.00048
Ag2 0.00062 0.00072 0.00018
In1 -0.00009 -0.00048 -0.00047
In2 0.00107 0.00098 0.00046
I1 -0.00026 -0.00021 0.00051
I2 0.00199 0.00022 0.00101
I3 0.00487 -0.00436 -0.00024
I4 -0.00055 -0.00029 0.00072
I5 0.00046 0.00018 0.00002
I6 -0.00062 -0.00064 0.00185
I7 -0.03153 0.02634 -0.03887
I8 0.00021 0.00029 -0.00014
I9 -0.00009 0.00011 0.00084
I10 -0.00032 0.00029 0.00077
I11 0.00381 0.00042 0.00607
I12 -0.00092 -0.00026 0.00096
Au1 0.02527 -0.02531 0.01406
Au2 -0.00187 0.00022 0.00005

I7 moved by -0.00256 -0.00083 -0.01476; energy -143477.967405
Li1 -0.00049 0.00003 0.00069
Li2 0.00524 0.00461 -0.01185
Ag1 -0.00136 -0.00455 -0.00161
Ag2 -0.00009 0.00098 0.00048
In1 -0.00017 -0.00015 0.00226
In2 0.00195 0.00118 0.00424
I1 0.00048 -0.00011 -0.00096
I2 -0.00031 0.00085 -0.00004
I3 -0.00362 0.00265 0.00094
I4 -0.00035 -0.00073 -0.00011
I5 0.00006 0.00006 -0.00079
I6 0.00055 -0.00116 -0.00389
I7 0.03502 -0.02830 0.03871
I8 -0.00045 0.00025 -0.00121
I9 -0.00085 0.00038 -0.00181
I10 0.00032 -0.00028 -0.00011
I11 -0.00312 -0.00129 -0.00566
I12 -0.00147 0.00012 -0.00177
Au1 -0.03284 0.02647 -0.01678
Au2 0.00149 -0.00100 -0.00074

I8 moved by 0.01500 0.00000 0.00001; energy -143477.967364
Li1 0.00355 0.00691 0.00312
Li2 -0.00031 0.00111 -0.00040
Ag1 0.00105 0.00013 -0.00106
Ag2 0.00047 0.00082 -0.00037
In1 -0.00089 -0.00062 0.00087
In2 0.02731 -0.01286 0.03982
I1 0.00275 0.00029 -0.00084
I2 0.00088 0.00053 0.00087
I3 0.00103 -0.00088 0.00096
I4 -0.00058 -0.00095 0.00117
I5 0.00323 0.00082 -0.00117
I6 0.00033 -0.00082 -0.00148
I7 0.00173 -0.00053 0.00017
I8 -0.04787 0.00767 -0.04329
I9 -0.00008 0.00031 -0.00006
I10 0.00541 -0.00201 0.00052
I11 0.00026 -0.00046 0.00048
I12 0.00546 0.00039 0.00303
Au1 -0.00369 0.00048 -0.00179
Au2 -0.00004 -0.00032 -0.00056

I8 moved by -0.01500 0.00000 -0.00001; energy -143477.967370
Li1 -0.00467 -0.00734 -0.00320
Li2 0.00017 0.00020 0.00149
Ag1 0.00104 0.00016 -0.00001
Ag2 0.00006 0.00087 0.00103
In1 0.00065 0.00000 0.00091
In2 -0.02390 0.01449 -0.03377
I1 -0.00253 -0.00051 0.00034
I2 0.00076 0.00057 0.00010
I3 0.00026 -0.00084 -0.00027
I4 -0.00032 -0.00008 -0.00055
I5 -0.00271 -0.00063 0.00033
I6 -0.00038 -0.00096 -0.00057
I7 0.00183 -0.00054 -0.00051
I8 0.04726 -0.00636 0.04067
I9 -0.00087 0.00019 -0.00095
I10 -0.00540 0.00192 0.00017
I11 0.00037 -0.00043 -0.00016
I12 -0.00782 -0.00044 -0.00366
Au1 -0.00347 0.00018 -0.00128
Au2 -0.00033 -0.00045 -0.00011

I8 moved by 0.00569 0.01388 0.00000; energy -143477.967454
Li1 0.00913 0.01728 0.00330
Li2 -0.00049 0.00138 -0.00032
Ag1 0.00106 0.00015 -0.00072
Ag2 0.00028 0.00082 0.00015
In1 0.00010 0.00021 0.00041
In2 -0.00303 0.00885 -0.00529
I1 0.00120 0.00303 -0.00088
I2 0.00083 0.00062 0.00053
I3 0.00090 -0.00088 0.00079
I4 -0.00043 -0.00047 0.00007
I5 0.00081 0.00046 0.00013
I6 -0.00009 -0.00121 -0.00295
I7 0.00178 -0.00060 -0.00002
I8 -0.01131 -0.03437 0.00316
I9 -0.00041 0.00020 -0.00038
I10 -0.00029 0.00353 -0.00077
I11 0.00029 -0.00045 0.00028
I12 0.00338 0.00133 0.00459
Au1 -0.00356 0.00048 -0.00168
Au2 -0.00015 -0.00038 -0.00042

I8 moved by -0.00569 -0.01388 0.00000; energy -143477.967443
Li1 -0.01084 -0.01846 -0.00363
Li2 0.00036 -0.00008 0.00141
Ag1 0.00103 0.00014 -0.00035
Ag2 0.00024 0.00087 0.00051
In1 -0.00036 -0.00086 0.00142
In2 0.00590 -0.00649 0.00972
I1 -0.00092 -0.00332 0.00034
I2 0.00081 0.00048 0.00044
I3 0.00040 -0.00084 -0.00011
I4 -0.00046 -0.00055 0.00053
I5 -0.00029 -0.00019 -0.00087
I6 0.00002 -0.00057 0.00092
I7 0.00178 -0.00047 -0.00031
I8 0.01187 0.03563 -0.00387
I9 -0.00054 0.00030 -0.00064
I10 0.00021 -0.00348 0.00146
I11 0.00033 -0.00044 0.00003
I12 -0.00573 -0.00147 -0.00536
Au1 -0.00360 0.00019 -0.00138
Au2 -0.00022 -0.00039 -0.00026

I8 moved by 0.00256 0.00083 0.01476; energy -143477.967089
Li1 0.00159 0.00310 0.00327
Li2 0.00016 0.00063 -0.00072
Ag1 0.00095 0.00013 -0.00153
Ag2 0.00031 0.00070 -0.00091
In1 -0.00060 -0.00222 -0.00157
In2 0.04127 -0.02200 0.06289
I1 0.00074 -0.00022 0.00121
I2 0.00096 0.00038 0.00134
I3 0.00094 -0.00083 0.00127
I4 -0.00088 -0.00073 0.00286
I5 0.00088 0.00277 0.00223
I6 0.00081 -0.00274 0.00354
I7 0.00167 -0.00043 0.00044
I8 -0.05030 0.02066 -0.07827
I9 0.00020 0.00049 0.00073
I10 0.00248 -0.00101 0.00018
I11 0.00019 -0.00053 0.00072
I12 0.00230 0.00162 0.00518
Au1 -0.00380 0.00046 -0.00206
Au2 0.00012 -0.00024 -0.00080

I8 moved by -0.00256 -0.00083 -0.01476; energy -143477.967125
Li1 -0.00267 -0.00336 -0.00325
Li2 -0.00029 0.00068 0.00182
Ag1 0.00113 0.00015 0.00046
Ag2 0.00021 0.00099 0.00157
In1 0.00035 0.00161 0.00336
In2 -0.03592 0.02269 -0.05551
I1 -0.00056 -0.00007 -0.00165
I2 0.00067 0.00072 -0.00036
I3 0.00035 -0.00089 -0.00059
I4 -0.00001 -0.00027 -0.00233
I5 -0.00038 -0.00258 -0.00304
I6 -0.00087 0.00089 -0.00543
I7 0.00189 -0.00065 -0.00077
I8 0.04769 -0.01859 0.07417
I9 -0.00115 0.00000 -0.00175
I10 -0.00245 0.00103 0.00046
I11 0.00043 -0.00035 -0.00041
I12 -0.00458 -0.00168 -0.00587
Au1 -0.00336 0.00020 -0.00101
Au2 -0.00049 -0.00053 0.00013

I9 moved by 0.01500 0.00000 0.00001; energy -143477.967370
Li1 -0.00081 0.00043 -0.00080
Li2 -0.00002 0.00064 0.00008
Ag1 0.00135 0.00009 -0.00074
Ag2 0.00329 0.00654 0.00265
In1 0.02312 -0.01235 0.03747
In2 0.00152 0.00117 0.00122
I1 0.00062 0.00006 -0.00122
I2 0.00505 0.00087 0.00429
I3 0.00078 -0.00091 0.00047
I4 0.00642 -0.00133 -0.00132
I5 0.00617 0.00074 0.00342
I6 -0.00023 -0.00092 -0.00059
I7 0.00190 -0.00085 0.00022
I8 0.00028 0.00018 -0.00005
I9 -0.04677 0.00586 -0.04394
I10 -0.00017 0.00002 0.00066
I11 0.00369 0.00063 0.00029
I12 -0.00104 -0.00002 -0.00003
Au1 -0.00386 0.00046 -0.00160
Au2 -0.00129 -0.00133 -0.00047

I9 moved by -0.01500 0.00000 -0.00001; energy -143477.967384
Li1 -0.00022 -0.00059 0.00082
Li2 -0.00011 0.00066 0.00101
Ag1 0.00074 0.00021 -0.00033
Ag2 -0.00294 -0.00527 -0.00215
In1 -0.02312 0.01129 -0.03446
In2 0.00148 0.00099 0.00349
I1 -0.00039 -0.00037 0.00074
I2 -0.00344 0.00022 -0.00341
I3 0.00052 -0.00081 0.00022
I4 -0.00732 0.00017 0.00201
I5 -0.00562 -0.00042 -0.00406
I6 0.00017 -0.00087 -0.00143
I7 0.00166 -0.00022 -0.00055
I8 -0.00052 0.00036 -0.00130
I9 0.04574 -0.00460 0.04186
I10 0.00017 -0.00001 0.00000
I11 -0.00307 -0.00139 -0.00002
I12 -0.00135 -0.00011 -0.00075
Au1 -0.00330 0.00020 -0.00146
Au2 0.00091 0.00054 -0.00022

I9 moved by 0.00569 0.01388 0.00000; energy -143477.967456
Li1 -0.00097 0.00067 -0.00081
Li2 -0.00005 0.00066 0.00041
Ag1 0.00096 0.00036 -0.00057
Ag2 0.00987 0.01292 0.00364
In1 -0.00428 0.00649 -0.00744
In2 0.00146 0.00118 0.00182
I1 0.00021 -0.00037 -0.00226
I2 0.00285 0.00060 0.00354
I3 0.00072 -0.00087 0.00043
I4 0.00147 0.00439 -0.00344
I5 0.00455 0.00145 0.00437
I6 -0.00008 -0.00090 -0.00088
I7 0.00177 -0.00047 -0.00015
I8 0.00009 0.00017 -0.00021
I9 -0.01274 -0.03324 0.00227
I10 -0.00007 -0.00007 0.00053
I11 0.00130 0.00680 0.00000
I12 -0.00112 0.00002 -0.00031
Au1 -0.00359 0.00030 -0.00166
Au2 -0.00234 -0.00010 0.00071

I9 moved by -0.00569 -0.01388 0.00000; energy -143477.967449
Li1 -0.00005 -0.00083 0.00083
Li2 -0.00008 0.00064 0.00068
Ag1 0.00114 -0.00009 -0.00051
Ag2 -0.01020 -0.01219 -0.00343
In1 0.00387 -0.00692 0.00892
In2 0.00154 0.00097 0.00289
I1 0.00000 0.00005 0.00181
I2 -0.00120 0.00052 -0.00257
I3 0.00057 -0.00084 0.00026
I4 -0.00249 -0.00544 0.00416
I5 -0.00398 -0.00120 -0.00511
I6 0.00002 -0.00089 -0.00114
I7 0.00180 -0.00060 -0.00019
I8 -0.00033 0.00038 -0.00114
I9 0.01274 0.03457 -0.00257
I10 0.00007 0.00009 0.00013
I11 -0.00056 -0.00773 0.00022
I12 -0.00127 -0.00016 -0.00048
Au1 -0.00356 0.00036 -0.00141
Au2 0.00199 -0.00069 -0.00139

I9 moved by 0.00256 0.00083 0.01476; energy -143477.967056
Li1 -0.00024 -0.00011 -0.00130
Li2 -0.00016 0.00046 -0.00064
Ag1 0.00142 0.00003 -0.00129
Ag2 0.00178 0.00379 0.00131
In1 0.03795 -0.02230 0.06536
In2 0.00176 0.00116 -0.00050
I1 0.00088 -0.00198 0.00406
I2 0.00390 0.00082 0.00708
I3 0.00081 -0.00084 0.00108
I4 0.00296 -0.00169 -0.00008
I5 0.00418 0.00162 0.00505
I6 -0.00054 -0.00092 0.00011
I7 0.00161 -0.00060 0.00123
I8 0.00039 0.00022 0.00061
I9 -0.05140 0.01969 -0.08272
I10 -0.00044 0.00020 0.00108
I11 0.00154 0.00061 0.00133
I12 -0.00086 -0.00008 0.00069
Au1 -0.00389 0.00031 -0.00210
Au2 -0.00163 -0.00040 -0.00037

I9 moved by -0.00256 -0.00083 -0.01476; energy -143477.967090
Li1 -0.00077 -0.00005 0.00133
Li2 0.00002 0.00084 0.00173
Ag1 0.00066 0.00025 0.00021
Ag2 -0.00139 -0.00229 -0.00063
In1 -0.03583 0.02020 -0.06055
In2 0.00124 0.00099 0.00522
I1 -0.00066 0.00161 -0.00440
I2 -0.00233 0.00027 -0.00623
I3 0.00049 -0.00088 -0.00039
I4 -0.00381 0.00067 0.00067
I5 -0.00355 -0.00130 -0.00572
I6 0.00048 -0.00086 -0.00213
I7 0.00196 -0.00046 -0.00161
I8 -0.00063 0.00033 -0.00196
I9 0.04814 -0.01758 0.07864
I10 0.00044 -0.00019 -0.00043
I11 -0.00095 -0.00149 -0.00099
I12 -0.00153 -0.00005 -0.00147
Au1 -0.00326 0.00036 -0.00096
Au2 0.00127 -0.00037 -0.00032

I10 moved by 0.01500 0.00000 0.00001; energy -143477.967374
Li1 0.00417 0.00249 -0.00755
Li2 -0.00046 0.00147 0.00037
Ag1 0.00112 0.00020 -0.00027
Ag2 0.00029 0.00088 0.00071
In1 -0.00001 -0.00037 0.00221
In2 0.02587 -0.03422 -0.01041
I1 0.00319 0.00058 -0.00019
I2 0.00075 0.00061 0.00027
I3 0.00057 -0.00079 0.00010
I4 -0.00010 -0.00076 -0.00004
I5 -0.00002 0.00016 -0.00084
I6 0.00625 -0.00320 -0.00342
I7 0.00206 -0.00076 -0.00052
I8 0.00528 -0.00217 0.00100
I9 -0.00064 0.00024 -0.00092
I10 -0.04666 0.03562 0.02099
I11 0.00037 -0.00041 -0.00007
I12 0.00174 0.00048 0.00025
Au1 -0.00351 0.00038 -0.00149
Au2 -0.00028 -0.00044 -0.00020

I10 moved by -0.01500 0.00000 -0.00001; energy -143477.967372
Li1 -0.00509 -0.00256 0.00728
Li2 0.00033 -0.00018 0.00073
Ag1 0.00096 0.00009 -0.00080
Ag2 0.00024 0.00082 -0.00005
In1 -0.00026 -0.00028 -0.00042
In2 -0.02329 0.03775 0.01554
I1 -0.00297 -0.00093 -0.00036
I2 0.00088 0.00049 0.00070
I3 0.00072 -0.00091 0.00057
I4 -0.00080 -0.00027 0.00065
I5 0.00054 0.00008 0.00008
I6 -0.00634 0.00148 0.00155
I7 0.00150 -0.00031 0.00019
I8 -0.00553 0.00281 -0.00241
I9 -0.00030 0.00026 -0.00009
I10 0.04703 -0.03708 -0.02049
I11 0.00025 -0.00048 0.00038
I12 -0.00414 -0.00073 -0.00101
Au1 -0.00365 0.00028 -0.00157
Au2 -0.00008 -0.00034 -0.00048

I10 moved by 0.00569 0.01388 0.00000; energy -143477.967355
Li1 0.00585 0.00609 -0.01007
Li2 -0.00043 0.00088 -0.00005
Ag1 0.00090 0.00006 -0.00039
Ag2 0.00026 0.00088 0.00031
In1 0.00039 0.00059 0.00018
In2 -0.02467 0.04184 0.01074
I1 0.00074 0.00017 0.00226
I2 0.00085 0.00050 0.00048
I3 0.00053 -0.00039 -0.00049
I4 -0.00057 -0.00046 0.00050
I5 0.00013 -0.00029 -0.00092
I6 0.00194 -0.00054 -0.00069
I7 0.00179 -0.00050 -0.00003
I8 0.00013 0.00356 -0.00094
I9 -0.00052 0.00016 -0.00048
I10 0.01632 -0.05987 -0.00010
I11 0.00033 -0.00041 0.00015
I12 -0.00038 0.00778 0.00170
Au1 -0.00340 0.00032 -0.00182
Au2 -0.00021 -0.00040 -0.00034

I10 moved by -0.00569 -0.01388 0.00000; energy -143477.967357
Li1 -0.00676 -0.00628 0.00982
Li2 0.00029 0.00043 0.00114
Ag1 0.00120 0.00023 -0.00068
Ag2 0.00026 0.00081 0.00034
In1 -0.00065 -0.00123 0.00162
In2 0.02660 -0.03892 -0.00565
I1 -0.00055 -0.00048 -0.00275
I2 0.00079 0.00060 0.00050
I3 0.00077 -0.00133 0.00118
I4 -0.00034 -0.00057 0.00011
I5 0.00039 0.00053 0.00016
I6 -0.00196 -0.00127 -0.00133
I7 0.00177 -0.00058 -0.00031
I8 -0.00034 -0.00305 -0.00047
I9 -0.00042 0.00034 -0.00053
I10 -0.01537 0.05916 0.00065
I11 0.00030 -0.00047 0.00016
I12 -0.00206 -0.00789 -0.00242
Au1 -0.00376 0.00035 -0.00124
Au2 -0.00016 -0.00037 -0.00033

I10 moved by 0.00256 0.00083 0.01476; energy -143477.967524
Li1 -0.00742 -0.00501 0.01081
Li2 0.00026 -0.00025 0.00053
Ag1 0.00114 0.00014 -0.00134
Ag2 0.00024 0.00075 -0.00040
In1 -0.00068 -0.00099 -0.00101
In2 -0.00568 0.01022 0.00980
I1 0.00156 0.00090 0.00273
I2 0.00087 0.00057 0.00080
I3 0.00086 -0.00202 0.00368
I4 -0.00065 -0.00025 0.00081
I5 0.00066 -0.00025 0.00210
I6 -0.00230 0.00253 0.00325
I7 0.00162 -0.00038 0.00025
I8 0.00086 -0.00117 -0.00053
I9 -0.00018 0.00032 0.00013
I10 0.01423 -0.00695 -0.02946
I11 0.00018 -0.00058 0.00065
I12 -0.00162 0.00242 -0.00084
Au1 -0.00402 0.00027 -0.00136
Au2 0.00004 -0.00029 -0.00062

I10 moved by -0.00256 -0.00083 -0.01476; energy -143477.967512
Li1 0.00678 0.00505 -0.01112
Li2 -0.00039 0.00155 0.00056
Ag1 0.00095 0.00015 0.00026
Ag2 0.00028 0.00094 0.00106
In1 0.00042 0.00036 0.00280
In2 0.00878 -0.00826 -0.00530
I1 -0.00140 -0.00125 -0.00324
I2 0.00076 0.00053 0.00017
I3 0.00044 0.00026 -0.00287
I4 -0.00025 -0.00078 -0.00019
I5 -0.00014 0.00051 -0.00293
I6 0.00225 -0.00428 -0.00520
I7 0.00194 -0.00070 -0.00058
I8 -0.00111 0.00169 -0.00081
I9 -0.00077 0.00018 -0.00114
I10 -0.01467 0.00700 0.03058
I11 0.00044 -0.00031 -0.00033
I12 -0.00076 -0.00254 0.00004
Au1 -0.00314 0.00039 -0.00169
Au2 -0.00041 -0.00048 -0.00006

I11 moved by 0.01500 0.00000 0.00001; energy -143477.967192
Li1 -0.00052 -0.00001 0.00012
Li2 0.00006 0.00075 0.00063
Ag1 0.00118 -0.00361 0.00870
Ag2 0.01020 -0.01004 -0.00090
In1 -0.00059 0.00044 0.00013
In2 0.00152 0.00110 0.00264
I1 0.00065 -0.00036 -0.00054
I2 0.00560 0.00175 -0.00195
I3 0.00109 -0.00062 -0.00086
I4 0.00601 -0.00196 -0.00010
I5 0.00014 0.00026 -0.00066
I6 0.00011 -0.00090 -0.00113
I7 0.00665 0.00136 0.00238
I8 -0.00018 0.00027 -0.00079
I9 0.00289 -0.00020 0.00022
I10 0.00006 0.00000 0.00019
I11 -0.07140 -0.02858 0.02258
I12 -0.00123 -0.00011 -0.00049
Au1 -0.00400 0.00041 -0.00387
Au2 0.04174 0.04003 -0.02630

I11 moved by -0.01500 0.00000 -0.00001; energy -143477.967187
Li1 -0.00050 -0.00016 -0.00009
Li2 -0.00019 0.00054 0.00046
Ag1 0.00104 0.00398 -0.00993
Ag2 -0.00999 0.01242 0.00163
In1 0.00035 -0.00109 0.00169
In2 0.00148 0.00105 0.00206
I1 -0.00044 0.00004 0.00009
I2 -0.00391 -0.00042 0.00283
I3 0.00020 -0.00109 0.00155
I4 -0.00693 0.00100 0.00087
I5 0.00037 -0.00002 -0.00013
I6 -0.00017 -0.00088 -0.00089
I7 -0.00309 -0.00247 -0.00278
I8 -0.00006 0.00027 -0.00056
I9 -0.00386 0.00056 -0.00118
I10 -0.00006 0.00002 0.00047
I11 0.07112 0.02484 -0.02083
I12 -0.00116 -0.00002 -0.00030
Au1 -0.00317 0.00025 0.00082
Au2 -0.04103 -0.03882 0.02419

I11 moved by 0.00569 0.01388 0.00000; energy -143477.966910
Li1 -0.00035 -0.00009 0.00020
Li2 0.00001 0.00077 0.00053
Ag1 -0.00450 0.00199 -0.01057
Ag2 -0.00822 0.01076 0.00251
In1 -0.00081 -0.00007 0.00033
In2 0.00144 0.00112 0.00261
I1 0.00016 -0.00015 -0.00018
I2 0.00470 0.01057 -0.00384
I3 0.00032 -0.00074 -0.00037
I4 0.00044 0.00047 0.00370
I5 0.00021 0.00082 -0.00203
I6 0.00007 -0.00088 -0.00107
I7 0.00436 0.00065 0.00146
I8 -0.00015 0.00028 -0.00080
I9 0.00170 0.00699 0.00024
I10 0.00006 0.00002 0.00014
I11 -0.05314 -0.09600 0.05062
I12 -0.00122 -0.00010 -0.00048
Au1 -0.00306 -0.00021 -0.00365
Au2 0.05798 0.06379 -0.03938

I11 moved by -0.00569 -0.01388 0.00000; energy -143477.966940
Li1 -0.00067 -0.00008 -0.00018
Li2 -0.00015 0.00053 0.00055
Ag1 0.00657 -0.00184 0.00956
Ag2 0.00849 -0.00892 -0.00179
In1 0.00054 -0.00052 0.00145
In2 0.00156 0.00104 0.00209
I1 0.00006 -0.00017 -0.00028
I2 -0.00283 -0.00937 0.00459
I3 0.00098 -0.00097 0.00104
I4 -0.00127 -0.00153 -0.00308
I5 0.00031 -0.00059 0.00128
I6 -0.00014 -0.00091 -0.00095
I7 -0.00080 -0.00169 -0.00180
I8 -0.00008 0.00027 -0.00055
I9 -0.00273 -0.00649 -0.00117
I10 -0.00006 -0.00001 0.00052
I11 0.05048 0.09182 -0.04748
I12 -0.00117 -0.00003 -0.00030
Au1 -0.00411 0.00086 0.00059
Au2 -0.05499 -0.06141 0.03591

I11 moved by 0.00256 0.00083 0.01476; energy -143477.967350
Li1 -0.00044 -0.00031 -0.00049
Li2 0.00009 0.00065 0.00000
Ag1 0.00993 -0.00969 0.02144
Ag2 0.00251 -0.00096 -0.00264
In1 -0.00014 -0.00187 -0.00043
In2 0.00138 0.00098 0.00093
I1 -0.00029 0.00006 0.00044
I2 0.00042 -0.00142 0.00168
I3 0.00170 -0.00146 0.00107
I4 -0.00020 0.00200 0.00471
I5 0.00043 -0.00088 0.00338
I6 -0.00010 -0.00088 -0.00037
I7 0.00611 0.00323 0.00532
I8 0.00018 0.00028 -0.00019
I9 0.00030 0.00040 0.00078
I10 -0.00021 0.00009 0.00082
I11 0.00820 0.03298 -0.05404
I12 -0.00099 0.00002 0.00018
Au1 -0.00493 0.00145 0.00132
Au2 -0.02398 -0.02467 0.01608

I11 moved by -0.00256 -0.00083 -0.01476; energy -143477.967340
Li1 -0.00058 0.00014 0.00052
Li2 -0.00023 0.00065 0.00108
Ag1 -0.00843 0.01075 -0.02372
Ag2 -0.00189 0.00255 0.00329
In1 -0.00012 0.00122 0.00221
In2 0.00162 0.00117 0.00378
I1 0.00051 -0.00037 -0.00090
I2 0.00122 0.00253 -0.00071
I3 -0.00042 -0.00022 -0.00043
I4 -0.00062 -0.00297 -0.00403
I5 0.00007 0.00107 -0.00402
I6 0.00003 -0.00091 -0.00165
I7 -0.00269 -0.00442 -0.00576
I8 -0.00043 0.00027 -0.00116
I9 -0.00126 0.00006 -0.00180
I10 0.00021 -0.00008 -0.00016
I11 -0.00725 -0.03457 0.05530
I12 -0.00140 -0.00016 -0.00096
Au1 -0.00219 -0.00080 -0.00442
Au2 0.02383 0.02407 -0.01645

I12 moved by 0.01500 0.00000 0.00001; energy -143477.967353
Li1 -0.00085 -0.00088 0.00023
Li2 0.00400 -0.00180 0.00710
Ag1 0.00106 0.00007 -0.00086
Ag2 0.00031 0.00078 0.00001
In1 -0.00028 -0.00055 0.00032
In2 0.02586 0.03745 0.01582
I1 0.00011 -0.00015 0.00001
I2 0.00095 0.00057 0.00058
I3 0.00445 -0.00066 0.00112
I4 -0.00056 -0.00051 0.00060
I5 0.00059 0.00040 -0.00017
I6 0.00514 0.00197 -0.00297
I7 0.00167 -0.00059 0.00014
I8 0.00651 0.00244 0.00147
I9 -0.00032 0.00027 -0.00019
I10 0.00294 -0.00024 -0.00062
I11 0.00027 -0.00046 0.00037
I12 -0.04822 -0.03852 -0.02025
Au1 -0.00353 0.00079 -0.00222
Au2 -0.00011 -0.00039 -0.00050

I12 moved by -0.01500 0.00000 -0.00001; energy -143477.967387
Li1 -0.00016 0.00072 -0.00021
Li2 -0.00404 0.00302 -0.00574
Ag1 0.00102 0.00022 -0.00021
Ag2 0.00021 0.00091 0.00065
In1 0.00003 -0.00007 0.00147
In2 -0.02321 -0.03662 -0.01153
I1 0.00011 -0.00017 -0.00047
I2 0.00069 0.00053 0.00040
I3 -0.00314 -0.00100 -0.00034
I4 -0.00035 -0.00052 0.00001
I5 -0.00007 -0.00017 -0.00060
I6 -0.00521 -0.00386 0.00101
I7 0.00189 -0.00049 -0.00048
I8 -0.00678 -0.00196 -0.00298
I9 -0.00063 0.00023 -0.00082
I10 -0.00294 0.00036 0.00124
I11 0.00035 -0.00043 -0.00006
I12 0.04611 0.03980 0.01966
Au1 -0.00363 -0.00012 -0.00084
Au2 -0.00026 -0.00038 -0.00017

I12 moved by 0.00569 0.01388 0.00000; energy -143477.966948
Li1 -0.00037 -0.00044 -0.00039
Li2 -0.00279 0.00469 -0.00367
Ag1 0.00115 0.00027 -0.00096
Ag2 0.00032 0.00079 0.00007
In1 -0.00066 -0.00061 0.00039
In2 0.04467 0.06910 0.02131
I1 0.00055 0.00006 -0.00025
I2 0.00082 0.00068 0.00069
I3 0.00327 -0.00007 0.00315
I4 -0.00049 -0.00053 0.00056
I5 0.00059 0.00037 -0.00005
I6 0.00414 0.00447 -0.00281
I7 0.00171 -0.00080 -0.00021
I8 0.00275 0.00235 0.00157
I9 -0.00037 0.00033 -0.00041
I10 0.00173 0.00748 0.00174
I11 0.00026 -0.00046 0.00033
I12 -0.05387 -0.08829 -0.01855
Au1 -0.00329 0.00101 -0.00199
Au2 -0.00013 -0.00039 -0.00050

I12 moved by -0.00569 -0.01388 0.00000; energy -143477.966940
Li1 -0.00065 0.00027 0.00043
Li2 0.00265 -0.00332 0.00473
Ag1 0.00094 0.00003 -0.00011
Ag2 0.00020 0.00090 0.00058
In1 0.00040 -0.00002 0.00142
In2 -0.04459 -0.07097 -0.01811
I1 -0.00032 -0.00037 -0.00022
I2 0.00081 0.00042 0.00029
I3 -0.00191 -0.00165 -0.00243
I4 -0.00041 -0.00050 0.00005
I5 -0.00007 -0.00013 -0.00072
I6 -0.00434 -0.00626 0.00090
I7 0.00185 -0.00027 -0.00013
I8 -0.00306 -0.00180 -0.00295
I9 -0.00058 0.00017 -0.00060
I10 -0.00163 -0.00751 -0.00117
I11 0.00037 -0.00042 -0.00002
I12 0.05444 0.09216 0.01929
Au1 -0.00387 -0.00034 -0.00107
Au2 -0.00024 -0.00038 -0.00017

I12 moved by 0.00256 0.00083 0.01476; energy -143477.967406
Li1 -0.00097 -0.00129 -0.00005
Li2 0.00837 -0.00510 0.01321
Ag1 0.00083 -0.00013 -0.00122
Ag2 0.00032 0.00068 -0.00053
In1 0.00009 -0.00072 -0.00101
In2 0.01742 0.02379 0.01517
I1 -0.00064 -0.00058 0.00191
I2 0.00094 0.00067 0.00087
I3 0.00067 0.00109 0.00295
I4 -0.00079 -0.00033 0.00095
I5 0.00068 0.00055 0.00018
I6 0.00048 -0.00144 -0.00156
I7 0.00208 -0.00097 0.00123
I8 0.00428 0.00464 0.00447
I9 -0.00009 0.00020 0.00057
I10 0.00115 0.00235 -0.00037
I11 0.00021 -0.00051 0.00079
I12 -0.03114 -0.02296 -0.03592
Au1 -0.00397 0.00040 -0.00084
Au2 0.00007 -0.00034 -0.00078

I12 moved by -0.00256 -0.00083 -0.01476; energy -143477.967428
Li1 -0.00005 0.00114 0.00007
Li2 -0.00795 0.00607 -0.01146
Ag1 0.00126 0.00041 0.00015
Ag2 0.00021 0.00101 0.00119
In1 -0.00036 0.00009 0.00279
In2 -0.01468 -0.02209 -0.01024
I1 0.00087 0.00029 -0.00244
I2 0.00070 0.00043 0.00011
I3 0.00062 -0.00276 -0.00223
I4 -0.00011 -0.00070 -0.00033
I5 -0.00016 -0.00031 -0.00094
I6 -0.00053 -0.00030 -0.00047
I7 0.00150 -0.00012 -0.00152
I8 -0.00461 -0.00414 -0.00592
I9 -0.00086 0.00030 -0.00158
I10 -0.00116 -0.00234 0.00105
I11 0.00041 -0.00038 -0.00047
I12 0.02853 0.02356 0.03435
Au1 -0.00320 0.00026 -0.00219
Au2 -0.00043 -0.00043 0.00011

Au1 moved by 0.01500 0.00000 0.00001; energy -143477.966794
Li1 -0.00059 -0.00007 0.00037
Li2 0.00129 0.00179 -0.00083
Ag1 0.01072 0.00020 -0.00812
Ag2 0.00029 0.00101 0.00056
In1 -0.00008 -0.00031 0.00164
In2 0.00159 0.00067 0.00311
I1 0.00026 -0.00015 -0.00056
I2 -0.00025 0.00393 0.00119
I3 0.04916 -0.04501 0.03824
I4 -0.00033 -0.00055 0.00000
I5 0.00014 0.00008 -0.00063
I6 -0.00043 -0.00034 -0.00114
I7 0.06210 -0.05223 0.02260
I8 -0.00023 0.00034 -0.00089
I9 -0.00075 0.00035 -0.00079
I10 0.00007 0.00017 -0.00014
I11 -0.00009 0.00029 -0.00121
I12 -0.00115 0.00023 -0.00081
Au1 -0.12046 0.09014 -0.05214
Au2 -0.00127 -0.00052 -0.00046

Au1 moved by -0.01500 0.00000 -0.00001; energy -143477.966901
Li1 -0.00043 -0.00009 -0.00034
Li2 -0.00142 -0.00050 0.00192
Ag1 -0.00937 0.00034 0.00750
Ag2 0.00024 0.00068 0.00010
In1 -0.00018 -0.00032 0.00016
In2 0.00141 0.00148 0.00162
I1 -0.00003 -0.00017 0.00009
I2 0.00186 -0.00286 -0.00020
I3 -0.04941 0.04562 -0.03934
I4 -0.00057 -0.00047 0.00061
I5 0.00037 0.00016 -0.00014
I6 0.00036 -0.00143 -0.00088
I7 -0.05618 0.04813 -0.02167
I8 -0.00002 0.00021 -0.00047
I9 -0.00019 0.00015 -0.00023
I10 -0.00007 -0.00016 0.00080
I11 0.00074 -0.00118 0.00150
I12 -0.00125 -0.00036 0.00002
Au1 0.11324 -0.08900 0.04918
Au2 0.00089 -0.00026 -0.00022

Au1 moved by 0.00569 0.01388 0.00000; energy -143477.967424
Li1 -0.00053 -0.00013 0.00004
Li2 -0.00025 -0.00107 0.00151
Ag1 0.00042 -0.00116 0.00001
Ag2 0.00036 0.00080 0.00036
In1 -0.00013 -0.00033 0.00095
In2 0.00104 0.00028 0.00300
I1 0.00011 -0.00016 -0.00024
I2 0.00266 0.00373 0.00129
I3 -0.01933 0.02664 -0.01777
I4 -0.00042 -0.00051 0.00029
I5 0.00025 0.00011 -0.00039
I6 0.00041 -0.00035 -0.00117
I7 -0.01853 0.02713 -0.01123
I8 -0.00002 0.00039 -0.00066
I9 -0.00046 0.00021 -0.00065
I10 0.00007 0.00003 0.00009
I11 0.00023 -0.00073 0.00070
I12 -0.00075 0.00055 -0.00058
Au1 0.03483 -0.05637 0.02087
Au2 0.00003 0.00094 0.00358

Au1 moved by -0.00569 -0.01388 0.00000; energy -143477.967455
Li1 -0.00049 -0.00004 -0.00001
Li2 0.00011 0.00237 -0.00041
Ag1 0.00171 0.00143 -0.00118
Ag2 0.00017 0.00089 0.00030
In1 -0.00013 -0.00030 0.00085
In2 0.00197 0.00188 0.00171
I1 0.00012 -0.00016 -0.00023
I2 -0.00101 -0.00262 -0.00029
I3 0.02014 -0.02844 0.01823
I4 -0.00049 -0.00052 0.00032
I5 0.00026 0.00013 -0.00039
I6 -0.00049 -0.00142 -0.00084
I7 0.02262 -0.02824 0.01102
I8 -0.00022 0.00016 -0.00069
I9 -0.00049 0.00029 -0.00036
I10 -0.00007 -0.00002 0.00056
I11 0.00039 -0.00015 -0.00042
I12 -0.00164 -0.00068 -0.00020
Au1 -0.04208 0.05713 -0.02390
Au2 -0.00041 -0.00169 -0.00411

Au1 moved by 0.00256 0.00083 0.01476; energy -143477.967222
Li1 -0.00046 0.00003 0.00051
Li2 0.00080 0.00184 -0.00070
Ag1 -0.00055 0.00195 -0.00201
Ag2 0.00009 0.00115 0.00076
In1 -0.00027 -0.00021 0.00206
In2 0.00163 0.00163 0.00378
I1 0.00038 -0.00016 -0.00073
I2 0.00274 0.00402 0.00099
I3 0.03446 -0.03452 0.02827
I4 -0.00024 -0.00066 -0.00007
I5 0.00009 0.00005 -0.00075
I6 -0.00034 0.00018 -0.00109
I7 0.03324 -0.03126 0.01494
I8 -0.00038 0.00024 -0.00119
I9 -0.00058 0.00015 -0.00112
I10 0.00006 -0.00029 0.00042
I11 -0.00209 -0.00167 0.00334
I12 -0.00184 -0.00020 0.00033
Au1 -0.06787 0.05373 -0.05716
Au2 0.00113 0.00399 0.00941

Au1 moved by -0.00256 -0.00083 -0.01476; energy -143477.967285
Li1 -0.00056 -0.00020 -0.00047
Li2 -0.00092 -0.00053 0.00181
Ag1 0.00259 -0.00163 0.00083
Ag2 0.00043 0.00056 -0.00009
In1 0.00001 -0.00041 -0.00025
In2 0.00137 0.00051 0.00096
I1 -0.00015 -0.00016 0.00026
I2 -0.00109 -0.00288 0.00000
I3 -0.03459 0.03421 -0.02801
I4 -0.00066 -0.00037 0.00067
I5 0.00042 0.00019 -0.00003
I6 0.00027 -0.00197 -0.00094
I7 -0.02911 0.02955 -0.01567
I8 0.00014 0.00031 -0.00017
I9 -0.00037 0.00034 0.00010
I10 -0.00005 0.00031 0.00023
I11 0.00266 0.00076 -0.00301
I12 -0.00054 0.00006 -0.00114
Au1 0.06161 -0.05439 0.05399
Au2 -0.00146 -0.00426 -0.00907

Au2 moved by 0.01500 0.00000 0.00001; energy -143477.966959
Li1 -0.00057 -0.00010 -0.00030
Li2 -0.00009 0.00062 0.00038
Ag1 0.01192 -0.00078 0.00735
Ag2 0.01002 -0.00009 0.00859
In1 0.00022 -0.00025 0.00044
In2 0.00153 0.00110 0.00165
I1 0.00000 -0.00018 -0.00006
I2 0.04477 0.05237 -0.02842
I3 0.00057 -0.00157 0.00210
I4 -0.00087 -0.00106 0.00220
I5 0.00021 -0.00009 0.00003
I6 -0.00023 -0.00099 -0.00069
I7 0.00062 -0.00364 -0.00149
I8 0.00002 0.00025 -0.00039
I9 -0.00158 -0.00164 -0.00168
I10 -0.00010 0.00002 0.00057
I11 0.04116 0.04252 -0.03308
I12 -0.00112 -0.00004 -0.00015
Au1 -0.00465 0.00102 -0.00005
Au2 -0.10184 -0.08748 0.04299

Au2 moved by -0.01500 0.00000 -0.00001; energy -143477.966964
Li1 -0.00045 -0.00007 0.00033
Li2 -0.00005 0.00068 0.00071
Ag1 -0.01072 0.00082 -0.00891
Ag2 -0.00873 0.00199 -0.00742
In1 -0.00048 -0.00037 0.00134
In2 0.00147 0.00105 0.00305
I1 0.00022 -0.00013 -0.00040
I2 -0.04198 -0.04884 0.02818
I3 0.00075 -0.00014 -0.00139
I4 -0.00003 0.00002 -0.00160
I5 0.00031 0.00033 -0.00080
I6 0.00017 -0.00080 -0.00133
I7 0.00292 0.00260 0.00117
I8 -0.00027 0.00029 -0.00096
I9 0.00062 0.00213 0.00067
I10 0.00010 -0.00001 0.00008
I11 -0.04162 -0.04554 0.03485
I12 -0.00127 -0.00010 -0.00063
Au1 -0.00249 -0.00035 -0.00300
Au2 0.10150 0.08644 -0.04395

Au2 moved by 0.00569 0.01388 0.00000; energy -143477.966455
Li1 -0.00056 -0.00012 -0.00022
Li2 -0.00014 0.00055 0.00049
Ag1 0.01023 -0.00196 0.00549
Ag2 0.00739 -0.00144 0.00681
In1 0.00061 -0.00083 0.00122
In2 0.00158 0.00111 0.00182
I1 -0.00006 -0.00009 -0.00011
I2 0.05865 0.07483 -0.03877
I3 0.00072 -0.00148 0.00206
I4 -0.00120 -0.00058 0.00126
I5 0.00019 -0.00010 -0.00024
I6 -0.00025 -0.00102 -0.00090
I7 -0.00127 0.00015 0.00025
I8 -0.00001 0.00025 -0.00043
I9 -0.00177 0.00017 -0.00085
I10 -0.00009 0.00002 0.00052
I11 0.05081 0.06232 -0.04327
I12 -0.00117 -0.00006 -0.00026
Au1 -0.00410 0.00193 0.00273
Au2 -0.11959 -0.13365 0.06237

Au2 moved by -0.00569 -0.01388 0.00000; energy -143477.966473
Li1 -0.00046 -0.00004 0.00024
Li2 0.00000 0.00075 0.00060
Ag1 -0.00843 0.00226 -0.00670
Ag2 -0.00663 0.00313 -0.00602
In1 -0.00086 0.00021 0.00056
In2 0.00142 0.00105 0.00288
I1 0.00028 -0.00023 -0.00035
I2 -0.05298 -0.06966 0.03715
I3 0.00059 -0.00022 -0.00136
I4 0.00030 -0.00045 -0.00066
I5 0.00033 0.00034 -0.00052
I6 0.00019 -0.00077 -0.00112
I7 0.00484 -0.00119 -0.00059
I8 -0.00023 0.00030 -0.00091
I9 0.00080 0.00031 -0.00016
I10 0.00008 -0.00001 0.00014
I11 -0.05365 -0.06637 0.04646
I12 -0.00122 -0.00008 -0.00052
Au1 -0.00303 -0.00132 -0.00602
Au2 0.11864 0.13199 -0.06311

Au2 moved by 0.00256 0.00083 0.01476; energy -143477.967423
Li1 -0.00060 0.00002 0.00039
Li2 -0.00001 0.00080 0.00104
Ag1 0.00636 0.00152 0.00058
Ag2 0.00399 0.00227 0.00311
In1 -0.00001 0.00018 0.00234
In2 0.00164 0.00118 0.00330
I1 0.00033 -0.00020 -0.00070
I2 -0.01323 -0.01770 0.01056
I3 0.00304 -0.00200 0.00356
I4 0.00020 -0.00110 0.00295
I5 0.00012 -0.00036 -0.00010
I6 0.00001 -0.00104 -0.00143
I7 -0.00065 0.00256 0.00023
I8 -0.00031 0.00027 -0.00104
I9 -0.00084 0.00113 -0.00077
I10 0.00012 -0.00005 0.00008
I11 -0.01545 -0.02000 0.01462
I12 -0.00135 -0.00017 -0.00076
Au1 -0.00390 0.00442 0.00746
Au2 0.02055 0.02824 -0.04540

Au2 moved by -0.00256 -0.00083 -0.01476; energy -143477.967431
Li1 -0.00042 -0.00019 -0.00036
Li2 -0.00013 0.00049 0.00006
Ag1 -0.00461 -0.00134 -0.00166
Ag2 -0.00308 -0.00048 -0.00235
In1 -0.00026 -0.00080 -0.00056
In2 0.00136 0.00098 0.00141
I1 -0.00011 -0.00011 0.00025
I2 0.01495 0.01882 -0.00918
I3 -0.00179 0.00032 -0.00291
I4 -0.00108 0.00006 -0.00229
I5 0.00040 0.00060 -0.00067
I6 -0.00007 -0.00075 -0.00058
I7 0.00424 -0.00366 -0.00055
I8 0.00007 0.00027 -0.00030
I9 -0.00011 -0.00064 -0.00024
I10 -0.00012 0.00007 0.00058
I11 0.01571 0.01886 -0.01446
I12 -0.00104 0.00004 -0.00002
Au1 -0.00327 -0.00427 -0.01155
Au2 -0.02065 -0.02828 0.04540
```

The force constants are Φ(iα, jβ) = −ΔF(jβ)/Δu(iα), with the forces at rest taken off. In the first cell the force on Li1 changes by -0.02663 eV/Å along its shift, so its spring that way is 0.02663/0.015 = 1.775 eV/Å² from this one sense. The two senses are averaged, and symmetry supplies the other atoms.

An exact Φ is symmetric, and each row sums to zero over the atoms, since moving the whole crystal costs nothing. The raw one is asymmetric by 0.00029 eV/Å² in root mean square and 0.0041 at most, and its sums miss zero by up to 0.00012. Both faults were taken out. That repair, weighted by the masses and applied to a mode's eigenvector, measures the mode's noise, which is taken as no less than the root-mean-square asymmetry divided by the mode's mean mass, weighted by the squared displacements. For the lowest mode its size is 2.52e-06 eV/Å²/amu, which is worth 521.47 × √2.52e-06 = 0.8 cm⁻¹. A mode whose frequency is under its own noise can't be told from zero.

Each site's own block of Φ gives the springs that hold it when all other atoms stand still, and the frequencies at which it would rattle alone:

| Site | Atoms | Principal springs (eV/Å²) | Lone frequencies (cm⁻¹) |
| --- | --- | --- | --- |
| Li1 | 1 | 1.77 2.06 2.46 | 264 284 310 |
| Li2 | 1 | 1.32 1.94 2.22 | 228 276 295 |
| Ag1 | 1 | 1.56 2.01 3.51 | 63 71 94 |
| Ag2 | 1 | 1.51 1.95 3.59 | 62 70 95 |
| In1 | 1 | 7.02 8.06 9.64 | 129 138 151 |
| In2 | 1 | 7.13 8.37 9.57 | 130 141 151 |
| I1 | 1 | 0.97 2.38 7.29 | 46 71 125 |
| I2 | 1 | 1.77 3.21 9.56 | 62 83 143 |
| I3 | 1 | 1.95 2.74 9.72 | 65 77 144 |
| I4 | 1 | 1.12 3.43 7.27 | 49 86 125 |
| I5 | 1 | 0.84 2.56 7.15 | 42 74 124 |
| I6 | 1 | 0.84 2.35 7.33 | 42 71 125 |
| I7 | 1 | 1.75 2.83 9.30 | 61 78 141 |
| I8 | 1 | 0.91 2.43 7.30 | 44 72 125 |
| I9 | 1 | 0.87 2.41 7.44 | 43 72 126 |
| I10 | 1 | 0.90 2.57 7.18 | 44 74 124 |
| I11 | 1 | 1.98 3.61 9.32 | 65 88 141 |
| I12 | 1 | 0.92 2.24 7.51 | 44 69 127 |
| Au1 | 1 | 1.16 1.59 14.92 | 40 47 144 |
| Au2 | 1 | 1.13 2.02 14.59 | 39 53 142 |

#### The modes

Dividing Φ by the square roots of the two masses gives the dynamical matrix, whose eigenvalues are the squared frequencies. Three are the crystal's rigid translations, which leaves 57 optical modes. The matrix was first split by the point group's representations, so that each mode has a label however close two frequencies lie. By symmetry the optical modes are 57A, allowed in both Raman and infrared spectra.

For the highest mode the eigenvalue is 0.3699 eV/Å²/amu, and 521.47 × √0.3699 = 317.2 cm⁻¹. These are transverse frequencies, without the field of a long polar wave. The number of atoms that take part is the inverse of the sum of the squares of their shares of the kinetic energy.

| Mode | cm⁻¹ | THz | Symmetry | Allowed in | Atoms taking part | Kinetic energy and motion |
| --- | --- | --- | --- | --- | --- | --- |
| 1 | 17.7 | 0.53 | A | Raman and infrared | 12.5 | I 64% |
| 2 | 18.9 | 0.57 | A | Raman and infrared | 11.5 | I 69% |
| 3 | 22.9 | 0.69 | A | Raman and infrared | 13.5 | I 59%, Au 21% |
| 4 | 24.5 | 0.73 | A | Raman and infrared | 14.6 | I 63% |
| 5 | 28.5 | 0.86 | A | Raman and infrared | 12.7 | I 58%, Au 26% |
| 6 | 30.2 | 0.90 | A | Raman and infrared | 9.5 | I 52%, Au 36% |
| 7 | 30.3 | 0.91 | A | Raman and infrared | 11.0 | I 72%, Ag 18% |
| 8 | 32.2 | 0.97 | A | Raman and infrared | 9.6 | I 79% |
| 9 | 33.7 | 1.01 | A | Raman and infrared | 8.5 | I 80% |
| 10 | 35.4 | 1.06 | A | Raman and infrared | 8.4 | I 42%, Au 41% |
| 11 | 38.4 | 1.15 | A | Raman and infrared | 8.9 | I 58%, Ag 27% |
| 12 | 39.4 | 1.18 | A | Raman and infrared | 8.9 | I 61%, Ag 22% |
| 13 | 40.9 | 1.23 | A | Raman and infrared | 9.2 | I 59%, Ag 24% |
| 14 | 41.4 | 1.24 | A | Raman and infrared | 9.4 | I 85% |
| 15 | 44.1 | 1.32 | A | Raman and infrared | 10.2 | I 57%, Ag 19%, Au 18% |
| 16 | 44.6 | 1.34 | A | Raman and infrared | 12.7 | I 70%, Au 17% |
| 17 | 46.6 | 1.40 | A | Raman and infrared | 6.6 | I 88% |
| 18 | 47.8 | 1.43 | A | Raman and infrared | 10.9 | I 54%, Au 30% |
| 19 | 48.4 | 1.45 | A | Raman and infrared | 13.3 | I 62%, Au 18% |
| 20 | 50.9 | 1.53 | A | Raman and infrared | 9.1 | I 47%, Au 35% |
| 21 | 51.8 | 1.55 | A | Raman and infrared | 9.3 | I 83% |
| 22 | 53.2 | 1.60 | A | Raman and infrared | 9.1 | I 75%, In 17% |
| 23 | 54.2 | 1.63 | A | Raman and infrared | 11.8 | I 76% |
| 24 | 55.3 | 1.66 | A | Raman and infrared | 10.3 | I 85% |
| 25 | 57.3 | 1.72 | A | Raman and infrared | 8.6 | I 74%, In 18% |
| 26 | 58.4 | 1.75 | A | Raman and infrared | 8.1 | I 89% |
| 27 | 59.9 | 1.80 | A | Raman and infrared | 10.8 | I 79% |
| 28 | 60.5 | 1.81 | A | Raman and infrared | 9.4 | I 60%, Au 29% |
| 29 | 62.3 | 1.87 | A | Raman and infrared | 11.4 | I 63%, Au 24% |
| 30 | 71.8 | 2.15 | A | Raman and infrared | 8.1 | I 69%, Ag 25% |
| 31 | 72.5 | 2.17 | A | Raman and infrared | 8.4 | I 88% |
| 32 | 78.0 | 2.34 | A | Raman and infrared | 10.5 | I 82%, Ag 16% |
| 33 | 79.8 | 2.39 | A | Raman and infrared | 8.3 | I 68%, Ag 27% |
| 34 | 87.2 | 2.62 | A | Raman and infrared | 2.6 | I 72%, Ag 26% |
| 35 | 88.7 | 2.66 | A | Raman and infrared | 3.0 | I 64%, Ag 32% |
| 36 | 93.3 | 2.80 | A | Raman and infrared | 5.4 | I 66%, Ag 31% |
| 37 | 96.0 | 2.88 | A | Raman and infrared | 4.8 | I 74%, Ag 26% |
| 38 | 114.9 | 3.44 | A | Raman and infrared | 3.9 | I 50%, Ag 48% |
| 39 | 120.0 | 3.60 | A | Raman and infrared | 3.4 | Ag 52%, I 47% |
| 40 | 132.0 | 3.96 | A | Raman and infrared | 8.0 | I 99% |
| 41 | 133.2 | 3.99 | A | Raman and infrared | 8.0 | I 100% |
| 42 | 149.0 | 4.47 | A | Raman and infrared | 2.2 | I 96%; stretches Au–I |
| 43 | 151.0 | 4.53 | A | Raman and infrared | 2.4 | I 93%; stretches Au–I |
| 44 | 169.7 | 5.09 | A | Raman and infrared | 5.8 | In 52%, I 47%; stretches In–I |
| 45 | 171.5 | 5.14 | A | Raman and infrared | 5.9 | In 52%, I 47%; stretches In–I |
| 46 | 176.7 | 5.30 | A | Raman and infrared | 4.8 | In 55%, I 44%; stretches In–I |
| 47 | 182.7 | 5.48 | A | Raman and infrared | 4.6 | In 57%, I 43%; stretches In–I |
| 48 | 187.5 | 5.62 | A | Raman and infrared | 3.4 | In 58%, I 40%; stretches In–I |
| 49 | 190.1 | 5.70 | A | Raman and infrared | 3.3 | In 60%, I 39%; stretches In–I |
| 50 | 195.0 | 5.84 | A | Raman and infrared | 3.1 | Au 51%, I 46%; stretches Au–I |
| 51 | 195.3 | 5.85 | A | Raman and infrared | 3.1 | Au 50%, I 47%; stretches Au–I |
| 52 | 234.2 | 7.02 | A | Raman and infrared | 1.2 | Li 92% |
| 53 | 269.4 | 8.08 | A | Raman and infrared | 1.1 | Li 95% |
| 54 | 278.6 | 8.35 | A | Raman and infrared | 1.4 | Li 96% |
| 55 | 290.3 | 8.70 | A | Raman and infrared | 1.5 | Li 97% |
| 56 | 301.7 | 9.05 | A | Raman and infrared | 1.2 | Li 96% |
| 57 | 317.2 | 9.51 | A | Raman and infrared | 1.1 | Li 95% |

The eigenvectors of the lowest and highest modes follow, weighted by mass and of unit length, with one partner of any degenerate set:

| Atom | 18 cm⁻¹ (A) | 19 cm⁻¹ (A) | 23 cm⁻¹ (A) | 302 cm⁻¹ (A) | 317 cm⁻¹ (A) |
| --- | --- | --- | --- | --- | --- |
| Li1 | 0.007 0.065 -0.004 | -0.021 0.038 -0.002 | -0.049 -0.003 0.000 | 0.037 0.067 0.216 | 0.030 -0.806 0.542 |
| Li2 | -0.017 0.024 -0.004 | -0.010 -0.068 0.011 | -0.027 0.014 -0.016 | -0.139 0.645 -0.683 | 0.017 -0.086 0.002 |
| Ag1 | 0.015 -0.218 -0.028 | -0.016 -0.140 0.009 | 0.280 0.080 0.016 | 0.010 0.014 -0.005 | -0.001 0.000 -0.003 |
| Ag2 | 0.007 -0.247 0.007 | 0.083 0.165 -0.038 | 0.059 -0.095 0.130 | -0.002 0.000 0.003 | -0.002 -0.003 -0.002 |
| In1 | -0.002 0.051 -0.001 | -0.018 0.318 -0.025 | -0.140 -0.049 0.016 | -0.006 -0.007 0.015 | -0.033 -0.059 0.029 |
| In2 | 0.006 0.315 -0.002 | -0.053 -0.109 0.006 | -0.230 0.029 -0.022 | 0.040 0.062 -0.031 | 0.029 -0.063 0.031 |
| I1 | -0.020 0.216 0.050 | -0.010 0.248 -0.047 | -0.259 -0.031 -0.052 | 0.013 -0.007 -0.012 | -0.023 0.081 -0.013 |
| I2 | -0.017 -0.248 0.026 | 0.037 -0.070 -0.117 | 0.267 0.002 0.008 | 0.000 0.001 0.000 | 0.000 0.000 0.002 |
| I3 | 0.064 -0.005 0.043 | 0.022 -0.314 -0.016 | 0.134 -0.073 -0.080 | -0.012 -0.056 0.015 | 0.004 0.007 0.002 |
| I4 | -0.031 0.009 0.073 | 0.006 0.349 -0.023 | -0.112 -0.043 0.067 | 0.002 0.000 -0.003 | 0.004 0.004 -0.006 |
| I5 | -0.054 0.103 -0.040 | -0.051 0.336 0.037 | -0.222 -0.005 0.024 | -0.013 0.009 -0.023 | -0.036 0.065 -0.075 |
| I6 | 0.069 0.209 -0.002 | -0.022 -0.254 -0.024 | -0.148 0.010 0.018 | 0.015 -0.069 0.019 | -0.008 0.016 0.002 |
| I7 | -0.006 -0.169 -0.076 | 0.032 -0.221 0.111 | 0.214 0.070 0.064 | -0.021 -0.055 0.084 | 0.000 0.002 0.000 |
| I8 | -0.022 0.317 0.017 | -0.015 0.078 0.052 | -0.301 0.028 0.018 | -0.016 -0.022 -0.008 | 0.020 0.078 -0.012 |
| I9 | -0.038 -0.155 -0.049 | -0.007 0.256 -0.059 | -0.025 -0.025 -0.043 | -0.002 0.002 -0.005 | 0.005 0.007 0.002 |
| I10 | 0.039 0.347 0.016 | -0.027 -0.073 -0.062 | -0.301 -0.001 -0.067 | 0.005 0.003 -0.009 | 0.034 0.063 -0.072 |
| I11 | -0.032 -0.248 -0.004 | 0.003 0.090 0.071 | 0.199 0.049 0.011 | 0.000 -0.001 -0.002 | 0.000 -0.002 0.002 |
| I12 | 0.014 0.317 0.015 | -0.008 -0.170 0.076 | -0.189 0.012 -0.070 | 0.041 -0.072 0.089 | -0.005 0.008 -0.010 |
| Au1 | 0.012 -0.169 -0.054 | 0.001 -0.351 0.088 | 0.277 0.051 -0.031 | -0.022 0.027 -0.016 | 0.000 -0.001 0.000 |
| Au2 | -0.003 -0.339 0.018 | 0.041 -0.025 -0.054 | 0.366 -0.022 0.011 | -0.001 0.000 0.001 | 0.001 0.001 -0.001 |

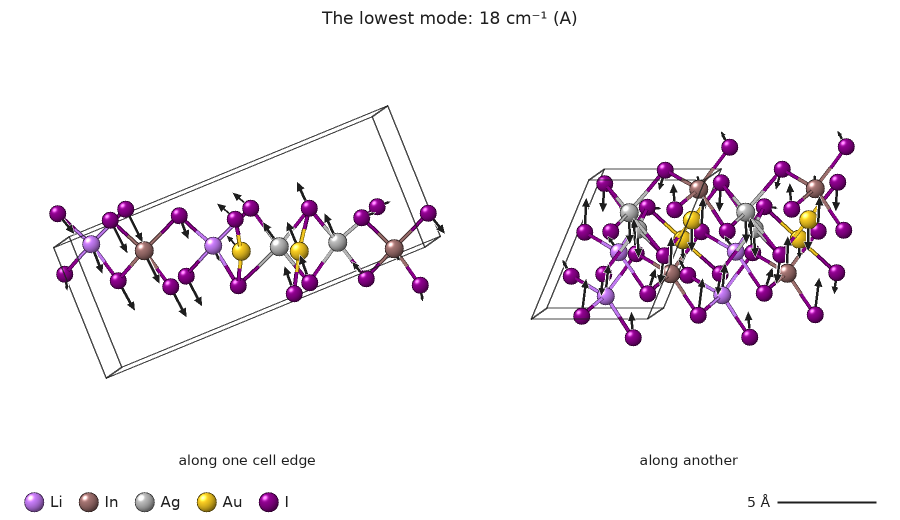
The lowest mode of ordering F1-1 (P1), at 18 cm⁻¹ (A). Its kinetic energy and motion: I 64%. The arrows give the atoms' displacements, much enlarged and seen along two edges of the cell. Those under 15% of the largest are left out.

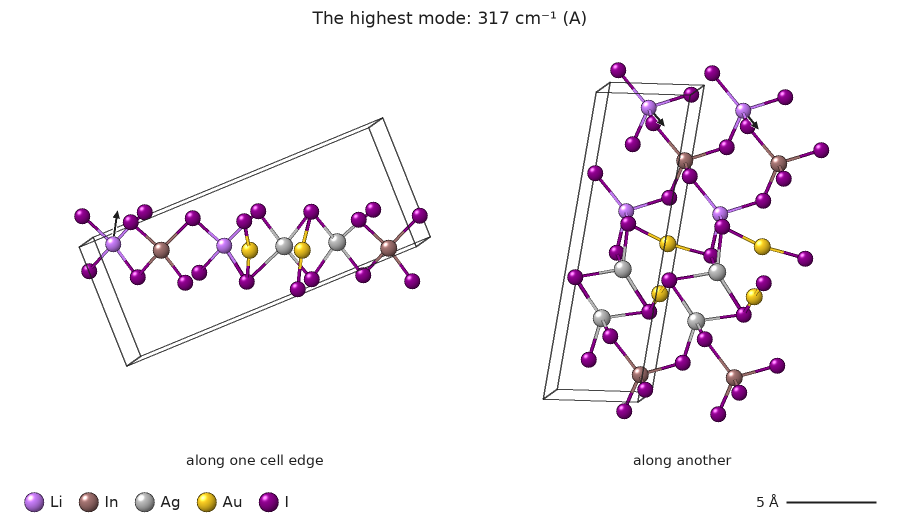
The highest mode of ordering F1-1 (P1), at 317 cm⁻¹ (A). Its kinetic energy and motion: Li 95%. The arrows give the atoms' displacements, much enlarged and seen along two edges of the cell. Those under 15% of the largest are left out.

#### Convergence and error bars

To test the settings, a mode was frozen in, by 0.03 Å for the atom that moves most, in both senses. The table has its normal coordinate Q in Å √amu, and the returned forces projected on it, in eV/(Å √amu). The frequency is 521.47 times the root of (F₋ − F₊)/2Q.

| Mode | k-mesh | Cutoff (eV) | Q | F₊ | F₋ | cm⁻¹ |
| --- | --- | --- | --- | --- | --- | --- |
| 170 cm⁻¹ (A) | 4×3×2 | 500 | 0.57231 | -0.060574 | 0.060735 | 169.76 |
| 170 cm⁻¹ (A) | 6×5×2 | 500 | 0.57231 | -0.060550 | 0.060759 | 169.76 |
| 170 cm⁻¹ (A) | 4×3×2 | 650 | 0.57231 | -0.060567 | 0.060729 | 169.76 |
| 317 cm⁻¹ (A) | 4×3×2 | 500 | 0.08129 | -0.030026 | 0.030114 | 317.15 |
| 317 cm⁻¹ (A) | 6×5×2 | 500 | 0.08129 | -0.030016 | 0.030122 | 317.14 |
| 317 cm⁻¹ (A) | 4×3×2 | 650 | 0.08129 | -0.030009 | 0.030099 | 317.07 |

So the mode at 170 cm⁻¹ (A) moves by 0.00 for the finer mesh, 0.01 for the higher cutoff, 0.07 for freezing the mode in place of single atoms and 0.01 for the noise in the force constants, which add in quadrature to ±0.1 cm⁻¹.

So the mode at 317 cm⁻¹ (A) moves by 0.01 for the finer mesh, 0.08 for the higher cutoff, 0.02 for freezing the mode in place of single atoms and 0.02 for the noise in the force constants, which add in quadrature to ±0.1 cm⁻¹.

The error bars are numerical, and rounded up. They leave out the functional's own error, which is usually the larger, and all effects of temperature.

#### Against the learned potential

The search for structures calculated the same modes in its learned interatomic potential, which is neither PET-MAD nor PET-OMat, and returned the frequencies in the last column.

| Place | DFT (cm⁻¹) | Potential (cm⁻¹) |
| --- | --- | --- |
| 1 | 18 | 18 |
| 2 | 19 | 18 |
| 3 | 23 | 22 |
| 4 | 25 | 23 |
| 5 | 29 | 28 |
| 6 | 30 | 29 |
| 7 | 30 | 30 |
| 8 | 32 | 31 |
| 9 | 34 | 34 |
| 10 | 35 | 36 |
| 11 | 38 | 36 |
| 12 | 39 | 37 |
| 13 | 41 | 39 |
| 14 | 41 | 40 |
| 15 | 44 | 42 |
| 16 | 45 | 44 |
| 17 | 47 | 44 |
| 18 | 48 | 46 |
| 19 | 48 | 48 |
| 20 | 51 | 50 |
| 21 | 52 | 51 |
| 22 | 53 | 52 |
| 23 | 54 | 53 |
| 24 | 55 | 54 |
| 25 | 57 | 55 |
| 26 | 58 | 58 |
| 27 | 60 | 59 |
| 28 | 60 | 61 |
| 29 | 62 | 63 |
| 30 | 72 | 73 |
| 31 | 73 | 75 |
| 32 | 78 | 79 |
| 33 | 80 | 82 |
| 34 | 87 | 91 |
| 35 | 89 | 92 |
| 36 | 93 | 97 |
| 37 | 96 | 99 |
| 38 | 115 | 121 |
| 39 | 120 | 123 |
| 40 | 132 | 136 |
| 41 | 133 | 137 |
| 42 | 149 | 154 |
| 43 | 151 | 156 |
| 44 | 170 | 177 |
| 45 | 172 | 179 |
| 46 | 177 | 181 |
| 47 | 183 | 188 |
| 48 | 188 | 193 |
| 49 | 190 | 196 |
| 50 | 195 | 203 |
| 51 | 195 | 204 |
| 52 | 234 | 244 |
| 53 | 269 | 279 |
| 54 | 279 | 282 |
| 55 | 290 | 292 |
| 56 | 302 | 305 |
| 57 | 317 | 320 |

Paired in order of frequency, the learned potential's 57 optical modes differ from DFT's by 4 cm⁻¹ in root mean square, and by 10 at most. Above 100 cm⁻¹ the potential is 3.1% higher at the median. Its lowest is 18 cm⁻¹ and its highest 320. Each method is on its own relaxed cell.

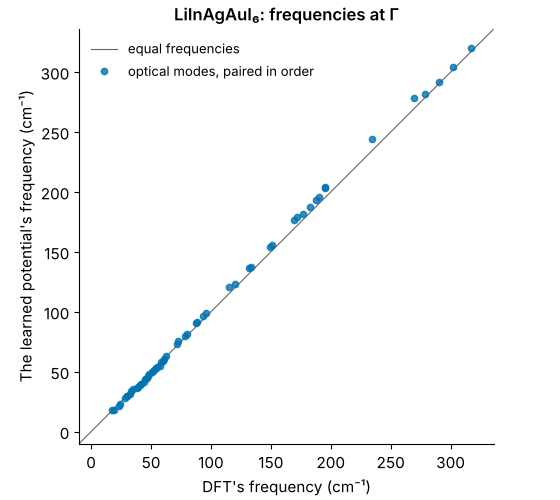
The optical frequencies at Γ of ordering F1-1 (P1), in the learned potential against DFT, paired in order of frequency and not by symmetry. An imaginary frequency is drawn as negative.

### Ordering S9 (P1)

#### The relaxed cell

Frequencies are curvatures of the energy at its minimum, and a low one moves a lot with a small error in the structure. So the cell and the atoms were relaxed again with the settings that give the forces: r²SCAN+rVV10 in our DFT code, with projector-augmented waves up to 500 eV and a mesh of 4×3×2 k-points through Γ. All the runs here are without spin polarisation or spin–orbit coupling. Our DFT code's steps follow, between which the energy can also shift slightly as the basis follows the cell. The aim was forces under 0.004 eV/Å and stresses under 0.01 GPa.

| Step | Energy above the lowest (meV/atom) | Largest force component (eV/Å) | Pressure (GPa) |
| --- | --- | --- | --- |
| 1 | 0.302 | 0.0167 | -0.147 |
| 2 | 0.066 | 0.0267 | 0.053 |
| 3 | 0.019 | 0.0131 | 0.024 |
| 4 | 0.010 | 0.0084 | 0.004 |
| 5 | 0.002 | 0.0029 | 0.000 |
| 6 | 0.000 | 0.0030 | -0.001 |
| 7 | 0.068 | 0.0031 | -0.003 |

The volume went from 37.459 to 37.015 Å³ per atom. The total energy at rest is -7173.8969 eV per atom, which compares only with runs of the same build and settings. The space group is P1 and the point group 1. The gap on this mesh is 2.10 eV. The primitive cell that it returned, averaged over that symmetry, has these vectors, as rows in Å. They fix the Cartesian axes x, y and z of every tensor below:

```
 6.0566  -0.0045   0.0006
 2.8959   7.2052  -0.0002
 2.8838   1.1996  16.9595
```

| Atom | Fractional coordinates in the primitive cell |
| --- | --- |
| Li1 | 0.41694 0.82156 0.82517 |
| Li2 | 0.72597 0.49480 0.49936 |
| Ag1 | 0.02465 0.15889 0.16660 |
| Ag2 | 0.18066 0.01170 0.00654 |
| In1 | 0.06873 0.65536 0.66199 |
| In2 | 0.37989 0.33348 0.33743 |
| I1 | 0.82614 0.51686 0.78771 |
| I2 | 0.46699 0.63377 0.37452 |
| I3 | 0.13531 0.46864 0.20951 |
| I4 | 0.48000 0.35763 0.62479 |
| I5 | 0.14111 0.95854 0.70279 |
| I6 | 0.47193 0.85540 0.13773 |
| I7 | 0.79100 0.03040 0.30429 |
| I8 | 0.44097 0.14692 0.86741 |
| I9 | 0.80375 0.79809 0.53879 |
| I10 | 0.21467 0.66098 0.95784 |
| I11 | 0.13663 0.19363 0.46241 |
| I12 | 0.80890 0.37298 0.03129 |
| Au1 | 0.67223 0.09405 0.07933 |
| Au2 | 0.82439 0.92304 0.92354 |

#### Displaced cells and force constants

Each atom that symmetry doesn't relate to an earlier one was moved by 0.015 Å, in as many directions as its site's symmetry needs, and in both senses unless symmetry turns one into the other. That takes 120 cells, where there would be 120 without symmetry. Our DFT code returned these energies in eV (at zero smearing) and forces along x, y and z in eV/Å, with the shifts in Å:

```
at rest; energy -143477.937252
Li1 -0.00051 -0.00053 -0.00071
Li2 -0.00088 0.00005 0.00008
Ag1 0.00110 0.00045 0.00305
Ag2 0.00005 0.00031 -0.00005
In1 -0.00109 -0.00002 0.00130
In2 0.00013 -0.00017 -0.00007
I1 0.00045 0.00058 0.00045
I2 -0.00003 0.00000 0.00028
I3 0.00058 -0.00110 0.00017
I4 0.00055 0.00034 -0.00086
I5 0.00065 0.00016 -0.00028
I6 -0.00131 -0.00024 -0.00152
I7 0.00056 -0.00037 -0.00025
I8 0.00031 -0.00041 0.00174
I9 0.00001 -0.00035 -0.00026
I10 0.00041 0.00054 0.00040
I11 0.00032 0.00032 0.00011
I12 -0.00212 -0.00079 -0.00100
Au1 -0.00036 0.00011 -0.00237
Au2 0.00118 0.00112 -0.00020

Li1 moved by 0.01500 -0.00001 0.00000; energy -143477.937089
Li1 -0.02120 0.00119 -0.00164
Li2 -0.00082 0.00010 -0.00007
Ag1 0.00121 0.00045 0.00320
Ag2 -0.00076 -0.00057 0.00048
In1 0.00369 0.00309 -0.00080
In2 -0.00012 -0.00016 0.00003
I1 0.00427 -0.00841 -0.00044
I2 -0.00002 0.00000 0.00029
I3 0.00064 -0.00112 0.00005
I4 0.00020 0.00007 -0.00050
I5 0.00539 -0.00477 0.00753
I6 -0.00121 -0.00018 -0.00153
I7 0.00061 -0.00041 -0.00031
I8 0.00374 0.00720 0.00290
I9 -0.00031 -0.00074 -0.00001
I10 0.00397 0.00466 -0.00600
I11 0.00047 0.00035 0.00015
I12 -0.00191 -0.00097 -0.00114
Au1 -0.00042 0.00007 -0.00234
Au2 0.00260 0.00014 0.00013

Li1 moved by -0.01500 0.00001 0.00000; energy -143477.937104
Li1 0.02027 -0.00215 0.00045
Li2 -0.00093 0.00000 0.00022
Ag1 0.00099 0.00045 0.00290
Ag2 0.00087 0.00118 -0.00059
In1 -0.00587 -0.00314 0.00339
In2 0.00038 -0.00018 -0.00017
I1 -0.00327 0.00927 0.00124
I2 -0.00004 -0.00001 0.00027
I3 0.00051 -0.00108 0.00027
I4 0.00091 0.00061 -0.00122
I5 -0.00426 0.00522 -0.00844
I6 -0.00140 -0.00031 -0.00152
I7 0.00052 -0.00032 -0.00020
I8 -0.00311 -0.00783 0.00063
I9 0.00032 0.00003 -0.00053
I10 -0.00317 -0.00366 0.00700
I11 0.00017 0.00030 0.00008
I12 -0.00233 -0.00062 -0.00086
Au1 -0.00030 0.00014 -0.00239
Au2 -0.00025 0.00209 -0.00054

Li1 moved by 0.00559 0.01392 0.00000; energy -143477.937014
Li1 -0.00709 -0.03088 -0.00060
Li2 -0.00089 -0.00010 0.00040
Ag1 0.00113 0.00057 0.00335
Ag2 -0.00115 -0.00084 0.00161
In1 -0.00171 -0.00319 0.00469
In2 -0.00005 -0.00017 0.00042
I1 -0.00406 0.01135 0.00085
I2 -0.00008 0.00001 0.00014
I3 0.00062 -0.00111 -0.00004
I4 0.00121 0.00012 -0.00170
I5 -0.00014 0.00333 -0.00209
I6 -0.00121 -0.00015 -0.00170
I7 0.00068 -0.00044 -0.00047
I8 0.00745 0.01758 0.00444
I9 0.00032 0.00011 -0.00031
I10 0.00401 0.00592 -0.00618
I11 0.00047 0.00035 -0.00013
I12 -0.00200 -0.00115 -0.00146
Au1 -0.00040 0.00018 -0.00208
Au2 0.00287 -0.00150 0.00086

Li1 moved by -0.00559 -0.01392 0.00000; energy -143477.937039
Li1 0.00533 0.02908 -0.00141
Li2 -0.00086 0.00020 -0.00025
Ag1 0.00107 0.00033 0.00275
Ag2 0.00124 0.00145 -0.00172
In1 -0.00048 0.00317 -0.00209
In2 0.00031 -0.00017 -0.00056
I1 0.00521 -0.01042 -0.00001
I2 0.00001 -0.00002 0.00041
I3 0.00054 -0.00109 0.00037
I4 -0.00011 0.00056 -0.00001
I5 0.00149 -0.00306 0.00162
I6 -0.00140 -0.00034 -0.00135
I7 0.00045 -0.00030 -0.00004
I8 -0.00630 -0.01731 -0.00062
I9 -0.00030 -0.00081 -0.00022
I10 -0.00329 -0.00485 0.00721
I11 0.00017 0.00029 0.00036
I12 -0.00224 -0.00044 -0.00054
Au1 -0.00033 0.00003 -0.00265
Au2 -0.00050 0.00371 -0.00126

Li1 moved by 0.00251 0.00104 0.01475; energy -143477.937021
Li1 -0.00445 -0.00182 -0.02956
Li2 -0.00070 0.00046 0.00109
Ag1 0.00093 0.00067 0.00413
Ag2 0.00054 0.00169 0.00136
In1 0.00161 0.00486 0.00275
In2 -0.00002 0.00001 0.00269
I1 -0.00179 0.00204 0.00272
I2 -0.00044 -0.00027 -0.00050
I3 0.00011 -0.00103 -0.00093
I4 0.00036 -0.00024 -0.00086
I5 0.00765 -0.00681 0.01099
I6 -0.00128 -0.00026 -0.00202
I7 0.00098 -0.00061 -0.00112
I8 0.00317 0.00597 0.00448
I9 -0.00089 -0.00093 -0.00123
I10 -0.00474 -0.00553 0.01118
I11 0.00100 0.00033 -0.00098
I12 -0.00227 -0.00074 -0.00126
Au1 -0.00043 0.00000 -0.00201
Au2 0.00067 0.00222 -0.00092

Li1 moved by -0.00251 -0.00104 -0.01475; energy -143477.937044
Li1 0.00431 0.00052 0.02830
Li2 -0.00105 -0.00036 -0.00094
Ag1 0.00126 0.00023 0.00197
Ag2 -0.00044 -0.00105 -0.00144
In1 -0.00380 -0.00492 -0.00014
In2 0.00028 -0.00034 -0.00283
I1 0.00266 -0.00081 -0.00178
I2 0.00038 0.00027 0.00106
I3 0.00104 -0.00117 0.00126
I4 0.00075 0.00092 -0.00086
I5 -0.00690 0.00744 -0.01213
I6 -0.00134 -0.00022 -0.00102
I7 0.00014 -0.00013 0.00062
I8 -0.00253 -0.00670 -0.00104
I9 0.00090 0.00023 0.00070
I10 0.00526 0.00638 -0.00999
I11 -0.00036 0.00031 0.00121
I12 -0.00196 -0.00085 -0.00074
Au1 -0.00029 0.00021 -0.00272
Au2 0.00169 0.00002 0.00051

Li2 moved by 0.01500 -0.00001 0.00000; energy -143477.937038
Li1 -0.00045 -0.00057 -0.00054
Li2 -0.02768 0.00031 -0.00014
Ag1 0.00122 0.00047 0.00288
Ag2 0.00015 0.00031 -0.00007
In1 0.00398 -0.00312 0.00346
In2 0.00527 0.00294 -0.00224
I1 0.00018 0.00096 0.00011
I2 0.00472 -0.00508 0.00834
I3 0.00027 -0.00149 0.00051
I4 0.00522 0.00530 -0.00888
I5 0.00030 0.00046 -0.00067
I6 -0.00132 -0.00009 -0.00149
I7 0.00018 -0.00064 0.00011
I8 0.00032 -0.00052 0.00175
I9 0.00407 0.00869 0.00064
I10 0.00040 0.00052 0.00038
I11 0.00464 -0.00892 -0.00057
I12 -0.00214 -0.00075 -0.00101
Au1 -0.00043 0.00008 -0.00242
Au2 0.00111 0.00113 -0.00015

Li2 moved by -0.01500 0.00001 0.00000; energy -143477.937064
Li1 -0.00056 -0.00050 -0.00088
Li2 0.02598 -0.00019 0.00030
Ag1 0.00097 0.00043 0.00322
Ag2 -0.00006 0.00031 -0.00003
In1 -0.00616 0.00309 -0.00082
In2 -0.00501 -0.00330 0.00207
I1 0.00071 0.00020 0.00079
I2 -0.00491 0.00519 -0.00810
I3 0.00088 -0.00071 -0.00018
I4 -0.00424 -0.00472 0.00748
I5 0.00101 -0.00013 0.00011
I6 -0.00130 -0.00039 -0.00155
I7 0.00095 -0.00010 -0.00062
I8 0.00030 -0.00030 0.00172
I9 -0.00396 -0.00910 -0.00107
I10 0.00043 0.00057 0.00041
I11 -0.00388 0.00925 0.00069
I12 -0.00210 -0.00084 -0.00098
Au1 -0.00030 0.00013 -0.00231
Au2 0.00125 0.00110 -0.00024

Li2 moved by 0.00559 0.01392 0.00000; energy -143477.936994
Li1 -0.00044 -0.00071 -0.00025
Li2 -0.01113 -0.03247 0.00223
Ag1 0.00105 0.00033 0.00328
Ag2 0.00009 0.00030 0.00009
In1 0.00356 -0.00578 0.00641
In2 -0.00070 -0.00347 0.00341
I1 -0.00010 0.00134 0.00013
I2 -0.00071 0.00348 -0.00198
I3 0.00094 -0.00066 0.00013
I4 0.00462 0.00759 -0.00913
I5 -0.00024 0.00018 -0.00147
I6 -0.00124 -0.00023 -0.00171
I7 0.00121 -0.00057 -0.00115
I8 0.00027 -0.00047 0.00154
I9 0.00825 0.01859 0.00116
I10 0.00042 0.00055 0.00029
I11 -0.00449 0.01161 0.00043
I12 -0.00211 -0.00076 -0.00105
Au1 -0.00039 0.00006 -0.00229
Au2 0.00115 0.00109 -0.00008

Li2 moved by -0.00559 -0.01392 0.00000; energy -143477.937008
Li1 -0.00057 -0.00035 -0.00116
Li2 0.00847 0.03181 -0.00268
Ag1 0.00115 0.00057 0.00282
Ag2 0.00001 0.00032 -0.00019
In1 -0.00572 0.00572 -0.00379
In2 0.00094 0.00315 -0.00357
I1 0.00099 -0.00018 0.00077
I2 0.00070 -0.00355 0.00263
I3 0.00021 -0.00154 0.00019
I4 -0.00365 -0.00690 0.00766
I5 0.00154 0.00014 0.00090
I6 -0.00138 -0.00025 -0.00134
I7 -0.00009 -0.00018 0.00064
I8 0.00035 -0.00034 0.00193
I9 -0.00753 -0.01825 -0.00135
I10 0.00041 0.00053 0.00050
I11 0.00540 -0.01119 -0.00027
I12 -0.00213 -0.00083 -0.00095
Au1 -0.00033 0.00015 -0.00244
Au2 0.00121 0.00115 -0.00032

Li2 moved by 0.00251 0.00104 0.01475; energy -143477.937017
Li1 -0.00063 -0.00015 0.00036
Li2 -0.00509 0.00021 -0.03084
Ag1 0.00133 0.00072 0.00398
Ag2 0.00006 0.00032 0.00094
In1 -0.00241 0.00394 0.00346
In2 0.00315 0.00489 0.00131
I1 0.00118 0.00013 -0.00068
I2 0.00752 -0.00781 0.01317
I3 -0.00023 -0.00167 -0.00086
I4 -0.00590 -0.00597 0.00979
I5 0.00076 -0.00037 -0.00052
I6 -0.00122 -0.00013 -0.00211
I7 0.00038 -0.00105 -0.00042
I8 0.00022 -0.00038 0.00102
I9 0.00419 0.00463 0.00243
I10 0.00057 0.00045 -0.00022
I11 -0.00236 0.00193 0.00264
I12 -0.00231 -0.00074 -0.00165
Au1 -0.00063 0.00000 -0.00197
Au2 0.00141 0.00103 0.00018

Li2 moved by -0.00251 -0.00104 -0.01475; energy -143477.937017
Li1 -0.00038 -0.00091 -0.00177
Li2 0.00427 -0.00043 0.03133
Ag1 0.00087 0.00018 0.00212
Ag2 0.00004 0.00030 -0.00104
In1 0.00025 -0.00396 -0.00085
In2 -0.00291 -0.00526 -0.00145
I1 -0.00029 0.00102 0.00159
I2 -0.00817 0.00816 -0.01329
I3 0.00138 -0.00053 0.00118
I4 0.00663 0.00646 -0.01117
I5 0.00055 0.00069 -0.00004
I6 -0.00139 -0.00035 -0.00094
I7 0.00075 0.00031 -0.00009
I8 0.00039 -0.00044 0.00246
I9 -0.00412 -0.00525 -0.00300
I10 0.00025 0.00064 0.00101
I11 0.00297 -0.00121 -0.00237
I12 -0.00193 -0.00084 -0.00035
Au1 -0.00009 0.00021 -0.00276
Au2 0.00094 0.00121 -0.00058

Ag1 moved by 0.01500 -0.00001 0.00000; energy -143477.937061
Li1 -0.00040 -0.00054 -0.00089
Li2 -0.00075 -0.00005 0.00030
Ag1 -0.02655 0.00302 0.00444
Ag2 -0.00210 0.00179 -0.00127
In1 -0.00144 -0.00004 0.00118
In2 0.00485 -0.00446 0.00316
I1 0.00056 0.00062 0.00050
I2 -0.00059 0.00028 -0.00043
I3 0.00401 0.00932 0.00095
I4 0.00058 0.00033 -0.00088
I5 0.00071 0.00022 -0.00022
I6 0.00895 -0.01428 -0.00215
I7 0.00451 0.00622 -0.01282
I8 0.00036 -0.00049 0.00183
I9 0.00022 -0.00040 -0.00026
I10 0.00057 0.00062 0.00078
I11 0.00000 0.00080 -0.00034
I12 -0.00205 -0.00793 0.00762
Au1 0.00743 0.00381 -0.00133
Au2 0.00112 0.00116 -0.00018

Ag1 moved by -0.01500 0.00001 0.00000; energy -143477.937027
Li1 -0.00062 -0.00052 -0.00052
Li2 -0.00100 0.00015 -0.00015
Ag1 0.02899 -0.00164 0.00169
Ag2 0.00220 -0.00114 0.00120
In1 -0.00073 0.00000 0.00143
In2 -0.00459 0.00413 -0.00329
I1 0.00034 0.00054 0.00041
I2 0.00053 -0.00028 0.00099
I3 -0.00271 -0.01108 -0.00047
I4 0.00052 0.00035 -0.00083
I5 0.00059 0.00011 -0.00034
I6 -0.01133 0.01308 -0.00105
I7 -0.00349 -0.00712 0.01277
I8 0.00026 -0.00033 0.00164
I9 -0.00020 -0.00030 -0.00027
I10 0.00025 0.00046 0.00001
I11 0.00064 -0.00015 0.00057
I12 -0.00209 0.00644 -0.00977
Au1 -0.00880 -0.00377 -0.00379
Au2 0.00123 0.00107 -0.00022

Ag1 moved by 0.00559 0.01392 0.00000; energy -143477.937031
Li1 -0.00046 -0.00041 -0.00058
Li2 -0.00081 -0.00011 0.00042
Ag1 -0.00749 -0.02990 0.00911
Ag2 0.00047 0.00053 0.00440
In1 -0.00111 0.00002 0.00145
In2 0.00470 -0.00549 0.00496
I1 0.00037 0.00050 0.00046
I2 -0.00068 -0.00004 -0.00077
I3 0.00929 0.01563 0.00239
I4 0.00058 0.00035 -0.00095
I5 0.00061 0.00014 -0.00039
I6 -0.00917 0.01047 -0.00082
I7 0.00585 0.00533 -0.01297
I8 0.00029 -0.00037 0.00139
I9 0.00007 -0.00039 -0.00038
I10 0.00034 0.00026 0.00035
I11 -0.00005 0.00096 -0.00045
I12 -0.00632 0.00184 -0.00728
Au1 0.00222 -0.00060 -0.00053
Au2 0.00129 0.00129 0.00017

Ag1 moved by -0.00559 -0.01392 0.00000; energy -143477.937011
Li1 -0.00055 -0.00065 -0.00084
Li2 -0.00094 0.00021 -0.00027
Ag1 0.00896 0.03002 -0.00332
Ag2 -0.00035 0.00011 -0.00462
In1 -0.00107 -0.00006 0.00114
In2 -0.00444 0.00514 -0.00510
I1 0.00053 0.00065 0.00045
I2 0.00062 0.00004 0.00133
I3 -0.00727 -0.01674 -0.00166
I4 0.00052 0.00033 -0.00076
I5 0.00069 0.00019 -0.00017
I6 0.00687 -0.01121 -0.00233
I7 -0.00488 -0.00604 0.01280
I8 0.00033 -0.00045 0.00209
I9 -0.00005 -0.00031 -0.00015
I10 0.00048 0.00082 0.00044
I11 0.00068 -0.00031 0.00068
I12 0.00198 -0.00355 0.00519
Au1 -0.00317 0.00086 -0.00434
Au2 0.00106 0.00094 -0.00057

Ag1 moved by 0.00251 0.00104 0.01475; energy -143477.936965
Li1 -0.00034 -0.00027 0.00031
Li2 -0.00102 0.00033 0.00106
Ag1 -0.00119 0.00452 -0.04213
Ag2 -0.00176 0.00610 0.00798
In1 -0.00110 -0.00005 0.00399
In2 -0.00150 0.00274 0.00162
I1 0.00101 0.00070 -0.00069
I2 -0.00002 -0.00034 -0.00019
I3 0.00395 0.00413 0.00066
I4 0.00093 0.00013 -0.00160
I5 0.00033 0.00000 -0.00108
I6 -0.00397 0.00409 -0.00374
I7 -0.01156 -0.00937 0.01968
I8 0.00047 -0.00044 0.00104
I9 -0.00064 -0.00027 -0.00134
I10 0.00040 0.00084 0.00035
I11 0.00082 -0.00015 -0.00090
I12 0.00580 -0.01764 0.01609
Au1 0.00797 0.00400 -0.00122
Au2 0.00140 0.00092 0.00009

Ag1 moved by -0.00251 -0.00104 -0.01475; energy -143477.936863
Li1 -0.00067 -0.00080 -0.00173
Li2 -0.00073 -0.00023 -0.00091
Ag1 0.00505 -0.00373 0.04909
Ag2 0.00193 -0.00589 -0.00882
In1 -0.00108 0.00001 -0.00139
In2 0.00177 -0.00308 -0.00174
I1 -0.00011 0.00046 0.00160
I2 -0.00004 0.00033 0.00074
I3 -0.00271 -0.00622 -0.00040
I4 0.00017 0.00055 -0.00011
I5 0.00096 0.00033 0.00052
I6 0.00124 -0.00443 0.00082
I7 0.01193 0.00822 -0.01931
I8 0.00015 -0.00038 0.00243
I9 0.00065 -0.00044 0.00081
I10 0.00043 0.00024 0.00043
I11 -0.00019 0.00079 0.00113
I12 -0.01053 0.01689 -0.01899
Au1 -0.00918 -0.00393 -0.00367
Au2 0.00095 0.00131 -0.00050

Ag2 moved by 0.01500 -0.00001 0.00000; energy -143477.937071
Li1 -0.00132 -0.00149 -0.00001
Li2 -0.00077 0.00005 0.00007
Ag1 -0.00105 0.00176 0.00143
Ag2 -0.02396 0.00267 0.00348
In1 -0.00139 -0.00004 0.00167
In2 -0.00022 -0.00012 -0.00051
I1 0.00065 0.00075 0.00033
I2 0.00007 0.00019 0.00023
I3 0.00085 -0.00118 0.00040
I4 0.00063 0.00015 -0.00080
I5 0.00063 0.00030 -0.00053
I6 0.00494 -0.00512 0.00635
I7 0.00065 -0.00051 -0.00024
I8 0.00516 0.00394 -0.00684
I9 0.00002 -0.00034 -0.00033
I10 -0.00017 0.01079 0.00177
I11 0.00033 0.00031 0.00019
I12 -0.00165 -0.01251 -0.00125
Au1 0.01031 0.00141 -0.00830
Au2 0.00630 -0.00103 0.00288

Ag2 moved by -0.01500 0.00001 0.00000; energy -143477.937064
Li1 0.00031 0.00043 -0.00141
Li2 -0.00098 0.00005 0.00008
Ag1 0.00325 -0.00086 0.00464
Ag2 0.02518 -0.00221 -0.00380
In1 -0.00079 0.00000 0.00093
In2 0.00048 -0.00022 0.00037
I1 0.00025 0.00041 0.00057
I2 -0.00013 -0.00020 0.00032
I3 0.00031 -0.00103 -0.00007
I4 0.00047 0.00053 -0.00091
I5 0.00067 0.00002 -0.00003
I6 -0.00747 0.00444 -0.00896
I7 0.00047 -0.00022 -0.00027
I8 -0.00450 -0.00460 0.00990
I9 -0.00001 -0.00036 -0.00020
I10 0.00108 -0.00982 -0.00100
I11 0.00031 0.00034 0.00004
I12 -0.00253 0.01113 -0.00071
Au1 -0.01195 -0.00094 0.00405
Au2 -0.00442 0.00312 -0.00356

Ag2 moved by 0.00559 0.01392 0.00000; energy -143477.936952
Li1 -0.00162 -0.00170 0.00104
Li2 -0.00084 0.00004 0.00008
Ag1 0.00165 0.00059 0.00795
Ag2 -0.00626 -0.04073 -0.00632
In1 -0.00116 -0.00013 0.00175
In2 -0.00006 -0.00022 0.00000
I1 0.00052 0.00067 0.00016
I2 -0.00007 -0.00004 0.00022
I3 0.00059 -0.00109 0.00008
I4 0.00063 0.00019 -0.00086
I5 0.00052 0.00035 -0.00064
I6 -0.00220 -0.00134 -0.00357
I7 0.00070 -0.00027 -0.00033
I8 0.00518 0.00165 -0.00584
I9 0.00000 -0.00034 -0.00029
I10 0.00755 0.02766 0.00686
I11 0.00036 0.00032 0.00013
I12 -0.01060 0.01849 -0.00028
Au1 -0.00222 -0.00213 -0.00237
Au2 0.00733 -0.00197 0.00221

Ag2 moved by -0.00559 -0.01392 0.00000; energy -143477.936936
Li1 0.00061 0.00065 -0.00246
Li2 -0.00091 0.00006 0.00007
Ag1 0.00053 0.00029 -0.00174
Ag2 0.00760 0.04238 0.00706
In1 -0.00102 0.00009 0.00086
In2 0.00031 -0.00012 -0.00014
I1 0.00037 0.00049 0.00074
I2 0.00001 0.00003 0.00033
I3 0.00057 -0.00111 0.00025
I4 0.00047 0.00050 -0.00086
I5 0.00077 -0.00003 0.00008
I6 -0.00046 0.00093 0.00046
I7 0.00043 -0.00047 -0.00018
I8 -0.00442 -0.00249 0.00906
I9 0.00002 -0.00036 -0.00024
I10 -0.00733 -0.02843 -0.00672
I11 0.00028 0.00033 0.00010
I12 0.00589 -0.01936 -0.00157
Au1 0.00147 0.00237 -0.00238
Au2 -0.00521 0.00425 -0.00273

Ag2 moved by 0.00251 0.00104 0.01475; energy -143477.937002
Li1 -0.00018 0.00079 0.00071
Li2 -0.00088 0.00021 0.00106
Ag1 -0.00040 0.00612 0.01179
Ag2 -0.00063 -0.01090 -0.03312
In1 -0.00078 0.00017 0.00341
In2 -0.00034 0.00015 0.00186
I1 0.00070 0.00051 -0.00055
I2 -0.00027 -0.00006 -0.00039
I3 0.00031 -0.00129 -0.00073
I4 0.00081 0.00028 -0.00154
I5 0.00029 -0.00015 -0.00099
I6 0.00774 -0.00920 0.01050
I7 0.00097 -0.00076 -0.00044
I8 -0.00600 -0.00580 0.01361
I9 -0.00049 -0.00034 -0.00114
I10 0.00272 0.01318 0.00221
I11 0.00084 0.00029 -0.00076
I12 -0.00428 0.00443 -0.00292
Au1 -0.00330 0.00161 -0.00285
Au2 0.00317 0.00074 0.00027

Ag2 moved by -0.00251 -0.00104 -0.01475; energy -143477.937007
Li1 -0.00083 -0.00187 -0.00214
Li2 -0.00087 -0.00011 -0.00091
Ag1 0.00253 -0.00481 -0.00496
Ag2 0.00011 0.01170 0.03233
In1 -0.00140 -0.00021 -0.00081
In2 0.00060 -0.00049 -0.00199
I1 0.00019 0.00065 0.00146
I2 0.00021 0.00005 0.00094
I3 0.00085 -0.00091 0.00106
I4 0.00029 0.00040 -0.00017
I5 0.00100 0.00047 0.00043
I6 -0.00974 0.00827 -0.01293
I7 0.00015 0.00002 -0.00005
I8 0.00705 0.00524 -0.01063
I9 0.00051 -0.00037 0.00060
I10 -0.00196 -0.01234 -0.00136
I11 -0.00020 0.00035 0.00099
I12 0.00004 -0.00615 0.00082
Au1 0.00252 -0.00135 -0.00193
Au2 -0.00105 0.00145 -0.00074

In1 moved by 0.01500 -0.00001 0.00000; energy -143477.936425
Li1 0.00427 -0.00310 0.00143
Li2 0.00420 0.00300 -0.00237
Ag1 0.00074 0.00058 0.00309
Ag2 -0.00025 0.00035 0.00031
In1 -0.10917 0.00262 0.00098
In2 0.00095 0.00002 -0.00131
I1 0.02580 0.01536 -0.03423
I2 0.00017 -0.00048 0.00107
I3 0.00060 -0.00114 0.00045
I4 0.02571 -0.03827 -0.01029
I5 0.02327 0.03683 0.00942
I6 -0.00127 -0.00029 -0.00171
I7 0.00043 0.00019 -0.00044
I8 -0.00007 0.00022 0.00124
I9 0.02600 -0.01607 0.03460
I10 0.00042 0.00094 -0.00020
I11 -0.00048 -0.00032 0.00065
I12 -0.00202 -0.00138 -0.00078
Au1 -0.00033 0.00026 -0.00214
Au2 0.00104 0.00068 0.00022

In1 moved by -0.01500 0.00001 0.00000; energy -143477.936457
Li1 -0.00528 0.00206 -0.00281
Li2 -0.00595 -0.00292 0.00248
Ag1 0.00145 0.00032 0.00301
Ag2 0.00035 0.00027 -0.00042
In1 0.10716 -0.00253 0.00172
In2 -0.00069 -0.00037 0.00116
I1 -0.02528 -0.01468 0.03634
I2 -0.00023 0.00047 -0.00051
I3 0.00056 -0.00106 -0.00012
I4 -0.02418 0.03764 0.00817
I5 -0.02172 -0.03538 -0.00961
I6 -0.00135 -0.00019 -0.00133
I7 0.00070 -0.00093 -0.00007
I8 0.00069 -0.00104 0.00223
I9 -0.02644 0.01591 -0.03641
I10 0.00040 0.00015 0.00099
I11 0.00111 0.00097 -0.00042
I12 -0.00222 -0.00021 -0.00121
Au1 -0.00039 -0.00005 -0.00259
Au2 0.00132 0.00155 -0.00062

In1 moved by 0.00559 0.01392 0.00000; energy -143477.936240
Li1 0.00417 -0.00584 0.00452
Li2 -0.00187 -0.00343 0.00370
Ag1 0.00094 0.00054 0.00304
Ag2 -0.00008 0.00022 0.00028
In1 -0.04096 -0.12933 0.00792
In2 0.00026 -0.00102 0.00079
I1 0.02224 0.01872 -0.03148
I2 0.00014 0.00082 -0.00011
I3 0.00067 -0.00104 0.00032
I4 -0.02333 0.04046 0.00679
I5 0.04321 0.07226 0.01683
I6 -0.00120 -0.00027 -0.00170
I7 0.00072 -0.00037 -0.00064
I8 -0.00015 -0.00019 0.00003
I9 -0.00331 0.00696 -0.00650
I10 0.00010 0.00143 -0.00004
I11 0.00030 0.00070 -0.00145
I12 -0.00209 -0.00131 -0.00101
Au1 -0.00034 0.00026 -0.00207
Au2 0.00057 0.00039 0.00074

In1 moved by -0.00559 -0.01392 0.00000; energy -143477.936274
Li1 -0.00517 0.00477 -0.00592
Li2 0.00011 0.00354 -0.00357
Ag1 0.00125 0.00036 0.00306
Ag2 0.00018 0.00040 -0.00038
In1 0.03519 0.12617 -0.00774
In2 0.00002 0.00069 -0.00095
I1 -0.02181 -0.01749 0.03326
I2 -0.00021 -0.00083 0.00067
I3 0.00048 -0.00116 0.00001
I4 0.02544 -0.04055 -0.00885
I5 -0.03914 -0.06785 -0.01590
I6 -0.00141 -0.00022 -0.00135
I7 0.00041 -0.00037 0.00013
I8 0.00077 -0.00064 0.00344
I9 0.00358 -0.00795 0.00638
I10 0.00073 -0.00034 0.00082
I11 0.00032 -0.00006 0.00169
I12 -0.00215 -0.00028 -0.00099
Au1 -0.00038 -0.00005 -0.00266
Au2 0.00179 0.00184 -0.00115

In1 moved by 0.00251 0.00104 0.01475; energy -143477.936325
Li1 -0.00154 0.00314 0.00147
Li2 0.00186 0.00475 0.00148
Ag1 0.00091 0.00069 0.00575
Ag2 0.00036 0.00063 0.00205
In1 -0.01754 -0.00142 -0.12346
In2 0.00112 0.00142 0.00580
I1 -0.03096 -0.01907 0.04802
I2 -0.00131 -0.00154 -0.00160
I3 -0.00060 -0.00116 -0.00234
I4 -0.01022 0.01191 0.00736
I5 0.01987 0.02648 0.01163
I6 -0.00108 -0.00020 -0.00307
I7 0.00139 -0.00084 -0.00219
I8 0.00057 -0.00088 0.00049
I9 0.03779 -0.02394 0.05506
I10 0.00078 -0.00015 -0.00135
I11 0.00042 -0.00046 -0.00232
I12 -0.00257 -0.00061 -0.00218
Au1 -0.00088 -0.00016 -0.00136
Au2 0.00164 0.00140 0.00078

In1 moved by -0.00251 -0.00104 -0.01475; energy -143477.936284
Li1 0.00054 -0.00419 -0.00288
Li2 -0.00362 -0.00466 -0.00134
Ag1 0.00128 0.00021 0.00035
Ag2 -0.00026 -0.00001 -0.00215
In1 0.01900 0.00010 0.12721
In2 -0.00087 -0.00177 -0.00595
I1 0.03041 0.01940 -0.04581
I2 0.00125 0.00154 0.00217
I3 0.00176 -0.00104 0.00266
I4 0.01118 -0.01094 -0.00877
I5 -0.01833 -0.02578 -0.01246
I6 -0.00154 -0.00028 0.00003
I7 -0.00026 0.00010 0.00168
I8 0.00005 0.00006 0.00298
I9 -0.04004 0.02466 -0.05806
I10 0.00005 0.00123 0.00214
I11 0.00021 0.00111 0.00256
I12 -0.00167 -0.00097 0.00019
Au1 0.00016 0.00037 -0.00337
Au2 0.00072 0.00084 -0.00117

In2 moved by 0.01500 -0.00001 0.00000; energy -143477.936459
Li1 -0.00076 -0.00062 -0.00081
Li2 0.00426 -0.00288 0.00251
Ag1 0.00583 0.00348 0.00036
Ag2 -0.00030 0.00025 -0.00047
In1 -0.00027 -0.00022 0.00219
In2 -0.10596 -0.00202 -0.00124
I1 0.00038 0.00064 0.00034
I2 0.02430 0.03801 0.00938
I3 0.02428 -0.01535 0.03432
I4 0.00069 0.00089 -0.00154
I5 0.00046 -0.00039 -0.00005
I6 -0.00166 -0.00102 -0.00119
I7 0.02454 -0.03769 -0.00727
I8 0.00037 -0.00037 0.00196
I9 -0.00078 0.00023 -0.00069
I10 0.00051 0.00093 0.00037
I11 0.02536 0.01550 -0.03451
I12 -0.00228 -0.00115 -0.00071
Au1 -0.00019 0.00075 -0.00250
Au2 0.00123 0.00101 -0.00042

In2 moved by -0.01500 0.00001 0.00000; energy -143477.936455
Li1 -0.00025 -0.00044 -0.00060
Li2 -0.00601 0.00300 -0.00232
Ag1 -0.00363 -0.00258 0.00573
Ag2 0.00040 0.00037 0.00036
In1 -0.00191 0.00018 0.00042
In2 0.10615 0.00173 0.00096
I1 0.00052 0.00051 0.00056
I2 -0.02398 -0.03675 -0.00844
I3 -0.02341 0.01359 -0.03513
I4 0.00041 -0.00021 -0.00017
I5 0.00083 0.00071 -0.00051
I6 -0.00095 0.00054 -0.00185
I7 -0.02303 0.03568 0.00642
I8 0.00025 -0.00045 0.00151
I9 0.00079 -0.00094 0.00015
I10 0.00032 0.00015 0.00043
I11 -0.02513 -0.01535 0.03597
I12 -0.00197 -0.00044 -0.00128
Au1 -0.00053 -0.00053 -0.00223
Au2 0.00113 0.00122 0.00003

In2 moved by 0.00559 0.01392 0.00000; energy -143477.936254
Li1 -0.00059 -0.00057 -0.00058
Li2 0.00394 -0.00552 0.00560
Ag1 -0.00113 -0.00213 0.00573
Ag2 -0.00003 0.00022 0.00009
In1 -0.00060 -0.00102 0.00317
In2 -0.04313 -0.12680 0.01004
I1 0.00038 0.00069 0.00033
I2 0.04388 0.07064 0.01557
I3 -0.00206 0.00501 -0.00587
I4 0.00057 0.00153 -0.00187
I5 0.00035 -0.00027 -0.00056
I6 -0.00083 -0.00056 -0.00284
I7 -0.02296 0.03895 0.00598
I8 0.00025 -0.00039 0.00166
I9 -0.00056 0.00049 -0.00226
I10 0.00048 0.00051 0.00020
I11 0.02233 0.01887 -0.03229
I12 -0.00137 -0.00054 -0.00014
Au1 -0.00009 -0.00026 -0.00189
Au2 0.00119 0.00115 -0.00006

In2 moved by -0.00559 -0.01392 0.00000; energy -143477.936278
Li1 -0.00043 -0.00049 -0.00083
Li2 -0.00567 0.00562 -0.00543
Ag1 0.00332 0.00304 0.00036
Ag2 0.00013 0.00041 -0.00020
In1 -0.00158 0.00099 -0.00056
In2 0.03968 0.12347 -0.01256
I1 0.00052 0.00046 0.00057
I2 -0.04102 -0.06665 -0.01367
I3 0.00346 -0.00749 0.00665
I4 0.00053 -0.00084 0.00015
I5 0.00095 0.00059 0.00000
I6 -0.00179 0.00007 -0.00019
I7 0.02510 -0.04050 -0.00680
I8 0.00036 -0.00042 0.00181
I9 0.00057 -0.00120 0.00173
I10 0.00035 0.00058 0.00059
I11 -0.02218 -0.01815 0.03341
I12 -0.00286 -0.00105 -0.00186
Au1 -0.00063 0.00047 -0.00284
Au2 0.00117 0.00109 -0.00033

In2 moved by 0.00251 0.00104 0.01475; energy -143477.936298
Li1 -0.00045 -0.00007 0.00200
Li2 -0.00191 0.00378 0.00224
Ag1 0.00475 0.00472 0.00373
Ag2 -0.00044 0.00054 0.00188
In1 -0.00216 0.00130 0.00755
In2 -0.01694 0.00198 -0.12627
I1 0.00168 0.00051 -0.00206
I2 0.01870 0.02442 0.01074
I3 0.03785 -0.02503 0.06005
I4 0.00192 -0.00100 -0.00297
I5 0.00006 -0.00034 -0.00206
I6 -0.00186 -0.00088 -0.00241
I7 -0.00896 0.00932 0.00689
I8 0.00013 -0.00039 0.00011
I9 -0.00018 -0.00075 -0.00280
I10 0.00087 0.00059 -0.00087
I11 -0.03129 -0.01921 0.04741
I12 -0.00276 -0.00110 -0.00268
Au1 -0.00066 0.00072 -0.00112
Au2 0.00165 0.00086 0.00064

In2 moved by -0.00251 -0.00104 -0.01475; energy -143477.936289
Li1 -0.00056 -0.00099 -0.00341
Li2 0.00017 -0.00366 -0.00209
Ag1 -0.00258 -0.00384 0.00238
Ag2 0.00054 0.00008 -0.00199
In1 -0.00003 -0.00132 -0.00494
In2 0.02095 -0.00359 0.12774
I1 -0.00079 0.00064 0.00298
I2 -0.01857 -0.02413 -0.01046
I3 -0.03902 0.02429 -0.06258
I4 -0.00081 0.00167 0.00124
I5 0.00124 0.00066 0.00150
I6 -0.00075 0.00039 -0.00063
I7 0.00992 -0.00974 -0.00714
I8 0.00048 -0.00043 0.00335
I9 0.00019 0.00004 0.00227
I10 -0.00004 0.00049 0.00166
I11 0.03048 0.01904 -0.04592
I12 -0.00148 -0.00048 0.00068
Au1 -0.00007 -0.00051 -0.00362
Au2 0.00071 0.00137 -0.00103

I1 moved by 0.01500 -0.00001 0.00000; energy -143477.936903
Li1 0.00322 -0.00692 -0.00310
Li2 -0.00114 -0.00044 0.00090
Ag1 0.00121 0.00032 0.00361
Ag2 0.00025 0.00031 0.00017
In1 0.02464 0.01369 -0.03583
In2 0.00006 -0.00022 0.00120
I1 -0.04712 -0.00705 0.04341
I2 -0.00024 -0.00006 -0.00008
I3 0.00035 -0.00107 -0.00035
I4 0.00730 -0.00016 -0.00412
I5 0.00562 0.00290 -0.00084
I6 -0.00119 -0.00019 -0.00161
I7 0.00078 -0.00044 -0.00072
I8 0.00350 -0.00168 0.00222
I9 0.00029 -0.00052 0.00042
I10 0.00363 -0.00039 -0.00049
I11 0.00081 0.00041 -0.00054
I12 -0.00228 -0.00022 -0.00162
Au1 -0.00052 -0.00008 -0.00233
Au2 0.00085 0.00180 -0.00032

I1 moved by -0.01500 0.00001 0.00000; energy -143477.936891
Li1 -0.00432 0.00612 0.00178
Li2 -0.00062 0.00053 -0.00075
Ag1 0.00099 0.00058 0.00249
Ag2 -0.00015 0.00031 -0.00028
In1 -0.02644 -0.01322 0.03712
In2 0.00020 -0.00012 -0.00134
I1 0.04767 0.00750 -0.04126
I2 0.00017 0.00005 0.00063
I3 0.00080 -0.00113 0.00068
I4 -0.00617 0.00076 0.00225
I5 -0.00431 -0.00246 0.00025
I6 -0.00142 -0.00029 -0.00144
I7 0.00035 -0.00030 0.00021
I8 -0.00285 0.00076 0.00129
I9 -0.00027 -0.00019 -0.00093
I10 -0.00281 0.00151 0.00136
I11 -0.00017 0.00023 0.00076
I12 -0.00195 -0.00136 -0.00038
Au1 -0.00020 0.00030 -0.00241
Au2 0.00150 0.00043 -0.00007

I1 moved by 0.00559 0.01392 0.00000; energy -143477.936928
Li1 -0.00744 0.01134 0.00016
Li2 -0.00062 0.00049 -0.00014
Ag1 0.00118 0.00031 0.00337
Ag2 0.00028 0.00035 -0.00007
In1 0.02265 0.01745 -0.03422
In2 0.00016 -0.00010 0.00032
I1 -0.02414 -0.03769 0.03648
I2 -0.00012 -0.00014 0.00020
I3 0.00045 -0.00108 -0.00008
I4 0.00095 0.00130 0.00146
I5 0.00540 0.00525 -0.00163
I6 -0.00125 -0.00020 -0.00153
I7 0.00063 -0.00030 -0.00053
I8 0.00013 0.00192 0.00137
I9 0.00017 -0.00075 -0.00199
I10 0.00195 0.00006 0.00060
I11 0.00045 0.00026 0.00008
I12 -0.00223 -0.00016 -0.00167
Au1 -0.00049 -0.00010 -0.00247
Au2 0.00188 0.00178 0.00029

I1 moved by -0.00559 -0.01392 0.00000; energy -143477.936908
Li1 0.00614 -0.01217 -0.00149
Li2 -0.00113 -0.00039 0.00029
Ag1 0.00101 0.00059 0.00272
Ag2 -0.00018 0.00028 -0.00004
In1 -0.02430 -0.01758 0.03580
In2 0.00010 -0.00024 -0.00047
I1 0.02477 0.03864 -0.03464
I2 0.00006 0.00013 0.00036
I3 0.00070 -0.00112 0.00042
I4 0.00009 -0.00061 -0.00318
I5 -0.00402 -0.00490 0.00102
I6 -0.00136 -0.00028 -0.00152
I7 0.00049 -0.00044 0.00003
I8 0.00043 -0.00275 0.00214
I9 -0.00017 0.00004 0.00145
I10 -0.00108 0.00102 0.00019
I11 0.00018 0.00038 0.00016
I12 -0.00200 -0.00143 -0.00031
Au1 -0.00023 0.00031 -0.00227
Au2 0.00049 0.00049 -0.00066

I1 moved by 0.00251 0.00104 0.01475; energy -143477.936849
Li1 -0.00131 0.00021 0.00135
Li2 -0.00123 -0.00019 -0.00090
Ag1 0.00116 0.00041 0.00200
Ag2 -0.00002 0.00005 -0.00099
In1 -0.02975 -0.01678 0.04720
In2 0.00002 -0.00026 -0.00237
I1 0.03292 0.01727 -0.06183
I2 0.00034 0.00023 0.00084
I3 0.00096 -0.00116 0.00104
I4 -0.00075 0.00174 0.00343
I5 -0.00018 -0.00022 -0.00062
I6 -0.00140 -0.00019 -0.00093
I7 0.00017 -0.00036 0.00082
I8 0.00059 -0.00085 0.00271
I9 -0.00033 -0.00246 0.00456
I10 -0.00011 0.00191 0.00343
I11 -0.00010 0.00034 0.00114
I12 -0.00189 -0.00121 0.00171
Au1 -0.00016 0.00012 -0.00267
Au2 0.00107 0.00139 0.00007

I1 moved by -0.00251 -0.00104 -0.01475; energy -143477.936828
Li1 0.00032 -0.00132 -0.00276
Li2 -0.00052 0.00029 0.00104
Ag1 0.00103 0.00049 0.00410
Ag2 0.00012 0.00056 0.00088
In1 0.02906 0.01756 -0.04590
In2 0.00025 -0.00008 0.00222
I1 -0.03352 -0.01688 0.06407
I2 -0.00040 -0.00024 -0.00029
I3 0.00020 -0.00105 -0.00071
I4 0.00184 -0.00112 -0.00521
I5 0.00148 0.00053 0.00007
I6 -0.00121 -0.00029 -0.00211
I7 0.00095 -0.00037 -0.00133
I8 0.00003 0.00003 0.00075
I9 0.00033 0.00182 -0.00522
I10 0.00094 -0.00078 -0.00258
I11 0.00073 0.00030 -0.00091
I12 -0.00234 -0.00040 -0.00360
Au1 -0.00057 0.00009 -0.00206
Au2 0.00129 0.00085 -0.00045

I2 moved by 0.01500 -0.00001 0.00000; energy -143477.936910
Li1 -0.00050 -0.00058 -0.00112
Li2 0.00400 -0.00271 0.00759
Ag1 0.00054 -0.00002 0.00319
Ag2 0.00015 0.00023 -0.00031
In1 -0.00089 0.00009 -0.00004
In2 0.02407 0.03514 0.01202
I1 0.00024 0.00057 0.00086
I2 -0.04552 -0.03649 -0.01993
I3 0.00666 0.00108 0.00288
I4 0.00025 0.00032 -0.00041
I5 0.00098 0.00041 0.00011
I6 -0.00142 -0.00023 -0.00129
I7 0.00324 -0.00017 -0.00132
I8 0.00035 -0.00042 0.00200
I9 0.00302 -0.00097 -0.00002
I10 0.00035 0.00051 0.00058
I11 0.00535 0.00272 -0.00165
I12 -0.00160 -0.00067 -0.00036
Au1 -0.00039 0.00002 -0.00246
Au2 0.00110 0.00118 -0.00031

I2 moved by -0.01500 0.00001 0.00000; energy -143477.936910
Li1 -0.00052 -0.00048 -0.00029
Li2 -0.00563 0.00270 -0.00712
Ag1 0.00166 0.00093 0.00291
Ag2 -0.00005 0.00039 0.00020
In1 -0.00129 -0.00012 0.00265
In2 -0.02420 -0.03681 -0.01255
I1 0.00065 0.00059 0.00004
I2 0.04576 0.03793 0.02061
I3 -0.00553 -0.00335 -0.00270
I4 0.00085 0.00037 -0.00132
I5 0.00032 -0.00008 -0.00066
I6 -0.00119 -0.00026 -0.00175
I7 -0.00211 -0.00046 0.00079
I8 0.00026 -0.00040 0.00147
I9 -0.00301 0.00030 -0.00043
I10 0.00048 0.00058 0.00021
I11 -0.00473 -0.00217 0.00193
I12 -0.00264 -0.00092 -0.00163
Au1 -0.00034 0.00020 -0.00227
Au2 0.00125 0.00106 -0.00008

I2 moved by 0.00559 0.01392 0.00000; energy -143477.936514
Li1 -0.00050 -0.00054 -0.00112
Li2 -0.00384 0.00450 -0.00431
Ag1 0.00114 0.00013 0.00276
Ag2 0.00027 0.00017 -0.00022
In1 -0.00146 0.00103 -0.00065
In2 0.04243 0.06598 0.01697
I1 0.00032 0.00046 0.00085
I2 -0.05018 -0.08503 -0.01437
I3 0.00347 0.00066 0.00245
I4 0.00048 -0.00012 -0.00110
I5 0.00107 0.00042 0.00026
I6 -0.00130 0.00030 -0.00227
I7 0.00266 0.00722 0.00083
I8 0.00035 -0.00038 0.00191
I9 0.00184 -0.00059 0.00230
I10 0.00034 0.00049 0.00055
I11 0.00401 0.00484 -0.00144
I12 -0.00170 -0.00067 -0.00039
Au1 -0.00055 -0.00004 -0.00271
Au2 0.00114 0.00116 -0.00031

I2 moved by -0.00559 -0.01392 0.00000; energy -143477.936491
Li1 -0.00052 -0.00052 -0.00030
Li2 0.00208 -0.00433 0.00442
Ag1 0.00104 0.00077 0.00335
Ag2 -0.00017 0.00045 0.00012
In1 -0.00073 -0.00105 0.00326
In2 -0.04509 -0.07026 -0.01849
I1 0.00058 0.00069 0.00006
I2 0.05309 0.08896 0.01637
I3 -0.00238 -0.00287 -0.00216
I4 0.00063 0.00080 -0.00063
I5 0.00024 -0.00009 -0.00082
I6 -0.00132 -0.00078 -0.00078
I7 -0.00144 -0.00801 -0.00143
I8 0.00027 -0.00044 0.00155
I9 -0.00179 -0.00013 -0.00282
I10 0.00049 0.00059 0.00024
I11 -0.00349 -0.00419 0.00175
I12 -0.00254 -0.00092 -0.00160
Au1 -0.00017 0.00025 -0.00203
Au2 0.00122 0.00108 -0.00009

I2 moved by 0.00251 0.00104 0.01475; energy -143477.936945
Li1 -0.00049 -0.00069 -0.00157
Li2 0.00794 -0.00585 0.01335
Ag1 0.00033 -0.00046 0.00276
Ag2 0.00004 0.00025 -0.00076
In1 -0.00031 -0.00066 -0.00100
In2 0.01542 0.02170 0.01134
I1 0.00006 0.00063 0.00116
I2 -0.03033 -0.01962 -0.03550
I3 0.00533 0.00284 0.00518
I4 0.00005 -0.00017 0.00200
I5 0.00093 0.00050 0.00029
I6 -0.00141 -0.00141 0.00150
I7 0.00157 0.00223 -0.00101
I8 0.00039 -0.00048 0.00240
I9 -0.00016 0.00037 0.00254
I10 0.00031 0.00056 0.00077
I11 0.00106 -0.00028 -0.00048
I12 -0.00160 -0.00070 -0.00015
Au1 -0.00012 0.00001 -0.00237
Au2 0.00100 0.00122 -0.00047

I2 moved by -0.00251 -0.00104 -0.01475; energy -143477.936941
Li1 -0.00052 -0.00038 0.00015
Li2 -0.00912 0.00562 -0.01256
Ag1 0.00187 0.00138 0.00334
Ag2 0.00006 0.00037 0.00065
In1 -0.00186 0.00061 0.00360
In2 -0.01540 -0.02245 -0.01126
I1 0.00084 0.00053 -0.00025
I2 0.03001 0.02032 0.03533
I3 -0.00427 -0.00510 -0.00494
I4 0.00105 0.00083 -0.00366
I5 0.00037 -0.00017 -0.00085
I6 -0.00120 0.00098 -0.00466
I7 -0.00045 -0.00298 0.00051
I8 0.00023 -0.00033 0.00107
I9 0.00017 -0.00106 -0.00304
I10 0.00052 0.00053 0.00003
I11 -0.00041 0.00096 0.00069
I12 -0.00263 -0.00088 -0.00185
Au1 -0.00061 0.00020 -0.00237
Au2 0.00136 0.00101 0.00008

I3 moved by 0.01500 -0.00001 0.00000; energy -143477.936906
Li1 -0.00044 -0.00052 -0.00119
Li2 -0.00118 0.00057 -0.00073
Ag1 0.00436 0.00777 0.00525
Ag2 0.00032 0.00021 -0.00037
In1 -0.00107 0.00007 0.00009
In2 0.02412 -0.01296 0.03648
I1 0.00022 0.00053 0.00088
I2 0.00608 0.00074 0.00414
I3 -0.04677 0.00366 -0.04393
I4 0.00036 0.00037 -0.00052
I5 0.00082 0.00022 0.00012
I6 0.00127 0.00120 -0.00140
I7 0.00727 -0.00143 -0.00157
I8 0.00037 -0.00047 0.00185
I9 0.00044 -0.00046 0.00039
I10 0.00036 0.00014 0.00080
I11 0.00078 0.00054 -0.00075
I12 0.00302 -0.00068 0.00340
Au1 -0.00134 -0.00083 -0.00276
Au2 0.00100 0.00131 -0.00021

I3 moved by -0.01500 0.00001 0.00000; energy -143477.936889
Li1 -0.00057 -0.00054 -0.00022
Li2 -0.00058 -0.00046 0.00087
Ag1 -0.00235 -0.00733 0.00069
Ag2 -0.00022 0.00041 0.00026
In1 -0.00111 -0.00011 0.00251
In2 -0.02357 0.01217 -0.03538
I1 0.00067 0.00062 0.00002
I2 -0.00611 -0.00067 -0.00344
I3 0.04781 -0.00501 0.04316
I4 0.00074 0.00031 -0.00120
I5 0.00048 0.00011 -0.00068
I6 -0.00388 -0.00159 -0.00168
I7 -0.00614 0.00057 0.00112
I8 0.00025 -0.00035 0.00162
I9 -0.00043 -0.00024 -0.00092
I10 0.00047 0.00095 0.00000
I11 -0.00014 0.00011 0.00096
I12 -0.00728 -0.00090 -0.00552
Au1 0.00060 0.00103 -0.00199
Au2 0.00136 0.00092 -0.00019

I3 moved by 0.00559 0.01392 0.00000; energy -143477.936962
Li1 -0.00050 -0.00053 -0.00082
Li2 -0.00135 0.00083 -0.00074
Ag1 0.01136 0.01507 0.00608
Ag2 0.00008 0.00031 -0.00034
In1 -0.00112 0.00009 0.00080
In2 -0.00447 0.00689 -0.00863
I1 0.00040 0.00057 0.00055
I2 0.00432 0.00121 0.00504
I3 -0.01254 -0.03551 0.00283
I4 0.00048 0.00025 -0.00067
I5 0.00072 0.00026 -0.00022
I6 -0.00014 0.00617 -0.00083
I7 0.00237 0.00428 -0.00372
I8 0.00034 -0.00043 0.00179
I9 0.00022 -0.00046 0.00018
I10 0.00040 0.00064 0.00035
I11 0.00043 0.00012 -0.00203
I12 0.00046 -0.00122 0.00262
Au1 -0.00264 0.00034 -0.00197
Au2 0.00119 0.00112 -0.00026

I3 moved by -0.00559 -0.01392 0.00000; energy -143477.936980
Li1 -0.00052 -0.00053 -0.00060
Li2 -0.00040 -0.00073 0.00089
Ag1 -0.01011 -0.01532 -0.00042
Ag2 0.00002 0.00030 0.00023
In1 -0.00106 -0.00013 0.00181
In2 0.00457 -0.00702 0.00818
I1 0.00050 0.00059 0.00035
I2 -0.00433 -0.00120 -0.00445
I3 0.01476 0.03433 -0.00178
I4 0.00062 0.00043 -0.00105
I5 0.00058 0.00007 -0.00034
I6 -0.00238 -0.00671 -0.00229
I7 -0.00135 -0.00506 0.00330
I8 0.00028 -0.00039 0.00168
I9 -0.00020 -0.00024 -0.00071
I10 0.00043 0.00045 0.00044
I11 0.00020 0.00052 0.00227
I12 -0.00469 -0.00034 -0.00461
Au1 0.00192 -0.00014 -0.00277
Au2 0.00117 0.00111 -0.00014

I3 moved by 0.00251 0.00104 0.01475; energy -143477.936603
Li1 -0.00061 -0.00071 -0.00185
Li2 -0.00061 0.00001 -0.00116
Ag1 0.00300 0.00440 0.00391
Ag2 0.00032 0.00011 -0.00104
In1 -0.00081 0.00005 -0.00146
In2 0.03842 -0.02249 0.06267
I1 -0.00009 0.00051 0.00149
I2 0.00395 0.00156 0.00571
I3 -0.05098 0.01735 -0.08127
I4 0.00011 0.00058 -0.00017
I5 0.00098 0.00016 0.00080
I6 -0.00049 0.00147 -0.00047
I7 0.00369 -0.00155 -0.00039
I8 0.00041 -0.00037 0.00238
I9 0.00053 -0.00043 0.00097
I10 0.00013 0.00035 0.00199
I11 0.00099 -0.00163 0.00464
I12 0.00177 -0.00069 0.00629
Au1 -0.00171 0.00010 -0.00246
Au2 0.00102 0.00120 -0.00059

I3 moved by -0.00251 -0.00104 -0.01475; energy -143477.936613
Li1 -0.00041 -0.00036 0.00043
Li2 -0.00114 0.00009 0.00132
Ag1 -0.00094 -0.00370 0.00223
Ag2 -0.00022 0.00050 0.00093
In1 -0.00137 -0.00010 0.00406
In2 -0.03583 0.02070 -0.05997
I1 0.00099 0.00065 -0.00058
I2 -0.00388 -0.00149 -0.00506
I3 0.04987 -0.01794 0.07871
I4 0.00099 0.00010 -0.00154
I5 0.00032 0.00017 -0.00136
I6 -0.00215 -0.00195 -0.00256
I7 -0.00251 0.00081 -0.00014
I8 0.00021 -0.00044 0.00110
I9 -0.00051 -0.00027 -0.00150
I10 0.00071 0.00076 -0.00126
I11 -0.00037 0.00221 -0.00429
I12 -0.00609 -0.00090 -0.00842
Au1 0.00099 0.00012 -0.00229
Au2 0.00134 0.00103 0.00019

I4 moved by 0.01500 -0.00001 0.00000; energy -143477.936907
Li1 -0.00086 0.00032 -0.00090
Li2 0.00391 0.00265 -0.00742
Ag1 0.00113 0.00047 0.00343
Ag2 0.00013 0.00037 0.00020
In1 0.02364 -0.03567 -0.01105
In2 0.00027 -0.00022 0.00130
I1 0.00717 -0.00163 -0.00177
I2 -0.00033 0.00004 -0.00017
I3 0.00039 -0.00110 -0.00025
I4 -0.04652 0.03602 0.01934
I5 0.00300 0.00066 0.00030
I6 -0.00125 -0.00023 -0.00174
I7 0.00093 -0.00064 -0.00061
I8 0.00025 -0.00036 0.00149
I9 0.00530 -0.00269 0.00130
I10 0.00074 0.00029 0.00008
I11 0.00350 0.00115 0.00018
I12 -0.00220 -0.00070 -0.00124
Au1 -0.00044 0.00005 -0.00225
Au2 0.00125 0.00119 -0.00021

I4 moved by -0.01500 0.00001 0.00000; energy -143477.936889
Li1 -0.00015 -0.00139 -0.00050
Li2 -0.00554 -0.00245 0.00727
Ag1 0.00107 0.00043 0.00267
Ag2 -0.00003 0.00025 -0.00030
In1 -0.02625 0.03702 0.01407
In2 -0.00001 -0.00014 -0.00144
I1 -0.00630 0.00286 0.00284
I2 0.00027 -0.00005 0.00074
I3 0.00077 -0.00110 0.00058
I4 0.04798 -0.03685 -0.02121
I5 -0.00171 -0.00043 -0.00084
I6 -0.00136 -0.00026 -0.00130
I7 0.00020 -0.00010 0.00010
I8 0.00037 -0.00045 0.00197
I9 -0.00530 0.00207 -0.00189
I10 0.00009 0.00080 0.00071
I11 -0.00287 -0.00054 -0.00005
I12 -0.00204 -0.00089 -0.00075
Au1 -0.00028 0.00017 -0.00249
Au2 0.00111 0.00104 -0.00019

I4 moved by 0.00559 0.01392 0.00000; energy -143477.936894
Li1 -0.00089 -0.00032 -0.00128
Li2 0.00560 0.00637 -0.00984
Ag1 0.00110 0.00047 0.00300
Ag2 -0.00009 0.00025 0.00002
In1 -0.02753 0.04149 0.00971
In2 0.00069 0.00079 -0.00097
I1 0.00255 0.00086 0.00093
I2 -0.00016 -0.00044 -0.00032
I3 0.00054 -0.00120 0.00024
I4 0.01718 -0.05898 -0.00178
I5 0.00110 0.00729 0.00194
I6 -0.00132 -0.00020 -0.00154
I7 0.00041 -0.00030 -0.00002
I8 0.00035 -0.00003 0.00100
I9 0.00017 0.00239 -0.00059
I10 0.00042 0.00057 0.00053
I11 0.00100 0.00061 0.00274
I12 -0.00208 -0.00082 -0.00098
Au1 -0.00038 0.00010 -0.00239
Au2 0.00135 0.00110 -0.00039

I4 moved by -0.00559 -0.01392 0.00000; energy -143477.936880
Li1 -0.00013 -0.00073 -0.00014
Li2 -0.00723 -0.00629 0.00971
Ag1 0.00110 0.00043 0.00310
Ag2 0.00019 0.00038 -0.00013
In1 0.02425 -0.04073 -0.00672
In2 -0.00044 -0.00114 0.00083
I1 -0.00161 0.00028 -0.00003
I2 0.00011 0.00043 0.00089
I3 0.00062 -0.00100 0.00009
I4 -0.01510 0.05889 -0.00004
I5 0.00016 -0.00694 -0.00244
I6 -0.00129 -0.00028 -0.00150
I7 0.00071 -0.00044 -0.00049
I8 0.00027 -0.00079 0.00248
I9 -0.00012 -0.00311 0.00001
I10 0.00041 0.00052 0.00027
I11 -0.00040 0.00005 -0.00254
I12 -0.00216 -0.00076 -0.00101
Au1 -0.00034 0.00011 -0.00234
Au2 0.00100 0.00114 -0.00001

I4 moved by 0.00251 0.00104 0.01475; energy -143477.937041
Li1 -0.00023 -0.00143 -0.00076
Li2 -0.00761 -0.00469 0.01041
Ag1 0.00108 0.00037 0.00236
Ag2 0.00011 0.00029 -0.00071
In1 -0.00858 0.00985 0.00883
In2 -0.00048 -0.00090 -0.00189
I1 -0.00157 0.00402 0.00479
I2 0.00037 -0.00045 0.00292
I3 0.00088 -0.00104 0.00074
I4 0.01491 -0.00793 -0.02975
I5 0.00020 0.00280 -0.00061
I6 -0.00138 -0.00034 -0.00102
I7 0.00036 -0.00009 0.00020
I8 0.00027 -0.00125 0.00438
I9 0.00096 -0.00179 -0.00021
I10 0.00020 0.00075 0.00077
I11 0.00184 0.00141 0.00302
I12 -0.00203 -0.00083 -0.00070
Au1 -0.00019 0.00020 -0.00261
Au2 0.00091 0.00107 -0.00018

I4 moved by -0.00251 -0.00104 -0.01475; energy -143477.937061
Li1 -0.00078 0.00037 -0.00065
Li2 0.00622 0.00498 -0.01057
Ag1 0.00112 0.00053 0.00374
Ag2 0.00000 0.00033 0.00060
In1 0.00649 -0.01008 -0.00643
In2 0.00074 0.00057 0.00174
I1 0.00249 -0.00283 -0.00382
I2 -0.00043 0.00047 -0.00243
I3 0.00027 -0.00116 -0.00041
I4 -0.01422 0.00864 0.02851
I5 0.00111 -0.00246 0.00003
I6 -0.00123 -0.00014 -0.00203
I7 0.00076 -0.00065 -0.00071
I8 0.00034 0.00039 -0.00081
I9 -0.00095 0.00106 -0.00031
I10 0.00063 0.00034 0.00002
I11 -0.00126 -0.00080 -0.00285
I12 -0.00221 -0.00075 -0.00130
Au1 -0.00054 0.00001 -0.00212
Au2 0.00145 0.00117 -0.00021

I5 moved by 0.01500 -0.00001 0.00000; energy -143477.936932
Li1 0.00439 -0.00341 0.00623
Li2 -0.00123 -0.00076 0.00030
Ag1 0.00115 0.00039 0.00272
Ag2 0.00003 0.00018 -0.00040
In1 0.02127 0.03463 0.01420
In2 -0.00005 -0.00042 -0.00062
I1 0.00541 0.00361 -0.00143
I2 0.00030 0.00031 0.00048
I3 0.00074 -0.00109 0.00047
I4 0.00291 -0.00006 -0.00170
I5 -0.04328 -0.03639 -0.02066
I6 -0.00131 -0.00025 -0.00130
I7 0.00045 -0.00037 0.00004
I8 0.00324 -0.00012 0.00268
I9 0.00657 0.00200 0.00236
I10 0.00022 0.00057 0.00065
I11 0.00031 0.00037 0.00032
I12 -0.00200 -0.00078 -0.00092
Au1 -0.00034 0.00012 -0.00251
Au2 0.00120 0.00148 -0.00091

I5 moved by -0.01500 0.00001 0.00000; energy -143477.936912
Li1 -0.00526 0.00224 -0.00733
Li2 -0.00052 0.00087 -0.00015
Ag1 0.00104 0.00051 0.00338
Ag2 0.00007 0.00044 0.00030
In1 -0.02372 -0.03588 -0.01198
In2 0.00032 0.00008 0.00048
I1 -0.00453 -0.00254 0.00238
I2 -0.00036 -0.00032 0.00007
I3 0.00041 -0.00111 -0.00014
I4 -0.00180 0.00083 -0.00003
I5 0.04472 0.03805 0.02023
I6 -0.00130 -0.00023 -0.00174
I7 0.00067 -0.00037 -0.00055
I8 -0.00261 -0.00067 0.00086
I9 -0.00659 -0.00276 -0.00305
I10 0.00060 0.00052 0.00013
I11 0.00033 0.00028 -0.00008
I12 -0.00224 -0.00080 -0.00107
Au1 -0.00039 0.00009 -0.00222
Au2 0.00115 0.00076 0.00052

I5 moved by 0.00559 0.01392 0.00000; energy -143477.936509
Li1 -0.00334 0.00350 -0.00449
Li2 -0.00074 -0.00035 -0.00038
Ag1 0.00117 0.00038 0.00277
Ag2 0.00017 0.00041 -0.00050
In1 0.03949 0.06770 0.02038
In2 -0.00045 -0.00050 -0.00064
I1 0.00472 0.00580 -0.00128
I2 0.00032 0.00028 0.00062
I3 0.00069 -0.00102 0.00026
I4 0.00198 0.00706 0.00070
I5 -0.04896 -0.08665 -0.01845
I6 -0.00139 -0.00025 -0.00131
I7 0.00051 -0.00039 0.00003
I8 0.00253 0.00028 0.00429
I9 0.00309 0.00170 0.00214
I10 0.00026 0.00030 0.00011
I11 0.00076 0.00059 0.00003
I12 -0.00209 -0.00061 -0.00080
Au1 -0.00032 0.00006 -0.00261
Au2 0.00160 0.00172 -0.00088

I5 moved by -0.00559 -0.01392 0.00000; energy -143477.936474
Li1 0.00232 -0.00450 0.00304
Li2 -0.00102 0.00044 0.00053
Ag1 0.00102 0.00052 0.00333
Ag2 -0.00007 0.00022 0.00040
In1 -0.04444 -0.07178 -0.01931
In2 0.00070 0.00015 0.00051
I1 -0.00396 -0.00465 0.00228
I2 -0.00038 -0.00028 -0.00007
I3 0.00047 -0.00118 0.00007
I4 -0.00080 -0.00643 -0.00249
I5 0.05310 0.09099 0.01946
I6 -0.00122 -0.00024 -0.00174
I7 0.00062 -0.00035 -0.00054
I8 -0.00186 -0.00110 -0.00078
I9 -0.00314 -0.00239 -0.00271
I10 0.00056 0.00079 0.00067
I11 -0.00012 0.00006 0.00019
I12 -0.00215 -0.00097 -0.00120
Au1 -0.00040 0.00016 -0.00212
Au2 0.00075 0.00053 0.00048

I5 moved by 0.00251 0.00104 0.01475; energy -143477.936943
Li1 0.00808 -0.00590 0.01082
Li2 -0.00130 -0.00119 -0.00003
Ag1 0.00117 0.00029 0.00219
Ag2 -0.00019 0.00001 -0.00078
In1 0.01442 0.02344 0.01421
In2 0.00028 -0.00062 -0.00199
I1 0.00093 0.00023 -0.00012
I2 0.00042 0.00048 0.00081
I3 0.00101 -0.00119 0.00123
I4 0.00154 0.00288 -0.00141
I5 -0.02951 -0.02329 -0.03523
I6 -0.00152 -0.00023 -0.00095
I7 0.00021 -0.00018 0.00039
I8 0.00041 0.00104 0.00404
I9 0.00484 0.00395 0.00479
I10 0.00078 -0.00037 0.00253
I11 -0.00044 -0.00014 0.00236
I12 -0.00193 -0.00067 -0.00062
Au1 -0.00017 0.00010 -0.00289
Au2 0.00098 0.00134 0.00065

I5 moved by -0.00251 -0.00104 -0.01475; energy -143477.936951
Li1 -0.00855 0.00454 -0.01168
Li2 -0.00045 0.00130 0.00017
Ag1 0.00103 0.00061 0.00391
Ag2 0.00029 0.00060 0.00068
In1 -0.01688 -0.02398 -0.01140
In2 -0.00003 0.00028 0.00183
I1 -0.00002 0.00097 0.00101
I2 -0.00048 -0.00048 -0.00025
I3 0.00015 -0.00101 -0.00091
I4 -0.00045 -0.00221 -0.00029
I5 0.03063 0.02438 0.03397
I6 -0.00109 -0.00025 -0.00209
I7 0.00092 -0.00056 -0.00090
I8 0.00021 -0.00182 -0.00053
I9 -0.00492 -0.00470 -0.00542
I10 0.00007 0.00143 -0.00169
I11 0.00109 0.00081 -0.00220
I12 -0.00231 -0.00091 -0.00137
Au1 -0.00056 0.00011 -0.00185
Au2 0.00136 0.00090 -0.00101

I6 moved by 0.01500 -0.00001 0.00000; energy -143477.936594
Li1 -0.00042 -0.00047 -0.00070
Li2 -0.00088 0.00013 0.00016
Ag1 0.01110 -0.01193 -0.00034
Ag2 0.00619 -0.00303 0.00781
In1 -0.00105 0.00008 0.00152
In2 -0.00022 0.00048 -0.00062
I1 0.00057 0.00059 0.00034
I2 -0.00014 0.00006 0.00017
I3 0.00314 -0.00099 0.00058
I4 0.00060 0.00030 -0.00094
I5 0.00065 0.00007 -0.00049
I6 -0.08675 -0.03303 0.02201
I7 0.00588 -0.00170 -0.00054
I8 0.00053 -0.00032 0.00122
I9 -0.00004 -0.00037 -0.00035
I10 0.00506 0.00328 0.00335
I11 0.00079 0.00014 -0.00017
I12 0.00294 -0.00048 -0.00246
Au1 0.05159 0.04631 -0.02763
Au2 0.00047 0.00086 -0.00291

I6 moved by -0.01500 0.00001 0.00000; energy -143477.936640
Li1 -0.00060 -0.00060 -0.00072
Li2 -0.00087 -0.00003 -0.00001
Ag1 -0.00918 0.01354 0.00662
Ag2 -0.00622 0.00383 -0.00834
In1 -0.00113 -0.00012 0.00108
In2 0.00049 -0.00084 0.00048
I1 0.00033 0.00057 0.00057
I2 0.00008 -0.00005 0.00036
I3 -0.00202 -0.00132 -0.00020
I4 0.00050 0.00038 -0.00077
I5 0.00065 0.00025 -0.00007
I6 0.08279 0.02906 -0.02327
I7 -0.00477 0.00102 0.00016
I8 0.00009 -0.00050 0.00226
I9 0.00005 -0.00034 -0.00017
I10 -0.00426 -0.00226 -0.00263
I11 -0.00016 0.00051 0.00040
I12 -0.00715 -0.00082 0.00037
Au1 -0.05049 -0.04365 0.02138
Au2 0.00187 0.00137 0.00252

I6 moved by 0.00559 0.01392 0.00000; energy -143477.936401
Li1 -0.00041 -0.00044 -0.00074
Li2 -0.00074 0.00003 0.00018
Ag1 -0.00796 0.01175 0.00686
Ag2 -0.00204 -0.00035 -0.00453
In1 -0.00112 0.00001 0.00142
In2 -0.00073 0.00007 -0.00076
I1 0.00054 0.00060 0.00045
I2 -0.00006 0.00055 -0.00092
I3 0.00280 0.00488 0.00132
I4 0.00058 0.00036 -0.00098
I5 0.00064 0.00013 -0.00034
I6 -0.06372 -0.09674 0.03680
I7 0.00138 0.00047 0.00185
I8 0.00014 -0.00012 0.00072
I9 -0.00002 -0.00035 -0.00032
I10 0.00325 0.00314 0.00281
I11 0.00034 0.00030 0.00023
I12 0.00282 0.01021 -0.00439
Au1 0.06247 0.06515 -0.03704
Au2 0.00183 0.00033 -0.00261

I6 moved by -0.00559 -0.01392 0.00000; energy -143477.936445
Li1 -0.00060 -0.00063 -0.00068
Li2 -0.00102 0.00007 -0.00004
Ag1 0.00984 -0.01063 -0.00065
Ag2 0.00220 0.00091 0.00452
In1 -0.00106 -0.00005 0.00117
In2 0.00098 -0.00037 0.00060
I1 0.00036 0.00056 0.00046
I2 0.00000 -0.00056 0.00149
I3 -0.00172 -0.00708 -0.00091
I4 0.00051 0.00032 -0.00073
I5 0.00066 0.00020 -0.00021
I6 0.05730 0.09290 -0.03739
I7 -0.00020 -0.00123 -0.00237
I8 0.00049 -0.00070 0.00275
I9 0.00003 -0.00035 -0.00020
I10 -0.00244 -0.00204 -0.00205
I11 0.00030 0.00034 0.00000
I12 -0.00683 -0.01171 0.00218
Au1 -0.05933 -0.06184 0.02983
Au2 0.00051 0.00189 0.00223

I6 moved by 0.00251 0.00104 0.01475; energy -143477.936956
Li1 -0.00049 -0.00070 -0.00120
Li2 -0.00084 -0.00015 -0.00048
Ag1 0.00133 0.00049 0.00056
Ag2 0.00797 -0.00515 0.01121
In1 -0.00127 -0.00011 -0.00017
In2 0.00034 -0.00160 -0.00104
I1 0.00039 0.00061 0.00104
I2 0.00018 -0.00085 0.00333
I3 0.00124 0.00007 0.00127
I4 0.00034 0.00040 -0.00034
I5 0.00086 0.00029 0.00021
I6 0.00495 0.01860 -0.04053
I7 0.00002 0.00179 0.00401
I8 0.00083 -0.00134 0.00448
I9 0.00034 -0.00035 0.00024
I10 0.00447 0.00530 0.00528
I11 -0.00012 0.00052 0.00075
I12 -0.00237 -0.00185 -0.00070
Au1 -0.01673 -0.01776 0.00952
Au2 -0.00144 0.00179 0.00257

I6 moved by -0.00251 -0.00104 -0.01475; energy -143477.937005
Li1 -0.00052 -0.00037 -0.00023
Li2 -0.00092 0.00025 0.00063
Ag1 0.00092 0.00032 0.00548
Ag2 -0.00849 0.00622 -0.01196
In1 -0.00090 0.00007 0.00277
In2 -0.00008 0.00125 0.00089
I1 0.00051 0.00055 -0.00013
I2 -0.00024 0.00081 -0.00267
I3 -0.00009 -0.00231 -0.00094
I4 0.00076 0.00028 -0.00137
I5 0.00043 0.00004 -0.00076
I6 -0.00692 -0.01920 0.03787
I7 0.00116 -0.00249 -0.00445
I8 -0.00021 0.00055 -0.00108
I9 -0.00033 -0.00035 -0.00076
I10 -0.00373 -0.00432 -0.00457
I11 0.00076 0.00013 -0.00052
I12 -0.00187 0.00025 -0.00127
Au1 0.01592 0.01787 -0.01391
Au2 0.00385 0.00045 -0.00301

I7 moved by 0.01500 -0.00001 0.00000; energy -143477.936886
Li1 -0.00046 -0.00043 -0.00030
Li2 -0.00125 0.00090 -0.00010
Ag1 0.00514 0.00471 -0.01013
Ag2 0.00014 0.00042 0.00034
In1 -0.00122 0.00020 0.00215
In2 0.02373 -0.03500 -0.01104
I1 0.00066 0.00057 0.00002
I2 0.00264 0.00108 0.00078
I3 0.00728 -0.00175 0.00220
I4 0.00091 0.00004 -0.00110
I5 0.00054 0.00015 -0.00062
I6 0.00403 -0.00157 -0.00296
I7 -0.04928 0.03316 0.02422
I8 0.00027 -0.00041 0.00141
I9 -0.00014 -0.00032 -0.00061
I10 0.00058 0.00047 0.00026
I11 0.00752 -0.00180 -0.00181
I12 -0.00155 -0.00094 -0.00097
Au1 -0.00073 -0.00061 -0.00174
Au2 0.00120 0.00114 0.00001

I7 moved by -0.01500 0.00001 0.00000; energy -143477.936868
Li1 -0.00055 -0.00063 -0.00112
Li2 -0.00049 -0.00081 0.00026
Ag1 -0.00285 -0.00364 0.01569
Ag2 -0.00004 0.00020 -0.00045
In1 -0.00095 -0.00025 0.00045
In2 -0.02384 0.03598 0.01125
I1 0.00023 0.00059 0.00088
I2 -0.00271 -0.00118 -0.00020
I3 -0.00613 -0.00035 -0.00192
I4 0.00019 0.00065 -0.00061
I5 0.00076 0.00018 0.00006
I6 -0.00662 0.00101 -0.00018
I7 0.05068 -0.03538 -0.02462
I8 0.00035 -0.00040 0.00206
I9 0.00015 -0.00038 0.00007
I10 0.00025 0.00062 0.00054
I11 -0.00692 0.00253 0.00222
I12 -0.00268 -0.00066 -0.00101
Au1 0.00002 0.00082 -0.00298
Au2 0.00116 0.00109 -0.00041

I7 moved by 0.00559 0.01392 0.00000; energy -143477.936870
Li1 -0.00053 -0.00054 -0.00078
Li2 -0.00127 0.00028 -0.00059
Ag1 0.00886 0.00516 -0.01154
Ag2 -0.00005 0.00051 -0.00026
In1 -0.00062 -0.00014 0.00109
In2 -0.02556 0.04042 0.00695
I1 0.00046 0.00067 0.00031
I2 0.00108 0.00799 0.00239
I3 0.00217 0.00368 -0.00041
I4 0.00043 0.00040 -0.00066
I5 0.00061 0.00014 -0.00022
I6 -0.00061 0.00065 0.00009
I7 0.01416 -0.06055 0.00579
I8 0.00032 -0.00040 0.00176
I9 -0.00050 -0.00008 -0.00069
I10 0.00051 0.00068 0.00054
I11 0.00241 0.00078 0.00131
I12 -0.00201 -0.00070 -0.00209
Au1 -0.00104 -0.00004 -0.00270
Au2 0.00118 0.00109 -0.00029

I7 moved by -0.00559 -0.01392 0.00000; energy -143477.936876
Li1 -0.00048 -0.00052 -0.00064
Li2 -0.00049 -0.00016 0.00074
Ag1 -0.00651 -0.00434 0.01724
Ag2 0.00015 0.00011 0.00015
In1 -0.00157 0.00011 0.00150
In2 0.02472 -0.03991 -0.00674
I1 0.00044 0.00049 0.00061
I2 -0.00119 -0.00797 -0.00178
I3 -0.00099 -0.00588 0.00069
I4 0.00067 0.00028 -0.00106
I5 0.00069 0.00019 -0.00033
I6 -0.00206 -0.00110 -0.00314
I7 -0.01207 0.05898 -0.00625
I8 0.00030 -0.00042 0.00172
I9 0.00053 -0.00063 0.00017
I10 0.00032 0.00041 0.00025
I11 -0.00172 -0.00016 -0.00107
I12 -0.00224 -0.00088 0.00009
Au1 0.00032 0.00026 -0.00202
Au2 0.00118 0.00115 -0.00011

I7 moved by 0.00251 0.00104 0.01475; energy -143477.936963
Li1 -0.00055 -0.00073 -0.00150
Li2 -0.00060 -0.00091 -0.00015
Ag1 -0.00996 -0.00700 0.02196
Ag2 0.00007 0.00025 -0.00021
In1 -0.00126 -0.00034 -0.00047
In2 -0.00510 0.00726 0.00631
I1 0.00002 0.00047 0.00155
I2 -0.00060 0.00237 -0.00021
I3 0.00030 -0.00403 0.00073
I4 0.00025 0.00069 -0.00039
I5 0.00092 0.00034 0.00026
I6 -0.00088 0.00199 0.00249
I7 0.01816 -0.00344 -0.04170
I8 0.00053 -0.00039 0.00235
I9 0.00087 -0.00108 0.00247
I10 0.00030 0.00078 0.00083
I11 -0.00160 0.00411 0.00458
I12 -0.00283 -0.00203 0.00145
Au1 0.00097 0.00053 0.00032
Au2 0.00100 0.00114 -0.00065

I7 moved by -0.00251 -0.00104 -0.01475; energy -143477.936964
Li1 -0.00046 -0.00033 0.00009
Li2 -0.00116 0.00101 0.00030
Ag1 0.01296 0.00832 -0.01676
Ag2 0.00003 0.00037 0.00009
In1 -0.00093 0.00029 0.00308
In2 0.00550 -0.00784 -0.00660
I1 0.00088 0.00068 -0.00063
I2 0.00055 -0.00236 0.00075
I3 0.00084 0.00182 -0.00041
I4 0.00086 -0.00001 -0.00133
I5 0.00038 -0.00002 -0.00082
I6 -0.00179 -0.00253 -0.00561
I7 -0.01793 0.00253 0.04236
I8 0.00008 -0.00042 0.00112
I9 -0.00084 0.00034 -0.00290
I10 0.00053 0.00030 -0.00004
I11 0.00226 -0.00342 -0.00427
I12 -0.00140 0.00050 -0.00352
Au1 -0.00172 -0.00033 -0.00514
Au2 0.00136 0.00110 0.00026

I8 moved by 0.01500 -0.00001 0.00000; energy -143477.936606
Li1 0.00291 0.00541 0.00114
Li2 -0.00087 0.00001 -0.00001
Ag1 0.00114 0.00041 0.00321
Ag2 0.00484 0.00347 -0.00753
In1 -0.00146 -0.00035 0.00166
In2 0.00019 -0.00025 -0.00025
I1 0.00360 -0.00080 0.00026
I2 0.00001 0.00003 0.00035
I3 0.00063 -0.00109 0.00025
I4 0.00049 0.00040 -0.00088
I5 0.00357 0.00133 -0.00079
I6 -0.00109 -0.00052 -0.00101
I7 0.00052 -0.00034 -0.00002
I8 -0.08683 0.04388 -0.02286
I9 0.00034 -0.00023 -0.00008
I10 0.00711 -0.00104 0.00310
I11 0.00028 0.00034 0.00019
I12 0.00348 -0.00417 -0.00354
Au1 -0.00071 0.00052 0.00069
Au2 0.06182 -0.04699 0.02610

I8 moved by -0.01500 0.00001 0.00000; energy -143477.936608
Li1 -0.00393 -0.00663 -0.00262
Li2 -0.00088 0.00010 0.00016
Ag1 0.00105 0.00049 0.00290
Ag2 -0.00482 -0.00299 0.00783
In1 -0.00071 0.00033 0.00095
In2 0.00006 -0.00008 0.00012
I1 -0.00275 0.00208 0.00057
I2 -0.00008 -0.00003 0.00020
I3 0.00052 -0.00111 0.00007
I4 0.00061 0.00027 -0.00082
I5 -0.00228 -0.00105 0.00017
I6 -0.00153 0.00004 -0.00204
I7 0.00061 -0.00040 -0.00049
I8 0.08514 -0.04155 0.02421
I9 -0.00033 -0.00048 -0.00046
I10 -0.00620 0.00185 -0.00224
I11 0.00036 0.00031 0.00004
I12 -0.00774 0.00266 0.00162
Au1 -0.00003 -0.00030 -0.00542
Au2 -0.05707 0.04649 -0.02475

I8 moved by 0.00559 0.01392 0.00000; energy -143477.936867
Li1 0.00749 0.01582 0.00357
Li2 -0.00098 0.00001 0.00010
Ag1 0.00104 0.00050 0.00309
Ag2 0.00574 0.00201 -0.00869
In1 -0.00066 -0.00017 0.00091
In2 0.00019 -0.00020 -0.00012
I1 0.00052 0.00286 -0.00005
I2 -0.00003 0.00004 0.00023
I3 0.00054 -0.00110 0.00024
I4 0.00057 0.00073 -0.00168
I5 0.00200 0.00121 0.00081
I6 -0.00114 -0.00009 -0.00226
I7 0.00054 -0.00035 -0.00016
I8 0.00800 -0.05819 0.02064
I9 0.00015 -0.00031 -0.00011
I10 -0.00105 0.00946 -0.00075
I11 0.00030 0.00033 0.00013
I12 -0.00164 -0.00006 -0.00034
Au1 -0.00115 -0.00036 -0.00248
Au2 -0.02044 0.02785 -0.01308

I8 moved by -0.00559 -0.01392 0.00000; energy -143477.936871
Li1 -0.00904 -0.01796 -0.00535
Li2 -0.00078 0.00009 0.00006
Ag1 0.00115 0.00040 0.00301
Ag2 -0.00579 -0.00135 0.00887
In1 -0.00154 0.00010 0.00173
In2 0.00007 -0.00014 -0.00001
I1 0.00041 -0.00165 0.00090
I2 -0.00004 -0.00005 0.00032
I3 0.00061 -0.00110 0.00009
I4 0.00053 -0.00005 -0.00005
I5 -0.00070 -0.00085 -0.00136
I6 -0.00147 -0.00039 -0.00079
I7 0.00058 -0.00039 -0.00036
I8 -0.00700 0.05806 -0.01721
I9 -0.00013 -0.00039 -0.00043
I10 0.00185 -0.00832 0.00161
I11 0.00034 0.00031 0.00009
I12 -0.00256 -0.00156 -0.00166
Au1 0.00040 0.00057 -0.00228
Au2 0.02309 -0.02535 0.01282

I8 moved by 0.00251 0.00104 0.01475; energy -143477.936896
Li1 0.00169 0.00376 0.00231
Li2 -0.00087 -0.00017 -0.00064
Ag1 0.00119 0.00004 0.00240
Ag2 -0.00731 -0.00383 0.01231
In1 -0.00160 -0.00168 0.00028
In2 0.00036 -0.00035 -0.00174
I1 0.00133 -0.00003 0.00134
I2 0.00023 0.00009 0.00090
I3 0.00069 -0.00109 0.00080
I4 0.00031 -0.00029 0.00171
I5 0.00204 0.00270 0.00168
I6 -0.00178 -0.00115 0.00146
I7 0.00024 -0.00021 0.00044
I8 -0.03436 0.03109 -0.04651
I9 0.00064 -0.00014 0.00048
I10 0.00179 -0.00235 -0.00063
I11 -0.00008 0.00035 0.00076
I12 -0.00492 0.00388 0.00244
Au1 0.00256 0.00082 0.00139
Au2 0.03785 -0.03145 0.01882

I8 moved by -0.00251 -0.00104 -0.01475; energy -143477.936846
Li1 -0.00273 -0.00491 -0.00372
Li2 -0.00089 0.00027 0.00080
Ag1 0.00099 0.00086 0.00371
Ag2 0.00695 0.00419 -0.01192
In1 -0.00058 0.00166 0.00234
In2 -0.00010 0.00002 0.00161
I1 -0.00048 0.00122 -0.00044
I2 -0.00030 -0.00010 -0.00035
I3 0.00046 -0.00112 -0.00048
I4 0.00080 0.00100 -0.00353
I5 -0.00078 -0.00243 -0.00228
I6 -0.00084 0.00064 -0.00443
I7 0.00089 -0.00053 -0.00095
I8 0.03465 -0.03077 0.04954
I9 -0.00063 -0.00057 -0.00102
I10 -0.00093 0.00341 0.00137
I11 0.00072 0.00030 -0.00054
I12 0.00067 -0.00540 -0.00442
Au1 -0.00323 -0.00062 -0.00606
Au2 -0.03467 0.03287 -0.01925

I9 moved by 0.01500 -0.00001 0.00000; energy -143477.936897
Li1 -0.00083 -0.00006 -0.00159
Li2 0.00309 0.00679 0.00308
Ag1 0.00131 0.00043 0.00236
Ag2 0.00007 0.00029 -0.00056
In1 0.02536 -0.01456 0.03812
In2 -0.00065 -0.00046 -0.00011
I1 0.00073 0.00065 0.00005
I2 0.00299 0.00072 -0.00050
I3 0.00101 -0.00105 0.00061
I4 0.00586 -0.00169 -0.00063
I5 0.00724 0.00091 0.00358
I6 -0.00135 -0.00025 -0.00117
I7 0.00042 -0.00086 0.00068
I8 0.00064 -0.00039 0.00233
I9 -0.04748 0.00746 -0.04283
I10 0.00032 0.00055 0.00071
I11 0.00244 0.00096 -0.00054
I12 -0.00203 -0.00083 -0.00058
Au1 -0.00026 0.00016 -0.00259
Au2 0.00110 0.00124 -0.00043

I9 moved by -0.01500 0.00001 0.00000; energy -143477.936899
Li1 -0.00019 -0.00099 0.00018
Li2 -0.00494 -0.00695 -0.00303
Ag1 0.00088 0.00047 0.00374
Ag2 0.00003 0.00033 0.00046
In1 -0.02708 0.01396 -0.03415
In2 0.00092 0.00013 -0.00004
I1 0.00017 0.00051 0.00082
I2 -0.00304 -0.00077 0.00098
I3 0.00014 -0.00115 -0.00029
I4 -0.00474 0.00227 -0.00105
I5 -0.00592 -0.00051 -0.00400
I6 -0.00126 -0.00023 -0.00187
I7 0.00071 0.00013 -0.00118
I8 -0.00002 -0.00043 0.00114
I9 0.04706 -0.00736 0.04100
I10 0.00051 0.00054 0.00008
I11 -0.00181 -0.00024 0.00074
I12 -0.00221 -0.00075 -0.00142
Au1 -0.00047 0.00005 -0.00214
Au2 0.00125 0.00100 0.00003

I9 moved by 0.00559 0.01392 0.00000; energy -143477.936980
Li1 -0.00098 0.00025 -0.00157
Li2 0.00855 0.01721 0.00324
Ag1 0.00113 0.00042 0.00289
Ag2 0.00007 0.00031 -0.00023
In1 -0.00620 0.00818 -0.00671
In2 0.00037 0.00034 -0.00058
I1 0.00040 0.00027 -0.00167
I2 0.00051 0.00030 0.00079
I3 0.00064 -0.00115 0.00028
I4 0.00029 0.00325 -0.00199
I5 0.00533 0.00158 0.00477
I6 -0.00134 -0.00024 -0.00139
I7 0.00054 -0.00029 -0.00061
I8 0.00055 -0.00041 0.00214
I9 -0.01038 -0.03444 0.00419
I10 0.00040 0.00047 0.00054
I11 0.00135 0.00329 -0.00030
I12 -0.00210 -0.00070 -0.00099
Au1 -0.00034 0.00010 -0.00246
Au2 0.00123 0.00124 -0.00035

I9 moved by -0.00559 -0.01392 0.00000; energy -143477.936985
Li1 -0.00003 -0.00130 0.00016
Li2 -0.01099 -0.01811 -0.00343
Ag1 0.00106 0.00048 0.00322
Ag2 0.00003 0.00031 0.00013
In1 0.00390 -0.00801 0.00905
In2 -0.00013 -0.00070 0.00046
I1 0.00049 0.00090 0.00256
I2 -0.00056 -0.00028 -0.00021
I3 0.00051 -0.00105 0.00005
I4 0.00074 -0.00254 0.00031
I5 -0.00400 -0.00126 -0.00531
I6 -0.00128 -0.00024 -0.00166
I7 0.00059 -0.00044 0.00008
I8 0.00007 -0.00041 0.00133
I9 0.01119 0.03445 -0.00411
I10 0.00043 0.00062 0.00025
I11 -0.00065 -0.00263 0.00045
I12 -0.00214 -0.00088 -0.00101
Au1 -0.00039 0.00012 -0.00227
Au2 0.00113 0.00099 -0.00004

I9 moved by 0.00251 0.00104 0.01475; energy -143477.936646
Li1 -0.00033 -0.00055 -0.00189
Li2 0.00123 0.00327 0.00325
Ag1 0.00114 0.00032 0.00187
Ag2 -0.00001 0.00031 -0.00100
In1 0.03823 -0.02298 0.05907
In2 -0.00038 -0.00211 -0.00244
I1 0.00114 -0.00155 0.00524
I2 0.00062 0.00273 0.00276
I3 0.00129 -0.00089 0.00135
I4 0.00285 -0.00066 -0.00106
I5 0.00464 0.00191 0.00522
I6 -0.00140 -0.00027 -0.00095
I7 0.00020 -0.00074 0.00256
I8 0.00056 -0.00031 0.00256
I9 -0.04974 0.01982 -0.07527
I10 0.00026 0.00064 0.00088
I11 0.00071 0.00065 0.00134
I12 -0.00190 -0.00102 -0.00007
Au1 -0.00013 0.00024 -0.00279
Au2 0.00102 0.00121 -0.00062

I9 moved by -0.00251 -0.00104 -0.01475; energy -143477.936669
Li1 -0.00068 -0.00051 0.00048
Li2 -0.00304 -0.00326 -0.00311
Ag1 0.00105 0.00058 0.00423
Ag2 0.00011 0.00032 0.00089
In1 -0.03813 0.02150 -0.05401
In2 0.00064 0.00179 0.00229
I1 -0.00025 0.00265 -0.00420
I2 -0.00070 -0.00279 -0.00225
I3 -0.00014 -0.00131 -0.00102
I4 -0.00172 0.00135 -0.00066
I5 -0.00322 -0.00151 -0.00568
I6 -0.00121 -0.00021 -0.00210
I7 0.00093 0.00003 -0.00317
I8 0.00006 -0.00050 0.00091
I9 0.04746 -0.01902 0.07219
I10 0.00057 0.00045 -0.00010
I11 -0.00010 0.00001 -0.00110
I12 -0.00234 -0.00056 -0.00193
Au1 -0.00060 -0.00003 -0.00194
Au2 0.00133 0.00103 0.00023

I10 moved by 0.01500 -0.00001 0.00000; energy -143477.936659
Li1 0.00307 0.00200 -0.00665
Li2 -0.00089 0.00006 0.00024
Ag1 0.00126 0.00031 0.00302
Ag2 -0.00064 0.00861 0.00185
In1 -0.00108 -0.00037 0.00170
In2 0.00023 -0.00014 0.00037
I1 0.00367 0.00091 -0.00070
I2 -0.00010 -0.00006 0.00018
I3 0.00053 -0.00110 -0.00013
I4 0.00088 0.00021 -0.00113
I5 0.00046 0.00008 0.00013
I6 0.00335 0.00096 0.00180
I7 0.00073 -0.00033 -0.00040
I8 0.00691 -0.00455 0.00222
I9 -0.00008 -0.00033 -0.00041
I10 -0.07919 0.04459 -0.01408
I11 0.00042 0.00033 -0.00009
I12 0.00834 -0.00165 -0.00079
Au1 -0.00077 -0.00285 -0.00383
Au2 0.05292 -0.04667 0.01670

I10 moved by -0.01500 0.00001 0.00000; energy -143477.936637
Li1 -0.00407 -0.00299 0.00506
Li2 -0.00086 0.00004 -0.00009
Ag1 0.00094 0.00059 0.00308
Ag2 0.00061 -0.00787 -0.00194
In1 -0.00110 0.00032 0.00091
In2 0.00003 -0.00020 -0.00051
I1 -0.00277 0.00023 0.00152
I2 0.00004 0.00005 0.00037
I3 0.00063 -0.00111 0.00045
I4 0.00023 0.00047 -0.00059
I5 0.00084 0.00025 -0.00068
I6 -0.00597 -0.00144 -0.00478
I7 0.00040 -0.00040 -0.00011
I8 -0.00640 0.00394 0.00112
I9 0.00010 -0.00037 -0.00012
I10 0.08185 -0.04645 0.01583
I11 0.00022 0.00031 0.00031
I12 -0.01253 -0.00024 -0.00104
Au1 0.00006 0.00307 -0.00090
Au2 -0.05224 0.05178 -0.01791

I10 moved by 0.00559 0.01392 0.00000; energy -143477.936678
Li1 0.00474 0.00424 -0.00958
Li2 -0.00091 0.00007 0.00005
Ag1 0.00123 0.00010 0.00334
Ag2 0.00972 0.02850 0.00971
In1 -0.00072 0.00058 0.00068
In2 0.00052 -0.00034 0.00009
I1 0.00075 0.00058 0.00147
I2 -0.00009 -0.00006 0.00026
I3 0.00019 -0.00086 -0.00009
I4 0.00044 0.00041 -0.00073
I5 0.00060 -0.00013 -0.00096
I6 0.00303 0.00175 0.00374
I7 0.00056 -0.00020 -0.00008
I8 0.00149 0.00741 -0.00131
I9 -0.00002 -0.00042 -0.00023
I10 0.01268 -0.08863 0.01375
I11 0.00032 0.00038 0.00002
I12 0.00151 0.00651 -0.00355
Au1 -0.00181 -0.00023 -0.00009
Au2 -0.03423 0.04031 -0.01649

I10 moved by -0.00559 -0.01392 0.00000; energy -143477.936667
Li1 -0.00565 -0.00529 0.00789
Li2 -0.00085 0.00003 0.00010
Ag1 0.00097 0.00082 0.00277
Ag2 -0.00899 -0.02604 -0.00912
In1 -0.00146 -0.00063 0.00192
In2 -0.00027 0.00000 -0.00024
I1 0.00011 0.00058 -0.00056
I2 0.00003 0.00006 0.00029
I3 0.00098 -0.00135 0.00042
I4 0.00066 0.00027 -0.00098
I5 0.00070 0.00045 0.00041
I6 -0.00559 -0.00225 -0.00669
I7 0.00057 -0.00054 -0.00043
I8 -0.00081 -0.00828 0.00460
I9 0.00004 -0.00028 -0.00030
I10 -0.01156 0.08768 -0.01316
I11 0.00031 0.00027 0.00021
I12 -0.00584 -0.00820 0.00166
Au1 0.00104 0.00047 -0.00462
Au2 0.03560 -0.03777 0.01582

I10 moved by 0.00251 0.00104 0.01475; energy -143477.936991
Li1 -0.00586 -0.00423 0.00962
Li2 -0.00089 -0.00005 -0.00051
Ag1 0.00151 0.00021 0.00298
Ag2 0.00205 0.01027 0.00196
In1 -0.00164 -0.00024 -0.00032
In2 0.00014 -0.00038 -0.00125
I1 0.00000 0.00120 0.00348
I2 0.00014 0.00007 0.00060
I3 0.00094 -0.00130 0.00171
I4 0.00028 0.00059 -0.00047
I5 0.00087 -0.00027 0.00180
I6 0.00265 0.00149 0.00369
I7 0.00045 -0.00014 0.00018
I8 0.00392 -0.00273 0.00031
I9 0.00030 -0.00032 0.00016
I10 -0.02479 0.02011 -0.03320
I11 -0.00005 0.00027 0.00080
I12 0.00013 -0.00307 -0.00029
Au1 -0.00108 0.00042 -0.00166
Au2 0.02093 -0.02190 0.01043

I10 moved by -0.00251 -0.00104 -0.01475; energy -143477.936976
Li1 0.00515 0.00341 -0.01143
Li2 -0.00086 0.00015 0.00066
Ag1 0.00068 0.00070 0.00312
Ag2 -0.00192 -0.00940 -0.00215
In1 -0.00053 0.00021 0.00292
In2 0.00011 0.00004 0.00110
I1 0.00088 -0.00006 -0.00260
I2 -0.00020 -0.00008 -0.00004
I3 0.00023 -0.00092 -0.00131
I4 0.00082 0.00009 -0.00123
I5 0.00042 0.00061 -0.00240
I6 -0.00517 -0.00194 -0.00666
I7 0.00068 -0.00060 -0.00069
I8 -0.00335 0.00188 0.00317
I9 -0.00029 -0.00038 -0.00068
I10 0.02517 -0.01966 0.03397
I11 0.00068 0.00038 -0.00056
I12 -0.00431 0.00146 -0.00171
Au1 0.00035 -0.00022 -0.00308
Au2 -0.01856 0.02433 -0.01041

I11 moved by 0.01500 -0.00001 0.00000; energy -143477.936900
Li1 -0.00036 -0.00043 -0.00005
Li2 0.00333 -0.00686 -0.00281
Ag1 0.00077 0.00018 0.00364
Ag2 0.00006 0.00035 0.00047
In1 -0.00188 0.00029 0.00153
In2 0.02558 0.01391 -0.03739
I1 0.00093 0.00053 -0.00005
I2 0.00502 0.00206 0.00001
I3 0.00104 -0.00117 0.00080
I4 0.00374 -0.00016 0.00025
I5 0.00064 0.00064 -0.00109
I6 -0.00083 -0.00041 -0.00204
I7 0.00780 -0.00109 -0.00349
I8 0.00027 -0.00041 0.00134
I9 0.00213 -0.00017 -0.00022
I10 0.00052 0.00051 0.00001
I11 -0.04739 -0.00805 0.04241
I12 -0.00215 -0.00077 -0.00124
Au1 -0.00046 -0.00002 -0.00213
Au2 0.00126 0.00108 0.00004

I11 moved by -0.01500 0.00001 0.00000; energy -143477.936892
Li1 -0.00065 -0.00064 -0.00136
Li2 -0.00519 0.00725 0.00306
Ag1 0.00141 0.00071 0.00246
Ag2 0.00004 0.00027 -0.00058
In1 -0.00029 -0.00033 0.00109
In2 -0.02491 -0.01373 0.03592
I1 -0.00004 0.00063 0.00095
I2 -0.00506 -0.00196 0.00051
I3 0.00012 -0.00105 -0.00044
I4 -0.00263 0.00089 -0.00189
I5 0.00066 -0.00031 0.00052
I6 -0.00178 -0.00007 -0.00101
I7 -0.00664 0.00026 0.00281
I8 0.00035 -0.00041 0.00213
I9 -0.00213 -0.00061 -0.00028
I10 0.00031 0.00058 0.00078
I11 0.04769 0.00793 -0.04090
I12 -0.00208 -0.00081 -0.00075
Au1 -0.00027 0.00023 -0.00260
Au2 0.00110 0.00116 -0.00043

I11 moved by 0.00559 0.01392 0.00000; energy -143477.936914
Li1 -0.00043 -0.00047 -0.00046
Li2 -0.00786 0.01232 0.00089
Ag1 0.00142 0.00080 0.00272
Ag2 0.00004 0.00032 0.00011
In1 -0.00198 0.00073 0.00071
In2 0.02414 0.01770 -0.03565
I1 0.00071 0.00046 0.00028
I2 0.00416 0.00436 -0.00106
I3 0.00094 -0.00141 -0.00143
I4 0.00254 0.00010 0.00046
I5 0.00069 0.00058 -0.00104
I6 -0.00131 -0.00025 -0.00150
I7 0.00121 0.00066 0.00236
I8 0.00031 -0.00041 0.00161
I9 0.00133 0.00246 -0.00021
I10 0.00046 0.00058 0.00020
I11 -0.02498 -0.03899 0.03561
I12 -0.00219 -0.00082 -0.00114
Au1 -0.00044 0.00015 -0.00233
Au2 0.00122 0.00109 -0.00013

I11 moved by -0.00559 -0.01392 0.00000; energy -143477.936903
Li1 -0.00059 -0.00059 -0.00096
Li2 0.00581 -0.01199 -0.00066
Ag1 0.00077 0.00009 0.00338
Ag2 0.00006 0.00030 -0.00022
In1 -0.00019 -0.00074 0.00191
In2 -0.02334 -0.01813 0.03447
I1 0.00018 0.00069 0.00063
I2 -0.00414 -0.00435 0.00158
I3 0.00020 -0.00080 0.00175
I4 -0.00140 0.00057 -0.00216
I5 0.00061 -0.00027 0.00051
I6 -0.00131 -0.00023 -0.00154
I7 -0.00015 -0.00139 -0.00289
I8 0.00031 -0.00041 0.00187
I9 -0.00138 -0.00317 -0.00027
I10 0.00037 0.00051 0.00060
I11 0.02538 0.03947 -0.03446
I12 -0.00205 -0.00076 -0.00086
Au1 -0.00029 0.00006 -0.00241
Au2 0.00114 0.00115 -0.00027

I11 moved by 0.00251 0.00104 0.01475; energy -143477.936856
Li1 -0.00045 -0.00079 -0.00168
Li2 -0.00140 0.00057 0.00229
Ag1 0.00063 0.00002 0.00220
Ag2 0.00013 0.00030 -0.00086
In1 -0.00074 -0.00181 -0.00111
In2 -0.02852 -0.01737 0.04560
I1 -0.00011 0.00078 0.00149
I2 -0.00078 -0.00038 -0.00007
I3 -0.00018 -0.00304 0.00481
I4 0.00128 0.00303 0.00215
I5 0.00084 0.00009 0.00184
I6 -0.00152 -0.00003 -0.00093
I7 -0.00037 0.00164 0.00409
I8 0.00038 -0.00042 0.00231
I9 -0.00023 -0.00026 0.00107
I10 0.00024 0.00052 0.00104
I11 0.03204 0.01655 -0.06031
I12 -0.00201 -0.00074 -0.00065
Au1 -0.00023 0.00012 -0.00277
Au2 0.00099 0.00121 -0.00055

I11 moved by -0.00251 -0.00104 -0.01475; energy -143477.936846
Li1 -0.00057 -0.00028 0.00026
Li2 -0.00032 -0.00053 -0.00214
Ag1 0.00157 0.00088 0.00390
Ag2 -0.00003 0.00032 0.00075
In1 -0.00143 0.00175 0.00371
In2 0.03025 0.01785 -0.04701
I1 0.00100 0.00038 -0.00058
I2 0.00072 0.00036 0.00063
I3 0.00133 0.00089 -0.00461
I4 -0.00013 -0.00229 -0.00380
I5 0.00045 0.00022 -0.00233
I6 -0.00109 -0.00045 -0.00212
I7 0.00148 -0.00244 -0.00467
I8 0.00024 -0.00040 0.00117
I9 0.00023 -0.00045 -0.00161
I10 0.00059 0.00057 -0.00025
I11 -0.03293 -0.01666 0.06186
I12 -0.00223 -0.00084 -0.00134
Au1 -0.00049 0.00009 -0.00197
Au2 0.00137 0.00102 0.00015

I12 moved by 0.01500 -0.00001 0.00000; energy -143477.936736
Li1 -0.00029 -0.00049 -0.00091
Li2 -0.00090 0.00007 -0.00012
Ag1 0.00106 -0.00409 0.01175
Ag2 0.00044 -0.00886 -0.00169
In1 -0.00098 -0.00003 0.00083
In2 -0.00003 0.00070 -0.00076
I1 0.00029 0.00052 0.00072
I2 0.00050 0.00024 0.00070
I3 0.00573 -0.00039 0.00328
I4 0.00047 0.00041 -0.00076
I5 0.00077 0.00015 -0.00011
I6 0.00370 0.00283 -0.00282
I7 0.00113 -0.00047 -0.00107
I8 0.00592 -0.00219 -0.00199
I9 0.00010 -0.00037 -0.00006
I10 0.01085 0.00045 0.00083
I11 0.00028 0.00026 0.00024
I12 -0.06653 -0.03346 0.01155
Au1 0.03695 0.04103 -0.02099
Au2 0.00054 0.00366 0.00136

I12 moved by -0.01500 0.00001 0.00000; energy -143477.936795
Li1 -0.00072 -0.00057 -0.00052
Li2 -0.00085 0.00003 0.00027
Ag1 0.00101 0.00488 -0.00551
Ag2 -0.00044 0.00929 0.00158
In1 -0.00119 -0.00001 0.00178
In2 0.00028 -0.00103 0.00061
I1 0.00061 0.00063 0.00020
I2 -0.00055 -0.00025 -0.00014
I3 -0.00457 -0.00179 -0.00286
I4 0.00063 0.00027 -0.00096
I5 0.00053 0.00018 -0.00045
I6 -0.00639 -0.00349 -0.00014
I7 0.00000 -0.00027 0.00055
I8 -0.00530 0.00134 0.00537
I9 -0.00008 -0.00033 -0.00047
I10 -0.01002 0.00092 -0.00018
I11 0.00036 0.00038 -0.00001
I12 0.06327 0.03415 -0.01445
Au1 -0.03842 -0.04293 0.01711
Au2 0.00184 -0.00141 -0.00176

I12 moved by 0.00559 0.01392 0.00000; energy -143477.936229
Li1 -0.00059 -0.00081 -0.00068
Li2 -0.00084 0.00008 0.00004
Ag1 -0.00551 0.00421 -0.00923
Ag2 -0.01047 0.01989 0.00445
In1 -0.00160 -0.00032 0.00141
In2 -0.00026 0.00055 -0.00059
I1 0.00092 0.00098 0.00005
I2 0.00028 0.00017 0.00049
I3 0.00259 -0.00134 0.00142
I4 0.00061 0.00030 -0.00087
I5 0.00071 0.00033 -0.00012
I6 0.00060 0.01179 -0.00369
I7 0.00064 -0.00026 -0.00173
I8 -0.00077 0.00097 0.00513
I9 0.00000 -0.00025 -0.00041
I10 0.00377 0.00811 -0.00203
I11 0.00032 0.00026 0.00021
I12 -0.05604 -0.12175 0.03879
Au1 0.06299 0.07394 -0.03572
Au2 0.00263 0.00315 0.00307

I12 moved by -0.00559 -0.01392 0.00000; energy -143477.936243
Li1 -0.00042 -0.00026 -0.00073
Li2 -0.00091 0.00003 0.00011
Ag1 0.00780 -0.00319 0.01540
Ag2 0.01111 -0.02000 -0.00474
In1 -0.00059 0.00027 0.00120
In2 0.00051 -0.00087 0.00045
I1 -0.00002 0.00018 0.00086
I2 -0.00034 -0.00017 0.00006
I3 -0.00145 -0.00090 -0.00110
I4 0.00049 0.00038 -0.00084
I5 0.00059 -0.00001 -0.00044
I6 -0.00350 -0.01236 0.00089
I7 0.00048 -0.00048 0.00123
I8 0.00138 -0.00177 -0.00168
I9 0.00001 -0.00045 -0.00013
I10 -0.00271 -0.00695 0.00272
I11 0.00031 0.00039 0.00002
I12 0.05535 0.12560 -0.04320
Au1 -0.06780 -0.07845 0.03345
Au2 -0.00031 -0.00098 -0.00353

I12 moved by 0.00251 0.00104 0.01475; energy -143477.936951
Li1 -0.00063 -0.00097 -0.00094
Li2 -0.00089 0.00001 -0.00060
Ag1 0.00940 -0.01034 0.02058
Ag2 -0.00099 0.00139 -0.00178
In1 -0.00091 -0.00014 0.00003
In2 0.00036 0.00081 -0.00199
I1 -0.00014 0.00013 0.00320
I2 0.00070 0.00044 0.00107
I3 0.00590 0.00108 0.00721
I4 0.00030 0.00046 -0.00051
I5 0.00074 0.00035 0.00011
I6 -0.00185 -0.00180 -0.00115
I7 0.00066 -0.00155 0.00212
I8 -0.00152 0.00115 0.00521
I9 0.00043 -0.00050 0.00062
I10 0.00222 -0.00171 0.00118
I11 0.00008 0.00026 0.00053
I12 -0.00293 0.02366 -0.04068
Au1 -0.01251 -0.01531 0.00480
Au2 0.00157 0.00257 0.00099

I12 moved by -0.00251 -0.00104 -0.01475; energy -143477.936997
Li1 -0.00039 -0.00009 -0.00047
Li2 -0.00086 0.00010 0.00075
Ag1 -0.00670 0.01045 -0.01357
Ag2 0.00104 -0.00066 0.00174
In1 -0.00128 0.00010 0.00258
In2 -0.00010 -0.00113 0.00185
I1 0.00105 0.00105 -0.00240
I2 -0.00075 -0.00044 -0.00051
I3 -0.00460 -0.00322 -0.00675
I4 0.00080 0.00022 -0.00121
I5 0.00056 -0.00003 -0.00067
I6 -0.00077 0.00135 -0.00189
I7 0.00045 0.00078 -0.00256
I8 0.00214 -0.00199 -0.00175
I9 -0.00042 -0.00020 -0.00116
I10 -0.00141 0.00284 -0.00038
I11 0.00057 0.00039 -0.00031
I12 -0.00211 -0.02492 0.03802
Au1 0.01200 0.01575 -0.00994
Au2 0.00079 -0.00035 -0.00137

Au1 moved by 0.01500 -0.00001 0.00000; energy -143477.936460
Li1 -0.00057 -0.00055 -0.00077
Li2 -0.00094 0.00004 -0.00019
Ag1 0.00954 0.00020 0.01064
Ag2 0.01162 -0.00627 -0.00470
In1 -0.00106 -0.00001 0.00076
In2 0.00029 0.00006 -0.00043
I1 0.00029 0.00050 0.00069
I2 -0.00006 -0.00020 0.00055
I3 -0.00040 -0.00316 -0.00089
I4 0.00047 0.00035 -0.00066
I5 0.00067 0.00020 -0.00009
I6 0.04884 0.04353 -0.02921
I7 0.00019 -0.00096 0.00121
I8 -0.00002 -0.00110 0.00478
I9 0.00011 -0.00036 -0.00004
I10 0.00000 -0.00080 -0.00016
I11 0.00022 0.00028 0.00027
I12 0.03598 0.05555 -0.02422
Au1 -0.10549 -0.08804 0.04325
Au2 0.00030 0.00075 -0.00080

Au1 moved by -0.01500 0.00001 0.00000; energy -143477.936473
Li1 -0.00045 -0.00052 -0.00065
Li2 -0.00081 0.00006 0.00034
Ag1 -0.00669 0.00090 -0.00409
Ag2 -0.01063 0.00665 0.00410
In1 -0.00112 -0.00003 0.00183
In2 -0.00004 -0.00039 0.00027
I1 0.00061 0.00066 0.00021
I2 0.00000 0.00019 0.00001
I3 0.00154 0.00096 0.00123
I4 0.00063 0.00033 -0.00105
I5 0.00063 0.00013 -0.00047
I6 -0.05324 -0.04657 0.02771
I7 0.00094 0.00021 -0.00174
I8 0.00066 0.00030 -0.00132
I9 -0.00010 -0.00034 -0.00048
I10 0.00083 0.00194 0.00096
I11 0.00041 0.00036 -0.00004
I12 -0.03941 -0.05491 0.02133
Au1 0.10419 0.08856 -0.04859
Au2 0.00206 0.00149 0.00043

Au1 moved by 0.00559 0.01392 0.00000; energy -143477.935949
Li1 -0.00056 -0.00045 -0.00083
Li2 -0.00092 0.00001 -0.00012
Ag1 0.00774 -0.00182 0.00915
Ag2 0.00525 -0.00477 -0.00027
In1 -0.00094 0.00008 0.00082
In2 0.00078 -0.00069 0.00031
I1 0.00021 0.00042 0.00060
I2 -0.00012 -0.00019 0.00031
I3 -0.00066 -0.00129 -0.00013
I4 0.00046 0.00036 -0.00069
I5 0.00067 0.00012 -0.00020
I6 0.05754 0.06174 -0.03812
I7 -0.00024 -0.00047 0.00080
I8 0.00058 -0.00128 0.00352
I9 0.00010 -0.00039 -0.00006
I10 -0.00247 0.00081 0.00090
I11 0.00017 0.00040 0.00020
I12 0.05304 0.08278 -0.03632
Au1 -0.12173 -0.13866 0.05635
Au2 0.00109 0.00329 0.00376

Au1 moved by -0.00559 -0.01392 0.00000; energy -143477.935959
Li1 -0.00045 -0.00061 -0.00058
Li2 -0.00083 0.00009 0.00026
Ag1 -0.00533 0.00272 -0.00292
Ag2 -0.00523 0.00542 0.00021
In1 -0.00124 -0.00013 0.00177
In2 -0.00053 0.00036 -0.00047
I1 0.00069 0.00074 0.00031
I2 0.00006 0.00018 0.00025
I3 0.00180 -0.00093 0.00047
I4 0.00064 0.00032 -0.00102
I5 0.00063 0.00020 -0.00035
I6 -0.06413 -0.06530 0.03759
I7 0.00137 -0.00027 -0.00132
I8 0.00007 0.00049 -0.00006
I9 -0.00008 -0.00032 -0.00047
I10 0.00334 0.00033 -0.00012
I11 0.00047 0.00024 0.00003
I12 -0.05317 -0.07950 0.03186
Au1 0.12063 0.13709 -0.06103
Au2 0.00131 -0.00115 -0.00441

Au1 moved by 0.00251 0.00104 0.01475; energy -143477.936984
Li1 -0.00049 -0.00024 -0.00039
Li2 -0.00095 0.00015 0.00042
Ag1 0.00408 0.00182 0.00548
Ag2 -0.00405 0.00149 -0.00025
In1 -0.00085 0.00021 0.00214
In2 0.00006 0.00039 0.00113
I1 0.00045 0.00044 0.00019
I2 -0.00014 -0.00037 0.00036
I3 -0.00003 -0.00084 -0.00006
I4 0.00065 0.00027 -0.00108
I5 0.00051 -0.00004 -0.00073
I6 -0.01380 -0.01493 0.00920
I7 0.00107 -0.00107 0.00272
I8 0.00327 -0.00186 0.00555
I9 -0.00019 -0.00036 -0.00061
I10 -0.00128 0.00336 0.00110
I11 0.00052 0.00027 -0.00029
I12 -0.01167 -0.01618 0.00608
Au1 0.02102 0.02173 -0.03892
Au2 0.00181 0.00575 0.00794

Au1 moved by -0.00251 -0.00104 -0.01475; energy -143477.937052
Li1 -0.00052 -0.00083 -0.00101
Li2 -0.00081 -0.00005 -0.00028
Ag1 -0.00158 -0.00082 0.00070
Ag2 0.00420 -0.00084 0.00021
In1 -0.00133 -0.00026 0.00046
In2 0.00018 -0.00071 -0.00129
I1 0.00045 0.00072 0.00072
I2 0.00008 0.00036 0.00020
I3 0.00118 -0.00138 0.00040
I4 0.00045 0.00041 -0.00063
I5 0.00078 0.00036 0.00018
I6 0.01107 0.01444 -0.01246
I7 0.00008 0.00031 -0.00319
I8 -0.00269 0.00109 -0.00217
I9 0.00021 -0.00034 0.00008
I10 0.00216 -0.00226 -0.00030
I11 0.00011 0.00037 0.00052
I12 0.00737 0.01444 -0.00770
Au1 -0.02196 -0.02095 0.03484
Au2 0.00056 -0.00409 -0.00927

Au2 moved by 0.01500 -0.00001 0.00000; energy -143477.936401
Li1 0.00093 0.00071 -0.00157
Li2 -0.00095 0.00004 0.00033
Ag1 0.00104 0.00060 0.00328
Ag2 0.00564 0.00498 0.00098
In1 -0.00123 -0.00063 0.00185
In2 0.00018 -0.00018 0.00040
I1 0.00012 0.00146 0.00033
I2 -0.00011 -0.00002 0.00010
I3 0.00040 -0.00102 0.00003
I4 0.00062 0.00050 -0.00116
I5 0.00067 0.00061 -0.00051
I6 -0.00199 0.00075 -0.00417
I7 0.00058 -0.00038 -0.00044
I8 0.05856 -0.04640 0.03099
I9 -0.00007 -0.00027 -0.00042
I10 0.05384 -0.05975 0.01615
I11 0.00040 0.00033 -0.00010
I12 -0.00278 0.00103 -0.00062
Au1 -0.00125 0.00034 -0.00160
Au2 -0.11461 0.09727 -0.04388

Au2 moved by -0.01500 0.00001 0.00000; energy -143477.936364
Li1 -0.00193 -0.00177 0.00014
Li2 -0.00081 0.00006 -0.00017
Ag1 0.00115 0.00031 0.00282
Ag2 -0.00508 -0.00423 -0.00084
In1 -0.00095 0.00058 0.00078
In2 0.00008 -0.00016 -0.00053
I1 0.00077 -0.00029 0.00057
I2 0.00004 0.00001 0.00045
I3 0.00076 -0.00119 0.00030
I4 0.00048 0.00018 -0.00056
I5 0.00062 -0.00028 -0.00005
I6 -0.00059 -0.00124 0.00112
I7 0.00055 -0.00036 -0.00007
I8 -0.06032 0.04838 -0.02931
I9 0.00008 -0.00043 -0.00012
I10 -0.05130 0.05786 -0.01449
I11 0.00024 0.00031 0.00032
I12 -0.00147 -0.00267 -0.00137
Au1 0.00051 -0.00012 -0.00313
Au2 0.11717 -0.09495 0.04417

Au2 moved by 0.00559 0.01392 0.00000; energy -143477.936957
Li1 -0.00088 -0.00231 0.00033
Li2 -0.00089 0.00001 0.00009
Ag1 0.00112 0.00066 0.00294
Ag2 0.00017 -0.00034 0.00045
In1 -0.00155 -0.00081 0.00188
In2 0.00005 -0.00010 -0.00012
I1 0.00095 0.00129 0.00052
I2 0.00000 0.00001 0.00030
I3 0.00069 -0.00114 0.00017
I4 0.00065 0.00035 -0.00103
I5 0.00099 0.00079 -0.00024
I6 -0.00179 -0.00056 -0.00180
I7 0.00059 -0.00041 -0.00030
I8 -0.02106 0.02582 -0.01320
I9 0.00009 -0.00024 -0.00026
I10 -0.02512 0.03579 -0.01187
I11 0.00031 0.00031 0.00013
I12 0.00000 0.00101 0.00005
Au1 -0.00104 0.00258 0.00255
Au2 0.04672 -0.06272 0.01940

Au2 moved by -0.00559 -0.01392 0.00000; energy -143477.936911
Li1 -0.00013 0.00125 -0.00174
Li2 -0.00086 0.00009 0.00007
Ag1 0.00108 0.00024 0.00317
Ag2 0.00003 0.00089 -0.00054
In1 -0.00063 0.00077 0.00073
In2 0.00021 -0.00023 -0.00001
I1 -0.00008 -0.00013 0.00037
I2 -0.00006 -0.00002 0.00025
I3 0.00047 -0.00107 0.00016
I4 0.00045 0.00033 -0.00069
I5 0.00030 -0.00046 -0.00031
I6 -0.00080 0.00007 -0.00127
I7 0.00054 -0.00033 -0.00021
I8 0.02126 -0.02688 0.01651
I9 -0.00008 -0.00046 -0.00027
I10 0.02694 -0.03514 0.01295
I11 0.00033 0.00034 0.00009
I12 -0.00421 -0.00260 -0.00203
Au1 0.00030 -0.00230 -0.00708
Au2 -0.04505 0.06564 -0.02016

Au2 moved by 0.00251 0.00104 0.01475; energy -143477.936886
Li1 0.00000 0.00050 -0.00158
Li2 -0.00084 0.00016 0.00048
Ag1 0.00111 0.00087 0.00334
Ag2 0.00409 0.00227 0.00000
In1 -0.00073 0.00066 0.00228
In2 -0.00009 0.00007 0.00085
I1 0.00031 0.00131 0.00068
I2 -0.00015 -0.00008 0.00000
I3 0.00055 -0.00115 -0.00024
I4 0.00056 0.00017 -0.00088
I5 -0.00002 -0.00016 0.00066
I6 -0.00413 -0.00164 0.00146
I7 0.00078 -0.00056 -0.00077
I8 0.03147 -0.02835 0.02124
I9 -0.00022 -0.00040 -0.00067
I10 0.02284 -0.02908 0.01058
I11 0.00056 0.00031 -0.00030
I12 -0.00050 0.00247 -0.00015
Au1 -0.00117 0.00519 0.00696
Au2 -0.05443 0.04743 -0.04395

Au2 moved by -0.00251 -0.00104 -0.01475; energy -143477.936885
Li1 -0.00100 -0.00155 0.00019
Li2 -0.00091 -0.00006 -0.00032
Ag1 0.00108 0.00004 0.00276
Ag2 -0.00375 -0.00161 -0.00008
In1 -0.00145 -0.00073 0.00036
In2 0.00035 -0.00040 -0.00098
I1 0.00057 -0.00014 0.00021
I2 0.00009 0.00007 0.00055
I3 0.00061 -0.00105 0.00056
I4 0.00054 0.00051 -0.00084
I5 0.00133 0.00050 -0.00124
I6 0.00149 0.00111 -0.00447
I7 0.00035 -0.00018 0.00024
I8 -0.03185 0.02841 -0.01786
I9 0.00023 -0.00030 0.00013
I10 -0.02187 0.02986 -0.01026
I11 0.00008 0.00034 0.00052
I12 -0.00371 -0.00407 -0.00185
Au1 0.00038 -0.00440 -0.01075
Au2 0.05742 -0.04635 0.04311
```

The force constants are Φ(iα, jβ) = −ΔF(jβ)/Δu(iα), with the forces at rest taken off. In the first cell the force on Li1 changes by -0.02069 eV/Å along its shift, so its spring that way is 0.02069/0.015 = 1.380 eV/Å² from this one sense. The two senses are averaged, and symmetry supplies the other atoms.

An exact Φ is symmetric, and each row sums to zero over the atoms, since moving the whole crystal costs nothing. The raw one is asymmetric by 0.00029 eV/Å² in root mean square and 0.0034 at most, and its sums miss zero by up to 9.3e-05. Both faults were taken out. That repair, weighted by the masses and applied to a mode's eigenvector, measures the mode's noise, which is taken as no less than the root-mean-square asymmetry divided by the mode's mean mass, weighted by the squared displacements. For the lowest mode its size is 2.77e-06 eV/Å²/amu, which is worth 521.47 × √2.77e-06 = 0.9 cm⁻¹. A mode whose frequency is under its own noise can't be told from zero.

Each site's own block of Φ gives the springs that hold it when all other atoms stand still, and the frequencies at which it would rattle alone:

| Site | Atoms | Principal springs (eV/Å²) | Lone frequencies (cm⁻¹) |
| --- | --- | --- | --- |
| Li1 | 1 | 1.36 1.94 2.23 | 231 276 296 |
| Li2 | 1 | 1.79 2.01 2.42 | 265 281 308 |
| Ag1 | 1 | 1.75 2.16 3.29 | 66 74 91 |
| Ag2 | 1 | 1.55 1.98 3.38 | 62 71 92 |
| In1 | 1 | 7.20 8.22 9.57 | 131 140 151 |
| In2 | 1 | 7.05 7.97 9.65 | 129 137 151 |
| I1 | 1 | 0.90 2.28 7.38 | 44 70 126 |
| I2 | 1 | 0.80 2.46 7.16 | 41 73 124 |
| I3 | 1 | 0.84 2.50 7.46 | 42 73 126 |
| I4 | 1 | 0.91 2.48 7.14 | 44 73 124 |
| I5 | 1 | 0.81 2.25 7.32 | 42 69 125 |
| I6 | 1 | 1.94 3.77 8.99 | 64 90 139 |
| I7 | 1 | 1.01 3.58 7.06 | 46 88 123 |
| I8 | 1 | 1.95 2.85 9.38 | 65 78 142 |
| I9 | 1 | 0.84 2.38 7.23 | 43 71 124 |
| I10 | 1 | 1.84 3.24 10.04 | 63 83 147 |
| I11 | 1 | 0.92 2.29 7.27 | 44 70 125 |
| I12 | 1 | 1.89 3.32 10.10 | 64 84 147 |
| Au1 | 1 | 1.30 1.71 14.75 | 42 49 143 |
| Au2 | 1 | 0.99 1.46 15.09 | 37 45 144 |

#### The modes

Dividing Φ by the square roots of the two masses gives the dynamical matrix, whose eigenvalues are the squared frequencies. Three are the crystal's rigid translations, which leaves 57 optical modes. The matrix was first split by the point group's representations, so that each mode has a label however close two frequencies lie. By symmetry the optical modes are 57A, allowed in both Raman and infrared spectra.

For the highest mode the eigenvalue is 0.3659 eV/Å²/amu, and 521.47 × √0.3659 = 315.5 cm⁻¹. These are transverse frequencies, without the field of a long polar wave. The number of atoms that take part is the inverse of the sum of the squares of their shares of the kinetic energy.

| Mode | cm⁻¹ | THz | Symmetry | Allowed in | Atoms taking part | Kinetic energy and motion |
| --- | --- | --- | --- | --- | --- | --- |
| 1 | 16.4 | 0.49 | A | Raman and infrared | 14.2 | I 62%, Au 20% |
| 2 | 19.1 | 0.57 | A | Raman and infrared | 12.7 | I 69%, In 15% |
| 3 | 21.9 | 0.66 | A | Raman and infrared | 14.5 | I 61%, Au 19% |
| 4 | 23.4 | 0.70 | A | Raman and infrared | 14.1 | I 60%, Ag 18% |
| 5 | 28.1 | 0.84 | A | Raman and infrared | 10.4 | I 50%, Au 34% |
| 6 | 29.2 | 0.88 | A | Raman and infrared | 11.1 | I 56%, Au 31% |
| 7 | 29.9 | 0.90 | A | Raman and infrared | 10.2 | I 79% |
| 8 | 31.5 | 0.94 | A | Raman and infrared | 11.5 | I 61%, Ag 21% |
| 9 | 32.6 | 0.98 | A | Raman and infrared | 12.2 | I 75% |
| 10 | 34.2 | 1.03 | A | Raman and infrared | 9.6 | I 78% |
| 11 | 36.9 | 1.11 | A | Raman and infrared | 9.2 | I 51%, Ag 30%, Au 17% |
| 12 | 37.7 | 1.13 | A | Raman and infrared | 8.3 | I 47%, Au 40% |
| 13 | 38.8 | 1.16 | A | Raman and infrared | 9.2 | I 67%, Au 19% |
| 14 | 40.1 | 1.20 | A | Raman and infrared | 8.5 | I 84% |
| 15 | 42.8 | 1.28 | A | Raman and infrared | 12.2 | I 63%, Au 15% |
| 16 | 44.4 | 1.33 | A | Raman and infrared | 8.6 | I 56%, Au 22%, Ag 20% |
| 17 | 46.3 | 1.39 | A | Raman and infrared | 10.7 | I 81% |
| 18 | 47.3 | 1.42 | A | Raman and infrared | 10.9 | I 74% |
| 19 | 48.5 | 1.45 | A | Raman and infrared | 11.2 | I 64%, Au 18% |
| 20 | 50.6 | 1.52 | A | Raman and infrared | 10.7 | I 85% |
| 21 | 51.5 | 1.54 | A | Raman and infrared | 12.0 | I 63%, Au 17% |
| 22 | 52.8 | 1.58 | A | Raman and infrared | 10.3 | I 71%, In 22% |
| 23 | 54.5 | 1.63 | A | Raman and infrared | 12.9 | I 75% |
| 24 | 56.3 | 1.69 | A | Raman and infrared | 8.7 | I 50%, Au 38% |
| 25 | 56.8 | 1.70 | A | Raman and infrared | 10.8 | I 63%, Au 19% |
| 26 | 58.3 | 1.75 | A | Raman and infrared | 9.9 | I 58%, Au 26% |
| 27 | 58.7 | 1.76 | A | Raman and infrared | 10.9 | I 80% |
| 28 | 58.7 | 1.76 | A | Raman and infrared | 9.3 | I 86% |
| 29 | 61.4 | 1.84 | A | Raman and infrared | 8.2 | I 81% |
| 30 | 72.5 | 2.17 | A | Raman and infrared | 9.8 | I 83%, Ag 16% |
| 31 | 73.3 | 2.20 | A | Raman and infrared | 5.6 | I 89% |
| 32 | 77.7 | 2.33 | A | Raman and infrared | 7.7 | I 91% |
| 33 | 78.8 | 2.36 | A | Raman and infrared | 5.2 | I 53%, Ag 41% |
| 34 | 89.8 | 2.69 | A | Raman and infrared | 3.7 | I 77%, Ag 22% |
| 35 | 90.0 | 2.70 | A | Raman and infrared | 5.5 | I 69%, Ag 28% |
| 36 | 93.6 | 2.81 | A | Raman and infrared | 3.9 | I 69%, Ag 30% |
| 37 | 109.7 | 3.29 | A | Raman and infrared | 5.0 | I 52%, Ag 47% |
| 38 | 110.7 | 3.32 | A | Raman and infrared | 2.8 | I 59%, Ag 41% |
| 39 | 119.4 | 3.58 | A | Raman and infrared | 4.5 | I 52%, Ag 47% |
| 40 | 131.6 | 3.95 | A | Raman and infrared | 7.8 | I 100% |
| 41 | 132.8 | 3.98 | A | Raman and infrared | 7.8 | I 100% |
| 42 | 150.3 | 4.51 | A | Raman and infrared | 3.9 | I 93%; stretches Au–I |
| 43 | 151.6 | 4.54 | A | Raman and infrared | 3.9 | I 96%; stretches Au–I |
| 44 | 169.5 | 5.08 | A | Raman and infrared | 5.5 | In 53%, I 46%; stretches In–I |
| 45 | 171.6 | 5.14 | A | Raman and infrared | 5.6 | In 53%, I 47%; stretches In–I |
| 46 | 175.1 | 5.25 | A | Raman and infrared | 5.2 | In 55%, I 44%; stretches In–I |
| 47 | 182.1 | 5.46 | A | Raman and infrared | 4.9 | In 57%, I 43%; stretches In–I |
| 48 | 187.4 | 5.62 | A | Raman and infrared | 2.7 | In 59%, I 40%; stretches In–I |
| 49 | 189.5 | 5.68 | A | Raman and infrared | 2.7 | In 60%, I 39%; stretches In–I |
| 50 | 195.9 | 5.87 | A | Raman and infrared | 5.2 | Au 51%, I 47%; stretches Au–I |
| 51 | 196.8 | 5.90 | A | Raman and infrared | 5.3 | Au 50%, I 47%; stretches Au–I |
| 52 | 237.5 | 7.12 | A | Raman and infrared | 1.2 | Li 93% |
| 53 | 270.3 | 8.10 | A | Raman and infrared | 1.1 | Li 95% |
| 54 | 277.5 | 8.32 | A | Raman and infrared | 1.9 | Li 96% |
| 55 | 288.5 | 8.65 | A | Raman and infrared | 1.8 | Li 97% |
| 56 | 301.4 | 9.04 | A | Raman and infrared | 1.1 | Li 96% |
| 57 | 315.5 | 9.46 | A | Raman and infrared | 1.2 | Li 95% |

The eigenvectors of the lowest and highest modes follow, weighted by mass and of unit length, with one partner of any degenerate set:

| Atom | 16 cm⁻¹ (A) | 19 cm⁻¹ (A) | 22 cm⁻¹ (A) | 301 cm⁻¹ (A) | 315 cm⁻¹ (A) |
| --- | --- | --- | --- | --- | --- |
| Li1 | 0.031 0.011 0.000 | 0.017 -0.063 0.006 | -0.001 -0.002 -0.009 | 0.143 -0.918 0.264 | -0.028 0.147 -0.009 |
| Li2 | 0.005 -0.071 0.008 | -0.012 0.008 -0.001 | -0.051 0.007 -0.006 | -0.032 0.120 -0.091 | -0.026 0.825 -0.497 |
| Ag1 | -0.085 0.153 0.017 | 0.121 0.237 -0.042 | -0.070 -0.082 0.122 | 0.001 0.001 -0.001 | 0.002 0.003 0.001 |
| Ag2 | -0.046 0.235 -0.010 | -0.127 -0.070 0.032 | 0.295 0.078 -0.028 | -0.009 -0.011 0.009 | 0.001 0.001 0.001 |
| In1 | 0.047 -0.239 0.014 | 0.005 -0.254 -0.003 | -0.155 -0.058 -0.006 | -0.040 -0.053 0.038 | -0.027 0.068 -0.035 |
| In2 | 0.001 -0.174 0.023 | 0.014 0.293 -0.024 | -0.202 0.019 0.021 | 0.007 0.011 -0.010 | 0.034 0.061 -0.031 |
| I1 | -0.026 -0.084 0.026 | -0.023 -0.321 -0.043 | -0.067 -0.082 0.039 | -0.034 0.108 -0.009 | 0.010 -0.024 0.000 |
| I2 | 0.071 -0.234 0.035 | 0.011 0.283 0.057 | -0.277 0.062 0.036 | 0.008 -0.012 0.015 | 0.034 -0.065 0.071 |
| I3 | 0.030 0.023 0.078 | 0.009 0.325 -0.016 | -0.118 0.003 -0.033 | 0.001 -0.002 0.002 | -0.005 -0.007 -0.001 |
| I4 | 0.006 -0.286 0.034 | 0.008 -0.239 -0.078 | -0.219 -0.076 -0.083 | 0.001 -0.008 0.003 | -0.033 -0.063 0.069 |
| I5 | 0.036 -0.219 -0.049 | 0.027 -0.300 0.057 | -0.109 -0.087 -0.019 | -0.030 0.061 -0.059 | 0.007 -0.011 0.013 |
| I6 | -0.013 0.208 -0.043 | -0.037 0.118 0.031 | 0.172 0.115 0.029 | 0.000 0.001 -0.001 | 0.000 0.001 -0.001 |
| I7 | -0.002 -0.163 -0.048 | 0.029 0.328 -0.066 | -0.176 0.022 0.083 | -0.001 0.000 0.002 | -0.004 -0.004 0.006 |
| I8 | -0.040 0.166 -0.023 | -0.044 -0.208 0.033 | 0.222 -0.070 -0.118 | 0.025 0.095 0.003 | -0.004 -0.014 -0.003 |
| I9 | 0.058 -0.318 -0.024 | 0.053 -0.074 0.036 | -0.242 0.001 0.075 | 0.001 -0.002 0.000 | -0.021 -0.082 0.012 |
| I10 | -0.006 0.224 -0.008 | 0.008 -0.133 0.043 | 0.238 0.046 0.104 | 0.018 0.045 -0.048 | -0.001 -0.005 0.002 |
| I11 | 0.018 -0.290 -0.010 | 0.027 0.137 -0.081 | -0.277 0.007 -0.029 | 0.003 -0.015 0.004 | 0.023 -0.083 0.014 |
| I12 | -0.006 0.251 0.028 | 0.010 0.021 -0.059 | 0.242 0.012 -0.063 | 0.000 -0.004 -0.002 | -0.001 0.001 -0.002 |
| Au1 | -0.054 0.326 -0.018 | -0.039 0.107 0.000 | 0.276 0.043 -0.062 | 0.000 0.001 0.001 | -0.001 -0.001 0.001 |
| Au2 | 0.008 0.294 -0.014 | -0.034 -0.199 0.096 | 0.330 0.028 -0.034 | 0.018 -0.026 0.012 | -0.001 0.003 -0.001 |

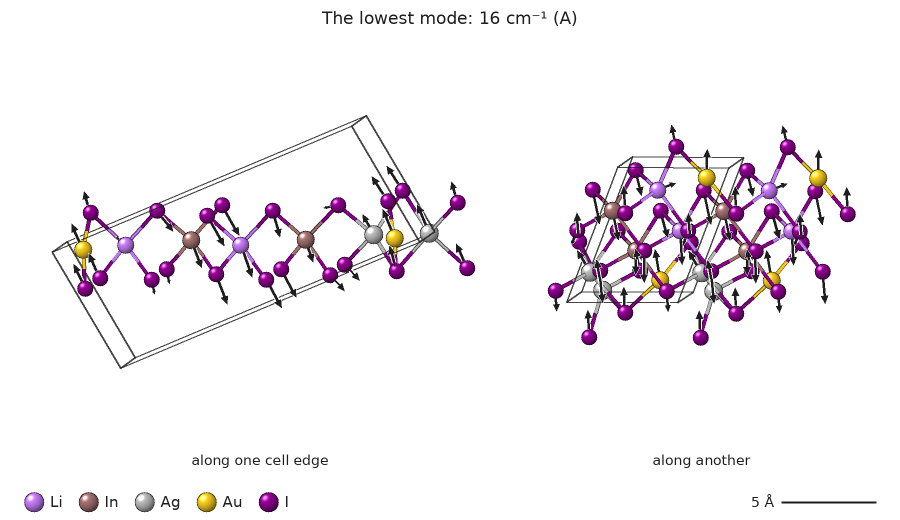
The lowest mode of ordering S9 (P1), at 16 cm⁻¹ (A). Its kinetic energy and motion: I 62%, Au 20%. The arrows give the atoms' displacements, much enlarged and seen along two edges of the cell. Those under 15% of the largest are left out.

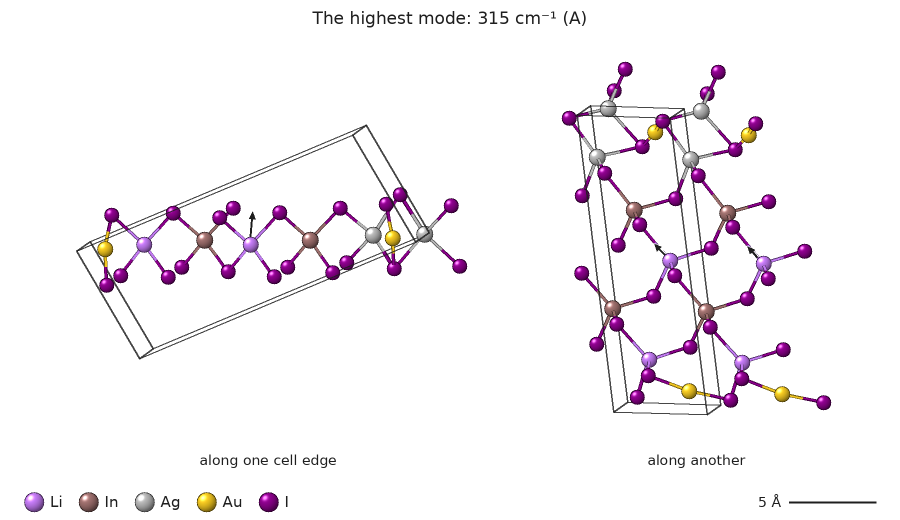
The highest mode of ordering S9 (P1), at 315 cm⁻¹ (A). Its kinetic energy and motion: Li 95%. The arrows give the atoms' displacements, much enlarged and seen along two edges of the cell. Those under 15% of the largest are left out.

#### Convergence and error bars

To test the settings, a mode was frozen in, by 0.03 Å for the atom that moves most, in both senses. The table has its normal coordinate Q in Å √amu, and the returned forces projected on it, in eV/(Å √amu). The frequency is 521.47 times the root of (F₋ − F₊)/2Q.

| Mode | k-mesh | Cutoff (eV) | Q | F₊ | F₋ | cm⁻¹ |
| --- | --- | --- | --- | --- | --- | --- |
| 175 cm⁻¹ (A) | 4×3×2 | 500 | 0.54486 | -0.062197 | 0.060803 | 175.20 |
| 175 cm⁻¹ (A) | 6×5×2 | 500 | 0.54486 | -0.062207 | 0.060796 | 175.20 |
| 175 cm⁻¹ (A) | 4×3×2 | 650 | 0.54486 | -0.062194 | 0.060796 | 175.19 |
| 315 cm⁻¹ (A) | 4×3×2 | 500 | 0.08201 | -0.030044 | 0.029961 | 315.42 |
| 315 cm⁻¹ (A) | 6×5×2 | 500 | 0.08201 | -0.030056 | 0.029947 | 315.41 |
| 315 cm⁻¹ (A) | 4×3×2 | 650 | 0.08201 | -0.030029 | 0.029943 | 315.33 |

So the mode at 175 cm⁻¹ (A) moves by 0.00 for the finer mesh, 0.01 for the higher cutoff, 0.09 for freezing the mode in place of single atoms and 0.01 for the noise in the force constants, which add in quadrature to ±0.1 cm⁻¹.

So the mode at 315 cm⁻¹ (A) moves by 0.01 for the finer mesh, 0.09 for the higher cutoff, 0.04 for freezing the mode in place of single atoms and 0.02 for the noise in the force constants, which add in quadrature to ±0.1 cm⁻¹.

The error bars are numerical, and rounded up. They leave out the functional's own error, which is usually the larger, and all effects of temperature.

#### Against the learned potential

The search for structures calculated the same modes in its learned interatomic potential, which is neither PET-MAD nor PET-OMat, and returned the frequencies in the last column.

| Place | DFT (cm⁻¹) | Potential (cm⁻¹) |
| --- | --- | --- |
| 1 | 16 | 16 |
| 2 | 19 | 17 |
| 3 | 22 | 20 |
| 4 | 23 | 23 |
| 5 | 28 | 28 |
| 6 | 29 | 28 |
| 7 | 30 | 29 |
| 8 | 32 | 31 |
| 9 | 33 | 32 |
| 10 | 34 | 34 |
| 11 | 37 | 36 |
| 12 | 38 | 36 |
| 13 | 39 | 37 |
| 14 | 40 | 38 |
| 15 | 43 | 41 |
| 16 | 44 | 43 |
| 17 | 46 | 44 |
| 18 | 47 | 46 |
| 19 | 48 | 48 |
| 20 | 51 | 49 |
| 21 | 51 | 49 |
| 22 | 53 | 52 |
| 23 | 55 | 53 |
| 24 | 56 | 54 |
| 25 | 57 | 55 |
| 26 | 58 | 59 |
| 27 | 59 | 59 |
| 28 | 59 | 59 |
| 29 | 61 | 63 |
| 30 | 72 | 74 |
| 31 | 73 | 78 |
| 32 | 78 | 79 |
| 33 | 79 | 82 |
| 34 | 90 | 93 |
| 35 | 90 | 94 |
| 36 | 94 | 95 |
| 37 | 110 | 112 |
| 38 | 111 | 115 |
| 39 | 119 | 123 |
| 40 | 132 | 135 |
| 41 | 133 | 137 |
| 42 | 150 | 155 |
| 43 | 152 | 156 |
| 44 | 169 | 177 |
| 45 | 172 | 179 |
| 46 | 175 | 180 |
| 47 | 182 | 187 |
| 48 | 187 | 193 |
| 49 | 189 | 195 |
| 50 | 196 | 205 |
| 51 | 197 | 206 |
| 52 | 237 | 247 |
| 53 | 270 | 279 |
| 54 | 278 | 280 |
| 55 | 289 | 291 |
| 56 | 301 | 304 |
| 57 | 315 | 319 |

Paired in order of frequency, the learned potential's 57 optical modes differ from DFT's by 4 cm⁻¹ in root mean square, and by 9 at most. Above 100 cm⁻¹ the potential is 3.0% higher at the median. Its lowest is 16 cm⁻¹ and its highest 319. Each method is on its own relaxed cell.

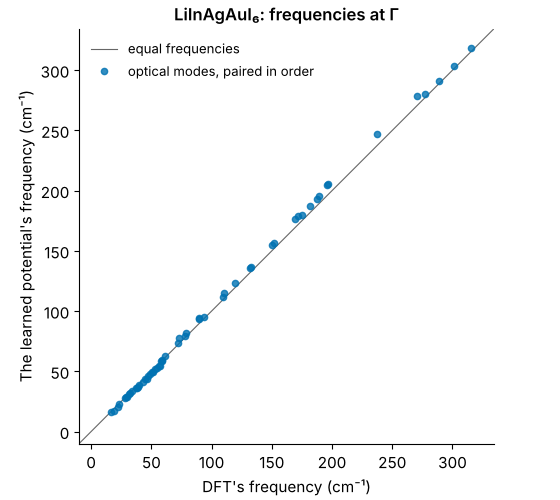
The optical frequencies at Γ of ordering S9 (P1), in the learned potential against DFT, paired in order of frequency and not by symmetry. An imaginary frequency is drawn as negative.

```
Our DFT code, r²SCAN+rVV10, a relaxation of the cell and the atoms: 20 atoms (P1 at rest), 4×3×2 k-points, 500 eV, 4.2 min on 16 CPU threads (Intel(R) Xeon(R) Processor @ 2.30GHz)
Our DFT code, r²SCAN+rVV10, the forces and stress at rest: 20 atoms (P1 at rest), 4×3×2 k-points, 500 eV, 57 s on 16 CPU threads (Intel(R) Xeon(R) Processor @ 2.30GHz)
Our DFT code, r²SCAN+rVV10, the forces of a displaced cell: 20 atoms (P1 at rest), 4×3×2 k-points, 500 eV, 57 s (median of 98 runs) on 16 CPU threads (Intel(R) Xeon(R) Processor @ 2.30GHz)
Our DFT code, r²SCAN+rVV10, the forces of a displaced cell: 20 atoms (P1 at rest), 4×3×2 k-points, 500 eV, 130 s (median of 3 runs) on 16 CPU threads (Intel(R) Xeon(R) Processor @ 2.50GHz)
Our DFT code, r²SCAN+rVV10, the forces of a displaced cell: 20 atoms (P1 at rest), 4×3×2 k-points, 500 eV, 50 s (median of 19 runs) on 16 CPU threads (Intel(R) Xeon(R) Processor)
Our DFT code, r²SCAN+rVV10, the forces of a frozen mode: 20 atoms (P1 at rest), 4×3×2 k-points, 500 eV, 51 s (median of 3 runs) on 16 CPU threads (Intel(R) Xeon(R) Processor @ 2.30GHz)
Our DFT code, r²SCAN+rVV10, the forces of a frozen mode: 20 atoms (P1 at rest), 4×3×2 k-points, 500 eV, 52 s on 16 CPU threads (Intel(R) Xeon(R) Processor)
Our DFT code, r²SCAN+rVV10, the forces of a frozen mode: 20 atoms (P1 at rest), 6×5×2 k-points, 500 eV, 94 s (median of 3 runs) on 16 CPU threads (Intel(R) Xeon(R) Processor @ 2.30GHz)
Our DFT code, r²SCAN+rVV10, the forces of a frozen mode: 20 atoms (P1 at rest), 4×3×2 k-points, 650 eV, 85 s (median of 3 runs) on 16 CPU threads (Intel(R) Xeon(R) Processor @ 2.30GHz)
Our DFT code, r²SCAN+rVV10, the forces of a frozen mode: 20 atoms (P1 at rest), 4×3×2 k-points, 650 eV, 80 s on 16 CPU threads (Intel(R) Xeon(R) Processor)
Our DFT code, r²SCAN+rVV10, the forces of a frozen mode: 20 atoms (P1 at rest), 6×5×2 k-points, 500 eV, 85 s on 16 CPU threads (Intel(R) Xeon(R) Processor)
Our DFT code, r²SCAN+rVV10, a relaxation of the cell and the atoms: 20 atoms (P1 at rest), 4×3×2 k-points, 500 eV, 5.4 min on 16 CPU threads (Intel(R) Xeon(R) Processor @ 2.30GHz)
Our DFT code, r²SCAN+rVV10, the forces and stress at rest: 20 atoms (P1 at rest), 4×3×2 k-points, 500 eV, 62 s on 16 CPU threads (Intel(R) Xeon(R) Processor @ 2.30GHz)
Our DFT code, r²SCAN+rVV10, the forces of a displaced cell: 20 atoms (P1 at rest), 4×3×2 k-points, 500 eV, 55 s (median of 102 runs) on 16 CPU threads (Intel(R) Xeon(R) Processor @ 2.30GHz)
Our DFT code, r²SCAN+rVV10, the forces of a displaced cell: 20 atoms (P1 at rest), 4×3×2 k-points, 500 eV, 53 s (median of 16 runs) on 16 CPU threads (Intel(R) Xeon(R) Processor)
Our DFT code, r²SCAN+rVV10, the forces of a displaced cell: 20 atoms (P1 at rest), 4×3×2 k-points, 500 eV, 107 s (median of 2 runs) on 16 CPU threads (Intel(R) Xeon(R) Processor @ 2.50GHz)
Our DFT code, r²SCAN+rVV10, the forces of a frozen mode: 20 atoms (P1 at rest), 4×3×2 k-points, 500 eV, 54 s (median of 4 runs) on 16 CPU threads (Intel(R) Xeon(R) Processor @ 2.30GHz)
Our DFT code, r²SCAN+rVV10, the forces of a frozen mode: 20 atoms (P1 at rest), 6×5×2 k-points, 500 eV, 92 s (median of 4 runs) on 16 CPU threads (Intel(R) Xeon(R) Processor @ 2.30GHz)
Our DFT code, r²SCAN+rVV10, the forces of a frozen mode: 20 atoms (P1 at rest), 4×3×2 k-points, 650 eV, 89 s (median of 4 runs) on 16 CPU threads (Intel(R) Xeon(R) Processor @ 2.30GHz)
```

### Limits

Only Γ was calculated, so these modes say nothing of distortions that enlarge the cell. They are harmonic, at 0 K.

## Permittivity and Born charges: polymorph F1 of LiInAgAuI6

Polymorph F1 of LiInAgAuI6 has several orderings, and each that is calculated stands for those nearest to it. At 300 K, ordering F1-1 (P1) stands for 69% and ordering S9 (P1) stands for 29% of the polymorph. Orderings that stand for the other 2% weren't taken further.

### Ordering F1-1 (P1)

#### The electrons' response

A steady field polarises the electrons while the nuclei stay where they are. Density-functional perturbation theory gives that response, local fields included, here in r²SCAN in our DFT code, starting from a mesh of 4×3×1 k-points. The cell is the one that was relaxed for the vibrations, in r²SCAN+rVV10, and the axes are its Cartesian ones. The gap in this run is 2.12 eV. Our DFT code warns that this mesh is coarse for a field, which can put ε∞ off by several percent.

It printed the following, with the sites numbered from 0 in the order Li1, Li2, Ag1, Ag2, In1, In2, I1, I2, I3, I4, I5, I6, I7, I8, I9, I10, I11, I12, Au1, Au2.

```
  ε∞ (high-frequency dielectric tensor):
        4.454581    -0.008378     0.033912
       -0.008378     4.249708    -0.073458
        0.033912    -0.073458     4.334733
  Born effective charges Z* (e; rows j = field, columns β = displacement):
    site 0:
         1.17264   -0.00751    0.02174
        -0.00435    0.85231    0.17562
        -0.01066    0.20666    1.25130
    site 1:
         1.19263   -0.08245    0.01350
        -0.03583    0.85166    0.19330
         0.03150    0.19942    1.20835
    site 2:
         1.18150    0.01015    0.02720
        -0.00465    0.99346    0.03981
         0.01363    0.01526    1.01492
    site 3:
         1.25032   -0.00234    0.01980
         0.02778    0.96496    0.07288
        -0.04131    0.11566    1.13211
    site 4:
         2.62215   -0.08702    0.11288
         0.09050    2.54209    0.05661
        -0.14965    0.14965    2.78656
    site 5:
         2.52531   -0.05261    0.06161
        -0.03660    2.59705   -0.00929
         0.04410    0.03794    2.92515
    site 6:
        -0.96831    0.11586    0.56579
         0.07635   -0.71054    0.07079
         0.61745    0.02127   -1.20043
    site 7:
        -0.86137    0.13973   -0.07554
         0.05370   -0.86000    0.13969
        -0.09052    0.01599   -0.61980
    site 8:
        -0.78562   -0.05512   -0.10840
        -0.02396   -0.62776    0.01551
        -0.17147    0.07497   -0.79783
    site 9:
        -0.90836    0.41974    0.31672
         0.33276   -0.98589   -0.12713
         0.41870   -0.20275   -0.95413
    site 10:
        -0.98424   -0.37623   -0.45405
        -0.40690   -1.03120   -0.20506
        -0.42446   -0.19455   -0.88353
    site 11:
        -0.91410    0.10898    0.43915
         0.06707   -0.77375    0.08595
         0.46836    0.03589   -1.23924
    site 12:
        -0.99341   -0.15447    0.06845
        -0.02650   -0.80794   -0.06043
         0.09560   -0.07264   -0.68155
    site 13:
        -0.94781   -0.08821   -0.56465
        -0.05658   -0.72578    0.08160
        -0.61922    0.06294   -1.20913
    site 14:
        -1.01111   -0.08975   -0.57566
        -0.16027   -0.77193    0.00044
        -0.42061    0.03179   -1.16348
    site 15:
        -0.94707    0.36540    0.38840
         0.39383   -0.99647   -0.16887
         0.42373   -0.17203   -0.89474
    site 16:
        -0.88586    0.11197    0.14432
         0.11737   -0.69498    0.07014
         0.15259    0.07488   -0.64151
    site 17:
        -0.89241   -0.32522   -0.33700
        -0.33335   -1.00570   -0.18471
        -0.35490   -0.14660   -0.92509
    site 18:
         0.58928   -0.54365    0.32930
        -0.45142    0.56147   -0.10344
         0.30668   -0.12985    0.45239
    site 19:
         0.56583    0.59275   -0.39354
         0.38105    0.62893   -0.14340
        -0.28955   -0.12390    0.43967
  Z* charge neutrality: 4.920e-2 e pre-enforcement
  solved inside a basis spanned on kpoints, on 6×6×2 k-points, which do not settle them: ε∞ is read to err by 3.6e-2, Z* by 1.2e-1 e
```

From the change between its meshes, our DFT code puts the error of ε∞ at 0.036 and that of the charges at 0.12 e.

The principal values of the electronic permittivity ε∞ are 4.207, 4.365 and 4.467, with a mean of 4.346. Their square roots, 2.051, 2.089 and 2.114, are the refractive indices well below the gap and above the vibrations.

#### Born charges

A Born charge Z*(αβ) is the dipole along α that appears for each Å that the atom moves along β, which is also the force along β in a field along α. The charges have to sum to zero over the cell. Our DFT code's raw ones missed that by 0.049 e, which it took off itself. The printed tensors come to the following in e, for one atom of each site:

| Site | Atoms | Mean | Principal values of the symmetric part |
| --- | --- | --- | --- |
| Li1 | 1 | 1.092 | 0.78 1.17 1.33 |
| Li2 | 1 | 1.084 | 0.76 1.20 1.30 |
| Ag1 | 1 | 1.063 | 0.97 1.03 1.18 |
| Ag2 | 1 | 1.116 | 0.92 1.17 1.25 |
| In1 | 1 | 2.650 | 2.50 2.62 2.83 |
| In2 | 1 | 2.683 | 2.50 2.62 2.93 |
| I1 | 1 | -0.960 | -1.69 -0.75 -0.44 |
| I2 | 1 | -0.780 | -0.99 -0.76 -0.58 |
| I3 | 1 | -0.737 | -0.93 -0.70 -0.58 |
| I4 | 1 | -0.949 | -1.56 -0.80 -0.48 |
| I5 | 1 | -0.966 | -1.67 -0.77 -0.46 |
| I6 | 1 | -0.976 | -1.56 -0.82 -0.54 |
| I7 | 1 | -0.828 | -1.04 -0.83 -0.62 |
| I8 | 1 | -0.961 | -1.68 -0.76 -0.44 |
| I9 | 1 | -0.982 | -1.60 -0.81 -0.54 |
| I10 | 1 | -0.946 | -1.59 -0.78 -0.46 |
| I11 | 1 | -0.741 | -0.98 -0.75 -0.50 |
| I12 | 1 | -0.941 | -1.50 -0.80 -0.52 |
| Au1 | 1 | 0.534 | 0.02 0.38 1.20 |
| Au2 | 1 | 0.545 | 0.03 0.38 1.23 |

The mean Born charges are +1.09 on Li (nominally +1), +1.09 on Ag (nominally +1), +2.67 on In (nominally +3), -0.90 on I (nominally -1) and +0.54 on Au (nominally +1). A Born charge differs from the ion's own charge because electrons shift along the bonds as their lengths change. The nominal charges are only those assumed for the formula, and needn't be the ions' own.

#### The lattice's part

In a slow field the ions move too, along the modes that were calculated for the vibrations at Γ. A mode with the mass-weighted eigenvector e has the dipole p(α) = Σ Z*(αβ) e(β)/√m, summed over the atoms, and adds 4π(e²/4πε₀) p(α) p(β)/(V ω²) to the permittivity, where e²/4πε₀ = 14.400 eV Å.

For the mode that adds most, at 170 cm⁻¹ (A), |p|² is 0.20020 e²/amu, ω² is 0.10590 eV/Å²/amu and V is 734.91 Å³. So it adds 4π × 14.400 × 0.20020/(734.91 × 0.10590) = 0.465 to the trace, or 0.155 to the mean. All the real modes that carry a dipole follow.

| cm⁻¹ | Symmetry | Dipole p (e/√amu) | Δε xx | yy | zz | yz | xz | xy | Mean |
| --- | --- | --- | --- | --- | --- | --- | --- | --- | --- |
| 17.7 | A | -0.0037 -0.0067 -0.0094 | 0.003 | 0.010 | 0.019 | 0.014 | 0.007 | 0.005 | 0.011 |
| 18.9 | A | -0.0022 -0.0003 -0.0014 | 0.001 | 0.000 | 0.000 | 0.000 | 0.001 | 0.000 | 0.000 |
| 22.9 | A | 0.0045 0.0024 0.0112 | 0.003 | 0.001 | 0.016 | 0.003 | 0.006 | 0.001 | 0.006 |
| 24.5 | A | -0.0119 -0.0017 -0.0125 | 0.016 | 0.000 | 0.017 | 0.002 | 0.017 | 0.002 | 0.011 |
| 28.5 | A | 0.0330 -0.0062 -0.0007 | 0.090 | 0.003 | 0.000 | 0.000 | -0.002 | -0.017 | 0.031 |
| 30.2 | A | -0.0085 -0.0243 -0.0403 | 0.005 | 0.043 | 0.119 | 0.072 | 0.025 | 0.015 | 0.056 |
| 30.3 | A | 0.0424 -0.0061 -0.0191 | 0.131 | 0.003 | 0.027 | 0.008 | -0.059 | -0.019 | 0.054 |
| 32.2 | A | 0.0533 0.0063 0.0132 | 0.183 | 0.003 | 0.011 | 0.005 | 0.045 | 0.022 | 0.066 |
| 33.7 | A | -0.0774 -0.0031 0.0009 | 0.353 | 0.001 | 0.000 | 0.000 | -0.004 | 0.014 | 0.118 |
| 35.4 | A | 0.0168 0.0017 0.0104 | 0.015 | 0.000 | 0.006 | 0.001 | 0.009 | 0.002 | 0.007 |
| 38.4 | A | -0.0083 -0.0474 -0.0385 | 0.003 | 0.102 | 0.067 | 0.083 | 0.015 | 0.018 | 0.057 |
| 39.4 | A | 0.0121 -0.0296 -0.0636 | 0.006 | 0.038 | 0.174 | 0.081 | -0.033 | -0.015 | 0.073 |
| 40.9 | A | 0.0008 -0.0070 -0.0096 | 0.000 | 0.002 | 0.004 | 0.003 | 0.000 | 0.000 | 0.002 |
| 41.4 | A | 0.0069 -0.0145 -0.0235 | 0.002 | 0.008 | 0.021 | 0.013 | -0.006 | -0.004 | 0.010 |
| 44.1 | A | -0.0024 0.0084 0.0606 | 0.000 | 0.002 | 0.127 | 0.018 | -0.005 | -0.001 | 0.043 |
| 44.6 | A | -0.0085 0.0088 0.0069 | 0.002 | 0.003 | 0.002 | 0.002 | -0.002 | -0.003 | 0.002 |
| 46.6 | A | 0.0003 -0.0336 -0.0382 | 0.000 | 0.035 | 0.045 | 0.040 | 0.000 | 0.000 | 0.027 |
| 47.8 | A | -0.0228 0.0116 0.0315 | 0.015 | 0.004 | 0.029 | 0.011 | -0.021 | -0.008 | 0.016 |
| 48.4 | A | -0.0350 -0.0283 -0.0105 | 0.035 | 0.023 | 0.003 | 0.008 | 0.011 | 0.028 | 0.020 |
| 50.9 | A | -0.0042 0.0203 -0.0099 | 0.000 | 0.011 | 0.003 | -0.005 | 0.001 | -0.002 | 0.005 |
| 51.8 | A | 0.0264 -0.0070 -0.0030 | 0.017 | 0.001 | 0.000 | 0.001 | -0.002 | -0.005 | 0.006 |
| 53.2 | A | 0.0370 -0.0271 -0.0113 | 0.032 | 0.017 | 0.003 | 0.007 | -0.010 | -0.024 | 0.018 |
| 54.2 | A | 0.0393 -0.0017 0.0197 | 0.035 | 0.000 | 0.009 | -0.001 | 0.018 | -0.002 | 0.015 |
| 55.3 | A | -0.0021 0.0121 0.0614 | 0.000 | 0.003 | 0.083 | 0.016 | -0.003 | -0.001 | 0.029 |
| 57.3 | A | -0.0586 0.0168 -0.0227 | 0.070 | 0.006 | 0.011 | -0.008 | 0.027 | -0.020 | 0.029 |
| 58.4 | A | -0.0061 -0.0125 -0.0260 | 0.001 | 0.003 | 0.013 | 0.006 | 0.003 | 0.002 | 0.006 |
| 59.9 | A | -0.0213 -0.0570 -0.0776 | 0.008 | 0.061 | 0.112 | 0.082 | 0.031 | 0.023 | 0.060 |
| 60.5 | A | -0.0629 -0.0229 0.0235 | 0.072 | 0.010 | 0.010 | -0.010 | -0.027 | 0.026 | 0.031 |
| 62.3 | A | -0.0386 -0.0222 0.0032 | 0.026 | 0.008 | 0.000 | -0.001 | -0.002 | 0.015 | 0.011 |
| 71.8 | A | -0.0252 0.0723 0.0795 | 0.008 | 0.068 | 0.082 | 0.075 | -0.026 | -0.024 | 0.053 |
| 72.5 | A | 0.0365 -0.0291 -0.0429 | 0.017 | 0.011 | 0.023 | 0.016 | -0.020 | -0.014 | 0.017 |
| 78.0 | A | -0.0234 -0.0089 -0.0013 | 0.006 | 0.001 | 0.000 | 0.000 | 0.000 | 0.002 | 0.002 |
| 79.8 | A | 0.0204 -0.0051 -0.0082 | 0.004 | 0.000 | 0.001 | 0.000 | -0.002 | -0.001 | 0.002 |
| 87.2 | A | -0.0530 -0.0747 -0.0324 | 0.025 | 0.049 | 0.009 | 0.021 | 0.015 | 0.035 | 0.028 |
| 88.7 | A | 0.1239 0.0787 0.0300 | 0.131 | 0.053 | 0.008 | 0.020 | 0.032 | 0.083 | 0.064 |
| 93.3 | A | 0.1221 -0.0481 -0.0748 | 0.115 | 0.018 | 0.043 | 0.028 | -0.070 | -0.045 | 0.059 |
| 96.0 | A | -0.0195 0.0190 0.0498 | 0.003 | 0.003 | 0.018 | 0.007 | -0.007 | -0.003 | 0.008 |
| 114.9 | A | 0.0833 -0.0417 0.0219 | 0.035 | 0.009 | 0.002 | -0.005 | 0.009 | -0.018 | 0.015 |
| 120.0 | A | -0.0443 0.0678 -0.1388 | 0.009 | 0.021 | 0.090 | -0.044 | 0.029 | -0.014 | 0.040 |
| 132.0 | A | 0.0000 -0.0066 0.0055 | 0.000 | 0.000 | 0.000 | 0.000 | 0.000 | 0.000 | 0.000 |
| 133.2 | A | -0.0085 -0.0081 -0.0215 | 0.000 | 0.000 | 0.002 | 0.001 | 0.001 | 0.000 | 0.001 |
| 149.0 | A | -0.0035 -0.0280 -0.0857 | 0.000 | 0.002 | 0.022 | 0.007 | 0.001 | 0.000 | 0.008 |
| 151.0 | A | 0.0057 -0.0179 -0.0088 | 0.000 | 0.001 | 0.000 | 0.000 | 0.000 | 0.000 | 0.000 |
| 169.7 | A | -0.4461 0.0038 0.0344 | 0.463 | 0.000 | 0.003 | 0.000 | -0.036 | -0.004 | 0.155 |
| 171.5 | A | -0.0644 0.0272 0.0572 | 0.009 | 0.002 | 0.007 | 0.004 | -0.008 | -0.004 | 0.006 |
| 176.7 | A | 0.0342 0.2298 0.3917 | 0.003 | 0.113 | 0.329 | 0.193 | 0.029 | 0.017 | 0.148 |
| 182.7 | A | 0.0175 0.0159 0.1261 | 0.001 | 0.001 | 0.032 | 0.004 | 0.004 | 0.001 | 0.011 |
| 187.5 | A | -0.0045 -0.2484 0.1849 | 0.000 | 0.117 | 0.065 | -0.087 | -0.002 | 0.002 | 0.061 |
| 190.1 | A | -0.0240 0.0956 -0.0994 | 0.001 | 0.017 | 0.018 | -0.018 | 0.004 | -0.004 | 0.012 |
| 195.0 | A | 0.1146 -0.0836 0.0339 | 0.023 | 0.012 | 0.002 | -0.005 | 0.007 | -0.017 | 0.013 |
| 195.3 | A | 0.0833 0.0781 -0.0415 | 0.012 | 0.011 | 0.003 | -0.006 | -0.006 | 0.011 | 0.009 |
| 234.2 | A | -0.4203 0.0030 0.0490 | 0.216 | 0.000 | 0.003 | 0.000 | -0.025 | -0.002 | 0.073 |
| 269.4 | A | -0.4192 -0.0182 -0.0317 | 0.162 | 0.000 | 0.001 | 0.001 | 0.012 | 0.007 | 0.054 |
| 278.6 | A | 0.0111 -0.3214 -0.5068 | 0.000 | 0.089 | 0.222 | 0.140 | -0.005 | -0.003 | 0.104 |
| 290.3 | A | -0.0191 -0.0688 -0.2959 | 0.000 | 0.004 | 0.070 | 0.016 | 0.004 | 0.001 | 0.025 |
| 301.7 | A | -0.0617 0.2302 -0.1719 | 0.003 | 0.039 | 0.022 | -0.029 | 0.008 | -0.010 | 0.021 |
| 317.2 | A | 0.0317 -0.3023 0.2169 | 0.001 | 0.061 | 0.031 | -0.044 | 0.005 | -0.006 | 0.031 |

With ε∞, the static permittivity is:

```
6.828  0.037  0.025
0.037  5.351  0.676
0.025  0.676  6.374
```

Its principal values are 5.01, 6.70 and 6.84, with a mean of 6.18, of which the lattice gives 30%. It is the value at fixed cell shape, harmonic and at 0 K.

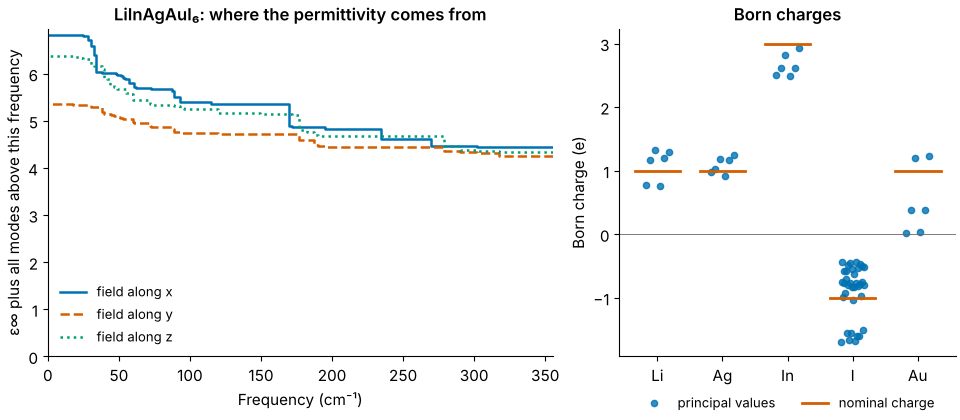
Left: the diagonal entries of the permittivity of ordering F1-1 (P1), as ε∞ plus what each real polar mode adds, summed from the highest mode down, so that they reach the static values at zero frequency. Right: the three principal values of the Born charge of each site, by element.

#### Longitudinal modes

A long longitudinal wave of polarisation carries its own field, which stiffens it. For a wave along the unit vector q, the dynamical matrix gains 4π(e²/4πε₀) (q·p)(q·p)′/(V q·ε∞·q) between any two polar modes. The table has the polar modes' frequencies in cm⁻¹, in order, without that field and for waves along each axis. A row needn't be one mode throughout, since the field mixes them.

| No field | q along x | q along y | q along z |
| --- | --- | --- | --- |
| 17.7 | 17.7 | 17.7 | 17.7 |
| 18.9 | 18.9 | 18.9 | 18.9 |
| 22.9 | 22.9 | 22.9 | 22.9 |
| 24.5 | 24.5 | 24.5 | 24.5 |
| 28.5 | 28.7 | 28.5 | 28.5 |
| 30.2 | 30.2 | 30.3 | 30.2 |
| 30.3 | 30.5 | 30.3 | 30.5 |
| 32.2 | 32.5 | 32.2 | 32.2 |
| 33.7 | 34.8 | 33.7 | 33.7 |
| 35.4 | 35.5 | 35.4 | 35.4 |
| 38.4 | 38.4 | 38.7 | 38.5 |
| 39.4 | 39.5 | 39.6 | 40.0 |
| 40.9 | 40.9 | 40.9 | 40.9 |
| 41.4 | 41.4 | 41.5 | 41.5 |
| 44.1 | 44.1 | 44.1 | 44.5 |
| 44.6 | 44.6 | 44.6 | 44.6 |
| 46.6 | 46.6 | 46.7 | 46.8 |
| 47.8 | 47.8 | 47.8 | 47.9 |
| 48.4 | 48.6 | 48.5 | 48.5 |
| 50.9 | 50.9 | 50.9 | 50.9 |
| 51.8 | 51.9 | 51.8 | 51.8 |
| 53.2 | 53.3 | 53.3 | 53.2 |
| 54.2 | 54.4 | 54.2 | 54.3 |
| 55.3 | 55.3 | 55.3 | 55.7 |
| 57.3 | 57.6 | 57.3 | 57.4 |
| 58.4 | 58.4 | 58.4 | 58.5 |
| 59.9 | 60.0 | 60.2 | 60.4 |
| 60.5 | 60.9 | 60.6 | 60.8 |
| 62.3 | 62.5 | 62.3 | 62.3 |
| 71.8 | 71.8 | 72.2 | 72.2 |
| 72.5 | 72.7 | 72.7 | 72.9 |
| 78.0 | 78.0 | 78.0 | 78.0 |
| 79.8 | 79.8 | 79.8 | 79.8 |
| 87.2 | 87.3 | 87.6 | 87.3 |
| 88.7 | 89.6 | 89.3 | 88.8 |
| 93.3 | 94.5 | 93.5 | 93.7 |
| 96.0 | 96.0 | 96.0 | 96.2 |
| 114.9 | 115.3 | 115.0 | 114.9 |
| 120.0 | 120.1 | 120.3 | 121.0 |
| 132.0 | 132.0 | 132.0 | 132.0 |
| 133.2 | 133.2 | 133.2 | 133.2 |
| 149.0 | 149.0 | 149.0 | 149.2 |
| 151.0 | 151.0 | 151.0 | 151.0 |
| 169.7 | 171.5 | 169.7 | 169.7 |
| 171.5 | 176.4 | 171.6 | 171.6 |
| 176.7 | 177.6 | 178.4 | 180.7 |
| 182.7 | 182.7 | 182.7 | 183.8 |
| 187.5 | 187.5 | 189.3 | 189.1 |
| 190.1 | 190.1 | 191.2 | 191.6 |
| 195.0 | 195.1 | 195.1 | 195.0 |
| 195.3 | 196.0 | 196.0 | 195.5 |
| 234.2 | 239.6 | 234.2 | 234.3 |
| 269.4 | 275.6 | 269.4 | 269.5 |
| 278.6 | 278.6 | 281.3 | 283.8 |
| 290.3 | 290.3 | 290.4 | 294.0 |
| 301.7 | 301.8 | 303.1 | 303.1 |
| 317.2 | 317.2 | 319.9 | 318.9 |

The Lyddane–Sachs–Teller relation checks the bookkeeping: the product of the squared frequencies with the field, over that without it, has to equal ε(0)/ε∞ along q. Along x the product is 1.533, and 6.828/4.455 = 1.533. Along y the product is 1.259, and 5.351/4.250 = 1.259. Along z the product is 1.470, and 6.374/4.335 = 1.470.

Over all directions the highest polar vibration reaches 321 cm⁻¹, against 317 without the field.

#### Error bars

The response was calculated again on the same structure in HSE06, from a mesh of 3×2×1, to see how much rests on the functional. That run printed:

```
  ε∞ (high-frequency dielectric tensor):
        4.166712    -0.038508     0.011057
       -0.038508     3.985730    -0.055922
        0.011057    -0.055922     4.129033
  Born effective charges Z* (e; rows j = field, columns β = displacement):
    site 0:
         1.18537   -0.00684    0.01839
        -0.00587    0.86170    0.17784
        -0.00842    0.20723    1.25514
    site 1:
         1.18946   -0.08343    0.01974
        -0.03036    0.86535    0.19159
         0.03017    0.19802    1.21891
    site 2:
         1.17890    0.00652    0.03332
        -0.00507    0.99825    0.03308
         0.01501    0.02000    1.03952
    site 3:
         1.26365    0.01908    0.00975
         0.01941    0.96628    0.07337
        -0.02601    0.11718    1.15895
    site 4:
         2.64709   -0.07886    0.09750
         0.09114    2.54775    0.07276
        -0.13782    0.15377    2.79541
    site 5:
         2.55362   -0.04945    0.05591
        -0.03588    2.59933    0.01026
         0.04236    0.04900    2.91199
    site 6:
        -0.96921    0.11143    0.56458
         0.07324   -0.70728    0.06496
         0.61086    0.02165   -1.19440
    site 7:
        -0.86716    0.12656   -0.06838
         0.03223   -0.87396    0.13020
        -0.09089   -0.00062   -0.62495
    site 8:
        -0.76986   -0.06515   -0.09939
        -0.03421   -0.62316    0.01651
        -0.17426    0.07388   -0.82141
    site 9:
        -0.92250    0.42033    0.34338
         0.34359   -0.98021   -0.14392
         0.42645   -0.20677   -0.97578
    site 10:
        -0.99039   -0.38558   -0.44237
        -0.41747   -1.04397   -0.20211
        -0.41982   -0.19051   -0.87844
    site 11:
        -0.92690    0.10232    0.45823
         0.06310   -0.76824    0.07512
         0.47828    0.02808   -1.23953
    site 12:
        -1.00359   -0.13340    0.05290
        -0.00165   -0.82894   -0.07038
         0.10139   -0.08972   -0.69990
    site 13:
        -0.94984   -0.08266   -0.57124
        -0.05305   -0.72026    0.08002
        -0.61806    0.06216   -1.20492
    site 14:
        -1.02583   -0.09279   -0.58690
        -0.14762   -0.77549   -0.01261
        -0.45400    0.01373   -1.18115
    site 15:
        -0.95420    0.37648    0.39277
         0.40234   -1.00082   -0.17662
         0.42480   -0.17533   -0.89004
    site 16:
        -0.89039    0.11710    0.13437
         0.12049   -0.69350    0.06747
         0.15950    0.08163   -0.67706
    site 17:
        -0.91208   -0.33962   -0.35013
        -0.34855   -1.01713   -0.19171
        -0.36377   -0.15588   -0.92708
    site 18:
         0.59647   -0.50809    0.31251
        -0.42819    0.56203   -0.08230
         0.29969   -0.10660    0.46974
    site 19:
         0.56741    0.54605   -0.37494
         0.36240    0.63226   -0.11353
        -0.29544   -0.10090    0.46500
  Z* charge neutrality: 6.264e-6 e pre-enforcement
```

Its mean ε∞ is 4.0938, and its Born charges differ from the first run's by at most 0.047 e. Our DFT code warns that this run's mesh is coarse for a field.

The mean of ε∞ is 4.35 ± 0.04. Worked out again, it changes by 0.036 with ε∞ raised by the program's estimate of its error. With the field's response in HSE06 instead it is 4.09, which the error bar leaves out.

The mean static permittivity is 6.18 ± 0.16. Worked out again, it changes by 0.003 with every frequency raised by 0.04%, as the tests moved the first frozen mode, with its noise added in quadrature; by 0.154 with the Born charges raised by the program's estimate of their error; by 0.036 with ε∞ raised by the program's estimate of its error. In quadrature those give 0.158. With the field's response in HSE06 instead it is 5.96, which the error bar leaves out.

By our DFT code's own warning the response is unsettled on its k-mesh, so the true error from the mesh may be several times these bars.

The error bars are numerical, and rounded up. They leave out the functional's own error, which is usually the larger, and all effects of temperature.

### Ordering S9 (P1)

#### The electrons' response

A steady field polarises the electrons while the nuclei stay where they are. Density-functional perturbation theory gives that response, local fields included, here in r²SCAN in our DFT code, starting from a mesh of 4×3×1 k-points. The cell is the one that was relaxed for the vibrations, in r²SCAN+rVV10, and the axes are its Cartesian ones. The gap in this run is 2.13 eV. Our DFT code warns that this mesh is coarse for a field, which can put ε∞ off by several percent.

It printed the following, with the sites numbered from 0 in the order Li1, Li2, Ag1, Ag2, In1, In2, I1, I2, I3, I4, I5, I6, I7, I8, I9, I10, I11, I12, Au1, Au2.

```
  ε∞ (high-frequency dielectric tensor):
        4.412596    -0.018059     0.008246
       -0.018059     4.298284    -0.016141
        0.008246    -0.016141     4.218060
  Born effective charges Z* (e; rows j = field, columns β = displacement):
    site 0:
         1.19008   -0.08058    0.03424
        -0.02553    0.88317    0.20061
         0.03826    0.20467    1.17815
    site 1:
         1.18886   -0.00946    0.01786
        -0.00298    0.84237    0.19639
        -0.01088    0.20892    1.21177
    site 2:
         1.22011   -0.01516   -0.00952
         0.01354    0.97852    0.07008
        -0.04356    0.10741    1.09707
    site 3:
         1.13022   -0.01408   -0.02507
        -0.02112    1.05364    0.08504
        -0.00543    0.02241    0.94705
    site 4:
         2.51939   -0.05499    0.05689
        -0.01832    2.57975    0.02793
         0.02762    0.06429    2.88434
    site 5:
         2.62975   -0.10527    0.09357
         0.07714    2.52481    0.10237
        -0.12562    0.16845    2.74496
    site 6:
        -0.90956    0.08586    0.43004
         0.04021   -0.79298    0.09745
         0.50322    0.06642   -1.18528
    site 7:
        -0.98222   -0.38797   -0.45239
        -0.40688   -1.00890   -0.23758
        -0.42321   -0.23270   -0.82574
    site 8:
        -0.99473   -0.08256   -0.54468
        -0.13114   -0.78779    0.02349
        -0.44780    0.06059   -1.12290
    site 9:
        -0.95425    0.38017    0.38990
         0.39494   -0.97872   -0.18948
         0.42582   -0.21006   -0.84221
    site 10:
        -0.90321   -0.32559   -0.33101
        -0.32708   -1.00203   -0.20374
        -0.35406   -0.18032   -0.93082
    site 11:
        -1.09244    0.18075    0.00055
         0.12703   -0.70759   -0.01059
         0.12266    0.03038   -0.66222
    site 12:
        -0.92588    0.43591    0.33819
         0.31684   -0.99498   -0.10970
         0.43131   -0.21664   -0.94144
    site 13:
        -0.98862   -0.07125    0.04939
        -0.01541   -0.68785   -0.03280
        -0.10027    0.01725   -0.76906
    site 14:
        -0.95880   -0.07112   -0.54734
        -0.04491   -0.71994    0.06016
        -0.63434    0.07178   -1.17922
    site 15:
        -0.75720   -0.02940    0.16226
        -0.02319   -0.84630   -0.08703
         0.15281   -0.06193   -0.62382
    site 16:
        -0.98321    0.10637    0.56935
         0.07212   -0.68744    0.04352
         0.63348    0.01822   -1.17134
    site 17:
        -0.65563    0.06760   -0.16720
         0.04567   -0.90582    0.13645
        -0.15119    0.05724   -0.62614
    site 18:
         0.62505    0.59154   -0.33153
         0.42051    0.64365   -0.11141
        -0.23203   -0.10274    0.41142
    site 19:
         0.60229   -0.60078    0.26650
        -0.49142    0.61443   -0.06115
         0.19321   -0.09364    0.40542
  Z* charge neutrality: 5.777e-2 e pre-enforcement
  solved inside a basis spanned on kpoints, on 6×6×2 k-points, which do not settle them: ε∞ is read to err by 3.5e-2, Z* by 1.2e-1 e
```

From the change between its meshes, our DFT code puts the error of ε∞ at 0.035 and that of the charges at 0.12 e.

The principal values of the electronic permittivity ε∞ are 4.215, 4.298 and 4.416, with a mean of 4.310. Their square roots, 2.053, 2.073 and 2.101, are the refractive indices well below the gap and above the vibrations.

#### Born charges

A Born charge Z*(αβ) is the dipole along α that appears for each Å that the atom moves along β, which is also the force along β in a field along α. The charges have to sum to zero over the cell. Our DFT code's raw ones missed that by 0.058 e, which it took off itself. The printed tensors come to the following in e, for one atom of each site:

| Site | Atoms | Mean | Principal values of the symmetric part |
| --- | --- | --- | --- |
| Li1 | 1 | 1.084 | 0.77 1.20 1.28 |
| Li2 | 1 | 1.081 | 0.75 1.19 1.30 |
| Ag1 | 1 | 1.099 | 0.93 1.14 1.23 |
| Ag2 | 1 | 1.044 | 0.92 1.07 1.14 |
| In1 | 1 | 2.661 | 2.49 2.60 2.89 |
| In2 | 1 | 2.633 | 2.46 2.63 2.81 |
| I1 | 1 | -0.963 | -1.54 -0.83 -0.52 |
| I2 | 1 | -0.939 | -1.67 -0.71 -0.44 |
| I3 | 1 | -0.968 | -1.56 -0.83 -0.52 |
| I4 | 1 | -0.925 | -1.60 -0.72 -0.45 |
| I5 | 1 | -0.945 | -1.52 -0.78 -0.54 |
| I6 | 1 | -0.821 | -1.15 -0.68 -0.63 |
| I7 | 1 | -0.954 | -1.58 -0.81 -0.48 |
| I8 | 1 | -0.815 | -1.00 -0.77 -0.68 |
| I9 | 1 | -0.953 | -1.67 -0.75 -0.44 |
| I10 | 1 | -0.742 | -0.88 -0.84 -0.50 |
| I11 | 1 | -0.947 | -1.69 -0.72 -0.44 |
| I12 | 1 | -0.729 | -0.97 -0.74 -0.48 |
| Au1 | 1 | 0.560 | 0.07 0.38 1.23 |
| Au2 | 1 | 0.541 | 0.03 0.38 1.21 |

The mean Born charges are +1.08 on Li (nominally +1), +1.07 on Ag (nominally +1), +2.65 on In (nominally +3), -0.89 on I (nominally -1) and +0.55 on Au (nominally +1). A Born charge differs from the ion's own charge because electrons shift along the bonds as their lengths change. The nominal charges are only those assumed for the formula, and needn't be the ions' own.

#### The lattice's part

In a slow field the ions move too, along the modes that were calculated for the vibrations at Γ. A mode with the mass-weighted eigenvector e has the dipole p(α) = Σ Z*(αβ) e(β)/√m, summed over the atoms, and adds 4π(e²/4πε₀) p(α) p(β)/(V ω²) to the permittivity, where e²/4πε₀ = 14.400 eV Å.

For the mode that adds most, at 175 cm⁻¹ (A), |p|² is 0.21504 e²/amu, ω² is 0.11276 eV/Å²/amu and V is 740.30 Å³. So it adds 4π × 14.400 × 0.21504/(740.30 × 0.11276) = 0.466 to the trace, or 0.155 to the mean. All the real modes that carry a dipole follow.

| cm⁻¹ | Symmetry | Dipole p (e/√amu) | Δε xx | yy | zz | yz | xz | xy | Mean |
| --- | --- | --- | --- | --- | --- | --- | --- | --- | --- |
| 16.4 | A | 0.0007 0.0058 0.0099 | 0.000 | 0.008 | 0.024 | 0.014 | 0.002 | 0.001 | 0.011 |
| 19.1 | A | 0.0037 0.0012 0.0029 | 0.002 | 0.000 | 0.002 | 0.001 | 0.002 | 0.001 | 0.001 |
| 21.9 | A | 0.0016 -0.0025 0.0018 | 0.000 | 0.001 | 0.000 | -0.001 | 0.000 | -0.001 | 0.001 |
| 23.4 | A | -0.0243 0.0002 -0.0103 | 0.072 | 0.000 | 0.013 | 0.000 | 0.030 | -0.001 | 0.028 |
| 28.1 | A | 0.0256 -0.0123 -0.0218 | 0.055 | 0.013 | 0.040 | 0.023 | -0.047 | -0.026 | 0.036 |
| 29.2 | A | 0.0127 0.0141 0.0343 | 0.013 | 0.016 | 0.092 | 0.038 | 0.034 | 0.014 | 0.040 |
| 29.9 | A | 0.0170 -0.0108 -0.0261 | 0.021 | 0.009 | 0.050 | 0.021 | -0.033 | -0.014 | 0.027 |
| 31.5 | A | -0.0458 -0.0053 -0.0017 | 0.140 | 0.002 | 0.000 | 0.001 | 0.005 | 0.016 | 0.048 |
| 32.6 | A | -0.0381 -0.0052 -0.0084 | 0.091 | 0.002 | 0.004 | 0.003 | 0.020 | 0.012 | 0.032 |
| 34.2 | A | -0.0762 0.0006 -0.0011 | 0.329 | 0.000 | 0.000 | 0.000 | 0.005 | -0.003 | 0.110 |
| 36.9 | A | -0.0040 0.0101 -0.0191 | 0.001 | 0.005 | 0.018 | -0.009 | 0.004 | -0.002 | 0.008 |
| 37.7 | A | 0.0080 -0.0059 0.0151 | 0.003 | 0.002 | 0.011 | -0.004 | 0.006 | -0.002 | 0.005 |
| 38.8 | A | 0.0027 -0.0307 -0.0534 | 0.000 | 0.041 | 0.126 | 0.072 | -0.006 | -0.004 | 0.056 |
| 40.1 | A | -0.0142 0.0162 0.0150 | 0.008 | 0.011 | 0.009 | 0.010 | -0.009 | -0.010 | 0.009 |
| 42.8 | A | 0.0056 -0.0374 -0.0788 | 0.001 | 0.051 | 0.225 | 0.107 | -0.016 | -0.008 | 0.092 |
| 44.4 | A | -0.0106 0.0009 -0.0184 | 0.004 | 0.000 | 0.011 | -0.001 | 0.007 | 0.000 | 0.005 |
| 46.3 | A | -0.0109 -0.0133 0.0139 | 0.004 | 0.005 | 0.006 | -0.006 | -0.005 | 0.004 | 0.005 |
| 47.3 | A | 0.0357 0.0099 -0.0157 | 0.038 | 0.003 | 0.007 | -0.005 | -0.017 | 0.010 | 0.016 |
| 48.5 | A | 0.0211 0.0209 0.0244 | 0.013 | 0.012 | 0.017 | 0.014 | 0.015 | 0.013 | 0.014 |
| 50.6 | A | -0.0156 0.0029 0.0292 | 0.006 | 0.000 | 0.022 | 0.002 | -0.012 | -0.001 | 0.010 |
| 51.5 | A | -0.0061 0.0060 -0.0173 | 0.001 | 0.001 | 0.008 | -0.003 | 0.003 | -0.001 | 0.003 |
| 52.8 | A | 0.0548 -0.0275 0.0008 | 0.071 | 0.018 | 0.000 | 0.000 | 0.001 | -0.036 | 0.030 |
| 54.5 | A | -0.0068 0.0045 -0.0377 | 0.001 | 0.000 | 0.032 | -0.004 | 0.006 | -0.001 | 0.011 |
| 56.3 | A | 0.0418 -0.0090 0.0106 | 0.037 | 0.002 | 0.002 | -0.002 | 0.009 | -0.008 | 0.014 |
| 56.8 | A | -0.0065 -0.0058 0.0070 | 0.001 | 0.001 | 0.001 | -0.001 | -0.001 | 0.001 | 0.001 |
| 58.3 | A | -0.0518 -0.0074 -0.0284 | 0.053 | 0.001 | 0.016 | 0.004 | 0.029 | 0.008 | 0.023 |
| 58.7 | A | -0.0056 0.0391 0.0689 | 0.001 | 0.029 | 0.092 | 0.052 | -0.007 | -0.004 | 0.041 |
| 58.7 | A | -0.0121 -0.0381 -0.0660 | 0.003 | 0.028 | 0.084 | 0.048 | 0.015 | 0.009 | 0.038 |
| 61.4 | A | 0.0691 0.0387 -0.0038 | 0.084 | 0.026 | 0.000 | -0.003 | -0.005 | 0.047 | 0.037 |
| 72.5 | A | 0.0169 0.0433 0.0716 | 0.004 | 0.024 | 0.065 | 0.039 | 0.015 | 0.009 | 0.031 |
| 73.3 | A | 0.0128 0.0412 0.0780 | 0.002 | 0.021 | 0.075 | 0.040 | 0.012 | 0.007 | 0.033 |
| 77.7 | A | -0.0247 0.0015 0.0116 | 0.007 | 0.000 | 0.001 | 0.000 | -0.003 | 0.000 | 0.003 |
| 78.8 | A | -0.0612 0.0022 0.0031 | 0.040 | 0.000 | 0.000 | 0.000 | -0.002 | -0.001 | 0.013 |
| 89.8 | A | 0.0315 0.0637 0.0694 | 0.008 | 0.033 | 0.040 | 0.036 | 0.018 | 0.017 | 0.027 |
| 90.0 | A | -0.1148 -0.0459 -0.0202 | 0.108 | 0.017 | 0.003 | 0.008 | 0.019 | 0.043 | 0.043 |
| 93.6 | A | -0.0922 -0.0126 0.0759 | 0.064 | 0.001 | 0.044 | -0.007 | -0.053 | 0.009 | 0.036 |
| 109.7 | A | -0.0195 0.0286 0.0922 | 0.002 | 0.005 | 0.047 | 0.015 | -0.010 | -0.003 | 0.018 |
| 110.7 | A | -0.1216 0.1074 -0.0003 | 0.080 | 0.063 | 0.000 | 0.000 | 0.000 | -0.071 | 0.048 |
| 119.4 | A | -0.0139 -0.0723 0.0946 | 0.001 | 0.024 | 0.042 | -0.032 | -0.006 | 0.005 | 0.022 |
| 131.6 | A | -0.0045 -0.0021 0.0006 | 0.000 | 0.000 | 0.000 | 0.000 | 0.000 | 0.000 | 0.000 |
| 132.8 | A | -0.0065 0.0097 0.0208 | 0.000 | 0.000 | 0.002 | 0.001 | -0.001 | 0.000 | 0.001 |
| 150.3 | A | -0.0031 0.0581 0.0638 | 0.000 | 0.010 | 0.012 | 0.011 | -0.001 | -0.001 | 0.007 |
| 151.6 | A | -0.0396 0.0121 -0.0433 | 0.005 | 0.000 | 0.005 | -0.002 | 0.005 | -0.001 | 0.003 |
| 169.5 | A | 0.4427 -0.0201 -0.0443 | 0.453 | 0.001 | 0.005 | 0.002 | -0.045 | -0.021 | 0.153 |
| 171.6 | A | 0.0901 0.0362 0.0283 | 0.018 | 0.003 | 0.002 | 0.002 | 0.006 | 0.007 | 0.008 |
| 175.1 | A | 0.0424 0.2131 0.4097 | 0.004 | 0.098 | 0.364 | 0.189 | 0.038 | 0.020 | 0.155 |
| 182.1 | A | -0.0397 -0.0130 0.1019 | 0.003 | 0.000 | 0.021 | -0.003 | -0.008 | 0.001 | 0.008 |
| 187.4 | A | -0.0065 -0.2255 0.1054 | 0.000 | 0.096 | 0.021 | -0.045 | -0.001 | 0.003 | 0.039 |
| 189.5 | A | -0.0160 0.1594 -0.1297 | 0.000 | 0.047 | 0.031 | -0.038 | 0.004 | -0.005 | 0.026 |
| 195.9 | A | -0.0384 0.1290 -0.0412 | 0.003 | 0.029 | 0.003 | -0.009 | 0.003 | -0.009 | 0.011 |
| 196.8 | A | 0.1325 0.0125 -0.0181 | 0.030 | 0.000 | 0.001 | 0.000 | -0.004 | 0.003 | 0.010 |
| 237.5 | A | 0.4193 0.0245 -0.0249 | 0.207 | 0.001 | 0.001 | -0.001 | -0.012 | 0.012 | 0.070 |
| 270.3 | A | 0.4240 0.0134 0.0387 | 0.164 | 0.000 | 0.001 | 0.000 | 0.015 | 0.005 | 0.055 |
| 277.5 | A | 0.0029 -0.2388 -0.5917 | 0.000 | 0.049 | 0.302 | 0.122 | -0.001 | -0.001 | 0.117 |
| 288.5 | A | -0.0112 -0.1062 -0.1135 | 0.000 | 0.009 | 0.010 | 0.010 | 0.001 | 0.001 | 0.006 |
| 301.4 | A | 0.0737 -0.2875 0.0311 | 0.004 | 0.060 | 0.001 | -0.007 | 0.002 | -0.016 | 0.022 |
| 315.5 | A | -0.0359 0.3275 -0.1843 | 0.001 | 0.072 | 0.023 | -0.040 | 0.004 | -0.008 | 0.032 |

With ε∞, the static permittivity is:

```
6.675  0.004  0.036
0.004  5.251  0.647
0.036  0.647  6.252
```

Its principal values are 4.93, 6.56 and 6.68, with a mean of 6.06, of which the lattice gives 29%. It is the value at fixed cell shape, harmonic and at 0 K.

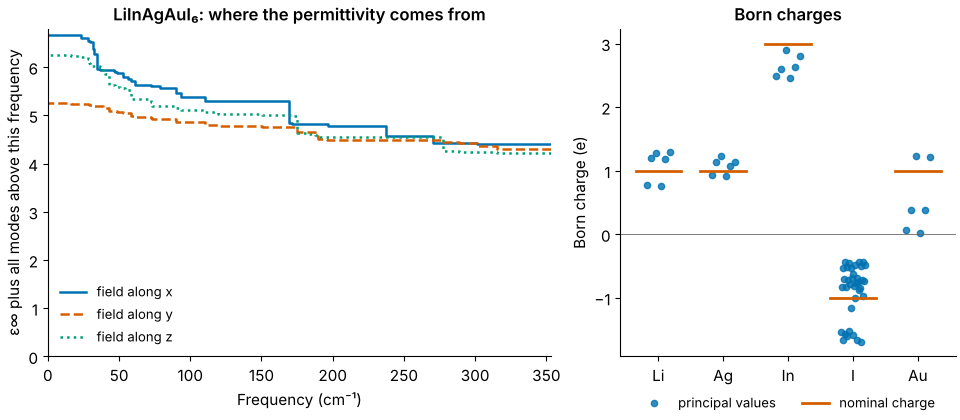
Left: the diagonal entries of the permittivity of ordering S9 (P1), as ε∞ plus what each real polar mode adds, summed from the highest mode down, so that they reach the static values at zero frequency. Right: the three principal values of the Born charge of each site, by element.

#### Longitudinal modes

A long longitudinal wave of polarisation carries its own field, which stiffens it. For a wave along the unit vector q, the dynamical matrix gains 4π(e²/4πε₀) (q·p)(q·p)′/(V q·ε∞·q) between any two polar modes. The table has the polar modes' frequencies in cm⁻¹, in order, without that field and for waves along each axis. A row needn't be one mode throughout, since the field mixes them.

| No field | q along x | q along y | q along z |
| --- | --- | --- | --- |
| 16.4 | 16.4 | 16.5 | 16.5 |
| 19.1 | 19.1 | 19.1 | 19.1 |
| 21.9 | 21.9 | 21.9 | 21.9 |
| 23.4 | 23.5 | 23.4 | 23.4 |
| 28.1 | 28.2 | 28.2 | 28.2 |
| 29.2 | 29.2 | 29.2 | 29.4 |
| 29.9 | 30.0 | 30.0 | 30.1 |
| 31.5 | 31.7 | 31.5 | 31.5 |
| 32.6 | 32.8 | 32.6 | 32.6 |
| 34.2 | 35.3 | 34.2 | 34.2 |
| 36.9 | 36.9 | 36.9 | 36.9 |
| 37.7 | 37.7 | 37.7 | 37.7 |
| 38.8 | 38.8 | 39.0 | 39.2 |
| 40.1 | 40.1 | 40.1 | 40.1 |
| 42.8 | 42.8 | 43.0 | 43.6 |
| 44.4 | 44.4 | 44.4 | 44.5 |
| 46.3 | 46.3 | 46.3 | 46.3 |
| 47.3 | 47.5 | 47.3 | 47.4 |
| 48.5 | 48.5 | 48.5 | 48.5 |
| 50.6 | 50.6 | 50.6 | 50.7 |
| 51.5 | 51.5 | 51.5 | 51.5 |
| 52.8 | 53.1 | 52.9 | 52.8 |
| 54.5 | 54.5 | 54.5 | 54.7 |
| 56.3 | 56.5 | 56.3 | 56.3 |
| 56.8 | 56.8 | 56.8 | 56.8 |
| 58.3 | 58.5 | 58.3 | 58.3 |
| 58.7 | 58.7 | 58.7 | 58.7 |
| 58.7 | 58.7 | 59.0 | 59.8 |
| 61.4 | 61.9 | 61.6 | 61.4 |
| 72.5 | 72.5 | 72.6 | 72.7 |
| 73.3 | 73.3 | 73.5 | 74.1 |
| 77.7 | 77.7 | 77.7 | 77.7 |
| 78.8 | 79.1 | 78.8 | 78.8 |
| 89.8 | 89.8 | 89.9 | 89.9 |
| 90.0 | 90.8 | 90.3 | 90.1 |
| 93.6 | 94.3 | 93.6 | 94.1 |
| 109.7 | 109.7 | 109.7 | 110.2 |
| 110.7 | 111.5 | 111.4 | 110.7 |
| 119.4 | 119.4 | 119.7 | 119.9 |
| 131.6 | 131.6 | 131.6 | 131.6 |
| 132.8 | 132.8 | 132.8 | 132.8 |
| 150.3 | 150.3 | 150.5 | 150.5 |
| 151.6 | 151.6 | 151.6 | 151.7 |
| 169.5 | 171.4 | 169.5 | 169.5 |
| 171.6 | 175.0 | 171.6 | 171.6 |
| 175.1 | 177.3 | 176.6 | 180.2 |
| 182.1 | 182.2 | 182.1 | 183.2 |
| 187.4 | 187.4 | 188.4 | 187.9 |
| 189.5 | 189.5 | 191.3 | 190.9 |
| 195.9 | 195.9 | 196.7 | 196.0 |
| 196.8 | 197.5 | 197.0 | 196.8 |
| 237.5 | 242.7 | 237.5 | 237.5 |
| 270.3 | 276.6 | 270.3 | 270.3 |
| 277.5 | 277.5 | 278.9 | 286.3 |
| 288.5 | 288.5 | 288.8 | 290.3 |
| 301.4 | 301.6 | 303.3 | 301.5 |
| 315.5 | 315.5 | 318.7 | 316.7 |

The Lyddane–Sachs–Teller relation checks the bookkeeping: the product of the squared frequencies with the field, over that without it, has to equal ε(0)/ε∞ along q. Along x the product is 1.513, and 6.675/4.413 = 1.513. Along y the product is 1.222, and 5.251/4.298 = 1.222. Along z the product is 1.482, and 6.252/4.218 = 1.482.

Over all directions the highest polar vibration reaches 320 cm⁻¹, against 315 without the field.

#### Error bars

The response was calculated again on the same structure in HSE06, from a mesh of 3×2×1, to see how much rests on the functional. That run printed:

```
  ε∞ (high-frequency dielectric tensor):
        4.138273    -0.046347    -0.010307
       -0.046347     4.026708    -0.007110
       -0.010307    -0.007110     4.018329
  Born effective charges Z* (e; rows j = field, columns β = displacement):
    site 0:
         1.18910   -0.08174    0.03965
        -0.02020    0.89668    0.20026
         0.03595    0.20437    1.18713
    site 1:
         1.20151   -0.00815    0.01529
        -0.00436    0.85235    0.19795
        -0.00874    0.20860    1.21724
    site 2:
         1.23671    0.00347   -0.02711
         0.00360    0.98019    0.07545
        -0.03490    0.11175    1.12504
    site 3:
         1.13456   -0.01409   -0.01845
        -0.01960    1.06637    0.09057
        -0.00389    0.02733    0.96902
    site 4:
         2.54827   -0.05129    0.05416
        -0.01767    2.58274    0.04450
         0.03027    0.07246    2.87009
    site 5:
         2.65156   -0.09244    0.08000
         0.07946    2.52894    0.11497
        -0.11400    0.16930    2.75411
    site 6:
        -0.92018    0.08346    0.44755
         0.03852   -0.78305    0.08740
         0.50702    0.05675   -1.18828
    site 7:
        -0.98981   -0.39531   -0.43957
        -0.41578   -1.02063   -0.23127
        -0.41893   -0.22111   -0.82570
    site 8:
        -1.00660   -0.09140   -0.55878
        -0.12620   -0.78353    0.00771
        -0.47884    0.03802   -1.14059
    site 9:
        -0.96000    0.38829    0.39114
         0.40143   -0.98092   -0.19460
         0.42340   -0.20690   -0.84136
    site 10:
        -0.92325   -0.33873   -0.34576
        -0.34006   -1.01516   -0.21221
        -0.36448   -0.18732   -0.93473
    site 11:
        -1.10331    0.17953    0.00468
         0.13265   -0.70473   -0.00756
         0.12506    0.03432   -0.69482
    site 12:
        -0.93798    0.43452    0.35991
         0.32966   -0.98918   -0.12765
         0.43909   -0.21734   -0.96234
    site 13:
        -0.97622   -0.08211    0.05074
        -0.03445   -0.67924   -0.03295
        -0.09778    0.01832   -0.79708
    site 14:
        -0.96184   -0.06818   -0.55468
        -0.04259   -0.71682    0.06011
        -0.63139    0.07036   -1.17855
    site 15:
        -0.76905   -0.01939    0.14348
         0.01448   -0.87222   -0.09375
         0.15457   -0.07380   -0.63926
    site 16:
        -0.98442    0.10304    0.56591
         0.06936   -0.68668    0.04056
         0.62295    0.01993   -1.16630
    site 17:
        -0.65488    0.06533   -0.15301
         0.02009   -0.92596    0.12307
        -0.14765    0.03942   -0.62485
    site 18:
         0.62055    0.54924   -0.30272
         0.40855    0.64104   -0.09201
        -0.22046   -0.08643    0.44422
    site 19:
         0.60529   -0.56404    0.24755
        -0.47688    0.60980   -0.05055
         0.18276   -0.07803    0.42703
  Z* charge neutrality: 1.112e-5 e pre-enforcement
```

Its mean ε∞ is 4.0611, and its Born charges differ from the first run's by at most 0.043 e. Our DFT code warns that this run's mesh is coarse for a field.

The mean of ε∞ is 4.31 ± 0.04. Worked out again, it changes by 0.035 with ε∞ raised by the program's estimate of its error. With the field's response in HSE06 instead it is 4.06, which the error bar leaves out.

The mean static permittivity is 6.06 ± 0.16. Worked out again, it changes by 0.003 with every frequency raised by 0.05%, as the tests moved the first frozen mode, with its noise added in quadrature; by 0.149 with the Born charges raised by the program's estimate of their error; by 0.035 with ε∞ raised by the program's estimate of its error. In quadrature those give 0.153. With the field's response in HSE06 instead it is 5.84, which the error bar leaves out.

By our DFT code's own warning the response is unsettled on its k-mesh, so the true error from the mesh may be several times these bars.

The error bars are numerical, and rounded up. They leave out the functional's own error, which is usually the larger, and all effects of temperature.

Weighted over these orderings, which stand for 98% of the polymorph, the mean of ε∞ is 4.34 ± 0.04, with a spread among them of 0.02, and that of the static permittivity is 6.1 ± 0.2, with a spread among them of 0.1.

```
Our DFT code, r²SCAN, ε∞ and the Born charges: 20 atoms (P1 at rest), 4×3×1 k-points, 500 eV, 12.7 min on 16 CPU threads (Intel(R) Xeon(R) Processor)
Our DFT code, HSE06, ε∞ and the Born charges: 20 atoms (P1 at rest), 3×2×1 k-points, 500 eV, 33.5 min on 16 CPU threads (Intel(R) Xeon(R) Processor @ 2.30GHz)
Our DFT code, r²SCAN, ε∞ and the Born charges: 20 atoms (P1 at rest), 4×3×1 k-points, 500 eV, 10.1 min on 16 CPU threads (Intel(R) Xeon(R) Processor @ 2.30GHz)
Our DFT code, HSE06, ε∞ and the Born charges: 20 atoms (P1 at rest), 3×2×1 k-points, 500 eV, 30.5 min on 16 CPU threads (Intel(R) Xeon(R) Processor @ 2.30GHz)
```

### Limits

The static value is harmonic, at 0 K and fixed cell shape, and leaves out any conduction by ions or electrons.

## Piezoelectricity, polarisation and second harmonics: polymorph F1 of LiInAgAuI6

Polymorph F1 of LiInAgAuI6 has several orderings, and each that is calculated stands for those nearest to it. At 300 K, ordering F1-1 (P1) stands for 69% and ordering S9 (P1) stands for 29% of the polymorph. Orderings that stand for the other 2% weren't taken further.

### Ordering F1-1 (P1)

#### Strained cells

The point group 1 has no inversion centre, so a strain can polarise the crystal. The relaxed cell was strained in each of the six ways, in both senses, with the atoms held at their fractional places. Each cell gave its polarisation as a Berry phase, its stress and its forces, in r²SCAN+rVV10 in our DFT code, on a mesh of 5×4×2 k-points. Shears are engineering strains, and a positive stress is a tension. The phases are along the cell's three vectors, in cycles, and only their changes mean anything. For each cell our DFT code printed the axis, the mesh, and the electronic, ionic and total phases, and returned the stress in GPa, as xx, yy, zz, yz, xz and xy, and the forces in eV/Å:

```
strain xx +1%
b1 5×4×2 -0.84357726 156.34114453 155.49756728
b2 5×4×2 -0.63570812 171.12511328 170.48940517
b3 5×4×2 0.44473002 164.05270881 164.49743883
stress 0.3575 0.3123 0.2646 -0.0548 0.0110 -0.0164
Li1 -0.00126 -0.00038 -0.00062
Li2 0.00193 -0.00046 -0.00310
Ag1 0.02805 -0.00143 0.00386
Ag2 -0.00410 -0.00766 -0.00795
In1 0.00370 -0.00095 0.00127
In2 0.00282 0.00145 0.00108
I1 0.03027 0.02037 -0.04175
I2 -0.03347 -0.08989 0.04500
I3 0.05261 -0.07539 0.05973
I4 -0.02649 0.04736 -0.00757
I5 -0.03011 -0.04476 -0.00614
I6 0.02955 0.01838 -0.03964
I7 -0.06593 0.09127 -0.03154
I8 0.03318 -0.02159 0.04166
I9 0.02311 -0.02709 0.03565
I10 -0.03312 0.04631 0.00711
I11 0.02544 0.09285 -0.05267
I12 -0.03208 -0.04471 -0.00604
Au1 -0.00049 -0.00217 0.00843
Au2 -0.00362 -0.00151 -0.00681

strain xx -1%
b1 5×4×2 -0.84197745 156.34114453 155.49916708
b2 5×4×2 -0.63611339 171.12511328 170.48899989
b3 5×4×2 0.44498126 164.05270881 164.49769007
stress -0.3612 -0.3343 -0.2885 0.0565 -0.0133 0.0195
Li1 0.00003 0.00019 0.00067
Li2 -0.00235 0.00174 0.00442
Ag1 -0.03078 0.00171 -0.00515
Ag2 0.00623 0.01076 0.01002
In1 -0.00430 0.00059 0.00054
In2 0.00017 0.00070 0.00394
I1 -0.03055 -0.02156 0.04277
I2 0.03712 0.09474 -0.04572
I3 -0.05336 0.07744 -0.06145
I4 0.02617 -0.05048 0.00783
I5 0.03149 0.04708 0.00568
I6 -0.03002 -0.02087 0.03895
I7 0.07310 -0.09795 0.03304
I8 -0.03394 0.02293 -0.04458
I9 -0.02414 0.02845 -0.03779
I10 0.03391 -0.04823 -0.00706
I11 -0.02656 -0.09849 0.05521
I12 0.03010 0.04665 0.00570
Au1 -0.00613 0.00407 -0.01280
Au2 0.00379 0.00051 0.00576

strain yy +1%
b1 5×4×2 -0.85140986 156.34114453 155.48973467
b2 5×4×2 -0.63608441 171.12511328 170.48902887
b3 5×4×2 0.44494218 164.05270881 164.49765099
stress 0.3166 0.4908 0.1753 -0.0135 0.0001 -0.0001
Li1 0.01581 0.00064 0.00013
Li2 0.01683 0.00542 0.00122
Ag1 -0.01155 -0.00014 0.00308
Ag2 0.01783 -0.00314 -0.01167
In1 0.07976 0.00094 0.00285
In2 0.08213 0.00524 0.00442
I1 0.00450 0.03203 -0.01529
I2 -0.04630 -0.10968 0.05756
I3 0.03886 -0.08196 0.05535
I4 -0.04889 0.10131 0.00622
I5 -0.05083 -0.10044 -0.01919
I6 0.00711 0.03006 -0.01429
I7 -0.05337 0.09275 -0.02647
I8 0.00499 -0.03304 0.01336
I9 0.00112 -0.04138 0.00977
I10 -0.05291 0.10032 0.01925
I11 0.02885 0.09915 -0.05912
I12 -0.05454 -0.10440 -0.01964
Au1 0.00864 0.00065 0.00349
Au2 0.01194 0.00566 -0.01103

strain yy -1%
b1 5×4×2 -0.83425889 156.34114453 155.50688564
b2 5×4×2 -0.63575404 171.12511328 170.48935925
b3 5×4×2 0.44476040 164.05270881 164.49746921
stress -0.3300 -0.5225 -0.1914 0.0056 -0.0006 0.0009
Li1 -0.01938 -0.00093 -0.00014
Li2 -0.01941 -0.00483 -0.00014
Ag1 0.01680 0.00046 -0.00395
Ag2 -0.02095 0.00539 0.01260
In1 -0.08984 -0.00175 -0.00129
In2 -0.08888 -0.00339 0.00016
I1 -0.00344 -0.03364 0.01463
I2 0.05181 0.11580 -0.05957
I3 -0.03874 0.08338 -0.05637
I4 0.05325 -0.10871 -0.00803
I5 0.05677 0.10728 0.02080
I6 -0.00667 -0.03306 0.01196
I7 0.05896 -0.09776 0.02667
I8 -0.00428 0.03475 -0.01442
I9 -0.00078 0.04385 -0.01003
I10 0.05822 -0.10649 -0.02118
I11 -0.03046 -0.10468 0.06255
I12 0.05732 0.11112 0.02159
Au1 -0.01685 0.00075 -0.00663
Au2 -0.01347 -0.00754 0.01080

strain zz +1%
b1 5×4×2 -0.83273418 156.34114453 155.50841035
b2 5×4×2 -0.63612573 171.12511328 170.48898755
b3 5×4×2 0.44453475 164.05270881 164.49724355
stress 0.2728 0.1779 0.4414 -0.1027 0.0024 0.0018
Li1 -0.01744 -0.00024 0.00025
Li2 -0.01403 -0.00061 0.00346
Ag1 0.02329 0.00048 0.00224
Ag2 -0.01991 0.00081 -0.00449
In1 -0.07860 -0.00157 -0.00242
In2 -0.07726 0.00244 0.00696
I1 0.05099 0.03216 -0.08891
I2 0.00603 -0.06388 0.04501
I3 0.02195 -0.04793 0.06754
I4 0.00507 0.02469 -0.04020
I5 -0.00427 -0.01684 0.00241
I6 0.05004 0.03266 -0.09096
I7 0.00313 0.04151 -0.01771
I8 0.05181 -0.03148 0.08594
I9 0.04156 -0.04275 0.08841
I10 -0.00432 0.01788 -0.00483
I11 0.00910 0.05758 -0.06020
I12 -0.00545 -0.01770 0.00813
Au1 -0.03140 0.02902 0.00539
Au2 -0.01030 -0.01622 -0.00602

strain zz -1%
b1 5×4×2 -0.85262695 156.34114453 155.48851758
b2 5×4×2 -0.63571829 171.12511328 170.48939499
b3 5×4×2 0.44517205 164.05270881 164.49788086
stress -0.2802 -0.1888 -0.4849 0.1122 -0.0023 -0.0003
Li1 0.01825 0.00001 -0.00025
Li2 0.01579 0.00203 -0.00305
Ag1 -0.02423 -0.00090 -0.00397
Ag2 0.02421 0.00153 0.00612
In1 0.08735 0.00071 0.00514
In2 0.08900 -0.00017 -0.00283
I1 -0.05545 -0.03538 0.09360
I2 -0.00539 0.06763 -0.04695
I3 -0.01977 0.04875 -0.07148
I4 -0.00822 -0.02762 0.04539
I5 0.00445 0.01816 -0.00349
I6 -0.05476 -0.03751 0.09439
I7 -0.00117 -0.04383 0.01863
I8 -0.05646 0.03464 -0.09207
I9 -0.04712 0.04644 -0.09555
I10 0.00380 -0.01874 0.00575
I11 -0.00856 -0.06121 0.06427
I12 0.00239 0.01863 -0.00981
Au1 0.02527 -0.03088 -0.01210
Au2 0.01059 0.01770 0.00824

strain yz +2%
b1 5×4×2 -0.85633378 156.34114453 155.48481075
b2 5×4×2 -0.63627905 171.12511328 170.48883423
b3 5×4×2 0.44453591 164.05270881 164.49724472
stress -0.1164 -0.0260 -0.2270 0.2803 -0.0012 -0.0028
Li1 0.02721 0.00042 -0.00004
Li2 0.02230 0.00046 -0.00256
Ag1 -0.02044 -0.00082 -0.00562
Ag2 0.03138 -0.00788 0.01013
In1 0.12390 0.01047 0.00201
In2 0.13448 0.00233 0.00413
I1 -0.04201 -0.03172 0.06906
I2 0.06097 0.09862 -0.07593
I3 -0.08508 0.08317 -0.07035
I4 -0.03157 0.02986 0.04647
I5 -0.03777 -0.03864 -0.03663
I6 -0.04387 -0.03258 0.06942
I7 0.05359 -0.05294 0.04833
I8 -0.04390 0.03135 -0.06875
I9 -0.03519 0.02866 -0.07179
I10 -0.03804 0.04023 0.03923
I11 -0.07236 -0.09752 0.07686
I12 -0.03764 -0.04324 -0.04046
Au1 0.02832 -0.02004 0.03335
Au2 0.00572 -0.00019 -0.02686

strain yz -2%
b1 5×4×2 -0.82916028 156.34114453 155.51198425
b2 5×4×2 -0.63559775 171.12511328 170.48951553
b3 5×4×2 0.44514277 164.05270881 164.49785157
stress 0.1063 0.0127 0.2024 -0.2795 -0.0001 0.0028
Li1 -0.02794 -0.00075 0.00003
Li2 -0.02200 0.00122 0.00315
Ag1 0.02087 0.00216 0.00215
Ag2 -0.02937 0.00795 -0.00542
In1 -0.12165 -0.01162 -0.00043
In2 -0.12932 -0.00058 0.00062
I1 0.04006 0.03056 -0.06621
I2 -0.05476 -0.09227 0.07123
I3 0.08134 -0.08011 0.06693
I4 0.03136 -0.03239 -0.04429
I5 0.03952 0.04124 0.03502
I6 0.04158 0.02991 -0.06793
I7 -0.04807 0.04897 -0.04720
I8 0.04149 -0.02999 0.06414
I9 0.03232 -0.02729 0.06750
I10 0.03908 -0.04211 -0.03785
I11 0.06640 0.09081 -0.07036
I12 0.03606 0.04550 0.03907
Au1 -0.03238 0.01740 -0.03712
Au2 -0.00460 0.00140 0.02695

strain xz +2%
b1 5×4×2 -0.84302218 156.34114453 155.49812235
b2 5×4×2 -0.64314442 171.12511328 170.48196886
b3 5×4×2 0.45070933 164.05270881 164.50341814
stress 0.0151 -0.0101 -0.0172 0.0025 0.4727 -0.0866
Li1 0.00074 0.03454 -0.04229
Li2 -0.01484 0.02729 -0.02911
Ag1 0.00171 -0.02726 0.06438
Ag2 0.00720 0.04324 -0.07419
In1 0.01190 0.14710 -0.18861
In2 0.00119 0.15177 -0.17980
I1 -0.09225 -0.05113 0.12147
I2 0.05869 0.05664 0.01563
I3 0.08772 -0.07735 0.00735
I4 0.00225 -0.04368 0.02150
I5 -0.01270 -0.04596 -0.00292
I6 -0.08744 -0.04860 0.11354
I7 -0.05455 0.05392 0.00232
I8 0.08566 -0.04690 0.10832
I9 0.07778 -0.03874 0.10459
I10 0.01439 -0.04723 -0.00148
I11 -0.06937 -0.07454 0.00505
I12 -0.01812 -0.04039 -0.00583
Au1 -0.01088 0.01725 -0.02619
Au2 0.01091 0.01005 -0.01372

strain xz -2%
b1 5×4×2 -0.84263165 156.34114453 155.49851288
b2 5×4×2 -0.62868642 171.12511328 170.49642687
b3 5×4×2 0.43898684 164.05270881 164.49169565
stress -0.0335 -0.0115 -0.0267 0.0035 -0.4737 0.0875
Li1 0.00147 -0.03480 0.04229
Li2 0.01683 -0.02624 0.03151
Ag1 -0.00424 0.02877 -0.06642
Ag2 -0.00261 -0.04081 0.07321
In1 0.00019 -0.14765 0.19051
In2 0.01460 -0.15030 0.18462
I1 0.08511 0.04612 -0.11035
I2 -0.05358 -0.04880 -0.01867
I3 -0.09200 0.08351 -0.01156
I4 -0.00457 0.03980 -0.01628
I5 0.01312 0.04921 -0.00027
I6 0.08075 0.04240 -0.10407
I7 0.05940 -0.05991 -0.00146
I8 -0.09364 0.05222 -0.12126
I9 -0.08469 0.04407 -0.11654
I10 -0.01469 0.04469 0.00428
I11 0.06463 0.06479 0.00116
I12 0.01485 0.04306 0.00330
Au1 0.00922 -0.02060 0.02531
Au2 -0.01018 -0.00953 0.01067

strain xy +2%
b1 5×4×2 -0.83324471 156.34114453 155.50789982
b2 5×4×2 -0.64883842 171.12511328 170.47627487
b3 5×4×2 0.43880827 164.05270881 164.49151708
stress -0.0527 -0.0301 -0.0123 0.0009 -0.0879 0.5887
Li1 -0.00280 0.03890 0.02833
Li2 -0.00451 0.03766 0.02105
Ag1 0.00373 -0.03625 -0.02475
Ag2 -0.02619 0.04448 0.03013
In1 -0.01541 0.18269 0.12645
In2 -0.00154 0.18398 0.13605
I1 0.04477 0.00269 -0.04133
I2 -0.12952 -0.08346 0.07020
I3 -0.13408 0.08136 -0.08300
I4 0.10288 -0.11920 -0.04065
I5 -0.08932 -0.10561 -0.03838
I6 0.03615 0.00831 -0.04478
I7 0.17182 -0.11191 0.07188
I8 -0.04681 0.00909 -0.04398
I9 -0.04012 0.00582 -0.04025
I10 0.10155 -0.12279 -0.04044
I11 0.14196 0.05530 -0.05935
I12 -0.09302 -0.11017 -0.03842
Au1 -0.02994 0.02303 0.00959
Au2 0.01041 0.01610 0.00163

strain xy -2%
b1 5×4×2 -0.85218222 156.34114453 155.48896232
b2 5×4×2 -0.62298389 171.12511328 170.50212939
b3 5×4×2 0.45089435 164.05270881 164.50360316
stress 0.0191 -0.0280 -0.0166 0.0065 0.0866 -0.5849
Li1 -0.00179 -0.03901 -0.02827
Li2 0.00120 -0.03633 -0.01951
Ag1 0.00226 0.03633 0.02380
Ag2 0.02022 -0.04097 -0.02976
In1 0.00106 -0.18265 -0.12492
In2 -0.00880 -0.18178 -0.13119
I1 -0.04400 -0.00678 0.04161
I2 0.14137 0.10367 -0.07813
I3 0.12558 -0.06932 0.07387
I4 -0.09563 0.10508 0.03896
I5 0.09796 0.11854 0.04098
I6 -0.03590 -0.01306 0.04346
I7 -0.15367 0.09263 -0.06558
I8 0.04682 -0.00499 0.04183
I9 0.04120 -0.00163 0.03874
I10 -0.09307 0.11008 0.03737
I11 -0.14826 -0.07484 0.06979
I12 0.09823 0.12288 0.04129
Au1 0.01779 -0.01755 -0.01074
Au2 -0.01259 -0.02029 -0.00361
```

A change of one cycle is a polarisation of one electron's charge times that vector over the volume. For the strain zz the phases change by 0.01989, -0.00041, -0.00064 over 2%. Multiplying by the unstrained vectors, dividing by 734.91 Å³ and by the strain, and taking 1 e/Å² as 16.022 C/m² gives 0.127, -0.004, -0.012 C/m² along x, y and z. Here and below a 3×6 matrix has the polarisation along x, y and z as rows and the strains xx, yy, zz, yz, xz and xy as columns. With the atoms held, and averaged over the symmetry, the piezoelectric tensor e in C/m² is:

```
-0.010  -0.113   0.127  -0.091  -0.005   0.001
 0.003  -0.002  -0.004  -0.003  -0.050  -0.106
-0.005   0.003  -0.012  -0.006   0.110  -0.114
```

Real atoms don't stay put. The strain's forces on them, Λ, shift them by Φ⁻¹Λ, where Φ is the force constants, and the Born charges turn those shifts into a polarisation. The shifts, in Å for a strain of 1, are the following for one atom of each site, along x, y and z:

| Site | xx | yy | zz | yz | xz | xy |
| --- | --- | --- | --- | --- | --- | --- |
| Li1 | -0.38 -0.08 -0.24 | 0.97 0.00 -0.07 | -1.16 -0.01 -0.15 | 0.70 -0.11 0.02 | -0.08 0.63 -0.79 | -0.10 0.85 0.62 |
| Li2 | 0.37 -1.11 -0.58 | 1.45 0.25 0.06 | -0.88 0.22 -0.26 | 0.56 0.06 0.00 | -1.58 0.15 -0.65 | -1.47 0.94 0.61 |
| Ag1 | 2.14 0.56 0.09 | -1.46 0.21 0.05 | 1.22 0.18 0.44 | -0.26 0.20 0.14 | 0.34 -0.35 1.01 | 0.24 -0.97 0.13 |
| Ag2 | -1.10 0.15 0.29 | 0.88 -0.52 -0.21 | -0.72 -0.58 0.21 | 0.51 -0.27 -0.07 | 0.71 1.24 -1.00 | 0.55 0.86 0.66 |
| In1 | -0.49 0.38 -0.30 | 0.49 -0.18 -0.19 | -0.33 -0.13 -0.40 | 0.21 -0.20 -0.13 | 0.29 0.17 -0.18 | 0.44 0.03 0.21 |
| In2 | -0.11 -0.64 0.01 | 0.62 0.02 0.18 | -0.46 0.17 0.09 | 0.09 0.06 0.06 | -0.50 -0.16 -0.21 | -0.62 0.38 0.14 |
| I1 | 0.07 0.44 -0.71 | 0.14 0.91 -0.15 | 0.23 0.40 -1.71 | -0.22 -0.44 0.31 | -0.68 -0.17 0.40 | 0.46 0.16 -0.31 |
| I2 | 0.50 -0.96 -0.04 | -0.95 -0.90 0.95 | 1.06 -0.68 1.38 | 0.34 0.51 -0.63 | 0.68 0.78 0.38 | -0.44 -0.24 0.33 |
| I3 | 0.55 -1.47 -0.10 | -0.46 -0.37 0.68 | -0.23 -0.14 1.58 | -0.48 0.39 -0.38 | 0.34 -1.24 -0.29 | -1.42 -0.20 -0.38 |
| I4 | -0.73 0.96 0.04 | -0.31 1.22 -0.18 | -0.17 0.15 -1.21 | -0.07 -0.02 0.45 | 0.31 -0.07 -0.43 | 1.29 -0.79 -0.06 |
| I5 | -0.95 -0.25 0.10 | -0.02 -1.73 -0.49 | 0.04 -0.44 -0.32 | -0.30 -0.39 -0.39 | 0.21 -0.17 -0.19 | -0.37 -0.64 -0.47 |
| I6 | 0.64 -0.66 -0.30 | 0.34 1.02 0.21 | 0.12 0.61 -1.30 | -0.42 -0.23 0.42 | -1.14 -0.31 0.62 | -0.62 0.50 -0.38 |
| I7 | 0.20 1.79 0.28 | -0.87 1.53 -0.48 | 0.83 0.89 -0.72 | 0.25 0.16 0.73 | -0.22 0.52 0.98 | 0.85 -0.36 0.78 |
| I8 | 0.30 -0.71 0.59 | 0.36 -1.09 0.09 | 0.27 -0.43 1.19 | -0.40 0.29 -0.33 | 0.54 -0.28 0.41 | -0.64 0.27 -0.49 |
| I9 | -0.09 -0.21 0.08 | 0.02 -1.53 -0.19 | 0.01 -0.91 1.09 | 0.03 -0.11 -0.74 | 1.04 0.18 0.65 | 0.40 -0.12 -0.32 |
| I10 | -0.70 -0.02 -0.43 | -0.07 1.52 0.24 | -0.14 0.47 -0.09 | -0.37 0.26 0.45 | -0.31 -0.38 -0.32 | 0.24 -0.37 -0.26 |
| I11 | 0.05 2.13 0.35 | -0.18 0.67 -0.79 | -0.10 0.08 -1.09 | -0.04 -0.37 0.46 | -0.01 -0.22 0.11 | 2.05 0.15 -0.23 |
| I12 | -0.52 -1.23 0.16 | -0.08 -1.48 0.15 | -0.25 -0.08 0.38 | -0.36 -0.11 -0.44 | -0.40 -0.48 -0.53 | -1.39 -0.31 -0.46 |
| Au1 | 0.21 0.14 0.54 | -0.54 0.68 0.22 | 0.22 0.75 1.02 | 0.01 0.44 0.48 | 0.16 -0.11 0.06 | -0.17 -0.15 -0.02 |
| Au2 | 0.04 0.78 0.17 | -0.34 -0.24 -0.08 | 0.43 -0.51 -0.15 | 0.23 -0.11 -0.40 | 0.32 0.27 -0.04 | 0.71 0.03 -0.10 |

They add this to e, in C/m²:

```
 0.018   0.182  -0.191   0.144  -0.022  -0.025
-0.010   0.006   0.005  -0.001   0.065   0.145
-0.022  -0.012   0.015   0.000  -0.143   0.190
```

So the whole tensor is:

```
 0.008   0.070  -0.064   0.053  -0.027  -0.024
-0.008   0.004   0.001  -0.004   0.015   0.039
-0.027  -0.008   0.003  -0.005  -0.033   0.076
```

Its largest entry has a size of 0.08 ± 0.01 C/m². Worked out again, it changes by 0.008 with the Born charges raised by the program's estimate of their error. With the field's response in HSE06 instead it is 0.08 C/m², which the error bar leaves out.

The same shifts lower the elastic constants by ΛᵀΦ⁻¹Λ/V, from a mean of 44.3 GPa for C₁₁, C₂₂ and C₃₃ with the atoms held to 17.4. At zero field, in GPa, they are:

```
15.9  12.4  12.1   0.9   0.5   0.2
12.4  16.4   7.5   0.8   0.0   0.3
12.1   7.5  19.9  -0.5   0.0   0.0
 0.9   0.8  -0.5   5.6   0.0   0.0
 0.5   0.0   0.0   0.0   9.9  -0.2
 0.2   0.3   0.0   0.0  -0.2   9.2
```

The response to a stress is d = e C⁻¹, in pC/N:

```
-2.81   7.94  -4.29   8.38  -2.64  -2.87
-2.72   1.77   1.02  -0.53   1.77   4.29
-5.44   2.29   2.59  -0.23  -2.81   8.26
```

Over all directions, the largest longitudinal coefficient, the charge on two faces for a force across them, is 6.9 ± 0.7 pC/N, along (0.66, -0.68, -0.32). Worked out again, it changes by 0.03 with every frequency raised by 0.04%, as the tests moved the first frozen mode, with its noise added in quadrature; by 0.69 with the Born charges raised by the program's estimate of their error. In quadrature those give 0.69. With the field's response in HSE06 instead it is 7.1 pC/N, which the error bar leaves out. The strained cells' mesh, cutoff and step weren't tested, and aren't in these error bars. In Kelvin's form, which doubles the shear constants, the lowest eigenvalue of the elastic constants is 2.5 GPa.

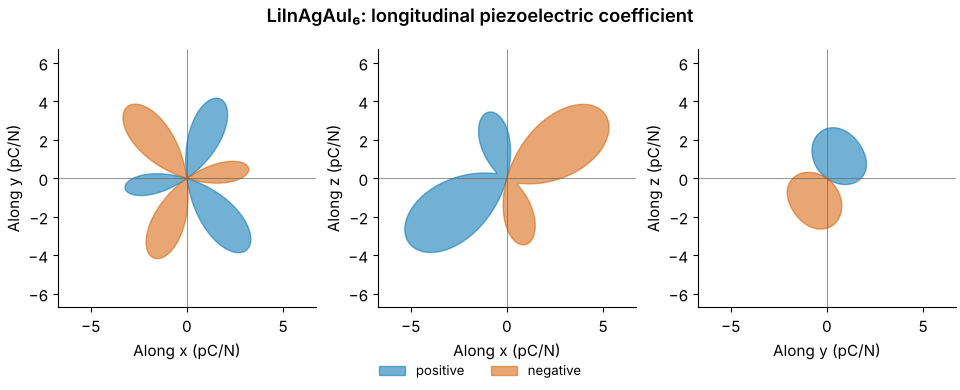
The longitudinal piezoelectric coefficient of ordering F1-1 (P1) in the three Cartesian planes. The distance from the centre is its size along that direction, and the colour its sign. A plane that looks empty has almost none.

#### Polarisation

The point group 1 is polar. A polarisation has a meaning only against a non-polar reference, and the nearest centrosymmetric arrangement that was found in this cell needs an atom to move by 3.30 Å, so none is given.

#### Second harmonics

The second-harmonic coefficients weren't calculated, since third-order perturbation theory wasn't run for this cell.

### Ordering S9 (P1)

#### Strained cells

The point group 1 has no inversion centre, so a strain can polarise the crystal. The relaxed cell was strained in each of the six ways, in both senses, with the atoms held at their fractional places. Each cell gave its polarisation as a Berry phase, its stress and its forces, in r²SCAN+rVV10 in our DFT code, on a mesh of 5×4×2 k-points. Shears are engineering strains, and a positive stress is a tension. The phases are along the cell's three vectors, in cycles, and only their changes mean anything. For each cell our DFT code printed the axis, the mesh, and the electronic, ionic and total phases, and returned the stress in GPa, as xx, yy, zz, yz, xz and xy, and the forces in eV/Å:

```
strain xx +1%
b1 5×4×2 -0.32956012 138.79349357 138.46393345
b2 5×4×2 0.22136608 141.26498129 141.48634737
b3 5×4×2 0.20323972 141.29442812 141.49766784
stress 0.3646 0.3228 0.2501 -0.0464 0.0033 -0.0184
Li1 -0.00179 -0.00219 -0.00541
Li2 -0.00216 -0.00021 -0.00051
Ag1 -0.00271 -0.00921 -0.00247
Ag2 -0.02070 0.00423 0.00648
In1 -0.00499 -0.00181 -0.00013
In2 -0.00031 0.00102 0.00225
I1 0.03312 0.02230 -0.03929
I2 -0.03030 -0.04642 -0.00568
I3 0.02393 -0.03102 0.03673
I4 -0.03271 0.04795 0.00644
I5 -0.02674 -0.04434 -0.00532
I6 0.03657 0.10304 -0.05458
I7 -0.02175 0.04816 -0.00938
I8 0.06719 -0.08717 0.06222
I9 0.03512 -0.02367 0.04234
I10 -0.05556 0.08635 -0.02002
I11 0.03232 0.02224 -0.04249
I12 -0.03069 -0.08177 0.03321
Au1 0.00632 -0.01351 -0.00226
Au2 -0.00417 0.00603 -0.00212

strain xx -1%
b1 5×4×2 -0.32752228 138.79349357 138.46597130
b2 5×4×2 0.22093186 141.26498129 141.48591315
b3 5×4×2 0.20345949 141.29442812 141.49788761
stress -0.3636 -0.3417 -0.2686 0.0483 -0.0056 0.0181
Li1 0.00071 0.00112 0.00422
Li2 0.00024 0.00026 0.00067
Ag1 0.00647 0.01137 0.00970
Ag2 0.02513 -0.00387 -0.00724
In1 0.00308 0.00194 0.00299
In2 0.00036 -0.00113 -0.00252
I1 -0.03274 -0.02193 0.04176
I2 0.03115 0.04856 0.00645
I3 -0.02349 0.02987 -0.03708
I4 0.03456 -0.04924 -0.00873
I5 0.02813 0.04669 0.00510
I6 -0.04132 -0.10969 0.05441
I7 0.02336 -0.05111 0.00839
I8 -0.07050 0.09204 -0.06219
I9 -0.03569 0.02391 -0.04451
I10 0.05923 -0.08913 0.02149
I11 -0.03228 -0.02259 0.04442
I12 0.02751 0.08206 -0.03593
Au1 -0.01024 0.01538 -0.00384
Au2 0.00632 -0.00452 0.00244

strain yy +1%
b1 5×4×2 -0.33837029 138.79349357 138.45512328
b2 5×4×2 0.22097120 141.26498129 141.48595249
b3 5×4×2 0.20347551 141.29442812 141.49790363
stress 0.3273 0.5391 0.1663 0.0027 -0.0018 -0.0045
Li1 0.01337 0.00285 0.00274
Li2 0.01476 0.00082 0.00031
Ag1 0.01739 -0.00223 -0.01487
Ag2 -0.02577 0.00009 -0.00040
In1 0.07595 0.00453 0.00503
In2 0.07823 0.00067 0.00099
I1 0.00925 0.03455 -0.01430
I2 -0.05091 -0.10285 -0.01744
I3 0.00135 -0.04846 0.01147
I4 -0.05243 0.10247 0.01731
I5 -0.05071 -0.10592 -0.02029
I6 0.02728 0.09664 -0.04981
I7 -0.04706 0.10390 0.00690
I8 0.03924 -0.07805 0.04824
I9 0.00640 -0.03539 0.01397
I10 -0.06171 0.13271 -0.01969
I11 0.00525 0.03413 -0.01512
I12 -0.05267 -0.14592 0.05190
Au1 0.02405 0.02489 -0.02186
Au2 0.02877 -0.01942 0.01491

strain yy -1%
b1 5×4×2 -0.31886871 138.79349357 138.47462486
b2 5×4×2 0.22131031 141.26498129 141.48629159
b3 5×4×2 0.20321423 141.29442812 141.49764235
stress -0.3372 -0.5739 -0.1771 -0.0120 0.0006 0.0023
Li1 -0.01694 -0.00467 -0.00445
Li2 -0.01905 -0.00087 -0.00023
Ag1 -0.01927 0.00360 0.02162
Ag2 0.03036 0.00075 0.00114
In1 -0.08789 -0.00525 -0.00280
In2 -0.08807 -0.00077 -0.00128
I1 -0.00770 -0.03461 0.01503
I2 0.05640 0.10967 0.02027
I3 0.00074 0.04867 -0.00985
I4 0.05888 -0.10809 -0.02159
I5 0.05711 0.11345 0.02255
I6 -0.03104 -0.10143 0.04861
I7 0.05374 -0.11162 -0.01010
I8 -0.04007 0.08008 -0.04588
I9 -0.00544 0.03605 -0.01417
I10 0.06620 -0.14032 0.02034
I11 -0.00376 -0.03493 0.01519
I12 0.05207 0.15392 -0.05667
Au1 -0.02719 -0.02792 0.01872
Au2 -0.02908 0.02427 -0.01646

strain zz +1%
b1 5×4×2 -0.32023412 138.79349357 138.47325945
b2 5×4×2 0.22101457 141.26498129 141.48599586
b3 5×4×2 0.20304907 141.29442812 141.49747719
stress 0.2582 0.1683 0.3993 -0.0848 0.0005 0.0039
Li1 -0.01570 -0.00187 0.00297
Li2 -0.01715 -0.00009 0.00017
Ag1 -0.02526 -0.00225 -0.00282
Ag2 0.00894 0.00439 0.00683
In1 -0.08002 0.00256 0.00646
In2 -0.07986 -0.00183 -0.00550
I1 0.05018 0.03437 -0.08345
I2 -0.00418 -0.01722 0.00539
I3 0.04246 -0.04359 0.08724
I4 -0.00344 0.01877 -0.00768
I5 -0.00420 -0.01861 0.00657
I6 0.00414 0.03944 -0.04027
I7 0.00888 0.02510 -0.03978
I8 0.01214 -0.03142 0.04454
I9 0.05151 -0.03240 0.08248
I10 0.00751 0.04155 -0.01282
I11 0.05151 0.03292 -0.08514
I12 0.00631 -0.05960 0.03437
Au1 0.00034 -0.00866 -0.01019
Au2 -0.01412 0.01844 0.01062

strain zz -1%
b1 5×4×2 -0.33670554 138.79349357 138.45678803
b2 5×4×2 0.22126623 141.26498129 141.48624752
b3 5×4×2 0.20364504 141.29442812 141.49807316
stress -0.2604 -0.1750 -0.4326 0.0922 -0.0013 -0.0063
Li1 0.01632 0.00087 -0.00486
Li2 0.01715 0.00010 -0.00006
Ag1 0.03178 0.00438 0.01009
Ag2 -0.01156 -0.00493 -0.00865
In1 0.08619 -0.00263 -0.00431
In2 0.08878 0.00139 0.00632
I1 -0.05357 -0.03604 0.08896
I2 0.00389 0.01833 -0.00545
I3 -0.04640 0.04439 -0.09201
I4 0.00405 -0.01895 0.00643
I5 0.00486 0.01993 -0.00802
I6 -0.00620 -0.04111 0.03856
I7 -0.00997 -0.02769 0.04309
I8 -0.01064 0.03192 -0.04291
I9 -0.05567 0.03424 -0.08736
I10 -0.00754 -0.04174 0.01418
I11 -0.05545 -0.03507 0.09026
I12 -0.01200 0.06002 -0.03802
Au1 -0.00096 0.01064 0.00799
Au2 0.01692 -0.01807 -0.01424

strain yz +2%
b1 5×4×2 -0.34213188 138.79349357 138.45136169
b2 5×4×2 0.22108647 141.26498129 141.48606776
b3 5×4×2 0.20301077 141.29442812 141.49743889
stress -0.0964 0.0096 -0.1856 0.2582 0.0083 -0.0076
Li1 0.02573 0.00539 -0.00444
Li2 0.02621 0.00072 0.00016
Ag1 0.03727 -0.01390 0.00442
Ag2 -0.03097 -0.01070 0.00229
In1 0.13489 0.00410 0.00288
In2 0.12533 0.00976 0.00215
I1 -0.04652 -0.03326 0.07364
I2 -0.03851 -0.03701 -0.03724
I3 -0.03724 0.02940 -0.07323
I4 -0.03736 0.03923 0.03990
I5 -0.03631 -0.04525 -0.04134
I6 -0.07498 -0.07447 0.04347
I7 -0.03112 0.02958 0.04554
I8 -0.07321 0.06631 -0.04066
I9 -0.04365 0.03120 -0.06864
I10 0.04705 -0.03516 0.04202
I11 -0.04092 -0.03198 0.06956
I12 0.05466 0.08190 -0.06116
Au1 0.00871 -0.01317 -0.02524
Au2 0.03093 -0.00272 0.02590

strain yz -2%
b1 5×4×2 -0.31502620 138.79349357 138.47846738
b2 5×4×2 0.22118196 141.26498129 141.48616325
b3 5×4×2 0.20365939 141.29442812 141.49808751
stress 0.0931 -0.0194 0.1681 -0.2588 -0.0103 0.0037
Li1 -0.02636 -0.00644 0.00208
Li2 -0.02761 -0.00082 -0.00005
Ag1 -0.03325 0.01388 0.00593
Ag2 0.03053 0.01278 -0.00436
In1 -0.13462 -0.00493 -0.00028
In2 -0.12228 -0.01025 -0.00243
I1 0.04498 0.03354 -0.06909
I2 0.03958 0.03921 0.03670
I3 0.03563 -0.03066 0.07064
I4 0.03941 -0.04040 -0.04071
I5 0.03839 0.04820 0.04023
I6 0.06826 0.07024 -0.04399
I7 0.03283 -0.03208 -0.04466
I8 0.07099 -0.06398 0.04293
I9 0.04136 -0.03092 0.06483
I10 -0.04523 0.03215 -0.04071
I11 0.03928 0.03170 -0.06592
I12 -0.05589 -0.07815 0.05505
Au1 -0.00913 0.01403 0.02235
Au2 -0.02689 0.00289 -0.02854

strain xz +2%
b1 5×4×2 -0.32882756 138.79349357 138.46466601
b2 5×4×2 0.21408747 141.26498129 141.47906876
b3 5×4×2 0.20909347 141.29442812 141.50352159
stress 0.0011 -0.0113 -0.0174 0.0123 0.4619 -0.0898
Li1 -0.01409 0.02876 -0.03169
Li2 0.00058 0.03399 -0.04173
Ag1 0.01659 0.04748 -0.07527
Ag2 0.00870 -0.04520 0.03518
In1 0.00045 0.15291 -0.17943
In2 0.01468 0.14701 -0.19002
I1 -0.08927 -0.04966 0.11491
I2 -0.01323 -0.04640 -0.00260
I3 0.07792 -0.04268 0.10327
I4 0.01554 -0.04686 -0.00247
I5 -0.01664 -0.04023 -0.00733
I6 -0.08633 -0.08067 0.00617
I7 -0.00175 -0.04401 0.02523
I8 0.10445 -0.07066 0.00041
I9 0.08564 -0.04712 0.10764
I10 -0.04039 0.05604 0.02149
I11 -0.09445 -0.05012 0.12229
I12 0.03942 0.05662 0.02596
Au1 0.02354 0.02071 -0.01253
Au2 -0.03138 0.02011 -0.01950

strain xz -2%
b1 5×4×2 -0.32845625 138.79349357 138.46503733
b2 5×4×2 0.22819956 141.26498129 141.49318085
b3 5×4×2 0.19759905 141.29442812 141.49202717
stress -0.0168 -0.0064 -0.0211 -0.0063 -0.4633 0.0869
Li1 0.01558 -0.02994 0.03126
Li2 0.00105 -0.03401 0.04183
Ag1 -0.00993 -0.04572 0.07839
Ag2 -0.00870 0.04624 -0.03447
In1 0.01106 -0.15351 0.18182
In2 -0.00136 -0.14722 0.19009
I1 0.08305 0.04622 -0.10256
I2 0.01300 0.04936 0.00069
I3 -0.08355 0.04541 -0.11325
I4 -0.01490 0.04503 0.00283
I5 0.01655 0.04358 0.00491
I6 0.08225 0.07189 -0.00391
I7 0.00061 0.03981 -0.02053
I8 -0.10593 0.07692 -0.00232
I9 -0.09368 0.05143 -0.11948
I10 0.04082 -0.05875 -0.01960
I11 0.08726 0.04583 -0.11049
I12 -0.04306 -0.05270 -0.03176
Au1 -0.02610 -0.01888 0.00624
Au2 0.03599 -0.02100 0.02029

strain xy +2%
b1 5×4×2 -0.31916529 138.79349357 138.47432828
b2 5×4×2 0.20846913 141.26498129 141.47345041
b3 5×4×2 0.19698514 141.29442812 141.49141326
stress -0.0504 -0.0352 -0.0003 -0.0025 -0.0893 0.5905
Li1 -0.00802 0.03305 0.02231
Li2 -0.00306 0.03745 0.02786
Ag1 -0.02353 0.05209 0.03793
Ag2 0.00385 -0.05982 -0.04397
In1 -0.00987 0.17884 0.13604
In2 -0.00982 0.18116 0.12405
I1 0.04168 0.01193 -0.04513
I2 -0.09261 -0.10570 -0.03726
I3 -0.04548 0.00337 -0.04124
I4 0.10489 -0.12314 -0.04107
I5 -0.09029 -0.10652 -0.03924
I6 0.16918 0.05955 -0.06120
I7 0.10497 -0.11774 -0.04263
I8 -0.16402 0.09360 -0.06875
I9 -0.04939 0.01059 -0.04309
I10 0.15014 -0.11463 0.06592
I11 0.04745 0.00383 -0.03942
I12 -0.10463 -0.08077 0.06650
Au1 -0.01476 0.01094 0.00772
Au2 -0.00668 0.03191 0.01465

strain xy -2%
b1 5×4×2 -0.33784500 138.79349357 138.45564858
b2 5×4×2 0.23383143 141.26498129 141.49881272
b3 5×4×2 0.20970006 141.29442812 141.50412818
stress 0.0227 -0.0216 -0.0206 0.0088 0.0878 -0.5898
Li1 0.00449 -0.03356 -0.02355
Li2 -0.00214 -0.03733 -0.02772
Ag1 0.01922 -0.04971 -0.03181
Ag2 -0.00397 0.05963 0.04366
In1 -0.00467 -0.17826 -0.13328
In2 -0.00345 -0.18116 -0.12466
I1 -0.04086 -0.01405 0.04717
I2 0.10065 0.11867 0.04088
I3 0.04815 -0.00092 0.04137
I4 -0.09534 0.11091 0.03584
I5 0.09825 0.11931 0.04210
I6 -0.18101 -0.08035 0.06686
I7 -0.09610 0.10394 0.03981
I8 0.15068 -0.07900 0.06328
I9 0.04943 -0.00762 0.04153
I10 -0.13203 0.09474 -0.05999
I11 -0.04634 -0.00705 0.04075
I12 0.11184 0.09931 -0.07533
Au1 0.01589 -0.01510 -0.01488
Au2 0.00731 -0.02241 -0.01203
```

A change of one cycle is a polarisation of one electron's charge times that vector over the volume. For the strain yy the phases change by -0.01950, -0.00034, 0.00026 over 2%. Multiplying by the unstrained vectors, dividing by 740.30 Å³ and by the strain, and taking 1 e/Å² as 16.022 C/m² gives -0.128, -0.002, 0.005 C/m² along x, y and z. Here and below a 3×6 matrix has the polarisation along x, y and z as rows and the strains xx, yy, zz, yz, xz and xy as columns. With the atoms held, and averaged over the symmetry, the piezoelectric tensor e in C/m² is:

```
-0.013  -0.128   0.105  -0.090  -0.005   0.002
 0.003  -0.002  -0.003  -0.001  -0.048  -0.107
-0.004   0.005  -0.011  -0.006   0.105  -0.117
```

Real atoms don't stay put. The strain's forces on them, Λ, shift them by Φ⁻¹Λ, where Φ is the force constants, and the Born charges turn those shifts into a polarisation. The shifts, in Å for a strain of 1, are the following for one atom of each site, along x, y and z:

| Site | xx | yy | zz | yz | xz | xy |
| --- | --- | --- | --- | --- | --- | --- |
| Li1 | 0.45 -1.84 -0.67 | 1.14 0.34 0.52 | -1.08 0.47 -0.13 | 1.08 0.57 -0.19 | -1.64 0.40 -0.62 | -2.18 0.89 0.73 |
| Li2 | -0.34 0.06 -0.22 | 0.98 0.10 -0.03 | -1.08 0.00 -0.18 | 0.68 -0.14 0.03 | -0.02 0.89 -0.88 | -0.04 0.86 0.52 |
| Ag1 | -1.04 1.28 0.73 | 0.67 -0.57 -0.54 | -1.52 -0.79 -0.03 | 0.85 -0.62 -0.12 | 1.21 1.14 -1.30 | 1.22 0.36 0.48 |
| Ag2 | -3.57 0.17 -0.11 | -2.53 0.20 -0.43 | 1.12 0.07 0.65 | -1.04 -0.07 0.15 | 0.79 -0.68 0.68 | 1.01 -1.67 0.08 |
| In1 | 0.23 -0.99 0.07 | 0.70 0.34 0.25 | -0.54 0.44 0.19 | 0.27 -0.01 0.13 | -0.54 0.15 -0.25 | -0.85 0.69 0.10 |
| In2 | -0.31 0.83 -0.24 | 0.52 -0.37 -0.17 | -0.50 -0.44 -0.49 | 0.29 -0.08 -0.16 | 0.41 0.19 -0.24 | 0.69 -0.05 0.15 |
| I1 | 1.18 -1.17 -0.24 | 0.49 1.51 0.36 | 0.33 1.01 -0.86 | -0.37 -0.14 0.46 | -1.10 0.00 0.66 | -0.63 0.93 -0.24 |
| I2 | -0.34 -0.03 -0.22 | 0.33 -2.06 -0.79 | -0.12 -0.75 -0.27 | -0.18 -0.28 -0.49 | 0.21 -0.04 -0.25 | -0.46 -0.52 -0.44 |
| I3 | 0.25 0.41 0.13 | 0.02 -2.00 -0.23 | -0.02 -1.38 0.85 | -0.09 -0.07 -0.69 | 1.09 0.17 0.60 | 0.43 -0.21 -0.26 |
| I4 | -0.07 -0.18 -0.19 | 0.20 1.92 0.49 | -0.18 0.78 -0.10 | -0.14 0.18 0.66 | -0.29 -0.02 -0.37 | 0.26 0.04 -0.17 |
| I5 | -0.18 -1.53 0.36 | 0.30 -1.38 0.12 | -0.20 0.13 0.26 | -0.25 -0.11 -0.49 | -0.55 -0.14 -0.39 | -1.84 0.10 -0.41 |
| I6 | -0.33 3.54 -1.78 | -0.64 0.75 -1.39 | 0.21 0.39 -0.78 | -0.36 -0.81 0.12 | -0.33 -0.80 0.22 | 2.58 -0.20 -0.32 |
| I7 | -0.86 1.19 -0.18 | -0.28 1.15 -0.29 | -0.10 -0.09 -0.97 | -0.06 0.07 0.37 | 0.46 0.03 -0.50 | 1.69 -0.78 -0.15 |
| I8 | 0.56 -2.78 2.05 | -0.30 -0.65 1.19 | 0.18 -0.26 1.33 | -0.56 0.82 0.06 | 0.68 -0.87 -0.52 | -1.88 0.06 -0.89 |
| I9 | 0.93 -0.93 0.54 | 0.72 -1.17 -0.18 | 0.23 -0.37 1.15 | -0.17 0.16 -0.35 | 0.46 0.07 0.43 | -1.01 0.52 -0.46 |
| I10 | 0.46 -0.64 -0.45 | -0.82 1.22 -0.15 | 1.04 0.66 -0.31 | 0.14 0.27 0.11 | -0.34 0.16 1.21 | -0.06 -0.34 1.07 |
| I11 | 0.34 0.76 -0.71 | 0.31 1.11 0.07 | 0.21 0.34 -1.56 | 0.01 -0.36 0.38 | -0.64 0.09 0.39 | 0.79 0.22 -0.24 |
| I12 | 0.73 1.08 0.45 | -1.09 -1.03 0.70 | 1.10 -0.39 0.75 | 0.15 0.19 -0.22 | 0.27 0.04 0.51 | 0.13 -0.63 0.36 |
| Au1 | 0.78 1.78 -0.12 | -0.64 0.22 0.16 | 0.47 -0.25 -0.59 | -0.16 -0.26 -0.09 | 0.08 -0.35 0.24 | 1.28 -0.21 0.02 |
| Au2 | 1.14 -1.00 0.78 | -0.09 0.37 0.33 | 0.44 0.43 1.09 | -0.07 0.68 0.33 | -0.21 -0.40 0.39 | -1.12 -0.06 0.09 |

They add this to e, in C/m²:

```
-0.079   0.158  -0.202   0.140  -0.003  -0.008
-0.005   0.016  -0.001  -0.004   0.061   0.131
-0.013  -0.007   0.010   0.000  -0.154   0.174
```

So the whole tensor is:

```
-0.092   0.030  -0.096   0.050  -0.008  -0.007
-0.002   0.014  -0.004  -0.004   0.014   0.024
-0.017  -0.003  -0.001  -0.006  -0.049   0.057
```

Its largest entry has a size of 0.10 ± 0.01 C/m². Worked out again, it changes by 0.008 with the Born charges raised by the program's estimate of their error. With the field's response in HSE06 instead it is 0.10 C/m², which the error bar leaves out.

The same shifts lower the elastic constants by ΛᵀΦ⁻¹Λ/V, from a mean of 44.6 GPa for C₁₁, C₂₂ and C₃₃ with the atoms held to 16.2. At zero field, in GPa, they are:

```
13.3  10.5  12.5   0.7   0.8   0.5
10.5  16.3   7.2   0.9   0.0   0.5
12.5   7.2  19.1  -0.4   0.2   0.2
 0.7   0.9  -0.4   5.0   0.3   0.2
 0.8   0.0   0.2   0.3   9.2  -0.5
 0.5   0.5   0.2   0.2  -0.5   7.6
```

The response to a stress is d = e C⁻¹, in pC/N:

```
-23.73   14.08    5.41   11.27    0.74   -0.36
 -2.99    2.38    0.80   -1.08    1.98    3.35
 -5.23    1.89    2.60   -0.62   -4.41    7.45
```

Over all directions, the largest longitudinal coefficient, the charge on two faces for a force across them, is 23.9 ± 1.0 pC/N, along (-1.00, -0.02, -0.06). Worked out again, it changes by 0.20 with every frequency raised by 0.05%, as the tests moved the first frozen mode, with its noise added in quadrature; by 0.96 with the Born charges raised by the program's estimate of their error. In quadrature those give 0.98. With the field's response in HSE06 instead it is 25.0 pC/N, which the error bar leaves out. The strained cells' mesh, cutoff and step weren't tested, and aren't in these error bars. In Kelvin's form, which doubles the shear constants, the lowest eigenvalue of the elastic constants is 1.7 GPa.

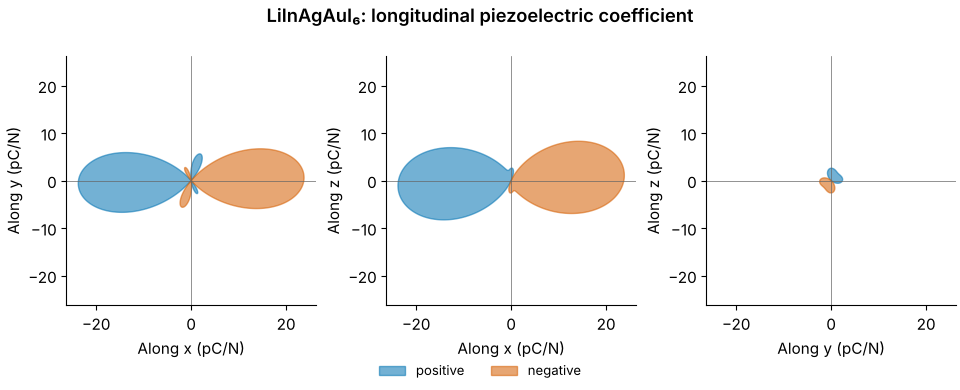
The longitudinal piezoelectric coefficient of ordering S9 (P1) in the three Cartesian planes. The distance from the centre is its size along that direction, and the colour its sign. A plane that looks empty has almost none.

#### Polarisation

The point group 1 is polar. A polarisation has a meaning only against a non-polar reference, and the nearest centrosymmetric arrangement that was found in this cell needs an atom to move by 3.61 Å, so none is given.

#### Second harmonics

The second-harmonic coefficients weren't calculated, since third-order perturbation theory wasn't run for this cell.

These values belong to single orderings and aren't averaged. A disordered crystal that holds each ordering and its inverse equally has no net piezoelectricity, polarisation or second harmonic.

The error bars are numerical, and rounded up. They leave out the functional's own error, which is usually the larger, and all effects of temperature.

```
Our DFT code, r²SCAN+rVV10, the stress and forces of a strained cell: 20 atoms (P1 at rest), 5×4×2 k-points, 500 eV, 3.6 min (median of 11 runs) on 16 CPU threads (Intel(R) Xeon(R) Processor @ 2.30GHz)
Our DFT code, r²SCAN+rVV10, the stress and forces of a strained cell: 20 atoms (P1 at rest), 5×4×2 k-points, 500 eV, 3.6 min on 16 CPU threads (Intel(R) Xeon(R) Processor)
Our DFT code, r²SCAN+rVV10, the stress and forces of a strained cell: 20 atoms (P1 at rest), 5×4×2 k-points, 500 eV, 6.1 min on 16 CPU threads (Intel(R) Xeon(R) Processor @ 2.50GHz)
Our DFT code, r²SCAN+rVV10, the stress and forces of a strained cell: 20 atoms (P1 at rest), 5×4×2 k-points, 500 eV, 3.4 min (median of 9 runs) on 16 CPU threads (Intel(R) Xeon(R) Processor @ 2.30GHz)
Our DFT code, r²SCAN+rVV10, the stress and forces of a strained cell: 20 atoms (P1 at rest), 5×4×2 k-points, 500 eV, 3.1 min (median of 2 runs) on 16 CPU threads (Intel(R) Xeon(R) Processor)
```

### Limits

All values are at 0 K, for a single domain.

## Infrared spectrum and reflectivity: polymorph F1 of LiInAgAuI6

Polymorph F1 of LiInAgAuI6 has several orderings, and each that is calculated stands for those nearest to it. At 300 K, ordering F1-1 (P1) stands for 69% and ordering S9 (P1) stands for 29% of the polymorph. Orderings that stand for the other 2% weren't taken further.

### Ordering F1-1 (P1)

#### The lines

A vibration absorbs infrared light if it moves charge. Its dipole p is the sum over the atoms of the Born charge times the mass-weighted eigenvector over the root of the mass. The modes are from r²SCAN+rVV10 and the Born charges from r²SCAN, both in our DFT code. A line's strength, averaged over directions, is 974.88 |p|² in km/mol of cells, with p in e/√amu. For the strongest, at 279 cm⁻¹ (A), that is 974.88 × 0.36027 = 351.2 km/mol, or 175.6 for each of the cell's 2 formula units.

| cm⁻¹ | µm | Symmetry | Strength (km/mol per formula unit) | Share of all (%) | Share along x, y, z (%) | Kinetic energy and motion |
| --- | --- | --- | --- | --- | --- | --- |
| 17.7 | 564.9 | A | 0.0719 | 0.0 | 9 31 60 | I 64% |
| 18.9 | 528.4 | A | 0.0032 | 0.0 | 70 1 29 | I 69% |
| 22.9 | 436.5 | A | 0.0735 | 0.0 | 13 4 83 | I 59%, Au 21% |
| 24.5 | 408.0 | A | 0.146 | 0.0 | 47 1 52 | I 63% |
| 28.5 | 350.4 | A | 0.549 | 0.1 | 97 3 0 | I 58%, Au 26% |
| 30.2 | 331.5 | A | 1.11 | 0.1 | 3 26 71 | I 52%, Au 36% |
| 30.3 | 330.3 | A | 1.07 | 0.1 | 82 2 17 | I 72%, Ag 18% |
| 32.2 | 310.5 | A | 1.49 | 0.2 | 93 1 6 | I 79% |
| 33.7 | 296.6 | A | 2.93 | 0.3 | 100 0 0 | I 80% |
| 35.4 | 282.6 | A | 0.192 | 0.0 | 72 1 28 | I 42%, Au 41% |
| 38.4 | 260.3 | A | 1.85 | 0.2 | 2 59 39 | I 58%, Ag 27% |
| 39.4 | 253.6 | A | 2.47 | 0.3 | 3 17 80 | I 61%, Ag 22% |
| 40.9 | 244.4 | A | 0.0691 | 0.0 | 0 35 65 | I 59%, Ag 24% |
| 41.4 | 241.3 | A | 0.394 | 0.0 | 6 26 68 | I 85% |
| 44.1 | 227.0 | A | 1.83 | 0.2 | 0 2 98 | I 57%, Ag 19%, Au 18% |
| 44.6 | 224.2 | A | 0.0958 | 0.0 | 37 39 24 | I 70%, Au 17% |
| 46.6 | 214.6 | A | 1.26 | 0.1 | 0 44 56 | I 88% |
| 47.8 | 209.3 | A | 0.805 | 0.1 | 32 8 60 | I 54%, Au 30% |
| 48.4 | 206.5 | A | 1.04 | 0.1 | 57 37 5 | I 62%, Au 18% |
| 50.9 | 196.5 | A | 0.258 | 0.0 | 3 78 19 | I 47%, Au 35% |
| 51.8 | 192.9 | A | 0.367 | 0.0 | 92 7 1 | I 83% |
| 53.2 | 187.9 | A | 1.09 | 0.1 | 61 33 6 | I 75%, In 17% |
| 54.2 | 184.4 | A | 0.944 | 0.1 | 80 0 20 | I 76% |
| 55.3 | 180.8 | A | 1.91 | 0.2 | 0 4 96 | I 85% |
| 57.3 | 174.5 | A | 2.06 | 0.2 | 81 7 12 | I 74%, In 18% |
| 58.4 | 171.1 | A | 0.426 | 0.0 | 4 18 78 | I 89% |
| 59.9 | 166.9 | A | 4.74 | 0.5 | 5 33 62 | I 79% |
| 60.5 | 165.3 | A | 2.45 | 0.3 | 79 10 11 | I 60%, Au 29% |
| 62.3 | 160.6 | A | 0.969 | 0.1 | 75 25 1 | I 63%, Au 24% |
| 71.8 | 139.3 | A | 5.94 | 0.7 | 5 43 52 | I 69%, Ag 25% |
| 72.5 | 137.9 | A | 1.96 | 0.2 | 33 21 46 | I 88% |
| 78.0 | 128.2 | A | 0.307 | 0.0 | 87 12 0 | I 82%, Ag 16% |
| 79.8 | 125.3 | A | 0.249 | 0.0 | 82 5 13 | I 68%, Ag 27% |
| 87.2 | 114.6 | A | 4.60 | 0.5 | 30 59 11 | I 72%, Ag 26% |
| 88.7 | 112.7 | A | 10.9 | 1.2 | 68 28 4 | I 64%, Ag 32% |
| 93.3 | 107.2 | A | 11.1 | 1.3 | 65 10 24 | I 66%, Ag 31% |
| 96.0 | 104.2 | A | 1.57 | 0.2 | 12 11 77 | I 74%, Ag 26% |
| 114.9 | 87.1 | A | 4.46 | 0.5 | 76 19 5 | I 50%, Ag 48% |
| 120.0 | 83.3 | A | 12.6 | 1.4 | 8 18 75 | Ag 52%, I 47% |
| 132.0 | 75.8 | A | 0.0360 | 0.0 | 0 60 40 | I 99% |
| 133.2 | 75.1 | A | 0.292 | 0.0 | 12 11 77 | I 100% |
| 149.0 | 67.1 | A | 3.97 | 0.5 | 0 10 90 | I 96%; stretches Au–I |
| 151.0 | 66.2 | A | 0.209 | 0.0 | 8 74 18 | I 93%; stretches Au–I |
| 169.7 | 58.9 | A | 97.6 | 11.1 | 99 0 1 | In 52%, I 47%; stretches In–I |
| 171.5 | 58.3 | A | 3.98 | 0.5 | 51 9 40 | In 52%, I 47%; stretches In–I |
| 176.7 | 56.6 | A | 101 | 11.5 | 1 25 74 | In 55%, I 44%; stretches In–I |
| 182.7 | 54.7 | A | 8.02 | 0.9 | 2 2 97 | In 57%, I 43%; stretches In–I |
| 187.5 | 53.3 | A | 46.7 | 5.3 | 0 64 36 | In 58%, I 40%; stretches In–I |
| 190.1 | 52.6 | A | 9.55 | 1.1 | 3 47 50 | In 60%, I 39%; stretches In–I |
| 195.0 | 51.3 | A | 10.4 | 1.2 | 62 33 5 | Au 51%, I 46%; stretches Au–I |
| 195.3 | 51.2 | A | 7.19 | 0.8 | 47 41 12 | Au 50%, I 47%; stretches Au–I |
| 234.2 | 42.7 | A | 87.3 | 9.9 | 99 0 1 | Li 92% |
| 269.4 | 37.1 | A | 86.3 | 9.8 | 99 0 1 | Li 95% |
| 278.6 | 35.9 | A | 176 | 20.0 | 0 29 71 | Li 96% |
| 290.3 | 34.4 | A | 45.2 | 5.1 | 0 5 94 | Li 97% |
| 301.7 | 33.1 | A | 42.1 | 4.8 | 4 61 34 | Li 96% |
| 317.2 | 31.5 | A | 68.0 | 7.7 | 1 66 34 | Li 95% |

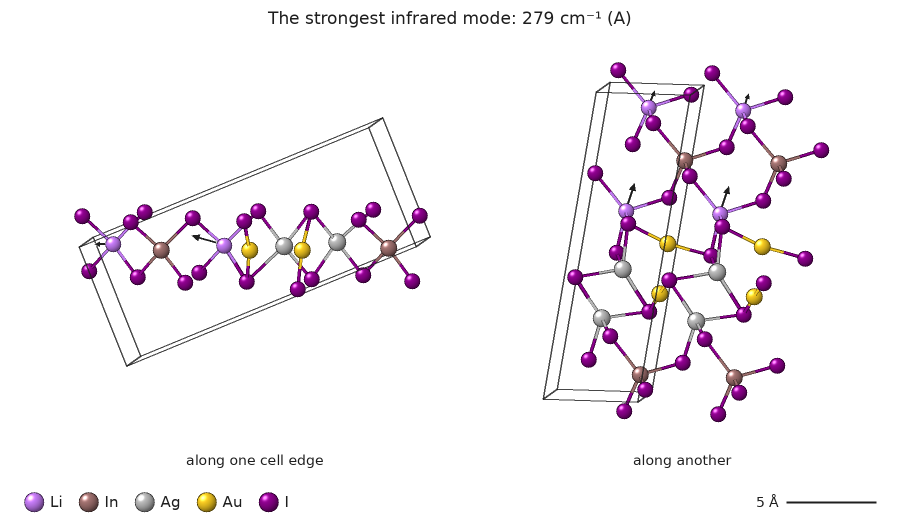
The strongest infrared mode of ordering F1-1 (P1), at 279 cm⁻¹ (A). Its kinetic energy and motion: Li 96%. The arrows give the atoms' displacements, much enlarged and seen along two edges of the cell. Those under 15% of the largest are left out.

#### The spectrum

A line's oscillator tensor is S(αβ) = 4π(e²/4πε₀) p(α) p(β)/V, with e²/4πε₀ = 14.400 eV Å and V = 734.91 Å³, times 521.47² to put it in cm⁻². With ε∞, from the permittivity's run, in the last row:

| cm⁻¹ | S xx | yy | zz | yz | xz | xy |
| --- | --- | --- | --- | --- | --- | --- |
| 17.7 | 1 | 3 | 6 | 4 | 2 | 2 |
| 18.9 | 0 | 0 | 0 | 0 | 0 | 0 |
| 22.9 | 1 | 0 | 8 | 2 | 3 | 1 |
| 24.5 | 9 | 0 | 10 | 1 | 10 | 1 |
| 28.5 | 73 | 3 | 0 | 0 | -1 | -14 |
| 30.2 | 5 | 39 | 109 | 66 | 23 | 14 |
| 30.3 | 120 | 2 | 24 | 8 | -54 | -17 |
| 32.2 | 190 | 3 | 12 | 6 | 47 | 22 |
| 33.7 | 402 | 1 | 0 | 0 | -5 | 16 |
| 35.4 | 19 | 0 | 7 | 1 | 12 | 2 |
| 38.4 | 5 | 151 | 99 | 122 | 21 | 26 |
| 39.4 | 10 | 59 | 271 | 126 | -51 | -24 |
| 40.9 | 0 | 3 | 6 | 5 | -1 | 0 |
| 41.4 | 3 | 14 | 37 | 23 | -11 | -7 |
| 44.1 | 0 | 5 | 246 | 34 | -10 | -1 |
| 44.6 | 5 | 5 | 3 | 4 | -4 | -5 |
| 46.6 | 0 | 76 | 98 | 86 | -1 | -1 |
| 47.8 | 35 | 9 | 67 | 25 | -48 | -18 |
| 48.4 | 82 | 54 | 7 | 20 | 25 | 66 |
| 50.9 | 1 | 28 | 7 | -13 | 3 | -6 |
| 51.8 | 46 | 3 | 1 | 1 | -5 | -12 |
| 53.2 | 92 | 49 | 9 | 20 | -28 | -67 |
| 54.2 | 104 | 0 | 26 | -2 | 52 | -5 |
| 55.3 | 0 | 10 | 253 | 50 | -9 | -2 |
| 57.3 | 230 | 19 | 35 | -26 | 89 | -66 |
| 58.4 | 3 | 11 | 45 | 22 | 11 | 5 |
| 59.9 | 31 | 218 | 403 | 296 | 111 | 81 |
| 60.5 | 265 | 35 | 37 | -36 | -99 | 96 |
| 62.3 | 100 | 33 | 1 | -5 | -8 | 57 |
| 71.8 | 43 | 350 | 423 | 385 | -134 | -122 |
| 72.5 | 89 | 57 | 123 | 83 | -105 | -71 |
| 78.0 | 37 | 5 | 0 | 1 | 2 | 14 |
| 79.8 | 28 | 2 | 4 | 3 | -11 | -7 |
| 87.2 | 188 | 373 | 70 | 162 | 115 | 265 |
| 88.7 | 1028 | 415 | 60 | 158 | 249 | 653 |
| 93.3 | 999 | 155 | 374 | 241 | -611 | -394 |
| 96.0 | 26 | 24 | 166 | 63 | -65 | -25 |
| 114.9 | 464 | 116 | 32 | -61 | 122 | -232 |
| 120.0 | 131 | 307 | 1291 | -630 | 411 | -201 |
| 132.0 | 0 | 3 | 2 | -2 | 0 | 0 |
| 133.2 | 5 | 4 | 31 | 12 | 12 | 5 |
| 149.0 | 1 | 53 | 492 | 161 | 20 | 7 |
| 151.0 | 2 | 21 | 5 | 10 | -3 | -7 |
| 169.7 | 13324 | 1 | 79 | 9 | -1028 | -112 |
| 171.5 | 278 | 50 | 219 | 104 | -247 | -118 |
| 176.7 | 78 | 3537 | 10275 | 6028 | 898 | 527 |
| 182.7 | 20 | 17 | 1064 | 134 | 148 | 19 |
| 187.5 | 1 | 4131 | 2289 | -3075 | -56 | 76 |
| 190.1 | 39 | 612 | 662 | -636 | 160 | -154 |
| 195.0 | 880 | 468 | 77 | -190 | 261 | -642 |
| 195.3 | 465 | 408 | 115 | -217 | -231 | 436 |
| 234.2 | 11828 | 1 | 161 | 10 | -1380 | -84 |
| 269.4 | 11764 | 22 | 67 | 39 | 889 | 512 |
| 278.6 | 8 | 6915 | 17199 | 10906 | -377 | -239 |
| 290.3 | 25 | 317 | 5862 | 1363 | 379 | 88 |
| 301.7 | 255 | 3547 | 1978 | -2649 | 711 | -952 |
| 317.2 | 67 | 6118 | 3149 | -4389 | 461 | -642 |
| ε∞ | 4.455 | 4.250 | 4.335 | -0.073 | 0.034 | -0.008 |

Each line is a damped oscillator, which adds S/(ω₀² − ω² − iγω) to ε∞. A harmonic calculation gives no γ, so for drawing and tabulating the curves it is set to 3 cm⁻¹ plus 2% of ω₀, which is a setting and not a result. The peaks' heights rest on that, and their areas don't. With the complex index N = √ε, the reflectivity at normal incidence is |(N − 1)/(N + 1)|² and the absorption coefficient is 4πω Im N, with ω in cm⁻¹. Where a line is strong enough for its longitudinal frequency to lie well above it compared with the damping, the real part of the permittivity along its polarisation is negative over much of the range between the two, so light of that polarisation is strongly reflected there (a reststrahlen band), with a peak reflectivity that depends on the assumed damping. The permittivity has off-diagonal entries, which mix the polarisations, so these curves from its diagonal are approximate.

| cm⁻¹ | ε xx (real, imaginary) | ε yy (real, imaginary) | ε zz (real, imaginary) | Reflectivity along x, y, z (%) | Mean absorption (cm⁻¹) |
| --- | --- | --- | --- | --- | --- |
| 4 | 6.84, 0.02 | 5.36, 0.00 | 6.39, 0.01 | 20.0 15.7 18.7 | 0.104 |
| 8 | 6.89, 0.03 | 5.37, 0.01 | 6.42, 0.02 | 20.1 15.8 18.8 | 0.453 |
| 12 | 6.99, 0.06 | 5.40, 0.02 | 6.49, 0.05 | 20.3 15.9 19.0 | 1.23 |
| 16 | 7.15, 0.11 | 5.45, 0.05 | 6.61, 0.12 | 20.8 16.0 19.4 | 3.61 |
| 20 | 7.41, 0.20 | 5.46, 0.06 | 6.69, 0.17 | 21.4 16.1 19.6 | 6.84 |
| 24 | 7.91, 0.52 | 5.58, 0.08 | 6.85, 0.37 | 22.7 16.4 20.0 | 18.2 |
| 28 | 8.69, 1.76 | 5.77, 0.26 | 7.28, 0.69 | 25.0 17.0 21.2 | 56.2 |
| 32 | 7.40, 4.21 | 5.55, 0.36 | 6.43, 0.97 | 25.6 16.4 19.2 | 136 |
| 36 | 3.84, 1.90 | 6.00, 0.60 | 7.35, 1.06 | 13.4 17.8 21.6 | 119 |
| 40 | 5.06, 0.61 | 4.89, 1.14 | 5.96, 2.68 | 15.0 15.0 20.2 | 155 |
| 44 | 5.82, 0.45 | 5.19, 0.53 | 5.57, 2.29 | 17.2 15.4 18.6 | 126 |
| 48 | 6.20, 0.97 | 5.04, 0.81 | 4.95, 1.36 | 18.6 15.1 15.4 | 136 |
| 52 | 6.34, 1.20 | 5.06, 0.57 | 5.78, 0.90 | 19.1 15.0 17.4 | 120 |
| 56 | 6.02, 1.54 | 5.25, 0.55 | 5.53, 1.82 | 18.6 15.5 17.8 | 190 |
| 60 | 5.35, 1.86 | 4.96, 1.24 | 4.70, 2.25 | 17.3 15.3 16.5 | 296 |
| 64 | 4.75, 0.76 | 4.69, 0.46 | 4.55, 0.67 | 14.1 13.7 13.4 | 117 |
| 68 | 5.40, 0.38 | 5.20, 0.46 | 5.36, 0.64 | 15.9 15.4 15.9 | 91.1 |
| 72 | 5.69, 0.62 | 4.78, 1.36 | 4.87, 1.82 | 16.9 15.0 16.0 | 255 |
| 76 | 5.85, 0.42 | 4.51, 0.42 | 4.42, 0.52 | 17.3 13.1 12.8 | 97.9 |
| 80 | 6.22, 0.52 | 4.94, 0.30 | 4.90, 0.26 | 18.4 14.4 14.3 | 77.8 |
| 84 | 6.94, 0.91 | 5.42, 0.62 | 5.26, 0.28 | 20.5 16.1 15.5 | 129 |
| 88 | 6.67, 3.13 | 4.73, 1.84 | 5.42, 0.55 | 22.5 15.7 16.1 | 414 |
| 92 | 5.02, 2.73 | 4.01, 0.84 | 5.52, 0.91 | 18.4 11.7 16.6 | 382 |
| 96 | 3.61, 1.36 | 4.05, 0.40 | 4.78, 0.82 | 11.4 11.4 14.3 | 256 |
| 100 | 4.34, 0.46 | 4.31, 0.17 | 4.93, 0.29 | 12.5 12.2 14.4 | 90.6 |
| 104 | 4.84, 0.28 | 4.50, 0.11 | 5.22, 0.18 | 14.1 12.9 15.3 | 56.5 |
| 108 | 5.21, 0.26 | 4.66, 0.11 | 5.48, 0.19 | 15.3 13.5 16.1 | 56.5 |
| 112 | 5.56, 0.50 | 4.82, 0.19 | 5.79, 0.30 | 16.5 14.0 17.1 | 99.4 |
| 116 | 5.10, 0.81 | 4.80, 0.35 | 6.16, 0.74 | 15.3 14.0 18.3 | 199 |
| 120 | 5.13, 0.47 | 4.64, 0.56 | 5.34, 2.08 | 15.1 13.6 17.7 | 338 |
| 124 | 5.28, 0.23 | 4.50, 0.21 | 4.52, 0.71 | 15.5 12.9 13.3 | 137 |
| 128 | 5.52, 0.17 | 4.65, 0.10 | 4.96, 0.30 | 16.2 13.4 14.5 | 67.8 |
| 132 | 5.72, 0.16 | 4.76, 0.08 | 5.24, 0.23 | 16.9 13.8 15.4 | 57.2 |
| 136 | 5.92, 0.17 | 4.85, 0.07 | 5.44, 0.20 | 17.4 14.1 16.0 | 53.2 |
| 140 | 6.15, 0.19 | 4.94, 0.08 | 5.68, 0.21 | 18.1 14.4 16.7 | 57.9 |
| 144 | 6.41, 0.24 | 5.04, 0.09 | 5.95, 0.31 | 18.8 14.7 17.6 | 78.5 |
| 148 | 6.74, 0.31 | 5.14, 0.15 | 6.07, 0.69 | 19.7 15.0 18.0 | 144 |
| 152 | 7.18, 0.44 | 5.19, 0.16 | 5.88, 0.50 | 20.9 15.2 17.4 | 139 |
| 156 | 7.81, 0.69 | 5.33, 0.15 | 6.26, 0.38 | 22.5 15.7 18.4 | 152 |
| 160 | 8.82, 1.28 | 5.53, 0.20 | 6.73, 0.47 | 24.9 16.3 19.7 | 232 |
| 164 | 10.50, 3.06 | 5.80, 0.30 | 7.37, 0.72 | 29.2 17.1 21.4 | 454 |
| 168 | 10.38, 9.83 | 6.20, 0.53 | 8.33, 1.40 | 37.1 18.3 24.0 | 1230 |
| 172 | -0.59, 8.35 | 6.78, 1.24 | 9.57, 3.37 | 40.7 20.3 27.9 | 2081 |
| 176 | 0.30, 2.73 | 6.20, 3.27 | 7.41, 8.99 | 20.5 21.8 34.4 | 2357 |
| 180 | 1.86, 1.25 | 4.48, 2.17 | 1.55, 5.35 | 6.2 15.8 27.0 | 1773 |
| 184 | 2.86, 0.78 | 5.39, 2.28 | 2.32, 3.29 | 7.5 18.2 17.0 | 1258 |
| 188 | 3.58, 0.66 | 3.70, 3.92 | 2.07, 3.14 | 10.0 20.0 16.5 | 1585 |
| 192 | 4.10, 0.91 | 2.48, 2.04 | 1.75, 1.64 | 12.1 11.1 8.2 | 1126 |
| 196 | 3.70, 1.21 | 2.58, 1.27 | 2.35, 0.84 | 11.3 8.0 5.8 | 792 |
| 200 | 3.78, 0.57 | 2.89, 0.56 | 2.87, 0.47 | 10.6 7.2 7.0 | 376 |
| 204 | 4.19, 0.37 | 3.27, 0.30 | 3.28, 0.31 | 11.9 8.4 8.4 | 221 |
| 208 | 4.54, 0.32 | 3.53, 0.20 | 3.57, 0.23 | 13.1 9.4 9.5 | 164 |
| 212 | 4.88, 0.33 | 3.72, 0.15 | 3.80, 0.19 | 14.3 10.1 10.4 | 143 |
| 216 | 5.26, 0.40 | 3.86, 0.11 | 4.00, 0.16 | 15.5 10.6 11.1 | 142 |
| 220 | 5.72, 0.56 | 3.98, 0.10 | 4.17, 0.15 | 17.0 11.0 11.7 | 163 |
| 224 | 6.35, 0.92 | 4.08, 0.08 | 4.32, 0.14 | 18.9 11.4 12.3 | 224 |
| 228 | 7.24, 1.94 | 4.17, 0.08 | 4.47, 0.15 | 22.0 11.7 12.8 | 394 |
| 232 | 7.22, 5.08 | 4.25, 0.08 | 4.61, 0.20 | 26.9 12.0 13.3 | 935 |
| 236 | 1.97, 5.49 | 4.33, 0.08 | 4.67, 0.21 | 26.7 12.3 13.5 | 1439 |
| 240 | 1.63, 2.13 | 4.41, 0.08 | 4.81, 0.18 | 11.3 12.6 14.0 | 790 |
| 244 | 2.57, 1.04 | 4.49, 0.09 | 4.98, 0.19 | 7.1 12.9 14.5 | 389 |
| 248 | 3.28, 0.69 | 4.58, 0.10 | 5.17, 0.21 | 8.9 13.2 15.2 | 269 |
| 252 | 3.86, 0.60 | 4.68, 0.12 | 5.38, 0.26 | 10.9 13.5 15.8 | 248 |
| 256 | 4.42, 0.68 | 4.79, 0.14 | 5.65, 0.33 | 12.9 13.9 16.7 | 284 |
| 260 | 5.06, 1.03 | 4.94, 0.19 | 5.99, 0.46 | 15.4 14.4 17.7 | 396 |
| 264 | 5.79, 2.08 | 5.14, 0.28 | 6.45, 0.69 | 18.8 15.1 19.1 | 689 |
| 268 | 4.96, 4.78 | 5.41, 0.47 | 7.11, 1.17 | 23.7 16.0 21.1 | 1461 |
| 272 | 1.16, 3.85 | 5.78, 0.94 | 8.00, 2.33 | 21.9 17.4 24.0 | 2049 |
| 276 | 1.22, 1.58 | 5.81, 2.21 | 8.07, 5.54 | 8.3 19.1 28.7 | 2311 |
| 280 | 1.86, 0.77 | 3.75, 2.73 | 2.98, 6.92 | 4.0 15.8 30.1 | 2876 |
| 284 | 2.32, 0.46 | 3.31, 1.29 | 1.93, 3.62 | 4.7 10.3 19.0 | 1830 |
| 288 | 2.65, 0.31 | 3.74, 0.78 | 2.65, 3.16 | 5.9 10.7 16.4 | 1396 |
| 292 | 2.88, 0.24 | 4.07, 0.68 | 1.66, 2.83 | 6.7 11.7 15.3 | 1393 |
| 296 | 3.06, 0.20 | 4.43, 0.82 | 1.88, 1.60 | 7.5 13.1 8.1 | 986 |
| 300 | 3.18, 0.21 | 4.44, 1.43 | 2.35, 1.39 | 8.0 14.1 7.8 | 1042 |
| 304 | 3.23, 0.18 | 3.72, 1.36 | 2.30, 1.12 | 8.1 11.7 6.6 | 962 |
| 308 | 3.31, 0.12 | 3.89, 0.94 | 2.64, 0.76 | 8.5 11.5 6.6 | 646 |
| 312 | 3.41, 0.10 | 4.28, 1.20 | 3.04, 0.81 | 8.8 13.2 8.2 | 713 |
| 316 | 3.47, 0.09 | 3.88, 2.11 | 2.98, 1.24 | 9.1 14.2 9.1 | 1184 |
| 320 | 3.52, 0.08 | 2.59, 1.61 | 2.43, 0.95 | 9.3 9.4 6.4 | 1070 |
| 324 | 3.58, 0.06 | 2.64, 0.74 | 2.55, 0.47 | 9.5 6.5 5.7 | 527 |
| 328 | 3.63, 0.05 | 2.91, 0.39 | 2.77, 0.28 | 9.7 7.0 6.4 | 287 |
| 332 | 3.68, 0.04 | 3.12, 0.24 | 2.95, 0.19 | 9.9 7.8 7.0 | 185 |
| 336 | 3.72, 0.04 | 3.27, 0.16 | 3.08, 0.14 | 10.0 8.3 7.6 | 133 |
| 340 | 3.75, 0.03 | 3.39, 0.12 | 3.19, 0.11 | 10.2 8.8 8.0 | 102 |
| 344 | 3.78, 0.03 | 3.47, 0.09 | 3.28, 0.09 | 10.3 9.1 8.3 | 82.6 |
| 348 | 3.81, 0.03 | 3.54, 0.07 | 3.35, 0.08 | 10.4 9.4 8.6 | 68.9 |
| 352 | 3.84, 0.03 | 3.60, 0.06 | 3.42, 0.06 | 10.5 9.6 8.9 | 58.8 |
| 356 | 3.87, 0.02 | 3.65, 0.05 | 3.47, 0.06 | 10.6 9.8 9.1 | 51.1 |
| 360 | 3.89, 0.02 | 3.69, 0.04 | 3.52, 0.05 | 10.7 9.9 9.3 | 45.1 |
| 364 | 3.91, 0.02 | 3.73, 0.04 | 3.57, 0.04 | 10.8 10.1 9.5 | 40.3 |
| 368 | 3.93, 0.02 | 3.76, 0.03 | 3.60, 0.04 | 10.9 10.2 9.6 | 36.3 |
| 372 | 3.95, 0.02 | 3.79, 0.03 | 3.64, 0.04 | 10.9 10.3 9.7 | 33.0 |

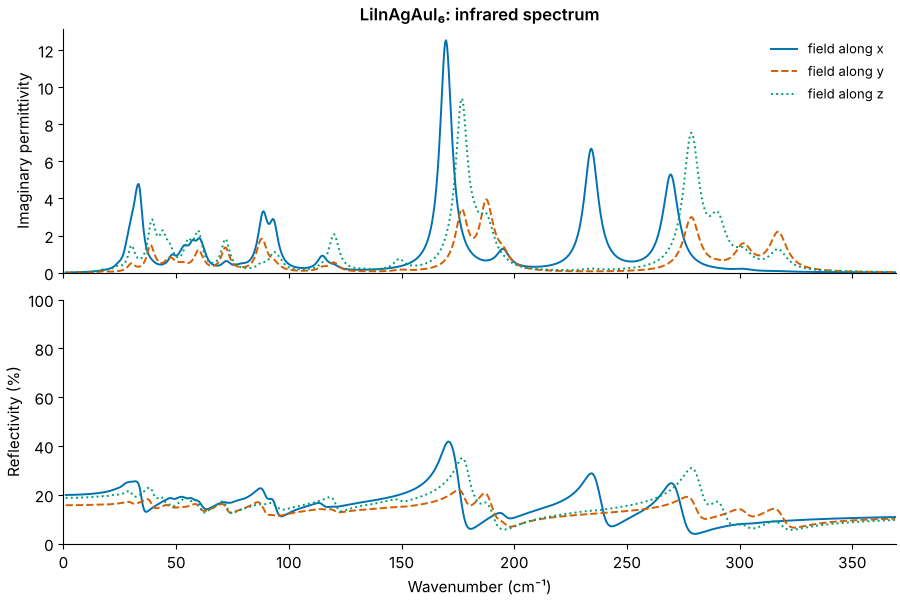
The imaginary permittivity (top) and the reflectivity at normal incidence (bottom) of ordering F1-1 (P1), for light polarised along each Cartesian axis. Each line has an assumed width of 3 cm⁻¹ plus 2% of its frequency.

Without damping, the widest bands of negative permittivity are 170–177 cm⁻¹ along x; 279–281 cm⁻¹ along y; 279–284 cm⁻¹ along z.

#### Error bars

The whole strength is 880 ± 74 km/mol per formula unit. Worked out again, it changes by 73.7 with the Born charges raised by the program's estimate of their error. With the field's response in HSE06 instead it is 890 km/mol per formula unit, which the error bar leaves out.

The error bars are numerical, and rounded up. They leave out the functional's own error, which is usually the larger, and all effects of temperature.

### Ordering S9 (P1)

#### The lines

A vibration absorbs infrared light if it moves charge. Its dipole p is the sum over the atoms of the Born charge times the mass-weighted eigenvector over the root of the mass. The modes are from r²SCAN+rVV10 and the Born charges from r²SCAN, both in our DFT code. A line's strength, averaged over directions, is 974.88 |p|² in km/mol of cells, with p in e/√amu. For the strongest, at 278 cm⁻¹ (A), that is 974.88 × 0.40715 = 396.9 km/mol, or 198.5 for each of the cell's 2 formula units.

| cm⁻¹ | µm | Symmetry | Strength (km/mol per formula unit) | Share of all (%) | Share along x, y, z (%) | Kinetic energy and motion |
| --- | --- | --- | --- | --- | --- | --- |
| 16.4 | 608.3 | A | 0.0643 | 0.0 | 0 25 74 | I 62%, Au 20% |
| 19.1 | 524.6 | A | 0.0114 | 0.0 | 58 6 36 | I 69%, In 15% |
| 21.9 | 455.6 | A | 0.0057 | 0.0 | 22 52 26 | I 61%, Au 19% |
| 23.4 | 427.5 | A | 0.339 | 0.0 | 85 0 15 | I 60%, Ag 18% |
| 28.1 | 355.5 | A | 0.624 | 0.1 | 51 12 37 | I 50%, Au 34% |
| 29.2 | 342.4 | A | 0.751 | 0.1 | 11 13 77 | I 56%, Au 31% |
| 29.9 | 334.0 | A | 0.529 | 0.1 | 27 11 63 | I 79% |
| 31.5 | 317.5 | A | 1.04 | 0.1 | 99 1 0 | I 61%, Ag 21% |
| 32.6 | 306.8 | A | 0.756 | 0.1 | 94 2 5 | I 75% |
| 34.2 | 292.0 | A | 2.83 | 0.3 | 100 0 0 | I 78% |
| 36.9 | 271.0 | A | 0.236 | 0.0 | 3 21 76 | I 51%, Ag 30%, Au 17% |
| 37.7 | 265.1 | A | 0.159 | 0.0 | 20 11 70 | I 47%, Au 40% |
| 38.8 | 257.5 | A | 1.85 | 0.2 | 0 25 75 | I 67%, Au 19% |
| 40.1 | 249.6 | A | 0.335 | 0.0 | 29 38 33 | I 84% |
| 42.8 | 233.6 | A | 3.73 | 0.4 | 0 18 81 | I 63%, Au 15% |
| 44.4 | 225.2 | A | 0.220 | 0.0 | 25 0 75 | I 56%, Au 22%, Ag 20% |
| 46.3 | 216.0 | A | 0.238 | 0.0 | 24 36 40 | I 81% |
| 47.3 | 211.3 | A | 0.790 | 0.1 | 79 6 15 | I 74% |
| 48.5 | 206.3 | A | 0.722 | 0.1 | 30 30 40 | I 64%, Au 18% |
| 50.6 | 197.8 | A | 0.539 | 0.1 | 22 1 77 | I 85% |
| 51.5 | 194.2 | A | 0.182 | 0.0 | 10 10 80 | I 63%, Au 17% |
| 52.8 | 189.3 | A | 1.83 | 0.2 | 80 20 0 | I 71%, In 22% |
| 54.5 | 183.4 | A | 0.725 | 0.1 | 3 1 96 | I 75% |
| 56.3 | 177.6 | A | 0.945 | 0.1 | 90 4 6 | I 50%, Au 38% |
| 56.8 | 176.2 | A | 0.0607 | 0.0 | 34 27 40 | I 63%, Au 19% |
| 58.3 | 171.6 | A | 1.73 | 0.2 | 76 2 23 | I 58%, Au 26% |
| 58.7 | 170.5 | A | 3.07 | 0.4 | 0 24 75 | I 80% |
| 58.7 | 170.3 | A | 2.90 | 0.3 | 2 24 73 | I 86% |
| 61.4 | 162.8 | A | 3.06 | 0.4 | 76 24 0 | I 81% |
| 72.5 | 138.0 | A | 3.56 | 0.4 | 4 26 70 | I 83%, Ag 16% |
| 73.3 | 136.5 | A | 3.87 | 0.4 | 2 21 77 | I 89% |
| 77.7 | 128.7 | A | 0.364 | 0.0 | 82 0 18 | I 91% |
| 78.8 | 126.9 | A | 1.83 | 0.2 | 100 0 0 | I 53%, Ag 41% |
| 89.8 | 111.4 | A | 4.81 | 0.6 | 10 41 49 | I 77%, Ag 22% |
| 90.0 | 111.2 | A | 7.64 | 0.9 | 84 13 3 | I 69%, Ag 28% |
| 93.6 | 106.8 | A | 7.03 | 0.8 | 59 1 40 | I 69%, Ag 30% |
| 109.7 | 91.2 | A | 4.73 | 0.5 | 4 8 88 | I 52%, Ag 47% |
| 110.7 | 90.4 | A | 12.8 | 1.5 | 56 44 0 | I 59%, Ag 41% |
| 119.4 | 83.8 | A | 7.00 | 0.8 | 1 36 62 | I 52%, Ag 47% |
| 131.6 | 76.0 | A | 0.0121 | 0.0 | 80 18 2 | I 100% |
| 132.8 | 75.3 | A | 0.277 | 0.0 | 8 17 76 | I 100% |
| 150.3 | 66.5 | A | 3.63 | 0.4 | 0 45 55 | I 93%; stretches Au–I |
| 151.6 | 66.0 | A | 1.75 | 0.2 | 44 4 52 | I 96%; stretches Au–I |
| 169.5 | 59.0 | A | 96.7 | 11.1 | 99 0 1 | In 53%, I 46%; stretches In–I |
| 171.6 | 58.3 | A | 4.99 | 0.6 | 79 13 8 | In 53%, I 47%; stretches In–I |
| 175.1 | 57.1 | A | 105 | 12.1 | 1 21 78 | In 55%, I 44%; stretches In–I |
| 182.1 | 54.9 | A | 5.92 | 0.7 | 13 1 86 | In 57%, I 43%; stretches In–I |
| 187.4 | 53.4 | A | 30.2 | 3.5 | 0 82 18 | In 59%, I 40%; stretches In–I |
| 189.5 | 52.8 | A | 20.7 | 2.4 | 1 60 40 | In 60%, I 39%; stretches In–I |
| 195.9 | 51.0 | A | 9.65 | 1.1 | 7 84 9 | Au 51%, I 47%; stretches Au–I |
| 196.8 | 50.8 | A | 8.79 | 1.0 | 97 1 2 | Au 50%, I 47%; stretches Au–I |
| 237.5 | 42.1 | A | 86.3 | 9.9 | 99 0 0 | Li 93% |
| 270.3 | 37.0 | A | 88.4 | 10.2 | 99 0 1 | Li 95% |
| 277.5 | 36.0 | A | 198 | 22.8 | 0 14 86 | Li 96% |
| 288.5 | 34.7 | A | 11.8 | 1.4 | 1 46 53 | Li 97% |
| 301.4 | 33.2 | A | 43.4 | 5.0 | 6 93 1 | Li 96% |
| 315.5 | 31.7 | A | 69.5 | 8.0 | 1 75 24 | Li 95% |

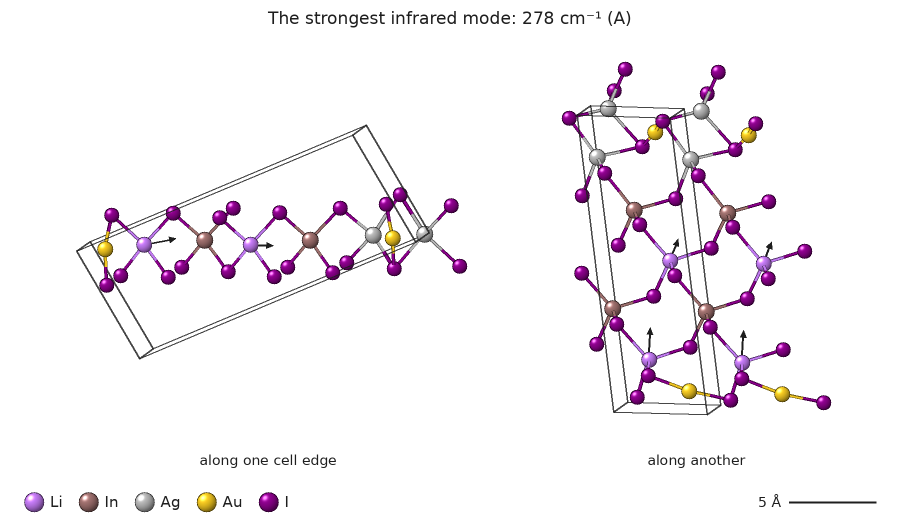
The strongest infrared mode of ordering S9 (P1), at 278 cm⁻¹ (A). Its kinetic energy and motion: Li 96%. The arrows give the atoms' displacements, much enlarged and seen along two edges of the cell. Those under 15% of the largest are left out.

#### The spectrum

A line's oscillator tensor is S(αβ) = 4π(e²/4πε₀) p(α) p(β)/V, with e²/4πε₀ = 14.400 eV Å and V = 740.30 Å³, times 521.47² to put it in cm⁻². With ε∞, from the permittivity's run, in the last row:

| cm⁻¹ | S xx | yy | zz | yz | xz | xy |
| --- | --- | --- | --- | --- | --- | --- |
| 16.4 | 0 | 2 | 7 | 4 | 0 | 0 |
| 19.1 | 1 | 0 | 1 | 0 | 1 | 0 |
| 21.9 | 0 | 0 | 0 | 0 | 0 | 0 |
| 23.4 | 39 | 0 | 7 | 0 | 17 | 0 |
| 28.1 | 43 | 10 | 32 | 18 | -37 | -21 |
| 29.2 | 11 | 13 | 78 | 32 | 29 | 12 |
| 29.9 | 19 | 8 | 45 | 19 | -29 | -12 |
| 31.5 | 139 | 2 | 0 | 1 | 5 | 16 |
| 32.6 | 97 | 2 | 5 | 3 | 21 | 13 |
| 34.2 | 386 | 0 | 0 | 0 | 5 | -3 |
| 36.9 | 1 | 7 | 24 | -13 | 5 | -3 |
| 37.7 | 4 | 2 | 15 | -6 | 8 | -3 |
| 38.8 | 1 | 63 | 190 | 109 | -10 | -6 |
| 40.1 | 13 | 17 | 15 | 16 | -14 | -15 |
| 42.8 | 2 | 93 | 413 | 196 | -29 | -14 |
| 44.4 | 7 | 0 | 23 | -1 | 13 | -1 |
| 46.3 | 8 | 12 | 13 | -12 | -10 | 10 |
| 47.3 | 85 | 6 | 16 | -10 | -37 | 23 |
| 48.5 | 30 | 29 | 40 | 34 | 34 | 29 |
| 50.6 | 16 | 1 | 57 | 6 | -30 | -3 |
| 51.5 | 3 | 2 | 20 | -7 | 7 | -2 |
| 52.8 | 199 | 50 | 0 | -1 | 3 | -100 |
| 54.5 | 3 | 1 | 94 | -11 | 17 | -2 |
| 56.3 | 116 | 5 | 8 | -6 | 30 | -25 |
| 56.8 | 3 | 2 | 3 | -3 | -3 | 2 |
| 58.3 | 179 | 4 | 54 | 14 | 98 | 25 |
| 58.7 | 2 | 101 | 315 | 179 | -26 | -15 |
| 58.7 | 10 | 97 | 289 | 167 | 53 | 31 |
| 61.4 | 317 | 100 | 1 | -10 | -17 | 178 |
| 72.5 | 19 | 125 | 341 | 206 | 80 | 49 |
| 73.3 | 11 | 113 | 404 | 213 | 66 | 35 |
| 77.7 | 41 | 0 | 9 | 1 | -19 | -2 |
| 78.8 | 249 | 0 | 1 | 0 | -12 | -9 |
| 89.8 | 66 | 270 | 320 | 294 | 145 | 133 |
| 90.0 | 875 | 140 | 27 | 62 | 154 | 350 |
| 93.6 | 565 | 11 | 383 | -64 | -465 | 77 |
| 109.7 | 25 | 54 | 565 | 175 | -120 | -37 |
| 110.7 | 983 | 767 | 0 | -2 | 2 | -868 |
| 119.4 | 13 | 347 | 595 | -455 | -87 | 67 |
| 131.6 | 1 | 0 | 0 | 0 | 0 | 1 |
| 132.8 | 3 | 6 | 29 | 13 | -9 | -4 |
| 150.3 | 1 | 224 | 270 | 246 | -13 | -12 |
| 151.6 | 104 | 10 | 125 | -35 | 114 | -32 |
| 169.5 | 13024 | 27 | 131 | 59 | -1305 | -591 |
| 171.6 | 540 | 87 | 53 | 68 | 169 | 217 |
| 175.1 | 120 | 3018 | 11156 | 5802 | 1156 | 601 |
| 182.1 | 105 | 11 | 691 | -88 | -269 | 34 |
| 187.4 | 3 | 3380 | 738 | -1579 | -46 | 98 |
| 189.5 | 17 | 1689 | 1118 | -1374 | 138 | -170 |
| 195.9 | 98 | 1106 | 113 | -353 | 105 | -329 |
| 196.8 | 1167 | 10 | 22 | -15 | -159 | 110 |
| 237.5 | 11686 | 40 | 41 | -41 | -695 | 681 |
| 270.3 | 11948 | 12 | 99 | 34 | 1090 | 377 |
| 277.5 | 1 | 3791 | 23271 | 9393 | -115 | -46 |
| 288.5 | 8 | 750 | 856 | 801 | 84 | 79 |
| 301.4 | 361 | 5496 | 64 | -595 | 153 | -1409 |
| 315.5 | 86 | 7129 | 2257 | -4011 | 440 | -781 |
| ε∞ | 4.413 | 4.298 | 4.218 | -0.016 | 0.008 | -0.018 |

Each line is a damped oscillator, which adds S/(ω₀² − ω² − iγω) to ε∞. A harmonic calculation gives no γ, so for drawing and tabulating the curves it is set to 3 cm⁻¹ plus 2% of ω₀, which is a setting and not a result. The peaks' heights rest on that, and their areas don't. With the complex index N = √ε, the reflectivity at normal incidence is |(N − 1)/(N + 1)|² and the absorption coefficient is 4πω Im N, with ω in cm⁻¹. Where a line is strong enough for its longitudinal frequency to lie well above it compared with the damping, the real part of the permittivity along its polarisation is negative over much of the range between the two, so light of that polarisation is strongly reflected there (a reststrahlen band), with a peak reflectivity that depends on the assumed damping. The permittivity has off-diagonal entries, which mix the polarisations, so these curves from its diagonal are approximate.

| cm⁻¹ | ε xx (real, imaginary) | ε yy (real, imaginary) | ε zz (real, imaginary) | Reflectivity along x, y, z (%) | Mean absorption (cm⁻¹) |
| --- | --- | --- | --- | --- | --- |
| 4 | 6.69, 0.01 | 5.25, 0.00 | 6.26, 0.01 | 19.6 15.4 18.4 | 0.0994 |
| 8 | 6.74, 0.03 | 5.27, 0.01 | 6.30, 0.03 | 19.7 15.4 18.5 | 0.441 |
| 12 | 6.83, 0.06 | 5.29, 0.02 | 6.38, 0.05 | 19.9 15.5 18.7 | 1.26 |
| 16 | 6.99, 0.11 | 5.31, 0.06 | 6.46, 0.18 | 20.4 15.6 19.0 | 4.56 |
| 20 | 7.28, 0.25 | 5.33, 0.04 | 6.56, 0.15 | 21.1 15.6 19.2 | 7.13 |
| 24 | 7.33, 0.74 | 5.41, 0.07 | 6.81, 0.32 | 21.4 15.9 19.9 | 21.5 |
| 28 | 7.93, 1.31 | 5.48, 0.27 | 7.11, 1.19 | 23.1 16.2 21.1 | 60.1 |
| 32 | 7.39, 3.38 | 5.35, 0.19 | 6.22, 0.74 | 24.2 15.7 18.5 | 107 |
| 36 | 3.99, 2.06 | 5.60, 0.30 | 7.13, 0.99 | 14.3 16.5 21.0 | 113 |
| 40 | 5.11, 0.63 | 5.32, 0.68 | 6.46, 2.08 | 15.2 15.8 20.4 | 116 |
| 44 | 5.84, 0.52 | 4.95, 0.59 | 4.60, 2.33 | 17.3 14.6 16.4 | 141 |
| 48 | 5.96, 0.97 | 5.10, 0.40 | 5.21, 1.03 | 17.9 15.0 15.8 | 103 |
| 52 | 6.19, 1.31 | 5.24, 0.42 | 5.61, 0.96 | 18.8 15.5 16.9 | 121 |
| 56 | 5.88, 1.42 | 5.39, 0.53 | 6.12, 1.57 | 18.1 16.0 18.9 | 169 |
| 60 | 5.33, 1.61 | 4.78, 0.93 | 3.92, 2.10 | 16.9 14.4 14.2 | 269 |
| 64 | 4.64, 0.74 | 4.65, 0.34 | 4.62, 0.59 | 13.7 13.5 13.5 | 104 |
| 68 | 5.24, 0.31 | 5.00, 0.24 | 5.43, 0.61 | 15.4 14.6 16.2 | 72.0 |
| 72 | 5.66, 0.35 | 5.08, 0.71 | 5.57, 2.11 | 16.7 15.1 18.3 | 202 |
| 76 | 6.03, 0.56 | 4.64, 0.32 | 4.00, 0.92 | 17.9 13.5 11.8 | 132 |
| 80 | 5.62, 0.83 | 4.90, 0.16 | 4.61, 0.36 | 16.8 14.3 13.4 | 98.6 |
| 84 | 6.14, 0.58 | 5.15, 0.21 | 5.09, 0.33 | 18.2 15.1 14.9 | 82.4 |
| 88 | 6.81, 1.65 | 5.37, 0.67 | 5.51, 0.77 | 20.7 16.0 16.5 | 229 |
| 92 | 4.95, 2.21 | 4.53, 0.59 | 4.97, 1.12 | 17.0 13.3 15.2 | 337 |
| 96 | 4.26, 1.03 | 4.76, 0.21 | 4.45, 0.63 | 12.8 13.8 13.0 | 180 |
| 100 | 4.91, 0.43 | 5.01, 0.17 | 4.86, 0.29 | 14.4 14.6 14.2 | 83.4 |
| 104 | 5.44, 0.42 | 5.28, 0.26 | 5.24, 0.32 | 16.1 15.5 15.4 | 93.7 |
| 108 | 5.94, 1.00 | 5.59, 0.79 | 5.52, 0.84 | 17.9 16.7 16.6 | 249 |
| 112 | 4.52, 1.47 | 4.40, 1.20 | 4.78, 0.73 | 14.4 13.5 14.2 | 372 |
| 116 | 4.70, 0.44 | 4.57, 0.52 | 5.19, 0.58 | 13.7 13.3 15.4 | 169 |
| 120 | 5.06, 0.24 | 4.42, 0.65 | 4.74, 1.01 | 14.8 12.9 14.3 | 219 |
| 124 | 5.31, 0.17 | 4.46, 0.23 | 4.71, 0.34 | 15.6 12.8 13.7 | 87.7 |
| 128 | 5.52, 0.15 | 4.65, 0.12 | 5.00, 0.19 | 16.2 13.4 14.6 | 55.8 |
| 132 | 5.72, 0.16 | 4.79, 0.10 | 5.20, 0.18 | 16.8 13.9 15.3 | 53.0 |
| 136 | 5.92, 0.17 | 4.90, 0.09 | 5.36, 0.16 | 17.4 14.3 15.8 | 51.3 |
| 140 | 6.14, 0.20 | 5.01, 0.10 | 5.57, 0.17 | 18.1 14.6 16.4 | 57.3 |
| 144 | 6.42, 0.25 | 5.14, 0.13 | 5.80, 0.23 | 18.9 15.1 17.1 | 75.7 |
| 148 | 6.77, 0.36 | 5.27, 0.25 | 6.06, 0.43 | 19.8 15.5 17.9 | 131 |
| 152 | 7.13, 0.56 | 5.16, 0.31 | 5.96, 0.60 | 20.8 15.2 17.7 | 188 |
| 156 | 7.74, 0.74 | 5.31, 0.20 | 6.26, 0.44 | 22.3 15.6 18.5 | 173 |
| 160 | 8.79, 1.33 | 5.54, 0.23 | 6.79, 0.55 | 24.9 16.3 19.9 | 253 |
| 164 | 10.50, 3.20 | 5.85, 0.34 | 7.55, 0.91 | 29.3 17.3 22.0 | 497 |
| 168 | 9.96, 10.23 | 6.29, 0.66 | 8.73, 1.93 | 37.4 18.6 25.2 | 1356 |
| 172 | -0.68, 7.98 | 6.73, 1.70 | 9.91, 5.44 | 40.4 20.6 30.8 | 2337 |
| 176 | 0.27, 2.67 | 4.96, 2.82 | 2.64, 9.38 | 20.5 18.4 36.7 | 2651 |
| 180 | 1.81, 1.26 | 4.89, 1.49 | 0.90, 3.64 | 6.1 15.5 21.8 | 1486 |
| 184 | 2.71, 0.78 | 5.82, 2.12 | 1.99, 2.16 | 6.9 19.0 11.3 | 1044 |
| 188 | 3.40, 0.59 | 4.20, 4.00 | 2.40, 2.07 | 9.2 20.7 11.1 | 1319 |
| 192 | 3.95, 0.67 | 2.58, 2.23 | 2.13, 1.24 | 11.3 12.1 6.7 | 981 |
| 196 | 4.01, 1.16 | 2.72, 1.53 | 2.63, 0.66 | 12.2 9.3 6.3 | 767 |
| 200 | 3.67, 0.71 | 2.81, 0.70 | 3.03, 0.38 | 10.3 7.1 7.5 | 422 |
| 204 | 4.02, 0.39 | 3.22, 0.35 | 3.36, 0.26 | 11.3 8.2 8.7 | 226 |
| 208 | 4.37, 0.30 | 3.51, 0.22 | 3.62, 0.20 | 12.5 9.3 9.7 | 159 |
| 212 | 4.68, 0.29 | 3.71, 0.16 | 3.82, 0.17 | 13.6 10.0 10.5 | 133 |
| 216 | 4.99, 0.32 | 3.86, 0.12 | 3.99, 0.15 | 14.6 10.6 11.1 | 126 |
| 220 | 5.36, 0.41 | 3.98, 0.10 | 4.15, 0.14 | 15.8 11.1 11.7 | 135 |
| 224 | 5.82, 0.59 | 4.09, 0.09 | 4.29, 0.13 | 17.3 11.4 12.2 | 165 |
| 228 | 6.48, 1.02 | 4.18, 0.08 | 4.43, 0.13 | 19.4 11.8 12.7 | 239 |
| 232 | 7.36, 2.24 | 4.26, 0.08 | 4.57, 0.14 | 22.6 12.1 13.2 | 449 |
| 236 | 6.55, 5.69 | 4.33, 0.09 | 4.71, 0.17 | 27.4 12.3 13.7 | 1079 |
| 240 | 1.68, 4.56 | 4.39, 0.09 | 4.85, 0.18 | 23.7 12.5 14.1 | 1330 |
| 244 | 1.96, 1.81 | 4.46, 0.08 | 5.03, 0.20 | 9.3 12.8 14.7 | 672 |
| 248 | 2.86, 0.96 | 4.54, 0.09 | 5.23, 0.24 | 7.9 13.1 15.4 | 367 |
| 252 | 3.56, 0.71 | 4.63, 0.10 | 5.48, 0.31 | 10.0 13.4 16.2 | 291 |
| 256 | 4.18, 0.71 | 4.73, 0.12 | 5.80, 0.41 | 12.1 13.7 17.1 | 306 |
| 260 | 4.83, 0.96 | 4.85, 0.15 | 6.23, 0.59 | 14.6 14.1 18.4 | 404 |
| 264 | 5.60, 1.79 | 5.01, 0.22 | 6.83, 0.94 | 17.9 14.6 20.2 | 667 |
| 268 | 5.48, 4.21 | 5.22, 0.36 | 7.71, 1.73 | 22.8 15.4 22.9 | 1385 |
| 272 | 1.54, 4.57 | 5.48, 0.71 | 8.80, 3.78 | 24.0 16.3 27.1 | 2345 |
| 276 | 1.00, 1.91 | 5.30, 1.56 | 7.15, 8.82 | 11.4 16.8 34.0 | 2944 |
| 280 | 1.67, 0.89 | 4.24, 1.39 | -0.12, 7.40 | 4.0 13.4 37.5 | 3058 |
| 284 | 2.18, 0.51 | 4.36, 0.82 | -0.28, 3.16 | 4.3 12.9 26.8 | 1999 |
| 288 | 2.54, 0.34 | 4.60, 0.80 | 0.70, 1.76 | 5.4 13.7 12.0 | 1289 |
| 292 | 2.80, 0.26 | 4.80, 0.79 | 1.30, 1.03 | 6.4 14.3 4.5 | 834 |
| 296 | 3.00, 0.23 | 5.20, 1.13 | 1.87, 0.64 | 7.2 15.9 3.5 | 676 |
| 300 | 3.12, 0.26 | 4.98, 2.15 | 2.30, 0.48 | 7.7 17.0 4.7 | 882 |
| 304 | 3.14, 0.21 | 3.79, 1.92 | 2.63, 0.41 | 7.8 13.4 5.9 | 847 |
| 308 | 3.24, 0.14 | 4.03, 1.38 | 2.93, 0.44 | 8.2 12.7 7.2 | 651 |
| 312 | 3.33, 0.12 | 4.35, 1.92 | 3.13, 0.67 | 8.6 14.8 8.3 | 877 |
| 316 | 3.40, 0.11 | 3.08, 2.60 | 2.81, 0.89 | 8.8 14.3 7.5 | 1299 |
| 320 | 3.45, 0.08 | 2.30, 1.37 | 2.63, 0.50 | 9.0 7.7 6.1 | 819 |
| 324 | 3.52, 0.06 | 2.60, 0.65 | 2.79, 0.27 | 9.3 6.2 6.4 | 404 |
| 328 | 3.57, 0.05 | 2.90, 0.37 | 2.94, 0.17 | 9.5 7.0 7.0 | 236 |
| 332 | 3.62, 0.04 | 3.12, 0.24 | 3.06, 0.13 | 9.7 7.7 7.5 | 160 |
| 336 | 3.66, 0.04 | 3.27, 0.17 | 3.16, 0.10 | 9.8 8.3 7.9 | 118 |
| 340 | 3.70, 0.04 | 3.39, 0.12 | 3.24, 0.08 | 10.0 8.8 8.2 | 92.7 |
| 344 | 3.73, 0.03 | 3.48, 0.10 | 3.31, 0.07 | 10.1 9.1 8.4 | 75.8 |
| 348 | 3.76, 0.03 | 3.56, 0.08 | 3.36, 0.06 | 10.2 9.4 8.7 | 63.9 |
| 352 | 3.79, 0.03 | 3.62, 0.06 | 3.41, 0.05 | 10.3 9.7 8.9 | 54.9 |
| 356 | 3.82, 0.02 | 3.67, 0.05 | 3.46, 0.04 | 10.4 9.9 9.0 | 48.1 |
| 360 | 3.84, 0.02 | 3.71, 0.05 | 3.50, 0.04 | 10.5 10.0 9.2 | 42.6 |
| 364 | 3.86, 0.02 | 3.75, 0.04 | 3.53, 0.04 | 10.6 10.2 9.3 | 38.2 |
| 368 | 3.88, 0.02 | 3.79, 0.03 | 3.57, 0.03 | 10.7 10.3 9.5 | 34.5 |
| 372 | 3.90, 0.02 | 3.81, 0.03 | 3.60, 0.03 | 10.8 10.4 9.6 | 31.4 |

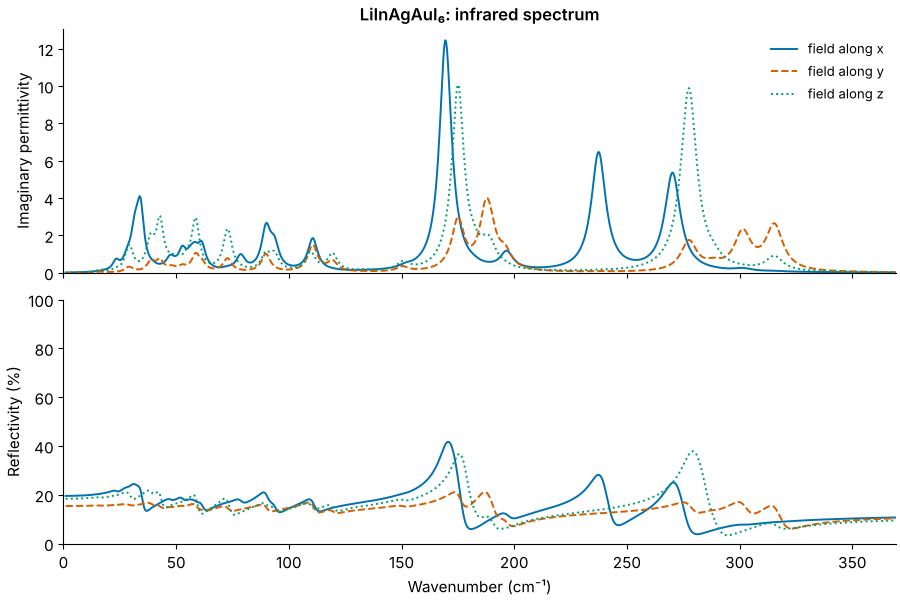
The imaginary permittivity (top) and the reflectivity at normal incidence (bottom) of ordering S9 (P1), for light polarised along each Cartesian axis. Each line has an assumed width of 3 cm⁻¹ plus 2% of its frequency.

Without damping, the widest bands of negative permittivity are 170–177 cm⁻¹ along x; 316–318 cm⁻¹ along y; 278–286 cm⁻¹ along z.

#### Error bars

The whole strength is 869 ± 74 km/mol per formula unit. Worked out again, it changes by 73.8 with the Born charges raised by the program's estimate of their error. With the field's response in HSE06 instead it is 880 km/mol per formula unit, which the error bar leaves out.

The error bars are numerical, and rounded up. They leave out the functional's own error, which is usually the larger, and all effects of temperature.

### The polymorph's average

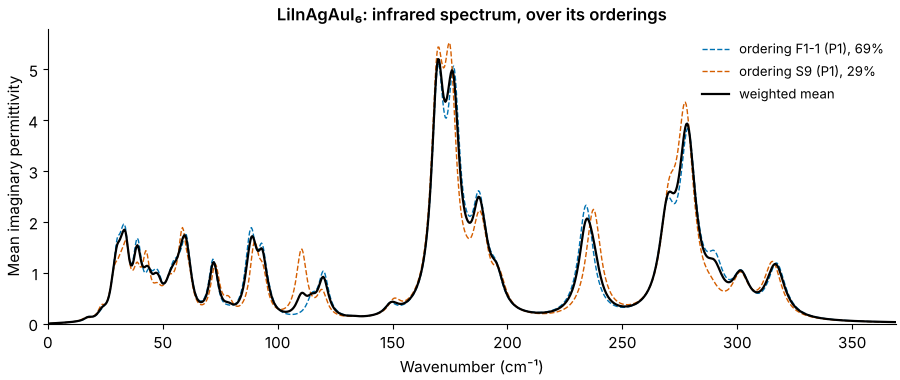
The infrared spectrum of each ordering that was calculated, with the share of the polymorph that it stands for at 300 K, and their mean, weighted by those shares alone. Real disorder would also widen the lines.

### Limits

Widths are assumed. Overtones, combinations, free carriers and the shifts that a powder's grains cause are left out.

## The vibrations under pressure: polymorph F1 of LiInAgAuI6

### Ordering F1-1 (P1)

It stands for 69% of the polymorph at 300 K. Its modes are its own, so what follows isn't averaged with other orderings.

The modes are from r²SCAN+rVV10, in our DFT code.

Pressure shortens bonds and usually raises their frequencies, and a mode that falls instead may point to a coming distortion. The elastic constants and the atoms' shifts under strain, from strained cells, gave the cell and the atoms for a small pressure of each sign. Each of those cells then had its force constants calculated as the relaxed one had, by displacements of 0.015 Å in r²SCAN+rVV10, in our DFT code.

### The squeezed cell

Its vectors, as rows in Å, are:

```
 5.9847   0.0004   0.0037
 2.9098   7.0563   0.0039
 2.9923   0.9774  17.1969
```

It returned this stress in GPa, positive in tension:

```
-0.1511   0.0006  -0.0002
 0.0006  -0.1572  -0.0009
-0.0002  -0.0009  -0.1598
```

So its pressure is +0.1567 GPa from the relaxed cell's -0.0007, at a volume -1.20% from it. The largest force left on an atom is 3.7 meV/Å. Its displaced cells returned these forces in eV/Å, with the shifts in Å:

```
at rest
Li1 -0.00048 -0.00009 0.00001
Li2 -0.00011 0.00071 0.00061
Ag1 0.00107 0.00013 -0.00064
Ag2 0.00022 0.00088 0.00041
In1 -0.00014 -0.00037 0.00079
In2 0.00151 0.00104 0.00234
I1 0.00026 0.00058 -0.00068
I2 0.00088 -0.00066 0.00100
I3 0.00052 -0.00155 0.00087
I4 -0.00050 0.00025 -0.00008
I5 0.00010 -0.00071 -0.00019
I6 0.00008 -0.00028 -0.00150
I7 0.00163 0.00060 -0.00038
I8 0.00006 -0.00046 -0.00014
I9 -0.00034 -0.00042 -0.00015
I10 -0.00016 0.00088 0.00011
I11 0.00026 0.00041 -0.00027
I12 -0.00127 -0.00084 -0.00026
Au1 -0.00342 0.00027 -0.00143
Au2 -0.00018 -0.00036 -0.00044

Li1 moved by 0.01500 0.00000 0.00001
Li1 -0.02806 0.00027 -0.00015
Li2 -0.00005 0.00067 0.00080
Ag1 0.00118 0.00011 -0.00067
Ag2 0.00034 0.00089 0.00024
In1 0.00480 0.00262 -0.00141
In2 0.00641 -0.00193 0.00451
I1 0.00498 -0.00933 -0.00159
I2 0.00087 -0.00060 0.00099
I3 0.00056 -0.00166 0.00085
I4 -0.00085 0.00000 0.00034
I5 0.00503 -0.00587 0.00835
I6 -0.00017 0.00007 -0.00184
I7 0.00162 0.00056 -0.00040
I8 0.00442 0.00917 0.00095
I9 -0.00064 -0.00079 0.00019
I10 0.00466 0.00590 -0.00841
I11 0.00025 0.00060 -0.00021
I12 -0.00160 -0.00055 -0.00067
Au1 -0.00350 0.00028 -0.00136
Au2 -0.00025 -0.00039 -0.00052

Li1 moved by -0.01500 0.00000 -0.00001
Li1 0.02712 -0.00043 0.00016
Li2 -0.00016 0.00074 0.00043
Ag1 0.00096 0.00014 -0.00060
Ag2 0.00010 0.00087 0.00059
In1 -0.00508 -0.00338 0.00296
In2 -0.00338 0.00402 0.00020
I1 -0.00433 0.01016 0.00012
I2 0.00089 -0.00072 0.00100
I3 0.00048 -0.00143 0.00089
I4 -0.00014 0.00050 -0.00049
I5 -0.00494 0.00458 -0.00906
I6 0.00033 -0.00063 -0.00115
I7 0.00163 0.00063 -0.00036
I8 -0.00421 -0.00979 -0.00113
I9 -0.00005 -0.00006 -0.00049
I10 -0.00509 -0.00425 0.00895
I11 0.00026 0.00022 -0.00034
I12 -0.00093 -0.00112 0.00017
Au1 -0.00334 0.00026 -0.00151
Au2 -0.00012 -0.00032 -0.00035

Li1 moved by 0.00572 0.01387 0.00001
Li1 -0.01116 -0.03384 0.00235
Li2 -0.00004 0.00053 0.00105
Ag1 0.00111 0.00011 -0.00051
Ag2 0.00018 0.00076 0.00062
In1 -0.00087 -0.00361 0.00416
In2 0.00602 -0.00457 0.00740
I1 -0.00501 0.01213 -0.00017
I2 0.00090 -0.00062 0.00095
I3 0.00050 -0.00159 0.00063
I4 0.00011 0.00011 -0.00091
I5 -0.00062 0.00263 -0.00248
I6 -0.00047 0.00043 -0.00180
I7 0.00162 0.00060 -0.00049
I8 0.00901 0.01936 0.00161
I9 0.00002 -0.00001 -0.00014
I10 0.00416 0.00810 -0.00872
I11 0.00032 0.00044 -0.00047
I12 -0.00213 -0.00078 -0.00143
Au1 -0.00345 0.00023 -0.00130
Au2 -0.00022 -0.00041 -0.00037

Li1 moved by -0.00572 -0.01387 -0.00001
Li1 0.00925 0.03284 -0.00298
Li2 -0.00017 0.00089 0.00018
Ag1 0.00103 0.00014 -0.00077
Ag2 0.00026 0.00099 0.00021
In1 0.00058 0.00288 -0.00259
In2 -0.00297 0.00664 -0.00270
I1 0.00582 -0.01119 -0.00127
I2 0.00087 -0.00069 0.00104
I3 0.00054 -0.00150 0.00111
I4 -0.00111 0.00039 0.00076
I5 0.00088 -0.00411 0.00220
I6 0.00063 -0.00099 -0.00120
I7 0.00163 0.00059 -0.00027
I8 -0.00817 -0.01920 -0.00154
I9 -0.00071 -0.00084 -0.00015
I10 -0.00460 -0.00632 0.00921
I11 0.00019 0.00038 -0.00008
I12 -0.00041 -0.00090 0.00091
Au1 -0.00340 0.00032 -0.00157
Au2 -0.00015 -0.00031 -0.00051

Li1 moved by 0.00257 0.00084 0.01475
Li1 -0.00481 0.00069 -0.03280
Li2 -0.00024 0.00107 0.00169
Ag1 0.00111 0.00011 0.00042
Ag2 0.00045 0.00113 0.00138
In1 0.00292 0.00469 0.00211
In2 0.00008 0.00505 0.00444
I1 -0.00250 0.00212 0.00184
I2 0.00076 -0.00064 0.00034
I3 0.00037 -0.00145 0.00016
I4 -0.00070 -0.00036 -0.00018
I5 0.00818 -0.00897 0.01358
I6 0.00080 -0.00074 -0.00270
I7 0.00173 0.00050 -0.00107
I8 0.00442 0.00468 0.00264
I9 -0.00115 -0.00099 -0.00123
I10 -0.00705 -0.00586 0.01157
I11 0.00036 0.00060 -0.00079
I12 -0.00114 -0.00131 -0.00042
Au1 -0.00308 0.00016 -0.00098
Au2 -0.00051 -0.00049 -0.00001

Li1 moved by -0.00257 -0.00084 -0.01475
Li1 0.00486 -0.00121 0.03317
Li2 0.00002 0.00034 -0.00047
Ag1 0.00103 0.00015 -0.00169
Ag2 -0.00001 0.00062 -0.00055
In1 -0.00321 -0.00546 -0.00053
In2 0.00296 -0.00295 0.00024
I1 0.00299 -0.00088 -0.00317
I2 0.00101 -0.00067 0.00165
I3 0.00067 -0.00164 0.00158
I4 -0.00028 0.00086 0.00002
I5 -0.00860 0.00793 -0.01470
I6 -0.00065 0.00017 -0.00028
I7 0.00152 0.00069 0.00031
I8 -0.00426 -0.00553 -0.00297
I9 0.00046 0.00014 0.00094
I10 0.00633 0.00741 -0.01097
I11 0.00016 0.00022 0.00025
I12 -0.00140 -0.00036 -0.00008
Au1 -0.00376 0.00039 -0.00189
Au2 0.00014 -0.00023 -0.00087

Li2 moved by 0.01500 0.00000 0.00001
Li1 -0.00042 -0.00004 -0.00013
Li2 -0.02078 0.00180 -0.00102
Ag1 0.00041 -0.00058 0.00020
Ag2 0.00031 0.00086 0.00057
In1 -0.00036 -0.00038 0.00088
In2 0.00609 0.00405 0.00030
I1 0.00041 0.00061 -0.00065
I2 0.00107 -0.00072 0.00083
I3 0.00511 0.00746 0.00124
I4 -0.00046 0.00021 -0.00011
I5 0.00012 -0.00070 -0.00018
I6 0.00440 -0.00960 -0.00251
I7 0.00420 0.00354 -0.00632
I8 -0.00018 -0.00082 0.00015
I9 -0.00029 -0.00043 -0.00025
I10 -0.00055 0.00067 0.00052
I11 0.00038 0.00044 -0.00013
I12 0.00282 -0.00548 0.00773
Au1 -0.00207 -0.00046 -0.00075
Au2 -0.00020 -0.00042 -0.00037

Li2 moved by -0.01500 0.00000 -0.00001
Li1 -0.00053 -0.00014 0.00015
Li2 0.02047 -0.00038 0.00252
Ag1 0.00172 0.00083 -0.00148
Ag2 0.00013 0.00089 0.00025
In1 0.00008 -0.00037 0.00071
In2 -0.00306 -0.00197 0.00436
I1 0.00012 0.00055 -0.00071
I2 0.00069 -0.00059 0.00116
I3 -0.00400 -0.01028 0.00056
I4 -0.00053 0.00029 -0.00005
I5 0.00009 -0.00071 -0.00021
I6 -0.00410 0.00871 -0.00060
I7 -0.00093 -0.00240 0.00570
I8 0.00029 -0.00011 -0.00044
I9 -0.00039 -0.00042 -0.00004
I10 0.00024 0.00109 -0.00030
I11 0.00013 0.00038 -0.00042
I12 -0.00546 0.00391 -0.00855
Au1 -0.00478 0.00101 -0.00211
Au2 -0.00017 -0.00029 -0.00050

Li2 moved by 0.00572 0.01387 0.00001
Li1 -0.00049 -0.00024 0.00031
Li2 -0.00742 -0.02876 0.00174
Ag1 0.00011 -0.00091 0.00114
Ag2 0.00024 0.00094 0.00072
In1 -0.00029 -0.00040 0.00124
In2 0.00103 -0.00196 0.00578
I1 0.00040 0.00061 -0.00092
I2 0.00104 -0.00074 0.00061
I3 0.00922 0.01681 0.00202
I4 -0.00040 0.00021 -0.00028
I5 0.00006 -0.00069 -0.00033
I6 -0.00467 0.00981 -0.00099
I7 0.00432 0.00493 -0.00679
I8 0.00039 -0.00004 -0.00015
I9 -0.00032 -0.00041 -0.00035
I10 0.00045 0.00071 -0.00069
I11 0.00040 0.00050 -0.00024
I12 -0.00200 0.00229 -0.00242
Au1 -0.00186 -0.00218 -0.00014
Au2 -0.00021 -0.00047 -0.00026

Li2 moved by -0.00572 -0.01387 -0.00001
Li1 -0.00047 0.00006 -0.00030
Li2 0.00630 0.02930 -0.00096
Ag1 0.00202 0.00115 -0.00241
Ag2 0.00020 0.00081 0.00010
In1 0.00001 -0.00034 0.00034
In2 0.00199 0.00406 -0.00111
I1 0.00013 0.00054 -0.00044
I2 0.00073 -0.00057 0.00138
I3 -0.00752 -0.01879 -0.00004
I4 -0.00059 0.00029 0.00013
I5 0.00015 -0.00073 -0.00006
I6 0.00507 -0.01055 -0.00206
I7 -0.00112 -0.00372 0.00622
I8 -0.00027 -0.00088 -0.00014
I9 -0.00036 -0.00043 0.00006
I10 -0.00076 0.00104 0.00092
I11 0.00011 0.00032 -0.00031
I12 -0.00048 -0.00402 0.00201
Au1 -0.00498 0.00270 -0.00272
Au2 -0.00015 -0.00024 -0.00062

Li2 moved by 0.00257 0.00084 0.01475
Li1 -0.00029 0.00030 0.00103
Li2 -0.00483 0.00119 -0.03062
Ag1 0.00194 0.00159 0.00069
Ag2 0.00004 0.00109 0.00144
In1 -0.00032 -0.00025 0.00359
In2 0.00454 0.00594 0.00381
I1 0.00094 0.00060 -0.00179
I2 0.00078 -0.00072 0.00062
I3 0.00351 0.00352 0.00304
I4 -0.00009 0.00003 -0.00096
I5 -0.00030 -0.00093 -0.00101
I6 -0.00213 0.00100 0.00077
I7 -0.00285 -0.00546 0.01224
I8 -0.00088 -0.00102 -0.00117
I9 -0.00079 -0.00037 -0.00127
I10 -0.00036 0.00028 0.00020
I11 0.00036 0.00039 -0.00079
I12 0.00556 -0.00840 0.01247
Au1 -0.00450 0.00159 -0.00240
Au2 -0.00034 -0.00038 0.00011

Li2 moved by -0.00257 -0.00084 -0.01475
Li1 -0.00067 -0.00048 -0.00102
Li2 0.00555 0.00004 0.03200
Ag1 0.00021 -0.00132 -0.00194
Ag2 0.00040 0.00066 -0.00061
In1 0.00004 -0.00050 -0.00201
In2 -0.00153 -0.00388 0.00088
I1 -0.00041 0.00055 0.00043
I2 0.00099 -0.00059 0.00137
I3 -0.00248 -0.00660 -0.00135
I4 -0.00091 0.00047 0.00081
I5 0.00051 -0.00049 0.00063
I6 0.00225 -0.00149 -0.00373
I7 0.00578 0.00639 -0.01244
I8 0.00099 0.00010 0.00088
I9 0.00010 -0.00048 0.00098
I10 0.00005 0.00148 0.00002
I11 0.00015 0.00043 0.00025
I12 -0.00867 0.00708 -0.01368
Au1 -0.00235 -0.00103 -0.00049
Au2 -0.00002 -0.00034 -0.00098

Ag1 moved by 0.01500 0.00000 0.00001
Li1 -0.00037 -0.00009 0.00003
Li2 -0.00076 -0.00006 0.00165
Ag1 -0.03037 0.00258 -0.00298
Ag2 -0.00089 0.00182 -0.00329
In1 -0.00050 -0.00032 0.00043
In2 0.00117 0.00096 0.00277
I1 0.00027 0.00057 -0.00061
I2 0.00736 -0.01059 0.00176
I3 -0.00116 0.00255 -0.00593
I4 -0.00040 0.00016 -0.00002
I5 0.00019 -0.00049 -0.00035
I6 0.00029 0.00001 -0.00187
I7 0.00707 0.00918 0.00073
I8 0.00006 -0.00045 -0.00024
I9 -0.00003 -0.00065 0.00021
I10 -0.00008 0.00068 0.00022
I11 0.00030 -0.00568 0.00958
I12 -0.00125 -0.00073 -0.00048
Au1 0.00719 -0.00473 -0.00490
Au2 0.01190 0.00528 0.00327

Ag1 moved by -0.01500 0.00000 -0.00001
Li1 -0.00059 -0.00009 -0.00001
Li2 0.00055 0.00147 -0.00043
Ag1 0.03108 -0.00230 0.00159
Ag2 0.00136 -0.00007 0.00415
In1 0.00022 -0.00042 0.00114
In2 0.00186 0.00112 0.00191
I1 0.00025 0.00059 -0.00076
I2 -0.00571 0.00977 0.00028
I3 0.00213 -0.00561 0.00763
I4 -0.00060 0.00034 -0.00013
I5 0.00002 -0.00093 -0.00003
I6 -0.00012 -0.00058 -0.00112
I7 -0.00388 -0.00842 -0.00160
I8 0.00005 -0.00048 -0.00005
I9 -0.00065 -0.00020 -0.00050
I10 -0.00024 0.00108 0.00000
I11 0.00014 0.00641 -0.00995
I12 -0.00129 -0.00094 -0.00002
Au1 -0.01327 0.00502 0.00148
Au2 -0.01133 -0.00577 -0.00360

Ag1 moved by 0.00572 0.01387 0.00001
Li1 -0.00046 -0.00010 0.00000
Li2 -0.00101 -0.00034 0.00253
Ag1 -0.00806 -0.02258 0.00412
Ag2 0.00054 0.00029 0.00318
In1 -0.00033 -0.00035 0.00089
In2 0.00138 0.00088 0.00280
I1 0.00030 0.00056 -0.00067
I2 -0.00400 0.00743 0.00122
I3 0.00265 0.00193 -0.00949
I4 -0.00030 0.00038 -0.00042
I5 0.00006 -0.00080 -0.00021
I6 0.00017 -0.00012 -0.00192
I7 0.00988 0.01490 0.00276
I8 0.00004 -0.00044 -0.00018
I9 -0.00027 -0.00025 -0.00010
I10 -0.00008 0.00070 0.00016
I11 -0.00323 0.00147 -0.00581
I12 -0.00133 -0.00065 -0.00060
Au1 0.00031 -0.00283 -0.00083
Au2 0.00372 -0.00006 0.00256

Ag1 moved by -0.00572 -0.01387 -0.00001
Li1 -0.00050 -0.00008 0.00002
Li2 0.00080 0.00177 -0.00131
Ag1 0.01087 0.02360 -0.00502
Ag2 -0.00009 0.00144 -0.00235
In1 0.00005 -0.00039 0.00069
In2 0.00164 0.00121 0.00189
I1 0.00023 0.00059 -0.00070
I2 0.00553 -0.00852 0.00083
I3 -0.00153 -0.00504 0.01099
I4 -0.00069 0.00013 0.00026
I5 0.00014 -0.00062 -0.00017
I6 -0.00001 -0.00045 -0.00107
I7 -0.00742 -0.01477 -0.00390
I8 0.00007 -0.00048 -0.00010
I9 -0.00041 -0.00058 -0.00019
I10 -0.00024 0.00106 0.00007
I11 0.00380 -0.00052 0.00528
I12 -0.00121 -0.00102 0.00009
Au1 -0.00722 0.00339 -0.00202
Au2 -0.00382 -0.00070 -0.00327

Ag1 moved by 0.00257 0.00084 0.01475
Li1 -0.00050 0.00006 0.00106
Li2 0.00056 0.00207 0.00195
Ag1 -0.00700 0.00500 -0.05182
Ag2 -0.00396 0.00566 0.00760
In1 -0.00078 0.00005 0.00275
In2 0.00190 0.00117 0.00453
I1 0.00080 0.00054 -0.00161
I2 0.00133 0.00037 -0.00103
I3 -0.00503 -0.01120 0.02276
I4 0.00008 -0.00012 -0.00077
I5 -0.00014 -0.00072 -0.00098
I6 0.00036 -0.00039 -0.00260
I7 0.00446 0.00695 0.00050
I8 -0.00046 -0.00044 -0.00106
I9 -0.00048 -0.00038 -0.00080
I10 0.00012 0.00090 -0.00073
I11 0.00958 -0.01534 0.02342
I12 -0.00159 -0.00112 -0.00092
Au1 -0.00938 0.00316 -0.00212
Au2 0.01012 0.00379 -0.00014

Ag1 moved by -0.00257 -0.00084 -0.01475
Li1 -0.00046 -0.00024 -0.00105
Li2 -0.00078 -0.00067 -0.00075
Ag1 0.00768 -0.00457 0.04973
Ag2 0.00416 -0.00362 -0.00620
In1 0.00050 -0.00079 -0.00117
In2 0.00113 0.00092 0.00015
I1 -0.00028 0.00061 0.00024
I2 0.00051 -0.00178 0.00297
I3 0.00652 0.00862 -0.02213
I4 -0.00107 0.00062 0.00061
I5 0.00034 -0.00070 0.00061
I6 -0.00020 -0.00017 -0.00039
I7 -0.00129 -0.00589 -0.00119
I8 0.00057 -0.00048 0.00077
I9 -0.00019 -0.00046 0.00052
I10 -0.00043 0.00086 0.00095
I11 -0.00848 0.01535 -0.02274
I12 -0.00095 -0.00055 0.00042
Au1 0.00272 -0.00267 -0.00074
Au2 -0.01001 -0.00438 -0.00065

Ag2 moved by 0.01500 0.00000 0.00001
Li1 -0.00036 -0.00019 0.00022
Li2 -0.00002 0.00069 0.00041
Ag1 -0.00007 0.00093 -0.00463
Ag2 -0.02780 0.00439 -0.00034
In1 0.00438 -0.00451 0.00402
In2 0.00116 0.00103 0.00224
I1 -0.00004 0.00101 -0.00112
I2 0.00042 -0.00708 0.01013
I3 0.00066 -0.00169 0.00104
I4 0.00153 0.00590 -0.01054
I5 -0.00047 -0.00046 -0.00091
I6 0.00019 -0.00025 -0.00146
I7 0.00186 0.00049 -0.00005
I8 0.00027 -0.00053 -0.00012
I9 0.00314 0.00979 0.00062
I10 -0.00013 0.00087 0.00009
I11 0.01064 -0.01334 0.00093
I12 -0.00122 -0.00079 -0.00021
Au1 -0.00339 0.00036 -0.00162
Au2 0.00924 0.00337 0.00129

Ag2 moved by -0.01500 0.00000 -0.00001
Li1 -0.00060 0.00000 -0.00021
Li2 -0.00020 0.00073 0.00081
Ag1 0.00218 -0.00069 0.00331
Ag2 0.02851 -0.00212 0.00138
In1 -0.00465 0.00377 -0.00243
In2 0.00186 0.00105 0.00244
I1 0.00056 0.00015 -0.00024
I2 0.00148 0.00582 -0.00827
I3 0.00038 -0.00140 0.00069
I4 -0.00255 -0.00551 0.01073
I5 0.00068 -0.00095 0.00053
I6 -0.00003 -0.00032 -0.00153
I7 0.00139 0.00071 -0.00071
I8 -0.00016 -0.00040 -0.00017
I9 -0.00366 -0.01020 -0.00075
I10 -0.00018 0.00089 0.00014
I11 -0.00984 0.01342 -0.00155
I12 -0.00132 -0.00089 -0.00030
Au1 -0.00345 0.00018 -0.00124
Au2 -0.01040 -0.00426 -0.00265

Ag2 moved by 0.00572 0.01387 0.00001
Li1 -0.00042 -0.00025 0.00034
Li2 -0.00009 0.00077 0.00073
Ag1 0.00151 -0.00049 0.00210
Ag2 -0.00781 -0.02517 0.00897
In1 0.00419 -0.00549 0.00575
In2 0.00149 0.00106 0.00250
I1 -0.00005 0.00115 -0.00120
I2 -0.00300 0.00177 -0.00553
I3 0.00040 -0.00143 0.00057
I4 0.00385 0.00553 -0.01247
I5 -0.00056 -0.00078 -0.00124
I6 0.00001 -0.00034 -0.00152
I7 0.00163 0.00063 -0.00035
I8 0.00012 -0.00050 -0.00025
I9 0.00715 0.01455 0.00181
I10 -0.00012 0.00090 0.00001
I11 -0.00631 0.00949 -0.00047
I12 -0.00131 -0.00084 -0.00038
Au1 -0.00326 0.00021 -0.00125
Au2 0.00259 -0.00076 0.00186

Ag2 moved by -0.00572 -0.01387 -0.00001
Li1 -0.00053 0.00007 -0.00033
Li2 -0.00013 0.00064 0.00049
Ag1 0.00062 0.00077 -0.00339
Ag2 0.00765 0.02620 -0.00857
In1 -0.00445 0.00472 -0.00415
In2 0.00153 0.00103 0.00218
I1 0.00057 0.00001 -0.00016
I2 0.00468 -0.00321 0.00744
I3 0.00064 -0.00166 0.00117
I4 -0.00496 -0.00499 0.01263
I5 0.00077 -0.00062 0.00086
I6 0.00016 -0.00023 -0.00147
I7 0.00162 0.00055 -0.00041
I8 -0.00001 -0.00042 -0.00003
I9 -0.00707 -0.01445 -0.00173
I10 -0.00019 0.00086 0.00022
I11 0.00710 -0.00886 -0.00013
I12 -0.00123 -0.00083 -0.00013
Au1 -0.00359 0.00034 -0.00163
Au2 -0.00319 0.00009 -0.00288

Ag2 moved by 0.00257 0.00084 0.01475
Li1 -0.00063 0.00018 0.00104
Li2 0.00006 0.00097 0.00157
Ag1 -0.00262 0.00452 0.00593
Ag2 -0.00440 0.00936 -0.04890
In1 -0.00193 0.00239 0.00257
In2 0.00152 0.00098 0.00510
I1 0.00076 0.00016 -0.00168
I2 0.00935 -0.01756 0.02164
I3 0.00061 -0.00152 0.00000
I4 -0.01245 -0.00904 0.02216
I5 0.00005 -0.00105 -0.00067
I6 0.00062 -0.00019 -0.00269
I7 0.00166 0.00077 -0.00049
I8 -0.00060 -0.00038 -0.00126
I9 0.00308 0.00492 0.00038
I10 0.00022 0.00072 -0.00068
I11 0.00015 0.00177 -0.00306
I12 -0.00158 -0.00096 -0.00105
Au1 -0.00318 0.00022 -0.00105
Au2 0.00930 0.00376 0.00114

Ag2 moved by -0.00257 -0.00084 -0.01475
Li1 -0.00033 -0.00036 -0.00102
Li2 -0.00028 0.00044 -0.00035
Ag1 0.00499 -0.00455 -0.00779
Ag2 0.00649 -0.00792 0.05061
In1 0.00167 -0.00314 -0.00097
In2 0.00150 0.00110 -0.00042
I1 -0.00024 0.00100 0.00031
I2 -0.00811 0.01715 -0.02083
I3 0.00042 -0.00157 0.00175
I4 0.01068 0.00910 -0.02126
I5 0.00016 -0.00036 0.00029
I6 -0.00046 -0.00038 -0.00030
I7 0.00159 0.00042 -0.00028
I8 0.00071 -0.00055 0.00098
I9 -0.00366 -0.00563 -0.00074
I10 -0.00054 0.00104 0.00091
I11 0.00023 -0.00079 0.00257
I12 -0.00096 -0.00071 0.00055
Au1 -0.00366 0.00033 -0.00182
Au2 -0.01020 -0.00462 -0.00218

In1 moved by 0.01500 0.00000 0.00001
Li1 0.00446 -0.00290 0.00244
Li2 -0.00033 0.00064 0.00047
Ag1 0.00071 0.00007 -0.00122
Ag2 0.00474 0.00368 -0.00237
In1 -0.10615 -0.00017 0.00012
In2 0.00236 0.00085 0.00308
I1 0.02441 0.01519 -0.03541
I2 0.00067 -0.00099 0.00121
I3 0.00057 -0.00151 0.00105
I4 0.02573 -0.03925 -0.00763
I5 0.02409 0.03740 0.00953
I6 0.00000 -0.00023 -0.00157
I7 0.00167 0.00094 -0.00039
I8 -0.00074 0.00010 -0.00051
I9 0.02267 -0.01425 0.03379
I10 -0.00002 0.00138 -0.00050
I11 -0.00022 -0.00011 -0.00019
I12 -0.00143 -0.00137 0.00007
Au1 -0.00337 0.00025 -0.00159
Au2 0.00017 0.00029 -0.00040

In1 moved by -0.01500 0.00000 -0.00001
Li1 -0.00542 0.00274 -0.00240
Li2 0.00011 0.00077 0.00075
Ag1 0.00143 0.00019 -0.00005
Ag2 -0.00430 -0.00194 0.00318
In1 0.10561 -0.00042 0.00134
In2 0.00067 0.00123 0.00161
I1 -0.02422 -0.01449 0.03523
I2 0.00109 -0.00032 0.00077
I3 0.00047 -0.00159 0.00069
I4 -0.02625 0.03837 0.00710
I5 -0.02350 -0.03755 -0.00951
I6 0.00016 -0.00034 -0.00142
I7 0.00158 0.00026 -0.00037
I8 0.00084 -0.00103 0.00022
I9 -0.02360 0.01382 -0.03519
I10 -0.00029 0.00038 0.00072
I11 0.00073 0.00093 -0.00035
I12 -0.00111 -0.00030 -0.00058
Au1 -0.00347 0.00030 -0.00128
Au2 -0.00054 -0.00100 -0.00047

In1 moved by 0.00572 0.01387 0.00001
Li1 0.00418 -0.00556 0.00548
Li2 -0.00020 0.00065 0.00068
Ag1 0.00098 0.00011 -0.00048
Ag2 -0.00189 -0.00157 0.00282
In1 -0.04225 -0.12468 0.01061
In2 0.00203 0.00005 0.00403
I1 0.02172 0.01860 -0.03348
I2 0.00148 -0.00052 0.00181
I3 0.00050 -0.00149 0.00079
I4 -0.02469 0.03825 0.00600
I5 0.04379 0.06950 0.01610
I6 0.00000 -0.00018 -0.00158
I7 0.00166 0.00064 -0.00052
I8 -0.00052 0.00041 -0.00209
I9 -0.00251 0.00530 -0.00577
I10 -0.00015 0.00201 -0.00080
I11 0.00078 0.00014 -0.00182
I12 -0.00155 -0.00125 -0.00045
Au1 -0.00340 0.00025 -0.00140
Au2 0.00002 -0.00064 0.00006

In1 moved by -0.00572 -0.01387 -0.00001
Li1 -0.00512 0.00537 -0.00545
Li2 -0.00002 0.00076 0.00054
Ag1 0.00116 0.00015 -0.00080
Ag2 0.00233 0.00334 -0.00200
In1 0.03831 0.12083 -0.01150
In2 0.00100 0.00204 0.00065
I1 -0.02166 -0.01735 0.03300
I2 0.00029 -0.00079 0.00018
I3 0.00054 -0.00160 0.00095
I4 0.02465 -0.03844 -0.00644
I5 -0.04068 -0.06693 -0.01508
I6 0.00016 -0.00039 -0.00141
I7 0.00159 0.00055 -0.00024
I8 0.00063 -0.00135 0.00179
I9 0.00208 -0.00642 0.00594
I10 -0.00017 -0.00024 0.00102
I11 -0.00027 0.00067 0.00128
I12 -0.00099 -0.00042 -0.00006
Au1 -0.00344 0.00030 -0.00146
Au2 -0.00038 -0.00007 -0.00094

In1 moved by 0.00257 0.00084 0.01475
Li1 -0.00161 0.00365 0.00214
Li2 -0.00007 0.00114 0.00336
Ag1 0.00066 0.00036 0.00129
Ag2 0.00393 0.00510 0.00114
In1 -0.01684 0.00366 -0.12938
In2 0.00058 0.00220 0.00873
I1 -0.03204 -0.01956 0.04886
I2 0.00026 -0.00099 -0.00079
I3 0.00019 -0.00140 -0.00084
I4 -0.01004 0.00902 0.00690
I5 0.01912 0.02362 0.01075
I6 0.00123 -0.00040 -0.00415
I7 0.00193 0.00058 -0.00180
I8 -0.00006 -0.00086 -0.00276
I9 0.03730 -0.02492 0.06143
I10 0.00116 -0.00027 -0.00210
I11 -0.00059 0.00005 -0.00153
I12 -0.00187 -0.00124 -0.00200
Au1 -0.00268 0.00002 -0.00039
Au2 -0.00057 0.00025 0.00113

In1 moved by -0.00257 -0.00084 -0.01475
Li1 0.00066 -0.00381 -0.00212
Li2 -0.00015 0.00027 -0.00214
Ag1 0.00148 -0.00011 -0.00256
Ag2 -0.00350 -0.00336 -0.00032
In1 0.02046 -0.00571 0.13261
In2 0.00244 -0.00010 -0.00404
I1 0.03106 0.01987 -0.04883
I2 0.00150 -0.00032 0.00277
I3 0.00085 -0.00168 0.00258
I4 0.00885 -0.00816 -0.00679
I5 -0.01872 -0.02474 -0.01141
I6 -0.00107 -0.00018 0.00116
I7 0.00132 0.00061 0.00104
I8 0.00017 -0.00007 0.00247
I9 -0.04036 0.02556 -0.06475
I10 -0.00147 0.00202 0.00231
I11 0.00110 0.00077 0.00099
I12 -0.00067 -0.00043 0.00150
Au1 -0.00417 0.00053 -0.00247
Au2 0.00020 -0.00097 -0.00201

In2 moved by 0.01500 0.00000 0.00001
Li1 0.00442 0.00274 -0.00249
Li2 0.00447 -0.00169 0.00306
Ag1 0.00073 0.00013 -0.00018
Ag2 -0.00013 0.00100 0.00047
In1 0.00071 -0.00016 -0.00031
In2 -0.10646 0.00185 0.00044
I1 -0.00058 0.00000 -0.00018
I2 0.00100 -0.00119 0.00109
I3 -0.00001 -0.00096 0.00061
I4 -0.00059 0.00077 -0.00035
I5 0.00028 -0.00116 0.00053
I6 0.02396 0.01363 -0.03558
I7 0.00157 0.00101 -0.00083
I8 0.02567 -0.01573 0.03530
I9 -0.00032 -0.00047 0.00013
I10 0.02481 -0.03798 -0.00968
I11 0.00028 0.00033 -0.00040
I12 0.02368 0.03842 0.00997
Au1 -0.00333 -0.00027 -0.00129
Au2 -0.00016 -0.00028 -0.00030

In2 moved by -0.01500 0.00000 -0.00001
Li1 -0.00538 -0.00294 0.00247
Li2 -0.00469 0.00312 -0.00180
Ag1 0.00141 0.00013 -0.00109
Ag2 0.00057 0.00076 0.00035
In1 -0.00098 -0.00059 0.00189
In2 0.10942 0.00019 0.00437
I1 0.00110 0.00116 -0.00117
I2 0.00077 -0.00012 0.00090
I3 0.00105 -0.00214 0.00112
I4 -0.00040 -0.00027 0.00019
I5 -0.00008 -0.00026 -0.00091
I6 -0.02409 -0.01463 0.03372
I7 0.00168 0.00019 0.00008
I8 -0.02596 0.01531 -0.03684
I9 -0.00036 -0.00037 -0.00042
I10 -0.02471 0.03843 0.00950
I11 0.00023 0.00049 -0.00015
I12 -0.02587 -0.03883 -0.01007
Au1 -0.00351 0.00082 -0.00158
Au2 -0.00021 -0.00044 -0.00058

In2 moved by 0.00572 0.01387 0.00001
Li1 -0.00137 -0.00347 0.00355
Li2 0.00442 -0.00437 0.00591
Ag1 0.00087 -0.00001 -0.00033
Ag2 0.00008 0.00094 0.00038
In1 0.00001 -0.00121 0.00153
In2 -0.04080 -0.12729 0.00877
I1 0.00018 0.00102 -0.00222
I2 0.00095 -0.00103 0.00092
I3 0.00002 -0.00115 -0.00093
I4 -0.00036 0.00027 -0.00043
I5 0.00027 0.00007 -0.00052
I6 0.02070 0.01691 -0.03331
I7 0.00127 0.00137 -0.00060
I8 -0.00283 0.00632 -0.00596
I9 -0.00025 -0.00038 0.00004
I10 -0.02388 0.04026 0.00779
I11 0.00029 0.00041 -0.00041
I12 0.04435 0.07222 0.01686
Au1 -0.00378 -0.00059 -0.00074
Au2 -0.00015 -0.00031 -0.00030

In2 moved by -0.00572 -0.01387 -0.00001
Li1 0.00040 0.00330 -0.00355
Li2 -0.00463 0.00578 -0.00467
Ag1 0.00127 0.00026 -0.00095
Ag2 0.00036 0.00081 0.00044
In1 -0.00028 0.00047 0.00004
In2 0.04002 0.12617 -0.00649
I1 0.00034 0.00014 0.00087
I2 0.00082 -0.00029 0.00107
I3 0.00102 -0.00195 0.00266
I4 -0.00063 0.00023 0.00028
I5 -0.00006 -0.00149 0.00014
I6 -0.02094 -0.01737 0.03115
I7 0.00198 -0.00017 -0.00016
I8 0.00321 -0.00753 0.00611
I9 -0.00044 -0.00047 -0.00033
I10 0.02455 -0.03923 -0.00790
I11 0.00022 0.00041 -0.00013
I12 -0.04394 -0.06979 -0.01590
Au1 -0.00306 0.00113 -0.00214
Au2 -0.00022 -0.00041 -0.00057

In2 moved by 0.00257 0.00084 0.01475
Li1 0.00231 0.00462 0.00133
Li2 -0.00115 0.00454 0.00285
Ag1 0.00143 0.00042 0.00155
Ag2 0.00006 0.00111 0.00318
In1 0.00071 0.00110 0.00684
In2 -0.01686 0.00187 -0.12724
I1 0.00026 -0.00012 -0.00322
I2 0.00055 -0.00056 -0.00025
I3 0.00097 -0.00197 -0.00074
I4 0.00032 -0.00017 -0.00206
I5 -0.00116 -0.00207 -0.00221
I6 -0.03170 -0.02054 0.04869
I7 0.00183 -0.00003 -0.00237
I8 0.03904 -0.02467 0.05795
I9 -0.00144 -0.00054 -0.00276
I10 -0.01089 0.01175 0.00815
I11 0.00054 0.00056 -0.00178
I12 0.01872 0.02478 0.01145
Au1 -0.00268 0.00053 -0.00007
Au2 -0.00087 -0.00063 0.00069

In2 moved by -0.00257 -0.00084 -0.01475
Li1 -0.00328 -0.00482 -0.00132
Li2 0.00095 -0.00310 -0.00162
Ag1 0.00071 -0.00017 -0.00282
Ag2 0.00038 0.00065 -0.00236
In1 -0.00099 -0.00186 -0.00527
In2 0.02373 -0.00104 0.13311
I1 0.00026 0.00128 0.00187
I2 0.00122 -0.00076 0.00224
I3 0.00007 -0.00113 0.00248
I4 -0.00131 0.00067 0.00190
I5 0.00136 0.00066 0.00184
I6 0.03035 0.01911 -0.05020
I7 0.00141 0.00122 0.00160
I8 -0.04129 0.02522 -0.06091
I9 0.00076 -0.00031 0.00246
I10 0.01042 -0.00969 -0.00763
I11 -0.00003 0.00025 0.00123
I12 -0.02105 -0.02613 -0.01225
Au1 -0.00417 0.00001 -0.00279
Au2 0.00051 -0.00009 -0.00156

I1 moved by 0.01500 0.00000 0.00001
Li1 0.00412 -0.00771 -0.00309
Li2 0.00004 0.00079 0.00127
Ag1 0.00108 0.00016 -0.00009
Ag2 -0.00008 0.00066 0.00098
In1 0.02435 0.01331 -0.03689
In2 0.00068 0.00130 0.00248
I1 -0.04803 -0.00675 0.04156
I2 0.00088 -0.00066 0.00076
I3 0.00046 -0.00152 0.00048
I4 0.00675 -0.00017 -0.00292
I5 0.00527 0.00140 -0.00045
I6 0.00053 -0.00034 -0.00198
I7 0.00169 0.00056 -0.00077
I8 0.00302 -0.00043 0.00012
I9 0.00016 -0.00054 0.00057
I10 0.00312 0.00032 0.00120
I11 0.00081 0.00024 -0.00076
I12 -0.00128 -0.00033 -0.00109
Au1 -0.00328 0.00021 -0.00118
Au2 -0.00030 -0.00049 -0.00018

I1 moved by -0.01500 0.00000 -0.00001
Li1 -0.00519 0.00784 0.00322
Li2 -0.00026 0.00062 -0.00004
Ag1 0.00106 0.00009 -0.00118
Ag2 0.00051 0.00108 -0.00015
In1 -0.02428 -0.01356 0.03719
In2 0.00236 0.00078 0.00222
I1 0.04828 0.00717 -0.04170
I2 0.00089 -0.00065 0.00123
I3 0.00058 -0.00157 0.00126
I4 -0.00772 0.00058 0.00259
I5 -0.00504 -0.00270 0.00004
I6 -0.00037 -0.00023 -0.00100
I7 0.00156 0.00063 0.00001
I8 -0.00292 -0.00060 -0.00036
I9 -0.00084 -0.00032 -0.00083
I10 -0.00342 0.00149 -0.00089
I11 -0.00030 0.00058 0.00021
I12 -0.00126 -0.00134 0.00058
Au1 -0.00357 0.00034 -0.00168
Au2 -0.00007 -0.00023 -0.00069

I1 moved by 0.00572 0.01387 0.00001
Li1 -0.00786 0.01243 0.00095
Li2 -0.00003 0.00077 0.00088
Ag1 0.00107 0.00013 -0.00046
Ag2 0.00050 0.00120 0.00014
In1 0.02311 0.01701 -0.03544
In2 0.00066 0.00182 0.00179
I1 -0.02462 -0.04016 0.03506
I2 0.00084 -0.00068 0.00086
I3 0.00050 -0.00154 0.00074
I4 0.00043 0.00147 0.00274
I5 0.00461 0.00462 -0.00138
I6 0.00033 -0.00040 -0.00168
I7 0.00166 0.00062 -0.00058
I8 0.00151 0.00281 -0.00046
I9 0.00006 -0.00074 -0.00159
I10 0.00183 0.00072 0.00145
I11 0.00028 0.00043 -0.00022
I12 -0.00127 -0.00042 -0.00107
Au1 -0.00336 0.00024 -0.00134
Au2 -0.00025 -0.00033 -0.00038

I1 moved by -0.00572 -0.01387 -0.00001
Li1 0.00661 -0.01240 -0.00085
Li2 -0.00019 0.00065 0.00034
Ag1 0.00107 0.00012 -0.00081
Ag2 -0.00006 0.00055 0.00068
In1 -0.02287 -0.01786 0.03599
In2 0.00237 0.00030 0.00290
I1 0.02495 0.04120 -0.03549
I2 0.00093 -0.00063 0.00113
I3 0.00054 -0.00156 0.00101
I4 -0.00148 -0.00096 -0.00292
I5 -0.00433 -0.00603 0.00095
I6 -0.00017 -0.00018 -0.00131
I7 0.00159 0.00057 -0.00017
I8 -0.00148 -0.00375 0.00024
I9 -0.00075 -0.00011 0.00129
I10 -0.00210 0.00103 -0.00121
I11 0.00023 0.00039 -0.00032
I12 -0.00126 -0.00126 0.00058
Au1 -0.00349 0.00030 -0.00153
Au2 -0.00011 -0.00038 -0.00049

I1 moved by 0.00257 0.00084 0.01475
Li1 -0.00105 0.00041 0.00219
Li2 -0.00005 0.00045 -0.00037
Ag1 0.00114 0.00012 -0.00148
Ag2 -0.00024 0.00049 -0.00042
In1 -0.02916 -0.01797 0.04853
In2 0.00183 -0.00073 -0.00020
I1 0.03183 0.01737 -0.06382
I2 0.00097 -0.00060 0.00138
I3 0.00065 -0.00161 0.00147
I4 -0.00083 0.00228 0.00451
I5 -0.00072 -0.00094 -0.00041
I6 -0.00045 -0.00005 -0.00038
I7 0.00151 0.00058 0.00031
I8 -0.00005 -0.00081 0.00148
I9 -0.00122 -0.00220 0.00428
I10 0.00056 0.00351 0.00332
I11 0.00003 0.00056 0.00036
I12 -0.00103 -0.00094 0.00200
Au1 -0.00371 0.00039 -0.00184
Au2 -0.00004 -0.00031 -0.00091

I1 moved by -0.00257 -0.00084 -0.01475
Li1 0.00013 -0.00065 -0.00218
Li2 -0.00017 0.00096 0.00160
Ag1 0.00100 0.00013 0.00021
Ag2 0.00069 0.00126 0.00124
In1 0.03041 0.01807 -0.04834
In2 0.00120 0.00279 0.00488
I1 -0.03289 -0.01698 0.06390
I2 0.00080 -0.00072 0.00061
I3 0.00039 -0.00148 0.00028
I4 -0.00019 -0.00185 -0.00474
I5 0.00092 -0.00049 0.00004
I6 0.00060 -0.00051 -0.00260
I7 0.00174 0.00062 -0.00107
I8 0.00016 -0.00013 -0.00178
I9 0.00053 0.00141 -0.00470
I10 -0.00083 -0.00169 -0.00302
I11 0.00047 0.00026 -0.00091
I12 -0.00151 -0.00075 -0.00243
Au1 -0.00313 0.00016 -0.00103
Au2 -0.00033 -0.00040 0.00003

I2 moved by 0.01500 0.00000 0.00001
Li1 -0.00049 -0.00007 -0.00012
Li2 0.00008 0.00080 0.00047
Ag1 0.00768 -0.00795 -0.00094
Ag2 -0.00039 -0.00311 0.00968
In1 -0.00035 0.00037 0.00015
In2 0.00163 0.00106 0.00198
I1 0.00026 0.00053 -0.00059
I2 -0.06971 -0.03459 0.01945
I3 0.00598 -0.00317 -0.00441
I4 0.00005 0.00018 -0.00110
I5 0.00055 -0.00047 0.00006
I6 0.00002 -0.00027 -0.00117
I7 0.00883 0.00071 -0.00036
I8 0.00011 -0.00047 0.00000
I9 0.00399 0.00004 0.00234
I10 -0.00022 0.00095 0.00018
I11 0.00487 0.00234 -0.00157
I12 -0.00114 -0.00089 -0.00015
Au1 -0.00449 0.00278 0.00056
Au2 0.04272 0.04123 -0.02445

I2 moved by -0.01500 0.00000 -0.00001
Li1 -0.00047 -0.00011 0.00013
Li2 -0.00030 0.00062 0.00075
Ag1 -0.00539 0.00775 -0.00039
Ag2 0.00067 0.00479 -0.00872
In1 0.00007 -0.00110 0.00143
In2 0.00140 0.00102 0.00270
I1 0.00027 0.00062 -0.00077
I2 0.07262 0.03606 -0.01865
I3 -0.00493 0.00005 0.00601
I4 -0.00104 0.00032 0.00093
I5 -0.00034 -0.00094 -0.00043
I6 0.00014 -0.00030 -0.00181
I7 -0.00557 0.00070 -0.00048
I8 0.00000 -0.00045 -0.00029
I9 -0.00467 -0.00088 -0.00257
I10 -0.00009 0.00082 0.00005
I11 -0.00441 -0.00173 0.00113
I12 -0.00141 -0.00079 -0.00036
Au1 -0.00233 -0.00224 -0.00344
Au2 -0.04424 -0.04421 0.02475

I2 moved by 0.00572 0.01387 0.00001
Li1 -0.00043 -0.00007 -0.00003
Li2 -0.00010 0.00068 0.00051
Ag1 -0.00574 0.00889 0.00120
Ag2 -0.00589 0.00438 -0.01161
In1 -0.00053 0.00018 0.00027
In2 0.00106 0.00088 0.00240
I1 0.00026 0.00054 -0.00059
I2 -0.05703 -0.10247 0.04578
I3 -0.00001 -0.00148 0.00397
I4 -0.00053 0.00037 -0.00126
I5 0.00037 -0.00051 -0.00008
I6 0.00053 0.00001 -0.00179
I7 0.00413 0.00816 -0.00123
I8 0.00006 -0.00039 -0.00027
I9 0.00162 -0.00031 0.00097
I10 -0.00012 0.00083 0.00015
I11 0.00283 0.01097 -0.00302
I12 -0.00120 -0.00073 -0.00011
Au1 -0.00066 0.00314 0.00192
Au2 0.06138 0.06693 -0.03719

I2 moved by -0.00572 -0.01387 -0.00001
Li1 -0.00053 -0.00011 0.00005
Li2 -0.00012 0.00073 0.00072
Ag1 0.00809 -0.00883 -0.00254
Ag2 0.00641 -0.00251 0.01247
In1 0.00025 -0.00092 0.00132
In2 0.00196 0.00120 0.00230
I1 0.00027 0.00062 -0.00078
I2 0.06263 0.10530 -0.04648
I3 0.00101 -0.00158 -0.00222
I4 -0.00046 0.00012 0.00111
I5 -0.00016 -0.00090 -0.00030
I6 -0.00036 -0.00057 -0.00121
I7 -0.00070 -0.00690 0.00039
I8 0.00005 -0.00053 -0.00002
I9 -0.00232 -0.00056 -0.00128
I10 -0.00019 0.00093 0.00007
I11 -0.00257 -0.01024 0.00274
I12 -0.00134 -0.00094 -0.00040
Au1 -0.00622 -0.00266 -0.00485
Au2 -0.06572 -0.07164 0.03892

I2 moved by 0.00257 0.00084 0.01475
Li1 -0.00048 -0.00013 -0.00066
Li2 -0.00024 0.00038 0.00026
Ag1 0.00232 -0.00056 -0.00268
Ag2 0.00909 -0.01058 0.02190
In1 0.00003 0.00055 -0.00119
In2 0.00159 0.00092 0.00104
I1 0.00004 0.00052 -0.00024
I2 0.00512 0.02948 -0.04547
I3 -0.00162 -0.00014 0.00540
I4 -0.00024 -0.00080 0.00187
I5 0.00077 -0.00029 0.00053
I6 -0.00034 -0.00063 0.00073
I7 0.00279 -0.00025 0.00021
I8 0.00045 -0.00058 0.00068
I9 0.00433 0.00142 0.00635
I10 -0.00038 0.00096 0.00047
I11 -0.00126 -0.00193 0.00130
I12 -0.00116 -0.00067 0.00012
Au1 -0.00273 0.00139 -0.00060
Au2 -0.01807 -0.01908 0.00999

I2 moved by -0.00257 -0.00084 -0.01475
Li1 -0.00048 -0.00005 0.00068
Li2 0.00002 0.00104 0.00097
Ag1 -0.00024 0.00088 0.00142
Ag2 -0.00810 0.01146 -0.01990
In1 -0.00030 -0.00128 0.00278
In2 0.00143 0.00117 0.00365
I1 0.00050 0.00064 -0.00113
I2 -0.00407 -0.03020 0.04660
I3 0.00267 -0.00298 -0.00369
I4 -0.00076 0.00126 -0.00197
I5 -0.00056 -0.00112 -0.00091
I6 0.00051 0.00009 -0.00381
I7 0.00046 0.00148 -0.00095
I8 -0.00034 -0.00035 -0.00097
I9 -0.00488 -0.00221 -0.00652
I10 0.00007 0.00080 -0.00024
I11 0.00177 0.00277 -0.00182
I12 -0.00138 -0.00101 -0.00063
Au1 -0.00410 -0.00085 -0.00224
Au2 0.01777 0.01846 -0.01130

I3 moved by 0.01500 0.00000 0.00001
Li1 -0.00044 -0.00013 -0.00015
Li2 0.00442 0.00776 0.00243
Ag1 -0.00051 0.00304 -0.00637
Ag2 0.00036 0.00069 0.00050
In1 -0.00009 -0.00042 0.00046
In2 0.00099 0.00072 0.00291
I1 0.00020 0.00058 -0.00054
I2 0.00634 -0.00343 -0.00193
I3 -0.07288 0.03774 -0.02918
I4 -0.00056 0.00029 0.00006
I5 0.00017 -0.00070 -0.00002
I6 0.00426 -0.00141 -0.00197
I7 0.00787 -0.00212 0.00303
I8 0.00045 -0.00035 0.00008
I9 -0.00021 -0.00040 -0.00001
I10 -0.00025 0.00078 0.00036
I11 0.00070 -0.00013 0.00074
I12 0.00276 0.00044 -0.00105
Au1 0.04670 -0.04271 0.02860
Au2 -0.00028 -0.00025 0.00205

I3 moved by -0.01500 0.00000 -0.00001
Li1 -0.00052 -0.00005 0.00017
Li2 -0.00469 -0.00658 -0.00126
Ag1 0.00278 -0.00282 0.00511
Ag2 0.00008 0.00106 0.00033
In1 -0.00019 -0.00033 0.00113
In2 0.00204 0.00138 0.00177
I1 0.00033 0.00057 -0.00083
I2 -0.00457 0.00216 0.00400
I3 0.07227 -0.03827 0.02922
I4 -0.00044 0.00021 -0.00022
I5 0.00003 -0.00072 -0.00036
I6 -0.00414 0.00099 -0.00110
I7 -0.00452 0.00310 -0.00372
I8 -0.00034 -0.00058 -0.00037
I9 -0.00047 -0.00045 -0.00029
I10 -0.00006 0.00098 -0.00012
I11 -0.00019 0.00095 -0.00129
I12 -0.00530 -0.00217 0.00045
Au1 -0.05203 0.04103 -0.02971
Au2 -0.00010 -0.00046 -0.00292

I3 moved by 0.00572 0.01387 0.00001
Li1 -0.00057 -0.00011 0.00006
Li2 0.00950 0.01731 0.00370
Ag1 0.00420 0.00320 -0.01279
Ag2 0.00014 0.00098 0.00048
In1 -0.00008 -0.00035 0.00079
In2 0.00185 0.00107 0.00208
I1 0.00026 0.00058 -0.00070
I2 0.00150 -0.00107 0.00141
I3 0.00805 -0.06148 0.02872
I4 -0.00050 0.00026 -0.00008
I5 0.00010 -0.00068 -0.00025
I6 0.00082 0.00375 -0.00251
I7 0.00132 0.00675 -0.00211
I8 0.00019 -0.00043 -0.00003
I9 -0.00034 -0.00041 -0.00007
I10 -0.00012 0.00131 -0.00105
I11 0.00065 0.00024 -0.00049
I12 0.00043 0.00045 0.00129
Au1 -0.02652 0.02933 -0.01802
Au2 -0.00089 -0.00070 -0.00046

I3 moved by -0.00572 -0.01387 -0.00001
Li1 -0.00039 -0.00008 -0.00003
Li2 -0.01037 -0.01700 -0.00274
Ag1 -0.00209 -0.00290 0.01173
Ag2 0.00030 0.00078 0.00035
In1 -0.00020 -0.00039 0.00080
In2 0.00116 0.00097 0.00264
I1 0.00027 0.00058 -0.00068
I2 0.00031 -0.00027 0.00056
I3 -0.00678 0.05919 -0.02714
I4 -0.00049 0.00024 -0.00008
I5 0.00011 -0.00073 -0.00014
I6 -0.00060 -0.00426 -0.00057
I7 0.00192 -0.00551 0.00141
I8 -0.00008 -0.00049 -0.00026
I9 -0.00034 -0.00044 -0.00023
I10 -0.00019 0.00046 0.00125
I11 -0.00013 0.00058 -0.00005
I12 -0.00297 -0.00208 -0.00179
Au1 0.02005 -0.02863 0.01539
Au2 0.00051 -0.00002 -0.00044

I3 moved by 0.00257 0.00084 0.01475
Li1 -0.00050 -0.00034 -0.00070
Li2 0.00150 0.00375 0.00317
Ag1 -0.00590 -0.00766 0.02240
Ag2 0.00040 0.00047 -0.00044
In1 0.00005 -0.00053 -0.00098
In2 0.00120 -0.00080 0.00095
I1 -0.00013 0.00060 0.00000
I2 -0.00344 0.00436 0.00574
I3 -0.03881 0.04293 -0.06706
I4 -0.00085 0.00039 0.00074
I5 0.00039 -0.00060 0.00048
I6 0.00125 -0.00147 -0.00043
I7 0.00250 -0.00357 -0.00024
I8 0.00072 -0.00022 0.00070
I9 -0.00021 -0.00037 0.00058
I10 -0.00041 -0.00001 0.00376
I11 -0.00084 0.00006 0.00085
I12 0.00014 0.00215 0.00212
Au1 0.04142 -0.03988 0.02552
Au2 0.00150 0.00076 0.00285

I3 moved by -0.00257 -0.00084 -0.01475
Li1 -0.00046 0.00016 0.00072
Li2 -0.00172 -0.00236 -0.00193
Ag1 0.00757 0.00742 -0.02255
Ag2 0.00003 0.00129 0.00128
In1 -0.00033 -0.00021 0.00258
In2 0.00182 0.00291 0.00374
I1 0.00066 0.00056 -0.00137
I2 0.00512 -0.00558 -0.00370
I3 0.03913 -0.04421 0.06745
I4 -0.00014 0.00011 -0.00090
I5 -0.00019 -0.00082 -0.00087
I6 -0.00114 0.00094 -0.00255
I7 0.00080 0.00470 -0.00053
I8 -0.00062 -0.00071 -0.00099
I9 -0.00048 -0.00048 -0.00088
I10 0.00010 0.00182 -0.00368
I11 0.00133 0.00074 -0.00135
I12 -0.00272 -0.00389 -0.00268
Au1 -0.04694 0.03906 -0.02812
Au2 -0.00183 -0.00147 -0.00368

I4 moved by 0.01500 0.00000 0.00001
Li1 -0.00083 0.00071 -0.00019
Li2 -0.00008 0.00080 0.00102
Ag1 0.00117 0.00029 -0.00008
Ag2 0.00227 0.00486 -0.01211
In1 0.02562 -0.03705 -0.01101
In2 0.00142 0.00123 0.00317
I1 0.00749 -0.00133 -0.00206
I2 0.00143 -0.00092 0.00119
I3 0.00046 -0.00153 0.00052
I4 -0.05288 0.03660 0.02261
I5 0.00360 -0.00012 0.00062
I6 0.00027 -0.00031 -0.00192
I7 0.00180 0.00056 -0.00050
I8 -0.00009 -0.00038 -0.00059
I9 0.00645 -0.00105 0.00206
I10 0.00020 0.00061 -0.00014
I11 0.00697 -0.00143 -0.00113
I12 -0.00138 -0.00083 -0.00059
Au1 -0.00330 0.00026 -0.00123
Au2 -0.00060 -0.00100 0.00037

I4 moved by -0.01500 0.00000 -0.00001
Li1 -0.00012 -0.00090 0.00021
Li2 -0.00014 0.00062 0.00021
Ag1 0.00097 -0.00005 -0.00119
Ag2 -0.00181 -0.00298 0.01252
In1 -0.02636 0.03773 0.01298
In2 0.00161 0.00085 0.00151
I1 -0.00699 0.00257 0.00088
I2 0.00034 -0.00040 0.00082
I3 0.00058 -0.00157 0.00122
I4 0.05232 -0.03762 -0.02282
I5 -0.00340 -0.00141 -0.00097
I6 -0.00011 -0.00026 -0.00106
I7 0.00145 0.00063 -0.00025
I8 0.00020 -0.00054 0.00029
I9 -0.00714 0.00032 -0.00240
I10 -0.00051 0.00115 0.00036
I11 -0.00643 0.00215 0.00047
I12 -0.00116 -0.00084 0.00008
Au1 -0.00354 0.00028 -0.00163
Au2 0.00024 0.00028 -0.00123

I4 moved by 0.00572 0.01387 0.00001
Li1 -0.00085 0.00018 -0.00061
Li2 -0.00013 0.00071 0.00057
Ag1 0.00103 0.00035 -0.00077
Ag2 0.00633 0.00541 -0.01407
In1 -0.02664 0.03887 0.00768
In2 0.00195 0.00094 0.00218
I1 0.00269 0.00118 0.00069
I2 0.00102 -0.00060 0.00010
I3 0.00054 -0.00155 0.00087
I4 0.01425 -0.05953 0.00453
I5 0.00114 0.00785 0.00183
I6 0.00009 -0.00021 -0.00164
I7 0.00176 0.00067 -0.00024
I8 -0.00043 -0.00021 -0.00056
I9 0.00168 0.00471 -0.00048
I10 -0.00025 0.00092 0.00030
I11 0.00138 0.00135 0.00192
I12 -0.00131 -0.00086 -0.00021
Au1 -0.00341 0.00029 -0.00149
Au2 -0.00085 -0.00048 -0.00060

I4 moved by -0.00572 -0.01387 -0.00001
Li1 -0.00012 -0.00035 0.00061
Li2 -0.00009 0.00070 0.00065
Ag1 0.00111 -0.00010 -0.00051
Ag2 -0.00578 -0.00375 0.01453
In1 0.02532 -0.03890 -0.00578
In2 0.00106 0.00115 0.00249
I1 -0.00212 -0.00005 -0.00204
I2 0.00074 -0.00071 0.00188
I3 0.00050 -0.00155 0.00088
I4 -0.01428 0.05937 -0.00465
I5 -0.00098 -0.00924 -0.00215
I6 0.00007 -0.00036 -0.00134
I7 0.00149 0.00052 -0.00052
I8 0.00056 -0.00072 0.00028
I9 -0.00232 -0.00557 0.00012
I10 -0.00007 0.00084 -0.00007
I11 -0.00094 -0.00049 -0.00249
I12 -0.00123 -0.00081 -0.00029
Au1 -0.00343 0.00026 -0.00138
Au2 0.00050 -0.00024 -0.00027

I4 moved by 0.00257 0.00084 0.01475
Li1 -0.00014 -0.00102 -0.00017
Li2 -0.00014 0.00052 -0.00020
Ag1 0.00114 -0.00022 -0.00125
Ag2 -0.00920 -0.00708 0.02123
In1 -0.00502 0.00590 0.00691
In2 0.00125 0.00079 0.00053
I1 -0.00121 0.00448 0.00409
I2 -0.00002 -0.00152 0.00307
I3 0.00065 -0.00160 0.00162
I4 0.01449 -0.00225 -0.04283
I5 -0.00031 0.00146 -0.00076
I6 -0.00030 -0.00036 -0.00037
I7 0.00152 0.00081 0.00004
I8 0.00091 -0.00115 0.00259
I9 -0.00087 -0.00351 0.00032
I10 -0.00044 0.00118 0.00062
I11 0.00079 0.00410 0.00405
I12 -0.00099 -0.00069 0.00028
Au1 -0.00371 0.00038 -0.00173
Au2 0.00160 -0.00022 0.00196

I4 moved by -0.00257 -0.00084 -0.01475
Li1 -0.00081 0.00083 0.00019
Li2 -0.00008 0.00090 0.00142
Ag1 0.00100 0.00047 -0.00004
Ag2 0.01042 0.00930 -0.02148
In1 0.00492 -0.00693 -0.00548
In2 0.00176 0.00129 0.00415
I1 0.00178 -0.00327 -0.00537
I2 0.00181 0.00025 -0.00116
I3 0.00039 -0.00149 0.00012
I4 -0.01640 0.00257 0.04400
I5 0.00053 -0.00286 0.00036
I6 0.00046 -0.00021 -0.00261
I7 0.00173 0.00039 -0.00079
I8 -0.00078 0.00019 -0.00278
I9 0.00017 0.00266 -0.00064
I10 0.00013 0.00058 -0.00040
I11 -0.00035 -0.00336 -0.00467
I12 -0.00155 -0.00098 -0.00079
Au1 -0.00313 0.00017 -0.00113
Au2 -0.00201 -0.00049 -0.00292

I5 moved by 0.01500 0.00000 0.00001
Li1 0.00456 -0.00302 0.00799
Li2 -0.00009 0.00065 0.00020
Ag1 0.00115 0.00005 -0.00089
Ag2 -0.00035 0.00040 0.00049
In1 0.02346 0.03482 0.01365
In2 0.00169 0.00116 0.00102
I1 0.00541 0.00324 -0.00254
I2 0.00133 -0.00055 0.00159
I3 0.00059 -0.00158 0.00116
I4 0.00301 0.00002 -0.00112
I5 -0.04604 -0.03669 -0.02141
I6 -0.00010 -0.00028 -0.00107
I7 0.00158 0.00059 -0.00017
I8 0.00321 -0.00109 0.00007
I9 0.00562 0.00174 0.00257
I10 -0.00044 0.00086 0.00056
I11 0.00012 0.00038 -0.00006
I12 -0.00093 -0.00061 0.00010
Au1 -0.00354 0.00032 -0.00158
Au2 -0.00023 -0.00041 -0.00057

I5 moved by -0.01500 0.00000 -0.00001
Li1 -0.00541 0.00273 -0.00767
Li2 -0.00012 0.00076 0.00102
Ag1 0.00098 0.00020 -0.00038
Ag2 0.00080 0.00137 0.00034
In1 -0.02413 -0.03690 -0.01248
In2 0.00133 0.00094 0.00366
I1 -0.00490 -0.00218 0.00123
I2 0.00044 -0.00076 0.00040
I3 0.00045 -0.00151 0.00058
I4 -0.00400 0.00061 0.00093
I5 0.04657 0.03669 0.02115
I6 0.00026 -0.00029 -0.00192
I7 0.00168 0.00061 -0.00059
I8 -0.00310 0.00019 -0.00027
I9 -0.00633 -0.00265 -0.00301
I10 0.00012 0.00090 -0.00035
I11 0.00039 0.00043 -0.00047
I12 -0.00160 -0.00106 -0.00061
Au1 -0.00331 0.00023 -0.00128
Au2 -0.00013 -0.00030 -0.00030

I5 moved by 0.00572 0.01387 0.00001
Li1 -0.00340 0.00421 -0.00443
Li2 -0.00010 0.00070 0.00025
Ag1 0.00131 -0.00008 -0.00077
Ag2 0.00022 0.00052 0.00009
In1 0.04214 0.06527 0.01870
In2 0.00116 0.00205 0.00058
I1 0.00406 0.00617 -0.00215
I2 0.00127 -0.00051 0.00157
I3 0.00056 -0.00154 0.00108
I4 0.00149 0.00842 0.00094
I5 -0.05002 -0.08702 -0.01540
I6 -0.00002 -0.00038 -0.00113
I7 0.00158 0.00056 -0.00024
I8 0.00198 -0.00064 0.00240
I9 0.00242 0.00157 0.00213
I10 -0.00023 0.00046 -0.00010
I11 0.00034 0.00107 -0.00130
I12 -0.00087 -0.00061 0.00023
Au1 -0.00351 0.00030 -0.00155
Au2 -0.00040 -0.00053 -0.00091

I5 moved by -0.00572 -0.01387 -0.00001
Li1 0.00244 -0.00432 0.00440
Li2 -0.00012 0.00071 0.00098
Ag1 0.00083 0.00033 -0.00050
Ag2 0.00021 0.00123 0.00074
In1 -0.04532 -0.06993 -0.01856
In2 0.00185 0.00006 0.00411
I1 -0.00366 -0.00499 0.00089
I2 0.00050 -0.00080 0.00042
I3 0.00048 -0.00155 0.00066
I4 -0.00237 -0.00797 -0.00119
I5 0.05317 0.08949 0.01651
I6 0.00018 -0.00019 -0.00186
I7 0.00167 0.00063 -0.00052
I8 -0.00183 -0.00031 -0.00266
I9 -0.00317 -0.00243 -0.00246
I10 -0.00007 0.00130 0.00031
I11 0.00016 -0.00025 0.00074
I12 -0.00166 -0.00106 -0.00074
Au1 -0.00334 0.00025 -0.00132
Au2 0.00003 -0.00019 0.00004

I5 moved by 0.00257 0.00084 0.01475
Li1 0.00894 -0.00647 0.01424
Li2 -0.00009 0.00055 -0.00029
Ag1 0.00094 0.00015 -0.00145
Ag2 -0.00057 -0.00004 0.00009
In1 0.01527 0.02152 0.01268
In2 0.00223 0.00047 -0.00007
I1 0.00103 0.00020 -0.00118
I2 0.00122 -0.00062 0.00180
I3 0.00070 -0.00168 0.00157
I4 0.00091 0.00249 -0.00096
I5 -0.03093 -0.01944 -0.03872
I6 -0.00029 -0.00022 -0.00071
I7 0.00153 0.00065 0.00007
I8 -0.00012 0.00032 0.00288
I9 0.00435 0.00354 0.00498
I10 -0.00064 0.00041 0.00288
I11 -0.00003 -0.00134 0.00386
I12 -0.00098 -0.00053 0.00033
Au1 -0.00369 0.00038 -0.00179
Au2 0.00022 -0.00039 -0.00024

I5 moved by -0.00257 -0.00084 -0.01475
Li1 -0.00930 0.00592 -0.01353
Li2 -0.00013 0.00086 0.00151
Ag1 0.00120 0.00010 0.00018
Ag2 0.00101 0.00180 0.00073
In1 -0.01579 -0.02269 -0.01089
In2 0.00080 0.00160 0.00475
I1 -0.00049 0.00100 -0.00020
I2 0.00056 -0.00069 0.00019
I3 0.00034 -0.00142 0.00016
I4 -0.00192 -0.00200 0.00082
I5 0.03084 0.01873 0.03760
I6 0.00045 -0.00035 -0.00228
I7 0.00172 0.00054 -0.00083
I8 0.00023 -0.00123 -0.00313
I9 -0.00513 -0.00444 -0.00536
I10 0.00033 0.00132 -0.00260
I11 0.00056 0.00223 -0.00457
I12 -0.00156 -0.00115 -0.00084
Au1 -0.00316 0.00016 -0.00107
Au2 -0.00060 -0.00033 -0.00065

I6 moved by 0.01500 0.00000 0.00001
Li1 -0.00073 -0.00058 0.00082
Li2 0.00408 -0.00616 -0.00190
Ag1 0.00127 0.00014 -0.00038
Ag2 0.00033 0.00075 0.00095
In1 -0.00022 -0.00043 0.00197
In2 0.02569 0.01389 -0.03468
I1 0.00072 0.00066 -0.00130
I2 0.00083 -0.00015 0.00055
I3 0.00473 -0.00258 0.00144
I4 -0.00031 0.00018 -0.00049
I5 -0.00008 -0.00074 -0.00053
I6 -0.04670 -0.00649 0.04143
I7 0.00423 -0.00034 -0.00139
I8 0.00041 -0.00069 0.00068
I9 -0.00054 -0.00040 -0.00063
I10 0.00624 0.00041 -0.00330
I11 0.00040 0.00047 -0.00036
I12 0.00386 0.00161 -0.00080
Au1 -0.00382 0.00096 -0.00172
Au2 -0.00039 -0.00051 -0.00035

I6 moved by -0.01500 0.00000 -0.00001
Li1 -0.00023 0.00039 -0.00080
Li2 -0.00442 0.00787 0.00323
Ag1 0.00086 0.00011 -0.00089
Ag2 0.00011 0.00100 -0.00013
In1 -0.00006 -0.00032 -0.00039
In2 -0.02237 -0.01134 0.03813
I1 -0.00019 0.00049 -0.00007
I2 0.00094 -0.00116 0.00144
I3 -0.00367 -0.00065 0.00036
I4 -0.00068 0.00032 0.00034
I5 0.00029 -0.00068 0.00015
I6 0.04665 0.00526 -0.04326
I7 -0.00099 0.00156 0.00069
I8 -0.00030 -0.00024 -0.00094
I9 -0.00015 -0.00045 0.00034
I10 -0.00653 0.00127 0.00339
I11 0.00011 0.00035 -0.00019
I12 -0.00638 -0.00317 0.00025
Au1 -0.00303 -0.00042 -0.00114
Au2 0.00002 -0.00020 -0.00052

I6 moved by 0.00572 0.01387 0.00001
Li1 -0.00025 0.00030 -0.00020
Li2 -0.00709 0.01179 0.00154
Ag1 0.00142 0.00019 -0.00070
Ag2 0.00029 0.00077 0.00070
In1 -0.00011 -0.00031 0.00112
In2 0.02397 0.01755 -0.03358
I1 0.00038 0.00052 -0.00068
I2 0.00088 -0.00018 0.00048
I3 0.00097 0.00255 -0.00009
I4 -0.00044 0.00031 -0.00030
I5 0.00004 -0.00081 -0.00025
I6 -0.02324 -0.03912 0.03507
I7 0.00292 0.00028 -0.00057
I8 0.00026 -0.00087 -0.00154
I9 -0.00044 -0.00041 -0.00035
I10 0.00010 0.00203 0.00235
I11 0.00030 0.00046 -0.00029
I12 0.00343 0.00457 -0.00163
Au1 -0.00303 0.00090 -0.00055
Au2 -0.00035 -0.00051 -0.00053

I6 moved by -0.00572 -0.01387 -0.00001
Li1 -0.00071 -0.00048 0.00021
Li2 0.00660 -0.01020 -0.00024
Ag1 0.00072 0.00007 -0.00058
Ag2 0.00015 0.00099 0.00012
In1 -0.00016 -0.00044 0.00045
In2 -0.02048 -0.01558 0.03728
I1 0.00014 0.00063 -0.00068
I2 0.00090 -0.00114 0.00153
I3 -0.00002 -0.00564 0.00188
I4 -0.00055 0.00019 0.00016
I5 0.00017 -0.00060 -0.00013
I6 0.02321 0.03845 -0.03718
I7 0.00037 0.00091 -0.00019
I8 -0.00016 -0.00006 0.00125
I9 -0.00024 -0.00044 0.00007
I10 -0.00046 -0.00027 -0.00214
I11 0.00021 0.00036 -0.00026
I12 -0.00589 -0.00622 0.00107
Au1 -0.00379 -0.00032 -0.00229
Au2 -0.00002 -0.00020 -0.00035

I6 moved by 0.00257 0.00084 0.01475
Li1 -0.00084 -0.00032 -0.00103
Li2 -0.00082 0.00127 0.00265
Ag1 0.00075 -0.00017 -0.00163
Ag2 0.00028 0.00081 -0.00069
In1 -0.00022 -0.00044 -0.00166
In2 -0.02693 -0.01592 0.05059
I1 -0.00015 0.00059 0.00042
I2 0.00119 -0.00100 0.00318
I3 0.00074 -0.00230 0.00206
I4 -0.00089 0.00026 0.00104
I5 0.00049 -0.00051 0.00046
I6 0.03267 0.01739 -0.06515
I7 0.00106 0.00184 0.00258
I8 -0.00033 -0.00237 0.00449
I9 0.00003 -0.00045 0.00081
I10 -0.00160 0.00221 0.00435
I11 0.00016 0.00041 0.00038
I12 -0.00213 -0.00121 -0.00049
Au1 -0.00357 0.00032 -0.00146
Au2 0.00010 -0.00041 -0.00091

I6 moved by -0.00257 -0.00084 -0.01475
Li1 -0.00012 0.00014 0.00104
Li2 0.00063 0.00010 -0.00142
Ag1 0.00138 0.00042 0.00035
Ag2 0.00016 0.00095 0.00151
In1 -0.00005 -0.00031 0.00323
In2 0.03151 0.01886 -0.04739
I1 0.00067 0.00057 -0.00178
I2 0.00059 -0.00033 -0.00111
I3 0.00029 -0.00080 -0.00034
I4 -0.00010 0.00025 -0.00119
I5 -0.00028 -0.00091 -0.00084
I6 -0.03409 -0.01876 0.06371
I7 0.00219 -0.00061 -0.00328
I8 0.00044 0.00151 -0.00491
I9 -0.00071 -0.00039 -0.00110
I10 0.00128 -0.00051 -0.00420
I11 0.00035 0.00041 -0.00092
I12 -0.00042 -0.00048 -0.00001
Au1 -0.00327 0.00023 -0.00139
Au2 -0.00046 -0.00031 0.00003

I7 moved by 0.01500 0.00000 0.00001
Li1 -0.00048 -0.00009 0.00012
Li2 0.00244 0.00261 -0.00437
Ag1 0.00660 0.00743 0.00100
Ag2 0.00046 0.00078 0.00041
In1 -0.00009 -0.00036 0.00109
In2 0.00146 0.00067 0.00258
I1 0.00033 0.00058 -0.00081
I2 0.00810 -0.00113 0.00100
I3 0.00667 -0.00431 0.00074
I4 -0.00032 0.00032 -0.00022
I5 0.00005 -0.00074 -0.00028
I6 0.00270 0.00001 -0.00257
I7 -0.08514 0.04239 -0.02136
I8 0.00000 -0.00044 -0.00025
I9 -0.00022 -0.00049 -0.00036
I10 0.00013 0.00077 -0.00009
I11 0.00521 0.00124 0.00342
I12 -0.00138 -0.00087 0.00007
Au1 0.05478 -0.04511 0.02241
Au2 -0.00131 -0.00328 -0.00255

I7 moved by -0.01500 0.00000 -0.00001
Li1 -0.00048 -0.00009 -0.00010
Li2 -0.00268 -0.00116 0.00549
Ag1 -0.00436 -0.00676 -0.00214
Ag2 -0.00002 0.00097 0.00041
In1 -0.00018 -0.00039 0.00049
In2 0.00156 0.00140 0.00210
I1 0.00020 0.00057 -0.00056
I2 -0.00630 -0.00042 0.00110
I3 -0.00571 0.00145 0.00083
I4 -0.00067 0.00018 0.00006
I5 0.00015 -0.00068 -0.00011
I6 -0.00252 -0.00059 -0.00048
I7 0.09067 -0.04460 0.02184
I8 0.00011 -0.00049 -0.00004
I9 -0.00046 -0.00036 0.00006
I10 -0.00044 0.00099 0.00031
I11 -0.00469 -0.00042 -0.00385
I12 -0.00116 -0.00080 -0.00057
Au1 -0.06399 0.04862 -0.02653
Au2 0.00097 0.00258 0.00168

I7 moved by 0.00572 0.01387 0.00001
Li1 -0.00051 -0.00007 -0.00004
Li2 0.00364 0.00461 -0.00760
Ag1 0.01171 0.01488 0.00414
Ag2 0.00021 0.00093 0.00060
In1 0.00019 -0.00045 0.00083
In2 0.00187 0.00152 0.00174
I1 0.00026 0.00062 -0.00074
I2 0.00358 0.00669 -0.00022
I3 0.00049 0.00447 -0.00311
I4 -0.00046 0.00037 0.00007
I5 0.00007 -0.00075 -0.00017
I6 0.00019 -0.00012 -0.00058
I7 0.00811 -0.06264 0.01486
I8 0.00004 -0.00052 -0.00008
I9 -0.00060 -0.00025 -0.00028
I10 -0.00025 0.00096 0.00021
I11 0.00396 0.00120 0.00445
I12 -0.00135 -0.00108 -0.00052
Au1 -0.02758 0.02920 -0.01569
Au2 -0.00357 0.00044 0.00213

I7 moved by -0.00572 -0.01387 -0.00001
Li1 -0.00044 -0.00011 0.00005
Li2 -0.00381 -0.00321 0.00861
Ag1 -0.00875 -0.01349 -0.00499
Ag2 0.00023 0.00084 0.00024
In1 -0.00047 -0.00030 0.00073
In2 0.00115 0.00057 0.00294
I1 0.00027 0.00054 -0.00062
I2 -0.00192 -0.00809 0.00230
I3 0.00059 -0.00758 0.00467
I4 -0.00053 0.00013 -0.00022
I5 0.00013 -0.00066 -0.00021
I6 -0.00005 -0.00045 -0.00239
I7 -0.00520 0.06290 -0.01573
I8 0.00007 -0.00041 -0.00020
I9 -0.00008 -0.00060 0.00000
I10 -0.00006 0.00080 0.00002
I11 -0.00343 -0.00042 -0.00495
I12 -0.00119 -0.00059 0.00002
Au1 0.02033 -0.02874 0.01273
Au2 0.00315 -0.00112 -0.00300

I7 moved by 0.00257 0.00084 0.01475
Li1 -0.00050 -0.00020 -0.00066
Li2 -0.00526 -0.00313 0.01274
Ag1 0.00369 0.00518 0.00031
Ag2 0.00058 0.00077 0.00027
In1 -0.00012 -0.00052 -0.00057
In2 0.00109 0.00097 0.00043
I1 -0.00011 0.00052 0.00006
I2 0.00220 -0.00116 0.00153
I3 0.00473 -0.00485 0.00038
I4 -0.00059 0.00047 0.00033
I5 0.00030 -0.00065 0.00021
I6 -0.00055 -0.00002 0.00149
I7 -0.03223 0.02783 -0.04002
I8 0.00038 -0.00045 0.00039
I9 0.00007 -0.00061 0.00136
I10 -0.00048 0.00116 0.00055
I11 0.00381 0.00129 0.00574
I12 -0.00100 -0.00103 0.00110
Au1 0.02588 -0.02581 0.01442
Au2 -0.00189 0.00025 -0.00007

I7 moved by -0.00257 -0.00084 -0.01475
Li1 -0.00046 0.00001 0.00067
Li2 0.00537 0.00482 -0.01207
Ag1 -0.00146 -0.00476 -0.00165
Ag2 -0.00014 0.00099 0.00056
In1 -0.00016 -0.00022 0.00215
In2 0.00195 0.00112 0.00424
I1 0.00064 0.00063 -0.00142
I2 -0.00039 -0.00017 0.00046
I3 -0.00374 0.00176 0.00136
I4 -0.00040 0.00004 -0.00049
I5 -0.00009 -0.00076 -0.00059
I6 0.00071 -0.00057 -0.00450
I7 0.03542 -0.02755 0.03945
I8 -0.00027 -0.00048 -0.00067
I9 -0.00074 -0.00025 -0.00160
I10 0.00016 0.00060 -0.00032
I11 -0.00323 -0.00045 -0.00618
I12 -0.00154 -0.00063 -0.00163
Au1 -0.03316 0.02687 -0.01694
Au2 0.00152 -0.00098 -0.00082

I8 moved by 0.01500 0.00000 0.00001
Li1 0.00379 0.00728 0.00319
Li2 -0.00035 0.00117 -0.00033
Ag1 0.00107 0.00011 -0.00116
Ag2 0.00044 0.00086 -0.00029
In1 -0.00092 -0.00066 0.00082
In2 0.02754 -0.01317 0.04017
I1 0.00323 0.00102 -0.00135
I2 0.00094 -0.00068 0.00138
I3 0.00091 -0.00156 0.00149
I4 -0.00064 -0.00023 0.00084
I5 0.00327 0.00003 -0.00100
I6 0.00044 -0.00020 -0.00196
I7 0.00157 0.00060 -0.00004
I8 -0.04868 0.00677 -0.04320
I9 0.00006 -0.00036 0.00029
I10 0.00519 -0.00108 0.00032
I11 0.00020 0.00040 0.00004
I12 0.00549 -0.00042 0.00313
Au1 -0.00353 0.00043 -0.00169
Au2 -0.00004 -0.00029 -0.00066

I8 moved by -0.01500 0.00000 -0.00001
Li1 -0.00484 -0.00774 -0.00328
Li2 0.00012 0.00026 0.00155
Ag1 0.00107 0.00014 -0.00011
Ag2 0.00000 0.00090 0.00112
In1 0.00066 -0.00008 0.00075
In2 -0.02410 0.01471 -0.03414
I1 -0.00271 0.00024 -0.00006
I2 0.00083 -0.00064 0.00061
I3 0.00013 -0.00153 0.00026
I4 -0.00035 0.00073 -0.00099
I5 -0.00305 -0.00150 0.00054
I6 -0.00027 -0.00036 -0.00105
I7 0.00168 0.00059 -0.00072
I8 0.04842 -0.00693 0.04163
I9 -0.00075 -0.00049 -0.00058
I10 -0.00549 0.00273 -0.00006
I11 0.00031 0.00042 -0.00059
I12 -0.00801 -0.00117 -0.00349
Au1 -0.00332 0.00012 -0.00117
Au2 -0.00033 -0.00042 -0.00021

I8 moved by 0.00572 0.01387 0.00001
Li1 0.00957 0.01792 0.00344
Li2 -0.00053 0.00144 -0.00024
Ag1 0.00109 0.00013 -0.00082
Ag2 0.00024 0.00085 0.00024
In1 0.00007 0.00017 0.00032
In2 -0.00303 0.00867 -0.00529
I1 0.00151 0.00399 -0.00149
I2 0.00090 -0.00059 0.00103
I3 0.00077 -0.00157 0.00132
I4 -0.00047 0.00030 -0.00040
I5 0.00073 -0.00032 0.00035
I6 0.00001 -0.00057 -0.00344
I7 0.00163 0.00053 -0.00024
I8 -0.01174 -0.03625 0.00358
I9 -0.00027 -0.00047 -0.00002
I10 -0.00051 0.00469 -0.00087
I11 0.00024 0.00041 -0.00015
I12 0.00334 0.00060 0.00475
Au1 -0.00340 0.00042 -0.00158
Au2 -0.00015 -0.00035 -0.00052

I8 moved by -0.00572 -0.01387 -0.00001
Li1 -0.01125 -0.01914 -0.00379
Li2 0.00031 -0.00002 0.00147
Ag1 0.00105 0.00012 -0.00045
Ag2 0.00020 0.00090 0.00059
In1 -0.00036 -0.00094 0.00129
In2 0.00592 -0.00638 0.00969
I1 -0.00092 -0.00280 0.00004
I2 0.00087 -0.00073 0.00095
I3 0.00027 -0.00153 0.00042
I4 -0.00052 0.00021 0.00023
I5 -0.00050 -0.00106 -0.00071
I6 0.00014 0.00001 0.00044
I7 0.00162 0.00066 -0.00053
I8 0.01268 0.03606 -0.00322
I9 -0.00041 -0.00037 -0.00028
I10 0.00011 -0.00288 0.00113
I11 0.00028 0.00041 -0.00040
I12 -0.00584 -0.00228 -0.00524
Au1 -0.00344 0.00013 -0.00128
Au2 -0.00022 -0.00036 -0.00036

I8 moved by 0.00257 0.00084 0.01475
Li1 0.00178 0.00335 0.00326
Li2 0.00012 0.00069 -0.00064
Ag1 0.00098 0.00012 -0.00162
Ag2 0.00028 0.00075 -0.00082
In1 -0.00060 -0.00229 -0.00168
In2 0.04170 -0.02239 0.06317
I1 0.00100 0.00039 0.00080
I2 0.00103 -0.00085 0.00186
I3 0.00081 -0.00152 0.00179
I4 -0.00095 -0.00007 0.00277
I5 0.00076 0.00202 0.00253
I6 0.00092 -0.00214 0.00305
I7 0.00151 0.00070 0.00022
I8 -0.05075 0.01999 -0.07863
I9 0.00033 -0.00018 0.00109
I10 0.00226 0.00003 0.00004
I11 0.00014 0.00032 0.00028
I12 0.00218 0.00088 0.00539
Au1 -0.00364 0.00041 -0.00196
Au2 0.00012 -0.00021 -0.00090

I8 moved by -0.00257 -0.00084 -0.01475
Li1 -0.00280 -0.00362 -0.00325
Li2 -0.00034 0.00072 0.00187
Ag1 0.00116 0.00013 0.00035
Ag2 0.00016 0.00101 0.00165
In1 0.00032 0.00156 0.00325
In2 -0.03632 0.02299 -0.05583
I1 -0.00051 0.00080 -0.00214
I2 0.00073 -0.00047 0.00012
I3 0.00023 -0.00158 -0.00006
I4 -0.00004 0.00060 -0.00302
I5 -0.00058 -0.00349 -0.00296
I6 -0.00076 0.00151 -0.00591
I7 0.00174 0.00050 -0.00098
I8 0.04848 -0.01938 0.07560
I9 -0.00102 -0.00068 -0.00138
I10 -0.00253 0.00174 0.00018
I11 0.00037 0.00050 -0.00082
I12 -0.00462 -0.00248 -0.00581
Au1 -0.00320 0.00014 -0.00090
Au2 -0.00049 -0.00051 0.00003

I9 moved by 0.01500 0.00000 0.00001
Li1 -0.00078 0.00043 -0.00079
Li2 -0.00006 0.00071 0.00015
Ag1 0.00138 0.00007 -0.00084
Ag2 0.00352 0.00695 0.00281
In1 0.02312 -0.01264 0.03755
In2 0.00153 0.00114 0.00121
I1 0.00077 0.00081 -0.00168
I2 0.00520 -0.00031 0.00486
I3 0.00065 -0.00160 0.00099
I4 0.00630 -0.00045 -0.00172
I5 0.00609 -0.00011 0.00363
I6 -0.00011 -0.00031 -0.00108
I7 0.00175 0.00027 0.00003
I8 0.00046 -0.00055 0.00048
I9 -0.04744 0.00495 -0.04392
I10 -0.00033 0.00089 0.00044
I11 0.00405 0.00150 -0.00017
I12 -0.00112 -0.00079 0.00010
Au1 -0.00370 0.00041 -0.00150
Au2 -0.00131 -0.00135 -0.00056

I9 moved by -0.01500 0.00000 -0.00001
Li1 -0.00019 -0.00060 0.00081
Li2 -0.00016 0.00071 0.00107
Ag1 0.00076 0.00018 -0.00044
Ag2 -0.00327 -0.00563 -0.00215
In1 -0.02315 0.01146 -0.03476
In2 0.00149 0.00095 0.00347
I1 -0.00024 0.00035 0.00029
I2 -0.00346 -0.00100 -0.00297
I3 0.00039 -0.00149 0.00076
I4 -0.00729 0.00082 0.00164
I5 -0.00585 -0.00123 -0.00387
I6 0.00028 -0.00026 -0.00191
I7 0.00150 0.00093 -0.00079
I8 -0.00035 -0.00037 -0.00076
I9 0.04669 -0.00502 0.04257
I10 0.00001 0.00087 -0.00022
I11 -0.00355 -0.00055 -0.00043
I12 -0.00142 -0.00088 -0.00062
Au1 -0.00314 0.00014 -0.00136
Au2 0.00093 0.00062 -0.00033

I9 moved by 0.00572 0.01387 0.00001
Li1 -0.00093 0.00066 -0.00080
Li2 -0.00009 0.00072 0.00049
Ag1 0.00098 0.00035 -0.00066
Ag2 0.01032 0.01347 0.00388
In1 -0.00435 0.00635 -0.00766
In2 0.00148 0.00115 0.00181
I1 0.00035 0.00040 -0.00272
I2 0.00296 -0.00057 0.00412
I3 0.00059 -0.00156 0.00096
I4 0.00140 0.00540 -0.00376
I5 0.00444 0.00067 0.00459
I6 0.00003 -0.00029 -0.00137
I7 0.00161 0.00068 -0.00040
I8 0.00027 -0.00057 0.00032
I9 -0.01322 -0.03506 0.00254
I10 -0.00023 0.00080 0.00031
I11 0.00142 0.00799 -0.00060
I12 -0.00119 -0.00075 -0.00018
Au1 -0.00343 0.00024 -0.00156
Au2 -0.00240 -0.00007 0.00069

I9 moved by -0.00572 -0.01387 -0.00001
Li1 -0.00003 -0.00084 0.00082
Li2 -0.00013 0.00070 0.00074
Ag1 0.00116 -0.00011 -0.00062
Ag2 -0.01076 -0.01271 -0.00351
In1 0.00391 -0.00689 0.00892
In2 0.00155 0.00094 0.00288
I1 0.00016 0.00076 0.00136
I2 -0.00119 -0.00073 -0.00214
I3 0.00045 -0.00153 0.00078
I4 -0.00252 -0.00492 0.00372
I5 -0.00418 -0.00207 -0.00494
I6 0.00013 -0.00028 -0.00162
I7 0.00164 0.00052 -0.00037
I8 -0.00015 -0.00036 -0.00061
I9 0.01351 0.03507 -0.00210
I10 -0.00008 0.00096 -0.00008
I11 -0.00079 -0.00722 -0.00004
I12 -0.00135 -0.00093 -0.00033
Au1 -0.00341 0.00031 -0.00131
Au2 0.00205 -0.00067 -0.00156

I9 moved by 0.00257 0.00084 0.01475
Li1 -0.00021 -0.00010 -0.00129
Li2 -0.00020 0.00053 -0.00056
Ag1 0.00145 0.00004 -0.00139
Ag2 0.00196 0.00410 0.00137
In1 0.03813 -0.02275 0.06549
In2 0.00179 0.00115 -0.00052
I1 0.00103 -0.00125 0.00359
I2 0.00403 -0.00040 0.00771
I3 0.00068 -0.00153 0.00160
I4 0.00285 -0.00075 -0.00040
I5 0.00405 0.00081 0.00532
I6 -0.00043 -0.00032 -0.00038
I7 0.00144 0.00050 0.00117
I8 0.00056 -0.00052 0.00114
I9 -0.05178 0.01906 -0.08300
I10 -0.00060 0.00107 0.00087
I11 0.00160 0.00134 0.00092
I12 -0.00093 -0.00087 0.00085
Au1 -0.00374 0.00025 -0.00202
Au2 -0.00167 -0.00035 -0.00046

I9 moved by -0.00257 -0.00084 -0.01475
Li1 -0.00074 -0.00008 0.00131
Li2 -0.00002 0.00088 0.00179
Ag1 0.00068 0.00021 0.00011
Ag2 -0.00166 -0.00255 -0.00052
In1 -0.03603 0.02052 -0.06090
In2 0.00124 0.00094 0.00520
I1 -0.00051 0.00235 -0.00483
I2 -0.00233 -0.00092 -0.00585
I3 0.00036 -0.00156 0.00015
I4 -0.00379 0.00126 0.00022
I5 -0.00372 -0.00214 -0.00560
I6 0.00059 -0.00025 -0.00261
I7 0.00181 0.00072 -0.00199
I8 -0.00045 -0.00041 -0.00143
I9 0.04878 -0.01828 0.07964
I10 0.00029 0.00069 -0.00064
I11 -0.00113 -0.00052 -0.00145
I12 -0.00161 -0.00080 -0.00136
Au1 -0.00310 0.00030 -0.00085
Au2 0.00131 -0.00036 -0.00042

I10 moved by 0.01500 0.00000 0.00001
Li1 0.00445 0.00268 -0.00794
Li2 -0.00050 0.00152 0.00043
Ag1 0.00115 0.00018 -0.00037
Ag2 0.00025 0.00090 0.00079
In1 -0.00001 -0.00043 0.00211
In2 0.02606 -0.03465 -0.01052
I1 0.00353 0.00134 -0.00064
I2 0.00082 -0.00060 0.00078
I3 0.00042 -0.00147 0.00062
I4 -0.00014 0.00001 -0.00042
I5 -0.00018 -0.00068 -0.00063
I6 0.00645 -0.00258 -0.00385
I7 0.00192 0.00038 -0.00075
I8 0.00539 -0.00296 0.00148
I9 -0.00051 -0.00043 -0.00056
I10 -0.04777 0.03667 0.02126
I11 0.00032 0.00045 -0.00050
I12 0.00198 -0.00024 0.00041
Au1 -0.00335 0.00032 -0.00140
Au2 -0.00028 -0.00041 -0.00029

I10 moved by -0.01500 0.00000 -0.00001
Li1 -0.00530 -0.00276 0.00765
Li2 0.00029 -0.00012 0.00080
Ag1 0.00099 0.00007 -0.00090
Ag2 0.00019 0.00085 0.00003
In1 -0.00027 -0.00033 -0.00053
In2 -0.02346 0.03812 0.01562
I1 -0.00301 -0.00022 -0.00082
I2 0.00095 -0.00072 0.00121
I3 0.00062 -0.00162 0.00110
I4 -0.00085 0.00049 0.00026
I5 0.00038 -0.00074 0.00027
I6 -0.00632 0.00208 0.00102
I7 0.00134 0.00082 -0.00001
I8 -0.00529 0.00212 -0.00182
I9 -0.00017 -0.00041 0.00027
I10 0.04783 -0.03638 -0.02118
I11 0.00019 0.00037 -0.00005
I12 -0.00452 -0.00156 -0.00089
Au1 -0.00350 0.00023 -0.00147
Au2 -0.00008 -0.00031 -0.00058

I10 moved by 0.00572 0.01387 0.00001
Li1 0.00614 0.00621 -0.01045
Li2 -0.00046 0.00094 0.00002
Ag1 0.00091 0.00004 -0.00048
Ag2 0.00022 0.00091 0.00040
In1 0.00037 0.00054 0.00008
In2 -0.02491 0.04186 0.01069
I1 0.00094 0.00095 0.00188
I2 0.00092 -0.00070 0.00098
I3 0.00039 -0.00105 -0.00009
I4 -0.00061 0.00030 0.00012
I5 -0.00002 -0.00111 -0.00076
I6 0.00213 0.00013 -0.00115
I7 0.00164 0.00064 -0.00024
I8 0.00035 0.00307 -0.00030
I9 -0.00039 -0.00051 -0.00013
I10 0.01588 -0.05980 0.00013
I11 0.00027 0.00044 -0.00028
I12 -0.00034 0.00726 0.00176
Au1 -0.00323 0.00025 -0.00174
Au2 -0.00021 -0.00037 -0.00044

I10 moved by -0.00572 -0.01387 -0.00001
Li1 -0.00697 -0.00642 0.01018
Li2 0.00023 0.00049 0.00120
Ag1 0.00123 0.00021 -0.00079
Ag2 0.00022 0.00084 0.00042
In1 -0.00065 -0.00130 0.00150
In2 0.02687 -0.03902 -0.00563
I1 -0.00046 0.00022 -0.00327
I2 0.00085 -0.00061 0.00101
I3 0.00065 -0.00204 0.00184
I4 -0.00038 0.00020 -0.00027
I5 0.00023 -0.00031 0.00039
I6 -0.00194 -0.00072 -0.00184
I7 0.00162 0.00056 -0.00052
I8 -0.00020 -0.00403 -0.00005
I9 -0.00029 -0.00034 -0.00016
I10 -0.01524 0.06085 0.00001
I11 0.00024 0.00037 -0.00026
I12 -0.00225 -0.00892 -0.00220
Au1 -0.00361 0.00030 -0.00113
Au2 -0.00016 -0.00035 -0.00043

I10 moved by 0.00257 0.00084 0.01475
Li1 -0.00771 -0.00522 0.01116
Li2 0.00022 -0.00019 0.00063
Ag1 0.00118 0.00013 -0.00145
Ag2 0.00020 0.00078 -0.00032
In1 -0.00069 -0.00104 -0.00112
In2 -0.00577 0.01022 0.00964
I1 0.00178 0.00169 0.00239
I2 0.00094 -0.00063 0.00130
I3 0.00074 -0.00286 0.00460
I4 -0.00070 0.00051 0.00042
I5 0.00050 -0.00112 0.00236
I6 -0.00213 0.00316 0.00284
I7 0.00147 0.00075 0.00003
I8 0.00105 -0.00178 0.00006
I9 -0.00005 -0.00036 0.00049
I10 0.01437 -0.00586 -0.03059
I11 0.00012 0.00027 0.00023
I12 -0.00168 0.00158 -0.00072
Au1 -0.00389 0.00021 -0.00122
Au2 0.00005 -0.00026 -0.00072

I10 moved by -0.00257 -0.00084 -0.01475
Li1 0.00714 0.00525 -0.01149
Li2 -0.00044 0.00160 0.00060
Ag1 0.00096 0.00012 0.00017
Ag2 0.00024 0.00097 0.00114
In1 0.00041 0.00030 0.00269
In2 0.00890 -0.00834 -0.00516
I1 -0.00132 -0.00057 -0.00381
I2 0.00083 -0.00068 0.00068
I3 0.00031 -0.00029 -0.00272
I4 -0.00030 -0.00001 -0.00057
I5 -0.00029 -0.00027 -0.00280
I6 0.00231 -0.00369 -0.00575
I7 0.00178 0.00044 -0.00079
I8 -0.00095 0.00082 -0.00034
I9 -0.00064 -0.00049 -0.00078
I10 -0.01513 0.00767 0.03128
I11 0.00039 0.00055 -0.00077
I12 -0.00085 -0.00324 0.00019
Au1 -0.00296 0.00033 -0.00163
Au2 -0.00041 -0.00046 -0.00015

I11 moved by 0.01500 0.00000 0.00001
Li1 -0.00049 -0.00002 0.00010
Li2 0.00001 0.00081 0.00069
Ag1 0.00121 -0.00368 0.00868
Ag2 0.01030 -0.01025 -0.00072
In1 -0.00061 0.00038 -0.00003
In2 0.00153 0.00107 0.00262
I1 0.00081 0.00038 -0.00098
I2 0.00555 0.00046 -0.00146
I3 0.00096 -0.00131 -0.00032
I4 0.00620 -0.00122 -0.00049
I5 -0.00003 -0.00055 -0.00048
I6 0.00022 -0.00029 -0.00162
I7 0.00658 0.00254 0.00220
I8 0.00001 -0.00046 -0.00025
I9 0.00344 -0.00087 0.00063
I10 -0.00010 0.00087 -0.00003
I11 -0.07226 -0.02765 0.02230
I12 -0.00131 -0.00088 -0.00035
Au1 -0.00384 0.00035 -0.00379
Au2 0.04179 0.04032 -0.02671

I11 moved by -0.01500 0.00000 -0.00001
Li1 -0.00047 -0.00017 -0.00009
Li2 -0.00023 0.00060 0.00053
Ag1 0.00106 0.00401 -0.01011
Ag2 -0.01018 0.01270 0.00162
In1 0.00034 -0.00115 0.00162
In2 0.00149 0.00102 0.00205
I1 -0.00029 0.00078 -0.00037
I2 -0.00373 -0.00155 0.00335
I3 0.00008 -0.00179 0.00207
I4 -0.00720 0.00180 0.00050
I5 0.00024 -0.00086 0.00008
I6 -0.00006 -0.00027 -0.00137
I7 -0.00333 -0.00138 -0.00303
I8 0.00011 -0.00046 -0.00003
I9 -0.00416 -0.00012 -0.00087
I10 -0.00022 0.00089 0.00026
I11 0.07189 0.02561 -0.02142
I12 -0.00123 -0.00079 -0.00016
Au1 -0.00302 0.00019 0.00094
Au2 -0.04108 -0.03906 0.02440

I11 moved by 0.00572 0.01387 0.00001
Li1 -0.00031 -0.00010 0.00019
Li2 -0.00003 0.00082 0.00061
Ag1 -0.00449 0.00190 -0.01065
Ag2 -0.00838 0.01085 0.00254
In1 -0.00080 -0.00013 0.00022
In2 0.00145 0.00108 0.00259
I1 0.00031 0.00058 -0.00063
I2 0.00466 0.00960 -0.00313
I3 0.00019 -0.00142 0.00017
I4 0.00044 0.00126 0.00344
I5 0.00003 0.00002 -0.00199
I6 0.00019 -0.00026 -0.00155
I7 0.00428 0.00185 0.00127
I8 0.00003 -0.00046 -0.00026
I9 0.00201 0.00665 0.00049
I10 -0.00010 0.00090 -0.00008
I11 -0.05352 -0.09611 0.05064
I12 -0.00130 -0.00087 -0.00035
Au1 -0.00290 -0.00029 -0.00357
Au2 0.05824 0.06412 -0.03996

I11 moved by -0.00572 -0.01387 -0.00001
Li1 -0.00065 -0.00008 -0.00019
Li2 -0.00019 0.00059 0.00061
Ag1 0.00660 -0.00178 0.00944
Ag2 0.00855 -0.00895 -0.00165
In1 0.00052 -0.00057 0.00134
In2 0.00157 0.00100 0.00207
I1 0.00022 0.00057 -0.00073
I2 -0.00265 -0.01082 0.00489
I3 0.00085 -0.00167 0.00156
I4 -0.00136 -0.00079 -0.00359
I5 0.00018 -0.00144 0.00164
I6 -0.00003 -0.00030 -0.00143
I7 -0.00103 -0.00063 -0.00204
I8 0.00009 -0.00047 -0.00001
I9 -0.00278 -0.00750 -0.00069
I10 -0.00022 0.00086 0.00031
I11 0.05074 0.09363 -0.04834
I12 -0.00124 -0.00080 -0.00016
Au1 -0.00396 0.00082 0.00070
Au2 -0.05524 -0.06167 0.03627

I11 moved by 0.00257 0.00084 0.01475
Li1 -0.00041 -0.00032 -0.00049
Li2 0.00005 0.00071 0.00008
Ag1 0.01004 -0.00982 0.02151
Ag2 0.00249 -0.00096 -0.00263
In1 -0.00017 -0.00194 -0.00056
In2 0.00139 0.00095 0.00092
I1 -0.00013 0.00080 -0.00002
I2 0.00047 -0.00240 0.00233
I3 0.00156 -0.00214 0.00159
I4 -0.00020 0.00278 0.00444
I5 0.00028 -0.00184 0.00398
I6 0.00002 -0.00026 -0.00085
I7 0.00602 0.00443 0.00519
I8 0.00036 -0.00045 0.00033
I9 0.00049 -0.00042 0.00118
I10 -0.00037 0.00096 0.00061
I11 0.00811 0.03417 -0.05540
I12 -0.00107 -0.00075 0.00032
Au1 -0.00478 0.00139 0.00143
Au2 -0.02417 -0.02488 0.01604

I11 moved by -0.00257 -0.00084 -0.01475
Li1 -0.00055 0.00013 0.00050
Li2 -0.00028 0.00070 0.00114
Ag1 -0.00850 0.01085 -0.02400
Ag2 -0.00196 0.00261 0.00345
In1 -0.00011 0.00117 0.00211
In2 0.00164 0.00113 0.00376
I1 0.00066 0.00036 -0.00134
I2 0.00131 0.00109 -0.00034
I3 -0.00053 -0.00093 0.00011
I4 -0.00071 -0.00223 -0.00453
I5 -0.00007 0.00037 -0.00421
I6 0.00013 -0.00031 -0.00213
I7 -0.00291 -0.00334 -0.00606
I8 -0.00025 -0.00047 -0.00061
I9 -0.00118 -0.00047 -0.00148
I10 0.00005 0.00080 -0.00038
I11 -0.00727 -0.03405 0.05580
I12 -0.00147 -0.00092 -0.00083
Au1 -0.00203 -0.00085 -0.00433
Au2 0.02403 0.02435 -0.01662

I12 moved by 0.01500 0.00000 0.00001
Li1 -0.00081 -0.00088 0.00024
Li2 0.00408 -0.00187 0.00741
Ag1 0.00109 0.00005 -0.00096
Ag2 0.00027 0.00081 0.00009
In1 -0.00029 -0.00061 0.00022
In2 0.02611 0.03790 0.01591
I1 0.00025 0.00058 -0.00043
I2 0.00102 -0.00064 0.00108
I3 0.00455 -0.00134 0.00167
I4 -0.00060 0.00025 0.00022
I5 0.00044 -0.00042 0.00002
I6 0.00519 0.00260 -0.00339
I7 0.00151 0.00055 -0.00008
I8 0.00679 0.00168 0.00193
I9 -0.00019 -0.00040 0.00017
I10 0.00310 0.00063 -0.00087
I11 0.00022 0.00039 -0.00006
I12 -0.04926 -0.03967 -0.02039
Au1 -0.00336 0.00075 -0.00217
Au2 -0.00011 -0.00036 -0.00061

I12 moved by -0.01500 0.00000 -0.00001
Li1 -0.00014 0.00071 -0.00023
Li2 -0.00421 0.00320 -0.00591
Ag1 0.00105 0.00020 -0.00031
Ag2 0.00017 0.00094 0.00073
In1 0.00002 -0.00014 0.00136
In2 -0.02343 -0.03715 -0.01166
I1 0.00027 0.00058 -0.00092
I2 0.00075 -0.00067 0.00091
I3 -0.00350 -0.00170 0.00017
I4 -0.00039 0.00025 -0.00038
I5 -0.00023 -0.00100 -0.00041
I6 -0.00505 -0.00326 0.00046
I7 0.00174 0.00064 -0.00068
I8 -0.00671 -0.00268 -0.00239
I9 -0.00049 -0.00044 -0.00046
I10 -0.00340 0.00124 0.00107
I11 0.00029 0.00042 -0.00049
I12 0.04701 0.03942 0.02008
Au1 -0.00347 -0.00020 -0.00069
Au2 -0.00026 -0.00035 -0.00027

I12 moved by 0.00572 0.01387 0.00001
Li1 -0.00035 -0.00045 -0.00039
Li2 -0.00287 0.00471 -0.00366
Ag1 0.00118 0.00024 -0.00105
Ag2 0.00028 0.00083 0.00016
In1 -0.00070 -0.00068 0.00029
In2 0.04520 0.06960 0.02137
I1 0.00073 0.00081 -0.00078
I2 0.00089 -0.00053 0.00119
I3 0.00329 -0.00071 0.00376
I4 -0.00053 0.00022 0.00018
I5 0.00044 -0.00046 0.00014
I6 0.00417 0.00532 -0.00315
I7 0.00155 0.00035 -0.00044
I8 0.00294 0.00167 0.00211
I9 -0.00024 -0.00034 -0.00007
I10 0.00174 0.00858 0.00142
I11 0.00020 0.00039 -0.00011
I12 -0.05471 -0.09016 -0.01846
Au1 -0.00311 0.00096 -0.00192
Au2 -0.00013 -0.00036 -0.00060

I12 moved by -0.00572 -0.01387 -0.00001
Li1 -0.00062 0.00026 0.00041
Li2 0.00264 -0.00324 0.00485
Ag1 0.00097 0.00001 -0.00022
Ag2 0.00016 0.00093 0.00066
In1 0.00041 -0.00007 0.00130
In2 -0.04513 -0.07157 -0.01821
I1 -0.00020 0.00036 -0.00059
I2 0.00088 -0.00079 0.00080
I3 -0.00218 -0.00239 -0.00198
I4 -0.00046 0.00028 -0.00033
I5 -0.00023 -0.00096 -0.00052
I6 -0.00415 -0.00589 0.00028
I7 0.00170 0.00085 -0.00033
I8 -0.00290 -0.00259 -0.00243
I9 -0.00044 -0.00051 -0.00023
I10 -0.00195 -0.00687 -0.00128
I11 0.00031 0.00043 -0.00044
I12 0.05514 0.09251 0.01949
Au1 -0.00373 -0.00039 -0.00095
Au2 -0.00024 -0.00035 -0.00027

I12 moved by 0.00257 0.00084 0.01475
Li1 -0.00093 -0.00130 -0.00003
Li2 0.00863 -0.00526 0.01368
Ag1 0.00085 -0.00015 -0.00132
Ag2 0.00027 0.00071 -0.00045
In1 0.00012 -0.00076 -0.00111
In2 0.01762 0.02399 0.01507
I1 -0.00053 0.00007 0.00169
I2 0.00101 -0.00053 0.00137
I3 0.00054 0.00050 0.00359
I4 -0.00084 0.00043 0.00056
I5 0.00052 -0.00028 0.00037
I6 0.00058 -0.00071 -0.00197
I7 0.00193 0.00015 0.00101
I8 0.00444 0.00393 0.00507
I9 0.00004 -0.00048 0.00095
I10 0.00107 0.00314 -0.00061
I11 0.00016 0.00034 0.00037
I12 -0.03171 -0.02380 -0.03668
Au1 -0.00384 0.00034 -0.00068
Au2 0.00007 -0.00031 -0.00089

I12 moved by -0.00257 -0.00084 -0.01475
Li1 -0.00003 0.00112 0.00003
Li2 -0.00828 0.00634 -0.01178
Ag1 0.00128 0.00040 0.00005
Ag2 0.00017 0.00104 0.00127
In1 -0.00040 0.00002 0.00268
In2 -0.01486 -0.02235 -0.01016
I1 0.00107 0.00112 -0.00314
I2 0.00076 -0.00078 0.00062
I3 0.00050 -0.00354 -0.00182
I4 -0.00015 0.00007 -0.00071
I5 -0.00031 -0.00114 -0.00075
I6 -0.00040 0.00019 -0.00103
I7 0.00134 0.00103 -0.00174
I8 -0.00442 -0.00491 -0.00546
I9 -0.00072 -0.00036 -0.00125
I10 -0.00140 -0.00139 0.00085
I11 0.00035 0.00048 -0.00091
I12 0.02895 0.02286 0.03537
Au1 -0.00302 0.00021 -0.00216
Au2 -0.00044 -0.00041 0.00002

Au1 moved by 0.01500 0.00000 0.00001
Li1 -0.00056 -0.00008 0.00037
Li2 0.00125 0.00183 -0.00078
Ag1 0.01093 0.00011 -0.00833
Ag2 0.00025 0.00104 0.00064
In1 -0.00009 -0.00037 0.00154
In2 0.00160 0.00061 0.00312
I1 0.00041 0.00059 -0.00101
I2 -0.00021 0.00278 0.00169
I3 0.04911 -0.04597 0.03892
I4 -0.00037 0.00021 -0.00039
I5 -0.00001 -0.00075 -0.00044
I6 -0.00032 0.00030 -0.00161
I7 0.06219 -0.05136 0.02282
I8 -0.00005 -0.00040 -0.00035
I9 -0.00062 -0.00032 -0.00043
I10 -0.00008 0.00105 -0.00038
I11 -0.00014 0.00115 -0.00166
I12 -0.00122 -0.00052 -0.00070
Au1 -0.12076 0.09059 -0.05249
Au2 -0.00131 -0.00049 -0.00054

Au1 moved by -0.01500 0.00000 -0.00001
Li1 -0.00040 -0.00010 -0.00035
Li2 -0.00146 -0.00043 0.00200
Ag1 -0.00954 0.00040 0.00752
Ag2 0.00019 0.00071 0.00018
In1 -0.00019 -0.00037 0.00004
In2 0.00142 0.00147 0.00158
I1 0.00012 0.00057 -0.00036
I2 0.00196 -0.00412 0.00031
I3 -0.04961 0.04520 -0.03896
I4 -0.00062 0.00029 0.00023
I5 0.00022 -0.00067 0.00006
I6 0.00047 -0.00085 -0.00138
I7 -0.05658 0.04952 -0.02231
I8 0.00016 -0.00053 0.00006
I9 -0.00006 -0.00053 0.00014
I10 -0.00023 0.00071 0.00061
I11 0.00068 -0.00033 0.00108
I12 -0.00133 -0.00114 0.00019
Au1 0.11385 -0.08956 0.04970
Au2 0.00093 -0.00023 -0.00034

Au1 moved by 0.00572 0.01387 0.00001
Li1 -0.00050 -0.00014 0.00004
Li2 -0.00028 -0.00102 0.00156
Ag1 0.00048 -0.00119 -0.00011
Ag2 0.00031 0.00084 0.00044
In1 -0.00014 -0.00039 0.00084
In2 0.00105 0.00023 0.00300
I1 0.00026 0.00058 -0.00069
I2 0.00280 0.00261 0.00181
I3 -0.01958 0.02597 -0.01731
I4 -0.00046 0.00026 -0.00010
I5 0.00010 -0.00072 -0.00019
I6 0.00056 0.00029 -0.00162
I7 -0.01876 0.02818 -0.01160
I8 0.00016 -0.00035 -0.00012
I9 -0.00032 -0.00047 -0.00030
I10 -0.00008 0.00091 -0.00014
I11 0.00018 0.00010 0.00026
I12 -0.00081 -0.00022 -0.00046
Au1 0.03502 -0.05651 0.02103
Au2 0.00002 0.00103 0.00365

Au1 moved by -0.00572 -0.01387 -0.00001
Li1 -0.00046 -0.00005 -0.00002
Li2 0.00005 0.00243 -0.00032
Ag1 0.00170 0.00143 -0.00126
Ag2 0.00013 0.00091 0.00039
In1 -0.00014 -0.00036 0.00074
In2 0.00199 0.00186 0.00168
I1 0.00027 0.00058 -0.00068
I2 -0.00102 -0.00390 0.00020
I3 0.02013 -0.02916 0.01883
I4 -0.00053 0.00024 -0.00006
I5 0.00011 -0.00070 -0.00019
I6 -0.00042 -0.00085 -0.00136
I7 0.02254 -0.02702 0.01096
I8 -0.00004 -0.00058 -0.00016
I9 -0.00036 -0.00038 0.00000
I10 -0.00023 0.00085 0.00036
I11 0.00034 0.00071 -0.00084
I12 -0.00173 -0.00145 -0.00004
Au1 -0.04195 0.05714 -0.02387
Au2 -0.00040 -0.00172 -0.00437

Au1 moved by 0.00257 0.00084 0.01475
Li1 -0.00042 0.00002 0.00050
Li2 0.00076 0.00188 -0.00066
Ag1 -0.00061 0.00197 -0.00209
Ag2 0.00004 0.00118 0.00085
In1 -0.00029 -0.00028 0.00197
In2 0.00164 0.00161 0.00381
I1 0.00053 0.00058 -0.00119
I2 0.00281 0.00286 0.00147
I3 0.03457 -0.03553 0.02885
I4 -0.00028 0.00010 -0.00045
I5 -0.00006 -0.00078 -0.00056
I6 -0.00024 0.00087 -0.00157
I7 0.03351 -0.03057 0.01500
I8 -0.00021 -0.00050 -0.00066
I9 -0.00045 -0.00052 -0.00077
I10 -0.00010 0.00057 0.00024
I11 -0.00217 -0.00082 0.00293
I12 -0.00195 -0.00097 0.00053
Au1 -0.06823 0.05412 -0.05784
Au2 0.00114 0.00419 0.00962

Au1 moved by -0.00257 -0.00084 -0.01475
Li1 -0.00054 -0.00020 -0.00048
Li2 -0.00097 -0.00045 0.00191
Ag1 0.00270 -0.00168 0.00071
Ag2 0.00040 0.00058 -0.00002
In1 0.00000 -0.00046 -0.00038
In2 0.00139 0.00046 0.00090
I1 0.00000 0.00057 -0.00019
I2 -0.00103 -0.00414 0.00053
I3 -0.03496 0.03384 -0.02753
I4 -0.00071 0.00040 0.00029
I5 0.00027 -0.00064 0.00017
I6 0.00039 -0.00145 -0.00143
I7 -0.02968 0.03111 -0.01615
I8 0.00032 -0.00043 0.00036
I9 -0.00023 -0.00033 0.00047
I10 -0.00021 0.00119 -0.00002
I11 0.00262 0.00162 -0.00346
I12 -0.00057 -0.00071 -0.00107
Au1 0.06227 -0.05490 0.05485
Au2 -0.00146 -0.00439 -0.00947

Au2 moved by 0.01500 0.00000 0.00001
Li1 -0.00055 -0.00010 -0.00031
Li2 -0.00012 0.00068 0.00045
Ag1 0.01223 -0.00071 0.00737
Ag2 0.01043 0.00006 0.00894
In1 0.00021 -0.00030 0.00032
In2 0.00154 0.00107 0.00163
I1 0.00015 0.00055 -0.00051
I2 0.04494 0.05133 -0.02829
I3 0.00044 -0.00226 0.00263
I4 -0.00092 -0.00032 0.00185
I5 0.00006 -0.00092 0.00024
I6 -0.00013 -0.00038 -0.00117
I7 0.00047 -0.00255 -0.00173
I8 0.00020 -0.00048 0.00015
I9 -0.00146 -0.00237 -0.00135
I10 -0.00026 0.00089 0.00036
I11 0.04116 0.04360 -0.03377
I12 -0.00119 -0.00081 -0.00001
Au1 -0.00453 0.00096 0.00006
Au2 -0.10269 -0.08795 0.04311

Au2 moved by -0.01500 0.00000 -0.00001
Li1 -0.00041 -0.00008 0.00032
Li2 -0.00010 0.00073 0.00077
Ag1 -0.01099 0.00070 -0.00914
Ag2 -0.00920 0.00191 -0.00759
In1 -0.00049 -0.00044 0.00124
In2 0.00148 0.00101 0.00304
I1 0.00038 0.00061 -0.00085
I2 -0.04202 -0.05022 0.02905
I3 0.00062 -0.00082 -0.00087
I4 -0.00008 0.00080 -0.00203
I5 0.00015 -0.00050 -0.00063
I6 0.00029 -0.00019 -0.00182
I7 0.00276 0.00378 0.00098
I8 -0.00009 -0.00044 -0.00043
I9 0.00077 0.00152 0.00107
I10 -0.00006 0.00087 -0.00013
I11 -0.04172 -0.04493 0.03468
I12 -0.00135 -0.00087 -0.00050
Au1 -0.00229 -0.00041 -0.00291
Au2 0.10234 0.08696 -0.04427

Au2 moved by 0.00572 0.01387 0.00001
Li1 -0.00054 -0.00013 -0.00023
Li2 -0.00018 0.00061 0.00055
Ag1 0.01044 -0.00192 0.00549
Ag2 0.00761 -0.00135 0.00707
In1 0.00060 -0.00088 0.00111
In2 0.00159 0.00107 0.00180
I1 0.00010 0.00064 -0.00056
I2 0.05901 0.07373 -0.03879
I3 0.00059 -0.00219 0.00260
I4 -0.00125 0.00016 0.00088
I5 0.00004 -0.00094 -0.00003
I6 -0.00014 -0.00041 -0.00138
I7 -0.00151 0.00131 0.00004
I8 0.00017 -0.00049 0.00010
I9 -0.00169 -0.00050 -0.00048
I10 -0.00024 0.00089 0.00031
I11 0.05104 0.06346 -0.04413
I12 -0.00124 -0.00083 -0.00012
Au1 -0.00396 0.00193 0.00299
Au2 -0.12045 -0.13418 0.06276

Au2 moved by -0.00572 -0.01387 -0.00001
Li1 -0.00042 -0.00005 0.00024
Li2 -0.00004 0.00081 0.00068
Ag1 -0.00860 0.00219 -0.00691
Ag2 -0.00692 0.00310 -0.00609
In1 -0.00087 0.00014 0.00046
In2 0.00143 0.00101 0.00287
I1 0.00043 0.00051 -0.00080
I2 -0.05320 -0.07098 0.03816
I3 0.00046 -0.00088 -0.00084
I4 0.00026 0.00034 -0.00105
I5 0.00017 -0.00048 -0.00035
I6 0.00031 -0.00015 -0.00160
I7 0.00478 -0.00008 -0.00081
I8 -0.00006 -0.00043 -0.00038
I9 0.00099 -0.00037 0.00020
I10 -0.00007 0.00087 -0.00008
I11 -0.05399 -0.06582 0.04648
I12 -0.00130 -0.00085 -0.00039
Au1 -0.00285 -0.00144 -0.00608
Au2 0.11951 0.13259 -0.06369

Au2 moved by 0.00257 0.00084 0.01475
Li1 -0.00058 0.00002 0.00038
Li2 -0.00005 0.00086 0.00112
Ag1 0.00657 0.00156 0.00053
Ag2 0.00424 0.00238 0.00331
In1 -0.00001 0.00013 0.00227
In2 0.00166 0.00114 0.00330
I1 0.00048 0.00053 -0.00116
I2 -0.01344 -0.01924 0.01121
I3 0.00293 -0.00270 0.00411
I4 0.00019 -0.00035 0.00263
I5 -0.00004 -0.00120 0.00014
I6 0.00012 -0.00044 -0.00191
I7 -0.00080 0.00375 -0.00002
I8 -0.00014 -0.00046 -0.00051
I9 -0.00070 0.00052 -0.00042
I10 -0.00004 0.00082 -0.00014
I11 -0.01576 -0.01942 0.01425
I12 -0.00142 -0.00094 -0.00063
Au1 -0.00372 0.00452 0.00786
Au2 0.02050 0.02850 -0.04632

Au2 moved by -0.00257 -0.00084 -0.01475
Li1 -0.00038 -0.00020 -0.00037
Li2 -0.00017 0.00055 0.00012
Ag1 -0.00477 -0.00141 -0.00182
Ag2 -0.00341 -0.00052 -0.00238
In1 -0.00028 -0.00086 -0.00071
In2 0.00137 0.00095 0.00138
I1 0.00004 0.00062 -0.00020
I2 0.01530 0.01795 -0.00882
I3 -0.00194 -0.00036 -0.00241
I4 -0.00116 0.00083 -0.00273
I5 0.00025 -0.00021 -0.00052
I6 0.00004 -0.00013 -0.00107
I7 0.00408 -0.00257 -0.00073
I8 0.00025 -0.00046 0.00023
I9 0.00001 -0.00138 0.00013
I10 -0.00028 0.00094 0.00037
I11 0.01590 0.01998 -0.01497
I12 -0.00112 -0.00074 0.00012
Au1 -0.00312 -0.00450 -0.01176
Au2 -0.02062 -0.02847 0.04612
```

### The stretched cell

Its vectors, as rows in Å, are:

```
 6.0022  -0.0009   0.0034
 2.9168   7.1433  -0.0015
 2.9999   0.9760  17.3473
```

It returned this stress in GPa, positive in tension:

```
 0.1514   0.0006  -0.0002
 0.0006   0.1455  -0.0008
-0.0002  -0.0008   0.1429
```

So its pressure is -0.1459 GPa from the relaxed cell's -0.0007, at a volume +1.20% from it. The largest force left on an atom is 3.8 meV/Å. Its displaced cells returned these forces in eV/Å, with the shifts in Å:

```
at rest
Li1 -0.00050 -0.00008 0.00000
Li2 -0.00013 0.00070 0.00061
Ag1 0.00106 0.00009 -0.00063
Ag2 0.00023 0.00092 0.00043
In1 -0.00018 -0.00032 0.00078
In2 0.00147 0.00110 0.00233
I1 0.00024 0.00050 -0.00065
I2 0.00088 -0.00064 0.00094
I3 0.00059 -0.00148 0.00080
I4 -0.00045 0.00013 -0.00005
I5 0.00015 -0.00065 -0.00017
I6 0.00005 -0.00035 -0.00147
I7 0.00161 0.00053 -0.00034
I8 0.00004 -0.00040 -0.00015
I9 -0.00035 -0.00037 -0.00015
I10 -0.00007 0.00077 0.00008
I11 0.00025 0.00038 -0.00021
I12 -0.00124 -0.00078 -0.00024
Au1 -0.00344 0.00027 -0.00151
Au2 -0.00019 -0.00031 -0.00040

Li1 moved by 0.01500 0.00000 0.00001
Li1 -0.02619 0.00024 -0.00016
Li2 -0.00007 0.00066 0.00079
Ag1 0.00116 0.00007 -0.00066
Ag2 0.00035 0.00094 0.00025
In1 0.00475 0.00274 -0.00144
In2 0.00636 -0.00194 0.00452
I1 0.00451 -0.00863 -0.00137
I2 0.00087 -0.00058 0.00093
I3 0.00062 -0.00158 0.00077
I4 -0.00081 -0.00013 0.00037
I5 0.00458 -0.00548 0.00762
I6 -0.00021 0.00001 -0.00181
I7 0.00160 0.00049 -0.00036
I8 0.00400 0.00848 0.00074
I9 -0.00065 -0.00075 0.00019
I10 0.00426 0.00547 -0.00768
I11 0.00024 0.00055 -0.00014
I12 -0.00159 -0.00048 -0.00066
Au1 -0.00351 0.00027 -0.00145
Au2 -0.00026 -0.00035 -0.00048

Li1 moved by -0.01500 0.00000 -0.00001
Li1 0.02522 -0.00039 0.00016
Li2 -0.00018 0.00074 0.00042
Ag1 0.00096 0.00010 -0.00060
Ag2 0.00010 0.00091 0.00060
In1 -0.00512 -0.00339 0.00297
In2 -0.00342 0.00416 0.00017
I1 -0.00391 0.00932 -0.00005
I2 0.00090 -0.00069 0.00094
I3 0.00055 -0.00137 0.00083
I4 -0.00008 0.00039 -0.00047
I5 -0.00440 0.00428 -0.00827
I6 0.00030 -0.00072 -0.00112
I7 0.00161 0.00056 -0.00032
I8 -0.00383 -0.00899 -0.00094
I9 -0.00005 0.00000 -0.00049
I10 -0.00452 -0.00403 0.00814
I11 0.00026 0.00020 -0.00028
I12 -0.00089 -0.00107 0.00019
Au1 -0.00336 0.00026 -0.00158
Au2 -0.00013 -0.00028 -0.00032

Li1 moved by 0.00567 0.01389 0.00000
Li1 -0.01038 -0.03164 0.00195
Li2 -0.00006 0.00052 0.00106
Ag1 0.00110 0.00007 -0.00048
Ag2 0.00018 0.00081 0.00065
In1 -0.00097 -0.00357 0.00420
In2 0.00599 -0.00457 0.00745
I1 -0.00451 0.01144 -0.00032
I2 0.00090 -0.00060 0.00088
I3 0.00056 -0.00151 0.00055
I4 0.00017 -0.00003 -0.00090
I5 -0.00042 0.00273 -0.00235
I6 -0.00049 0.00037 -0.00179
I7 0.00161 0.00053 -0.00046
I8 0.00812 0.01809 0.00124
I9 0.00000 0.00005 -0.00017
I10 0.00370 0.00776 -0.00801
I11 0.00032 0.00041 -0.00041
I12 -0.00212 -0.00072 -0.00142
Au1 -0.00345 0.00022 -0.00138
Au2 -0.00023 -0.00036 -0.00032

Li1 moved by -0.00567 -0.01389 0.00000
Li1 0.00850 0.03070 -0.00254
Li2 -0.00020 0.00088 0.00015
Ag1 0.00102 0.00010 -0.00078
Ag2 0.00028 0.00104 0.00020
In1 0.00060 0.00295 -0.00265
In2 -0.00303 0.00676 -0.00276
I1 0.00525 -0.01066 -0.00107
I2 0.00087 -0.00067 0.00099
I3 0.00061 -0.00144 0.00105
I4 -0.00107 0.00028 0.00080
I5 0.00076 -0.00410 0.00210
I6 0.00059 -0.00108 -0.00115
I7 0.00161 0.00052 -0.00023
I8 -0.00736 -0.01788 -0.00120
I9 -0.00071 -0.00079 -0.00013
I10 -0.00396 -0.00620 0.00840
I11 0.00018 0.00034 -0.00001
I12 -0.00037 -0.00083 0.00094
Au1 -0.00342 0.00031 -0.00165
Au2 -0.00015 -0.00027 -0.00047

Li1 moved by 0.00255 0.00083 0.01476
Li1 -0.00452 0.00039 -0.03115
Li2 -0.00025 0.00109 0.00172
Ag1 0.00110 0.00008 0.00045
Ag2 0.00045 0.00120 0.00142
In1 0.00290 0.00481 0.00212
In2 -0.00001 0.00515 0.00447
I1 -0.00240 0.00187 0.00195
I2 0.00076 -0.00063 0.00028
I3 0.00042 -0.00139 0.00006
I4 -0.00064 -0.00051 -0.00020
I5 0.00743 -0.00841 0.01267
I6 0.00079 -0.00082 -0.00270
I7 0.00171 0.00042 -0.00104
I8 0.00413 0.00427 0.00264
I9 -0.00118 -0.00096 -0.00125
I10 -0.00632 -0.00556 0.01083
I11 0.00036 0.00056 -0.00076
I12 -0.00114 -0.00127 -0.00046
Au1 -0.00310 0.00015 -0.00106
Au2 -0.00052 -0.00044 0.00003

Li1 moved by -0.00255 -0.00083 -0.01476
Li1 0.00447 -0.00087 0.03149
Li2 0.00000 0.00032 -0.00051
Ag1 0.00102 0.00009 -0.00171
Ag2 0.00000 0.00064 -0.00056
In1 -0.00328 -0.00547 -0.00055
In2 0.00296 -0.00292 0.00019
I1 0.00285 -0.00080 -0.00322
I2 0.00101 -0.00064 0.00160
I3 0.00075 -0.00157 0.00154
I4 -0.00026 0.00077 0.00010
I5 -0.00772 0.00746 -0.01372
I6 -0.00070 0.00011 -0.00022
I7 0.00151 0.00064 0.00036
I8 -0.00401 -0.00500 -0.00298
I9 0.00047 0.00022 0.00095
I10 0.00579 0.00691 -0.01031
I11 0.00014 0.00019 0.00034
I12 -0.00134 -0.00028 -0.00001
Au1 -0.00377 0.00038 -0.00196
Au2 0.00013 -0.00019 -0.00083

Li2 moved by 0.01500 0.00000 0.00001
Li1 -0.00044 -0.00003 -0.00013
Li2 -0.01981 0.00177 -0.00089
Ag1 0.00038 -0.00064 0.00018
Ag2 0.00032 0.00090 0.00059
In1 -0.00039 -0.00032 0.00088
In2 0.00608 0.00419 0.00025
I1 0.00038 0.00052 -0.00063
I2 0.00106 -0.00069 0.00076
I3 0.00483 0.00693 0.00113
I4 -0.00042 0.00010 -0.00009
I5 0.00016 -0.00065 -0.00016
I6 0.00403 -0.00912 -0.00229
I7 0.00415 0.00334 -0.00593
I8 -0.00022 -0.00077 0.00013
I9 -0.00031 -0.00037 -0.00025
I10 -0.00047 0.00054 0.00049
I11 0.00038 0.00042 -0.00008
I12 0.00259 -0.00523 0.00719
Au1 -0.00207 -0.00050 -0.00084
Au2 -0.00022 -0.00038 -0.00033

Li2 moved by -0.01500 0.00000 -0.00001
Li1 -0.00055 -0.00014 0.00014
Li2 0.01946 -0.00034 0.00235
Ag1 0.00173 0.00081 -0.00145
Ag2 0.00013 0.00094 0.00027
In1 0.00002 -0.00031 0.00069
In2 -0.00314 -0.00199 0.00439
I1 0.00011 0.00047 -0.00068
I2 0.00071 -0.00058 0.00111
I3 -0.00360 -0.00963 0.00053
I4 -0.00048 0.00016 -0.00001
I5 0.00014 -0.00066 -0.00018
I6 -0.00380 0.00810 -0.00075
I7 -0.00092 -0.00233 0.00538
I8 0.00029 -0.00004 -0.00044
I9 -0.00039 -0.00037 -0.00005
I10 0.00033 0.00100 -0.00034
I11 0.00012 0.00034 -0.00034
I12 -0.00519 0.00377 -0.00797
Au1 -0.00479 0.00103 -0.00219
Au2 -0.00017 -0.00024 -0.00047

Li2 moved by 0.00567 0.01389 0.00000
Li1 -0.00051 -0.00023 0.00033
Li2 -0.00701 -0.02745 0.00140
Ag1 0.00008 -0.00097 0.00111
Ag2 0.00025 0.00099 0.00075
In1 -0.00033 -0.00034 0.00127
In2 0.00093 -0.00193 0.00581
I1 0.00039 0.00053 -0.00091
I2 0.00104 -0.00073 0.00054
I3 0.00861 0.01602 0.00188
I4 -0.00035 0.00008 -0.00026
I5 0.00010 -0.00064 -0.00032
I6 -0.00433 0.00941 -0.00111
I7 0.00414 0.00476 -0.00632
I8 0.00035 0.00002 -0.00018
I9 -0.00035 -0.00036 -0.00037
I10 0.00054 0.00059 -0.00074
I11 0.00040 0.00048 -0.00019
I12 -0.00186 0.00240 -0.00230
Au1 -0.00185 -0.00218 -0.00018
Au2 -0.00023 -0.00044 -0.00022

Li2 moved by -0.00567 -0.01389 0.00000
Li1 -0.00048 0.00006 -0.00032
Li2 0.00590 0.02803 -0.00062
Ag1 0.00203 0.00113 -0.00237
Ag2 0.00021 0.00086 0.00010
In1 -0.00004 -0.00029 0.00029
In2 0.00200 0.00416 -0.00116
I1 0.00010 0.00046 -0.00040
I2 0.00073 -0.00055 0.00133
I3 -0.00682 -0.01789 -0.00004
I4 -0.00055 0.00018 0.00016
I5 0.00020 -0.00067 -0.00002
I6 0.00466 -0.01029 -0.00188
I7 -0.00097 -0.00369 0.00580
I8 -0.00028 -0.00083 -0.00012
I9 -0.00035 -0.00038 0.00007
I10 -0.00069 0.00095 0.00091
I11 0.00010 0.00028 -0.00023
I12 -0.00057 -0.00401 0.00192
Au1 -0.00501 0.00269 -0.00284
Au2 -0.00016 -0.00019 -0.00058

Li2 moved by 0.00255 0.00083 0.01476
Li1 -0.00031 0.00033 0.00106
Li2 -0.00454 0.00084 -0.02932
Ag1 0.00191 0.00154 0.00065
Ag2 0.00005 0.00115 0.00147
In1 -0.00036 -0.00016 0.00361
In2 0.00449 0.00607 0.00380
I1 0.00092 0.00051 -0.00180
I2 0.00078 -0.00072 0.00054
I3 0.00344 0.00339 0.00304
I4 -0.00004 -0.00011 -0.00094
I5 -0.00026 -0.00089 -0.00100
I6 -0.00208 0.00078 0.00089
I7 -0.00265 -0.00524 0.01172
I8 -0.00091 -0.00098 -0.00121
I9 -0.00081 -0.00033 -0.00129
I10 -0.00026 0.00016 0.00011
I11 0.00036 0.00034 -0.00075
I12 0.00510 -0.00796 0.01170
Au1 -0.00448 0.00160 -0.00243
Au2 -0.00036 -0.00032 0.00013

Li2 moved by -0.00255 -0.00083 -0.01476
Li1 -0.00068 -0.00050 -0.00105
Li2 0.00518 0.00040 0.03067
Ag1 0.00021 -0.00135 -0.00190
Ag2 0.00041 0.00069 -0.00062
In1 -0.00001 -0.00048 -0.00204
In2 -0.00157 -0.00389 0.00087
I1 -0.00044 0.00048 0.00049
I2 0.00099 -0.00055 0.00133
I3 -0.00227 -0.00633 -0.00148
I4 -0.00086 0.00037 0.00084
I5 0.00056 -0.00042 0.00066
I6 0.00214 -0.00142 -0.00378
I7 0.00555 0.00605 -0.01186
I8 0.00098 0.00018 0.00090
I9 0.00010 -0.00042 0.00100
I10 0.00012 0.00139 0.00005
I11 0.00013 0.00041 0.00033
I12 -0.00813 0.00674 -0.01285
Au1 -0.00240 -0.00105 -0.00062
Au2 -0.00002 -0.00031 -0.00093

Ag1 moved by 0.01500 0.00000 0.00001
Li1 -0.00039 -0.00009 0.00002
Li2 -0.00080 -0.00007 0.00163
Ag1 -0.02877 0.00261 -0.00311
Ag2 -0.00087 0.00198 -0.00301
In1 -0.00053 -0.00026 0.00044
In2 0.00114 0.00101 0.00276
I1 0.00025 0.00049 -0.00059
I2 0.00707 -0.01004 0.00171
I3 -0.00106 0.00257 -0.00578
I4 -0.00036 0.00003 0.00001
I5 0.00023 -0.00045 -0.00030
I6 0.00025 -0.00008 -0.00183
I7 0.00672 0.00845 0.00062
I8 0.00004 -0.00038 -0.00024
I9 -0.00005 -0.00059 0.00019
I10 0.00001 0.00058 0.00016
I11 0.00027 -0.00567 0.00945
I12 -0.00122 -0.00066 -0.00046
Au1 0.00679 -0.00462 -0.00473
Au2 0.01129 0.00518 0.00305

Ag1 moved by -0.01500 0.00000 -0.00001
Li1 -0.00060 -0.00008 -0.00002
Li2 0.00055 0.00148 -0.00042
Ag1 0.02950 -0.00241 0.00173
Ag2 0.00136 -0.00013 0.00390
In1 0.00017 -0.00038 0.00113
In2 0.00180 0.00119 0.00191
I1 0.00023 0.00051 -0.00072
I2 -0.00541 0.00925 0.00021
I3 0.00217 -0.00550 0.00734
I4 -0.00054 0.00023 -0.00011
I5 0.00006 -0.00086 -0.00004
I6 -0.00015 -0.00063 -0.00110
I7 -0.00356 -0.00781 -0.00141
I8 0.00003 -0.00042 -0.00006
I9 -0.00065 -0.00016 -0.00049
I10 -0.00016 0.00096 0.00000
I11 0.00015 0.00633 -0.00970
I12 -0.00126 -0.00089 -0.00001
Au1 -0.01291 0.00490 0.00117
Au2 -0.01077 -0.00559 -0.00332

Ag1 moved by 0.00567 0.01389 0.00000
Li1 -0.00048 -0.00009 0.00001
Li2 -0.00105 -0.00036 0.00251
Ag1 -0.00733 -0.02140 0.00442
Ag2 0.00066 0.00029 0.00301
In1 -0.00035 -0.00031 0.00092
In2 0.00133 0.00093 0.00281
I1 0.00028 0.00048 -0.00066
I2 -0.00361 0.00714 0.00112
I3 0.00261 0.00205 -0.00919
I4 -0.00026 0.00026 -0.00039
I5 0.00010 -0.00075 -0.00020
I6 0.00014 -0.00019 -0.00192
I7 0.00915 0.01386 0.00254
I8 0.00002 -0.00038 -0.00020
I9 -0.00030 -0.00020 -0.00015
I10 0.00001 0.00060 0.00009
I11 -0.00316 0.00158 -0.00570
I12 -0.00131 -0.00058 -0.00057
Au1 0.00026 -0.00282 -0.00089
Au2 0.00327 -0.00013 0.00242

Ag1 moved by -0.00567 -0.01389 0.00000
Li1 -0.00052 -0.00008 0.00000
Li2 0.00081 0.00178 -0.00130
Ag1 0.01007 0.02228 -0.00532
Ag2 -0.00019 0.00153 -0.00214
In1 -0.00002 -0.00033 0.00065
In2 0.00161 0.00128 0.00186
I1 0.00020 0.00051 -0.00065
I2 0.00514 -0.00819 0.00081
I3 -0.00136 -0.00502 0.01055
I4 -0.00064 0.00000 0.00028
I5 0.00019 -0.00056 -0.00014
I6 -0.00005 -0.00052 -0.00101
I7 -0.00669 -0.01382 -0.00359
I8 0.00005 -0.00042 -0.00010
I9 -0.00040 -0.00053 -0.00015
I10 -0.00016 0.00094 0.00006
I11 0.00372 -0.00070 0.00529
I12 -0.00118 -0.00097 0.00010
Au1 -0.00720 0.00336 -0.00213
Au2 -0.00340 -0.00054 -0.00307

Ag1 moved by 0.00255 0.00083 0.01476
Li1 -0.00051 0.00009 0.00108
Li2 0.00052 0.00204 0.00191
Ag1 -0.00683 0.00539 -0.05055
Ag2 -0.00370 0.00539 0.00695
In1 -0.00082 0.00012 0.00274
In2 0.00184 0.00125 0.00453
I1 0.00079 0.00045 -0.00160
I2 0.00124 0.00054 -0.00093
I3 -0.00474 -0.01094 0.02233
I4 0.00012 -0.00027 -0.00075
I5 -0.00010 -0.00069 -0.00095
I6 0.00033 -0.00047 -0.00255
I7 0.00429 0.00659 0.00064
I8 -0.00049 -0.00038 -0.00109
I9 -0.00051 -0.00036 -0.00081
I10 0.00020 0.00077 -0.00074
I11 0.00941 -0.01526 0.02314
I12 -0.00157 -0.00107 -0.00090
Au1 -0.00924 0.00308 -0.00226
Au2 0.00973 0.00371 -0.00020

Ag1 moved by -0.00255 -0.00083 -0.01476
Li1 -0.00048 -0.00025 -0.00107
Li2 -0.00078 -0.00065 -0.00072
Ag1 0.00751 -0.00502 0.04853
Ag2 0.00392 -0.00328 -0.00555
In1 0.00045 -0.00075 -0.00117
In2 0.00109 0.00095 0.00014
I1 -0.00031 0.00054 0.00029
I2 0.00060 -0.00190 0.00275
I3 0.00636 0.00849 -0.02183
I4 -0.00102 0.00053 0.00064
I5 0.00039 -0.00062 0.00061
I6 -0.00024 -0.00024 -0.00038
I7 -0.00116 -0.00567 -0.00126
I8 0.00056 -0.00042 0.00078
I9 -0.00019 -0.00038 0.00052
I10 -0.00035 0.00078 0.00090
I11 -0.00833 0.01520 -0.02234
I12 -0.00092 -0.00048 0.00043
Au1 0.00255 -0.00261 -0.00076
Au2 -0.00966 -0.00421 -0.00052

Ag2 moved by 0.01500 0.00000 0.00001
Li1 -0.00037 -0.00019 0.00022
Li2 -0.00004 0.00069 0.00041
Ag1 -0.00007 0.00100 -0.00438
Ag2 -0.02609 0.00507 -0.00011
In1 0.00437 -0.00456 0.00404
In2 0.00115 0.00109 0.00223
I1 -0.00007 0.00095 -0.00109
I2 0.00047 -0.00700 0.00986
I3 0.00073 -0.00162 0.00096
I4 0.00150 0.00562 -0.01006
I5 -0.00043 -0.00040 -0.00090
I6 0.00014 -0.00033 -0.00142
I7 0.00185 0.00043 -0.00002
I8 0.00023 -0.00045 -0.00014
I9 0.00256 0.00898 0.00030
I10 -0.00005 0.00076 0.00006
I11 0.01034 -0.01295 0.00097
I12 -0.00119 -0.00073 -0.00019
Au1 -0.00341 0.00036 -0.00169
Au2 0.00839 0.00327 0.00093

Ag2 moved by -0.01500 0.00000 -0.00001
Li1 -0.00062 0.00002 -0.00021
Li2 -0.00022 0.00072 0.00080
Ag1 0.00216 -0.00083 0.00307
Ag2 0.02678 -0.00271 0.00116
In1 -0.00473 0.00392 -0.00246
In2 0.00179 0.00111 0.00243
I1 0.00055 0.00005 -0.00022
I2 0.00142 0.00579 -0.00812
I3 0.00045 -0.00133 0.00063
I4 -0.00243 -0.00546 0.01031
I5 0.00073 -0.00091 0.00056
I6 -0.00005 -0.00038 -0.00151
I7 0.00137 0.00063 -0.00067
I8 -0.00016 -0.00035 -0.00017
I9 -0.00312 -0.00931 -0.00045
I10 -0.00010 0.00078 0.00010
I11 -0.00955 0.01298 -0.00147
I12 -0.00129 -0.00082 -0.00028
Au1 -0.00346 0.00017 -0.00133
Au2 -0.00952 -0.00406 -0.00218

Ag2 moved by 0.00567 0.01389 0.00000
Li1 -0.00044 -0.00025 0.00035
Li2 -0.00011 0.00077 0.00074
Ag1 0.00161 -0.00058 0.00192
Ag2 -0.00646 -0.02368 0.00897
In1 0.00419 -0.00552 0.00581
In2 0.00145 0.00112 0.00252
I1 -0.00008 0.00108 -0.00117
I2 -0.00288 0.00191 -0.00544
I3 0.00046 -0.00135 0.00050
I4 0.00352 0.00532 -0.01164
I5 -0.00054 -0.00072 -0.00124
I6 -0.00001 -0.00040 -0.00152
I7 0.00161 0.00056 -0.00035
I8 0.00008 -0.00043 -0.00028
I9 0.00621 0.01348 0.00133
I10 -0.00004 0.00078 -0.00003
I11 -0.00603 0.00932 -0.00043
I12 -0.00129 -0.00079 -0.00036
Au1 -0.00328 0.00019 -0.00133
Au2 0.00200 -0.00081 0.00164

Ag2 moved by -0.00567 -0.01389 0.00000
Li1 -0.00056 0.00008 -0.00034
Li2 -0.00014 0.00064 0.00046
Ag1 0.00050 0.00077 -0.00319
Ag2 0.00635 0.02487 -0.00850
In1 -0.00453 0.00487 -0.00423
In2 0.00148 0.00109 0.00214
I1 0.00055 -0.00009 -0.00013
I2 0.00455 -0.00331 0.00723
I3 0.00071 -0.00160 0.00111
I4 -0.00454 -0.00502 0.01184
I5 0.00084 -0.00058 0.00090
I6 0.00011 -0.00031 -0.00141
I7 0.00160 0.00049 -0.00034
I8 0.00000 -0.00037 -0.00002
I9 -0.00620 -0.01334 -0.00128
I10 -0.00012 0.00076 0.00019
I11 0.00680 -0.00876 -0.00005
I12 -0.00120 -0.00076 -0.00011
Au1 -0.00360 0.00034 -0.00170
Au2 -0.00260 0.00023 -0.00257

Ag2 moved by 0.00255 0.00083 0.01476
Li1 -0.00065 0.00020 0.00106
Li2 0.00005 0.00098 0.00158
Ag1 -0.00237 0.00418 0.00530
Ag2 -0.00384 0.00940 -0.04683
In1 -0.00199 0.00251 0.00256
In2 0.00148 0.00108 0.00510
I1 0.00076 0.00006 -0.00166
I2 0.00920 -0.01731 0.02104
I3 0.00067 -0.00147 -0.00008
I4 -0.01189 -0.00870 0.02138
I5 0.00009 -0.00102 -0.00067
I6 0.00059 -0.00027 -0.00266
I7 0.00164 0.00066 -0.00047
I8 -0.00062 -0.00033 -0.00129
I9 0.00277 0.00450 0.00041
I10 0.00031 0.00059 -0.00072
I11 -0.00007 0.00198 -0.00283
I12 -0.00155 -0.00092 -0.00103
Au1 -0.00320 0.00022 -0.00116
Au2 0.00864 0.00366 0.00097

Ag2 moved by -0.00255 -0.00083 -0.01476
Li1 -0.00035 -0.00037 -0.00105
Li2 -0.00030 0.00042 -0.00038
Ag1 0.00470 -0.00426 -0.00711
Ag2 0.00591 -0.00790 0.04852
In1 0.00164 -0.00315 -0.00098
In2 0.00146 0.00113 -0.00044
I1 -0.00028 0.00093 0.00035
I2 -0.00796 0.01693 -0.02032
I3 0.00050 -0.00148 0.00169
I4 0.01023 0.00854 -0.02045
I5 0.00021 -0.00029 0.00033
I6 -0.00049 -0.00044 -0.00027
I7 0.00157 0.00038 -0.00023
I8 0.00069 -0.00048 0.00098
I9 -0.00338 -0.00512 -0.00076
I10 -0.00046 0.00095 0.00088
I11 0.00043 -0.00107 0.00248
I12 -0.00093 -0.00063 0.00056
Au1 -0.00368 0.00031 -0.00188
Au2 -0.00953 -0.00442 -0.00193

In1 moved by 0.01500 0.00000 0.00001
Li1 0.00443 -0.00293 0.00247
Li2 -0.00034 0.00064 0.00047
Ag1 0.00071 0.00005 -0.00122
Ag2 0.00478 0.00377 -0.00237
In1 -0.10496 -0.00025 -0.00011
In2 0.00229 0.00088 0.00305
I1 0.02403 0.01482 -0.03465
I2 0.00067 -0.00100 0.00118
I3 0.00064 -0.00144 0.00098
I4 0.02517 -0.03836 -0.00743
I5 0.02385 0.03664 0.00927
I6 -0.00003 -0.00030 -0.00153
I7 0.00165 0.00084 -0.00031
I8 -0.00072 0.00016 -0.00056
I9 0.02262 -0.01394 0.03340
I10 0.00004 0.00129 -0.00053
I11 -0.00021 -0.00018 -0.00009
I12 -0.00140 -0.00127 0.00002
Au1 -0.00339 0.00025 -0.00166
Au2 0.00015 0.00034 -0.00037

In1 moved by -0.01500 0.00000 -0.00001
Li1 -0.00543 0.00278 -0.00243
Li2 0.00008 0.00077 0.00074
Ag1 0.00141 0.00012 -0.00005
Ag2 -0.00433 -0.00193 0.00322
In1 0.10435 -0.00023 0.00159
In2 0.00065 0.00133 0.00162
I1 -0.02389 -0.01428 0.03451
I2 0.00109 -0.00027 0.00069
I3 0.00053 -0.00151 0.00063
I4 -0.02561 0.03727 0.00696
I5 -0.02317 -0.03671 -0.00921
I6 0.00013 -0.00041 -0.00140
I7 0.00157 0.00021 -0.00038
I8 0.00079 -0.00097 0.00025
I9 -0.02358 0.01360 -0.03480
I10 -0.00020 0.00026 0.00068
I11 0.00071 0.00093 -0.00033
I12 -0.00109 -0.00029 -0.00049
Au1 -0.00348 0.00029 -0.00137
Au2 -0.00054 -0.00097 -0.00042

In1 moved by 0.00567 0.01389 0.00000
Li1 0.00421 -0.00559 0.00553
Li2 -0.00021 0.00066 0.00071
Ag1 0.00098 0.00006 -0.00045
Ag2 -0.00198 -0.00159 0.00291
In1 -0.04162 -0.12325 0.00975
In2 0.00201 0.00010 0.00404
I1 0.02108 0.01839 -0.03258
I2 0.00149 -0.00047 0.00173
I3 0.00056 -0.00142 0.00071
I4 -0.02405 0.03798 0.00598
I5 0.04293 0.06846 0.01569
I6 -0.00002 -0.00024 -0.00158
I7 0.00164 0.00057 -0.00049
I8 -0.00055 0.00045 -0.00208
I9 -0.00222 0.00546 -0.00545
I10 -0.00007 0.00189 -0.00084
I11 0.00078 0.00009 -0.00172
I12 -0.00153 -0.00116 -0.00048
Au1 -0.00341 0.00024 -0.00147
Au2 -0.00002 -0.00062 0.00008

In1 moved by -0.00567 -0.01389 0.00000
Li1 -0.00519 0.00541 -0.00551
Li2 -0.00005 0.00075 0.00050
Ag1 0.00114 0.00011 -0.00082
Ag2 0.00243 0.00344 -0.00206
In1 0.03762 0.11957 -0.01060
In2 0.00093 0.00211 0.00063
I1 -0.02105 -0.01731 0.03213
I2 0.00028 -0.00080 0.00014
I3 0.00061 -0.00153 0.00089
I4 0.02410 -0.03842 -0.00637
I5 -0.03977 -0.06584 -0.01464
I6 0.00012 -0.00046 -0.00135
I7 0.00158 0.00049 -0.00020
I8 0.00062 -0.00126 0.00177
I9 0.00177 -0.00647 0.00561
I10 -0.00008 -0.00035 0.00099
I11 -0.00029 0.00064 0.00131
I12 -0.00096 -0.00039 0.00001
Au1 -0.00346 0.00029 -0.00155
Au2 -0.00037 0.00000 -0.00088

In1 moved by 0.00255 0.00083 0.01476
Li1 -0.00165 0.00370 0.00215
Li2 -0.00008 0.00118 0.00337
Ag1 0.00066 0.00036 0.00129
Ag2 0.00396 0.00521 0.00116
In1 -0.01683 0.00292 -0.12891
In2 0.00056 0.00228 0.00863
I1 -0.03148 -0.01922 0.04849
I2 0.00028 -0.00103 -0.00081
I3 0.00024 -0.00135 -0.00093
I4 -0.00990 0.00904 0.00727
I5 0.01878 0.02324 0.01092
I6 0.00121 -0.00046 -0.00413
I7 0.00190 0.00048 -0.00176
I8 -0.00018 -0.00080 -0.00275
I9 0.03693 -0.02425 0.06096
I10 0.00124 -0.00040 -0.00211
I11 -0.00051 -0.00002 -0.00144
I12 -0.00185 -0.00120 -0.00199
Au1 -0.00271 0.00002 -0.00051
Au2 -0.00057 0.00030 0.00109

In1 moved by -0.00255 -0.00083 -0.01476
Li1 0.00067 -0.00385 -0.00214
Li2 -0.00018 0.00023 -0.00216
Ag1 0.00146 -0.00019 -0.00256
Ag2 -0.00352 -0.00338 -0.00030
In1 0.02034 -0.00482 0.13210
In2 0.00237 -0.00006 -0.00396
I1 0.03046 0.01938 -0.04840
I2 0.00148 -0.00023 0.00268
I3 0.00092 -0.00160 0.00253
I4 0.00882 -0.00844 -0.00711
I5 -0.01829 -0.02425 -0.01153
I6 -0.00111 -0.00025 0.00121
I7 0.00132 0.00057 0.00107
I8 0.00025 -0.00001 0.00244
I9 -0.04000 0.02497 -0.06428
I10 -0.00138 0.00193 0.00226
I11 0.00101 0.00077 0.00103
I12 -0.00063 -0.00035 0.00153
Au1 -0.00416 0.00051 -0.00252
Au2 0.00018 -0.00093 -0.00190

In2 moved by 0.01500 0.00000 0.00001
Li1 0.00440 0.00278 -0.00252
Li2 0.00448 -0.00174 0.00305
Ag1 0.00073 0.00007 -0.00019
Ag2 -0.00009 0.00104 0.00049
In1 0.00064 -0.00007 -0.00030
In2 -0.10494 0.00196 0.00053
I1 -0.00056 -0.00009 -0.00012
I2 0.00099 -0.00113 0.00098
I3 0.00006 -0.00088 0.00050
I4 -0.00055 0.00061 -0.00025
I5 0.00031 -0.00112 0.00054
I6 0.02357 0.01330 -0.03485
I7 0.00155 0.00095 -0.00081
I8 0.02523 -0.01533 0.03452
I9 -0.00034 -0.00042 0.00010
I10 0.02452 -0.03725 -0.00949
I11 0.00027 0.00031 -0.00033
I12 0.02324 0.03753 0.00977
Au1 -0.00334 -0.00027 -0.00136
Au2 -0.00017 -0.00024 -0.00027

In2 moved by -0.01500 0.00000 -0.00001
Li1 -0.00539 -0.00297 0.00250
Li2 -0.00473 0.00316 -0.00180
Ag1 0.00139 0.00010 -0.00107
Ag2 0.00055 0.00081 0.00037
In1 -0.00100 -0.00057 0.00186
In2 0.10782 0.00022 0.00426
I1 0.00104 0.00109 -0.00118
I2 0.00077 -0.00014 0.00089
I3 0.00111 -0.00207 0.00109
I4 -0.00034 -0.00035 0.00015
I5 -0.00002 -0.00019 -0.00088
I6 -0.02376 -0.01443 0.03303
I7 0.00166 0.00010 0.00012
I8 -0.02556 0.01503 -0.03606
I9 -0.00037 -0.00032 -0.00040
I10 -0.02426 0.03750 0.00924
I11 0.00023 0.00044 -0.00009
I12 -0.02538 -0.03785 -0.00983
Au1 -0.00353 0.00080 -0.00166
Au2 -0.00022 -0.00039 -0.00052

In2 moved by 0.00567 0.01389 0.00000
Li1 -0.00148 -0.00350 0.00358
Li2 0.00448 -0.00444 0.00596
Ag1 0.00085 -0.00006 -0.00030
Ag2 0.00010 0.00098 0.00043
In1 -0.00008 -0.00114 0.00156
In2 -0.03987 -0.12604 0.00815
I1 0.00021 0.00090 -0.00215
I2 0.00095 -0.00098 0.00083
I3 0.00008 -0.00109 -0.00098
I4 -0.00031 0.00014 -0.00040
I5 0.00031 0.00011 -0.00051
I6 0.02010 0.01679 -0.03251
I7 0.00126 0.00132 -0.00062
I8 -0.00265 0.00659 -0.00590
I9 -0.00027 -0.00032 -0.00001
I10 -0.02330 0.04003 0.00770
I11 0.00029 0.00038 -0.00035
I12 0.04325 0.07117 0.01660
Au1 -0.00376 -0.00058 -0.00084
Au2 -0.00017 -0.00027 -0.00026

In2 moved by -0.00567 -0.01389 0.00000
Li1 0.00048 0.00334 -0.00359
Li2 -0.00472 0.00584 -0.00473
Ag1 0.00127 0.00023 -0.00096
Ag2 0.00036 0.00086 0.00043
In1 -0.00028 0.00051 0.00000
In2 0.03905 0.12511 -0.00584
I1 0.00026 0.00009 0.00085
I2 0.00082 -0.00029 0.00104
I3 0.00109 -0.00186 0.00257
I4 -0.00059 0.00012 0.00030
I5 -0.00001 -0.00142 0.00017
I6 -0.02040 -0.01739 0.03038
I7 0.00196 -0.00027 -0.00007
I8 0.00298 -0.00767 0.00602
I9 -0.00043 -0.00043 -0.00029
I10 0.02413 -0.03923 -0.00788
I11 0.00021 0.00037 -0.00007
I12 -0.04284 -0.06867 -0.01561
Au1 -0.00311 0.00111 -0.00219
Au2 -0.00022 -0.00036 -0.00054

In2 moved by 0.00255 0.00083 0.01476
Li1 0.00230 0.00468 0.00136
Li2 -0.00120 0.00458 0.00285
Ag1 0.00141 0.00041 0.00156
Ag2 0.00007 0.00119 0.00321
In1 0.00064 0.00120 0.00675
In2 -0.01645 0.00127 -0.12668
I1 0.00036 -0.00021 -0.00317
I2 0.00057 -0.00055 -0.00034
I3 0.00096 -0.00189 -0.00081
I4 0.00036 -0.00033 -0.00204
I5 -0.00111 -0.00204 -0.00218
I6 -0.03119 -0.02023 0.04840
I7 0.00181 -0.00014 -0.00231
I8 0.03827 -0.02410 0.05733
I9 -0.00147 -0.00049 -0.00276
I10 -0.01064 0.01169 0.00841
I11 0.00055 0.00051 -0.00172
I12 0.01836 0.02452 0.01165
Au1 -0.00273 0.00051 -0.00023
Au2 -0.00087 -0.00057 0.00069

In2 moved by -0.00255 -0.00083 -0.01476
Li1 -0.00330 -0.00486 -0.00136
Li2 0.00096 -0.00315 -0.00163
Ag1 0.00071 -0.00024 -0.00282
Ag2 0.00038 0.00065 -0.00235
In1 -0.00101 -0.00184 -0.00520
In2 0.02318 -0.00029 0.13251
I1 0.00012 0.00121 0.00187
I2 0.00120 -0.00072 0.00221
I3 0.00021 -0.00106 0.00241
I4 -0.00125 0.00059 0.00194
I5 0.00141 0.00074 0.00185
I6 0.02977 0.01867 -0.04984
I7 0.00140 0.00119 0.00161
I8 -0.04054 0.02475 -0.06031
I9 0.00076 -0.00025 0.00246
I10 0.01034 -0.00986 -0.00796
I11 -0.00005 0.00023 0.00131
I12 -0.02064 -0.02575 -0.01241
Au1 -0.00414 0.00003 -0.00279
Au2 0.00048 -0.00006 -0.00149

I1 moved by 0.01500 0.00000 0.00001
Li1 0.00366 -0.00693 -0.00295
Li2 0.00001 0.00081 0.00127
Ag1 0.00107 0.00012 -0.00008
Ag2 -0.00009 0.00070 0.00102
In1 0.02395 0.01286 -0.03617
In2 0.00067 0.00140 0.00258
I1 -0.04607 -0.00711 0.04073
I2 0.00088 -0.00064 0.00070
I3 0.00051 -0.00145 0.00040
I4 0.00651 -0.00039 -0.00298
I5 0.00543 0.00155 -0.00039
I6 0.00049 -0.00041 -0.00198
I7 0.00167 0.00049 -0.00073
I8 0.00237 -0.00041 0.00003
I9 0.00015 -0.00046 0.00057
I10 0.00283 0.00025 0.00108
I11 0.00079 0.00021 -0.00071
I12 -0.00124 -0.00034 -0.00099
Au1 -0.00329 0.00020 -0.00127
Au2 -0.00031 -0.00045 -0.00015

I1 moved by -0.01500 0.00000 -0.00001
Li1 -0.00476 0.00705 0.00306
Li2 -0.00026 0.00060 -0.00006
Ag1 0.00105 0.00005 -0.00119
Ag2 0.00053 0.00113 -0.00016
In1 -0.02397 -0.01302 0.03646
In2 0.00227 0.00081 0.00210
I1 0.04628 0.00738 -0.04082
I2 0.00089 -0.00063 0.00117
I3 0.00066 -0.00150 0.00121
I4 -0.00739 0.00056 0.00271
I5 -0.00511 -0.00276 0.00002
I6 -0.00040 -0.00029 -0.00095
I7 0.00154 0.00057 0.00004
I8 -0.00231 -0.00048 -0.00030
I9 -0.00085 -0.00029 -0.00084
I10 -0.00297 0.00134 -0.00085
I11 -0.00029 0.00054 0.00028
I12 -0.00125 -0.00121 0.00051
Au1 -0.00358 0.00033 -0.00176
Au2 -0.00008 -0.00018 -0.00065

I1 moved by 0.00567 0.01389 0.00000
Li1 -0.00735 0.01182 0.00079
Li2 -0.00006 0.00077 0.00086
Ag1 0.00105 0.00009 -0.00046
Ag2 0.00053 0.00125 0.00014
In1 0.02262 0.01687 -0.03465
In2 0.00062 0.00186 0.00182
I1 -0.02406 -0.03823 0.03441
I2 0.00084 -0.00067 0.00080
I3 0.00056 -0.00147 0.00066
I4 0.00030 0.00120 0.00269
I5 0.00459 0.00421 -0.00156
I6 0.00029 -0.00046 -0.00166
I7 0.00164 0.00054 -0.00053
I8 0.00127 0.00243 -0.00025
I9 0.00002 -0.00072 -0.00159
I10 0.00172 0.00058 0.00130
I11 0.00027 0.00040 -0.00016
I12 -0.00122 -0.00043 -0.00085
Au1 -0.00337 0.00024 -0.00142
Au2 -0.00026 -0.00028 -0.00035

I1 moved by -0.00567 -0.01389 0.00000
Li1 0.00608 -0.01178 -0.00071
Li2 -0.00020 0.00064 0.00034
Ag1 0.00106 0.00008 -0.00081
Ag2 -0.00008 0.00059 0.00071
In1 -0.02249 -0.01761 0.03522
In2 0.00232 0.00038 0.00285
I1 0.02433 0.03910 -0.03481
I2 0.00093 -0.00060 0.00107
I3 0.00061 -0.00148 0.00094
I4 -0.00126 -0.00094 -0.00281
I5 -0.00422 -0.00550 0.00117
I6 -0.00020 -0.00025 -0.00127
I7 0.00158 0.00051 -0.00015
I8 -0.00126 -0.00323 0.00000
I9 -0.00073 -0.00003 0.00129
I10 -0.00183 0.00095 -0.00113
I11 0.00023 0.00036 -0.00025
I12 -0.00126 -0.00114 0.00040
Au1 -0.00350 0.00029 -0.00160
Au2 -0.00013 -0.00034 -0.00045

I1 moved by 0.00255 0.00083 0.01476
Li1 -0.00091 0.00022 0.00227
Li2 -0.00008 0.00044 -0.00041
Ag1 0.00113 0.00006 -0.00149
Ag2 -0.00022 0.00053 -0.00042
In1 -0.02860 -0.01743 0.04812
In2 0.00183 -0.00063 -0.00018
I1 0.03136 0.01710 -0.06242
I2 0.00096 -0.00056 0.00133
I3 0.00073 -0.00154 0.00143
I4 -0.00096 0.00205 0.00434
I5 -0.00075 -0.00115 -0.00051
I6 -0.00049 -0.00013 -0.00035
I7 0.00150 0.00053 0.00033
I8 -0.00008 -0.00051 0.00136
I9 -0.00121 -0.00215 0.00432
I10 0.00056 0.00327 0.00304
I11 0.00001 0.00053 0.00044
I12 -0.00101 -0.00074 0.00157
Au1 -0.00373 0.00038 -0.00191
Au2 -0.00004 -0.00027 -0.00086

I1 moved by -0.00255 -0.00083 -0.01476
Li1 -0.00005 -0.00045 -0.00225
Li2 -0.00018 0.00097 0.00162
Ag1 0.00099 0.00011 0.00023
Ag2 0.00068 0.00132 0.00127
In1 0.02976 0.01763 -0.04795
In2 0.00111 0.00281 0.00483
I1 -0.03245 -0.01688 0.06257
I2 0.00081 -0.00071 0.00055
I3 0.00045 -0.00141 0.00018
I4 0.00004 -0.00186 -0.00452
I5 0.00104 -0.00017 0.00018
I6 0.00058 -0.00057 -0.00258
I7 0.00171 0.00052 -0.00102
I8 0.00014 -0.00030 -0.00167
I9 0.00051 0.00146 -0.00474
I10 -0.00066 -0.00167 -0.00282
I11 0.00048 0.00022 -0.00086
I12 -0.00148 -0.00083 -0.00198
Au1 -0.00315 0.00015 -0.00111
Au2 -0.00034 -0.00035 0.00006

I2 moved by 0.01500 0.00000 0.00001
Li1 -0.00051 -0.00006 -0.00012
Li2 0.00005 0.00080 0.00046
Ag1 0.00738 -0.00741 -0.00101
Ag2 -0.00033 -0.00294 0.00952
In1 -0.00040 0.00043 0.00017
In2 0.00158 0.00113 0.00200
I1 0.00024 0.00045 -0.00058
I2 -0.06756 -0.03493 0.01885
I3 0.00575 -0.00299 -0.00429
I4 0.00011 0.00003 -0.00106
I5 0.00058 -0.00042 0.00009
I6 0.00001 -0.00034 -0.00119
I7 0.00732 0.00074 -0.00033
I8 0.00009 -0.00041 -0.00002
I9 0.00382 0.00007 0.00224
I10 -0.00014 0.00083 0.00014
I11 0.00509 0.00247 -0.00150
I12 -0.00112 -0.00082 -0.00013
Au1 -0.00445 0.00259 0.00047
Au2 0.04248 0.04079 -0.02372

I2 moved by -0.01500 0.00000 -0.00001
Li1 -0.00049 -0.00011 0.00013
Li2 -0.00030 0.00061 0.00075
Ag1 -0.00511 0.00715 -0.00031
Ag2 0.00062 0.00471 -0.00853
In1 0.00003 -0.00105 0.00139
In2 0.00136 0.00108 0.00267
I1 0.00024 0.00054 -0.00074
I2 0.07048 0.03646 -0.01816
I3 -0.00457 0.00001 0.00576
I4 -0.00100 0.00023 0.00095
I5 -0.00029 -0.00088 -0.00043
I6 0.00009 -0.00037 -0.00174
I7 -0.00410 0.00049 -0.00043
I8 -0.00002 -0.00039 -0.00029
I9 -0.00451 -0.00080 -0.00248
I10 -0.00001 0.00071 0.00001
I11 -0.00464 -0.00192 0.00119
I12 -0.00137 -0.00073 -0.00034
Au1 -0.00239 -0.00206 -0.00350
Au2 -0.04403 -0.04368 0.02407

I2 moved by 0.00567 0.01389 0.00000
Li1 -0.00045 -0.00007 -0.00005
Li2 -0.00011 0.00067 0.00049
Ag1 -0.00540 0.00856 0.00126
Ag2 -0.00583 0.00456 -0.01151
In1 -0.00061 0.00027 0.00022
In2 0.00105 0.00095 0.00238
I1 0.00023 0.00045 -0.00055
I2 -0.05639 -0.10044 0.04465
I3 0.00007 -0.00148 0.00383
I4 -0.00046 0.00022 -0.00124
I5 0.00042 -0.00046 -0.00004
I6 0.00047 -0.00009 -0.00164
I7 0.00348 0.00734 -0.00082
I8 0.00004 -0.00034 -0.00025
I9 0.00150 -0.00033 0.00096
I10 -0.00005 0.00073 0.00012
I11 0.00305 0.01046 -0.00336
I12 -0.00117 -0.00067 -0.00009
Au1 -0.00076 0.00295 0.00177
Au2 0.06092 0.06671 -0.03612

I2 moved by -0.00567 -0.01389 0.00000
Li1 -0.00054 -0.00010 0.00006
Li2 -0.00014 0.00073 0.00073
Ag1 0.00773 -0.00857 -0.00259
Ag2 0.00636 -0.00260 0.01240
In1 0.00024 -0.00090 0.00135
In2 0.00188 0.00125 0.00230
I1 0.00025 0.00054 -0.00076
I2 0.06203 0.10335 -0.04541
I3 0.00107 -0.00144 -0.00222
I4 -0.00044 0.00003 0.00114
I5 -0.00012 -0.00085 -0.00030
I6 -0.00036 -0.00061 -0.00130
I7 -0.00012 -0.00623 0.00006
I8 0.00002 -0.00046 -0.00006
I9 -0.00222 -0.00044 -0.00127
I10 -0.00010 0.00081 0.00004
I11 -0.00279 -0.00981 0.00319
I12 -0.00131 -0.00088 -0.00038
Au1 -0.00615 -0.00249 -0.00486
Au2 -0.06528 -0.07134 0.03787

I2 moved by 0.00255 0.00083 0.01476
Li1 -0.00050 -0.00013 -0.00067
Li2 -0.00027 0.00037 0.00023
Ag1 0.00230 -0.00058 -0.00252
Ag2 0.00890 -0.01020 0.02135
In1 0.00000 0.00058 -0.00117
In2 0.00150 0.00097 0.00101
I1 0.00001 0.00044 -0.00021
I2 0.00503 0.02867 -0.04370
I3 -0.00150 -0.00010 0.00518
I4 -0.00020 -0.00093 0.00192
I5 0.00081 -0.00024 0.00056
I6 -0.00033 -0.00057 0.00027
I7 0.00251 0.00008 0.00022
I8 0.00042 -0.00049 0.00063
I9 0.00416 0.00138 0.00612
I10 -0.00029 0.00085 0.00044
I11 -0.00119 -0.00240 0.00108
I12 -0.00112 -0.00060 0.00014
Au1 -0.00274 0.00132 -0.00064
Au2 -0.01748 -0.01843 0.00973

I2 moved by -0.00255 -0.00083 -0.01476
Li1 -0.00049 -0.00003 0.00068
Li2 0.00002 0.00104 0.00098
Ag1 -0.00024 0.00081 0.00127
Ag2 -0.00791 0.01118 -0.01935
In1 -0.00037 -0.00120 0.00274
In2 0.00143 0.00124 0.00366
I1 0.00048 0.00055 -0.00111
I2 -0.00398 -0.02936 0.04471
I3 0.00268 -0.00288 -0.00361
I4 -0.00070 0.00115 -0.00196
I5 -0.00051 -0.00107 -0.00090
I6 0.00044 -0.00012 -0.00327
I7 0.00070 0.00101 -0.00089
I8 -0.00035 -0.00031 -0.00094
I9 -0.00474 -0.00206 -0.00630
I10 0.00014 0.00069 -0.00029
I11 0.00170 0.00317 -0.00149
I12 -0.00136 -0.00095 -0.00062
Au1 -0.00412 -0.00079 -0.00236
Au2 0.01717 0.01791 -0.01097

I3 moved by 0.01500 0.00000 0.00001
Li1 -0.00046 -0.00013 -0.00017
Li2 0.00406 0.00720 0.00238
Ag1 -0.00050 0.00287 -0.00613
Ag2 0.00036 0.00073 0.00050
In1 -0.00013 -0.00037 0.00043
In2 0.00095 0.00078 0.00282
I1 0.00017 0.00050 -0.00050
I2 0.00604 -0.00326 -0.00189
I3 -0.07115 0.03798 -0.02913
I4 -0.00051 0.00018 0.00009
I5 0.00022 -0.00064 0.00000
I6 0.00347 -0.00140 -0.00185
I7 0.00811 -0.00235 0.00306
I8 0.00041 -0.00029 0.00007
I9 -0.00023 -0.00034 -0.00001
I10 -0.00013 0.00067 0.00031
I11 0.00069 -0.00017 0.00083
I12 0.00234 0.00039 -0.00093
Au1 0.04655 -0.04215 0.02806
Au2 -0.00028 -0.00022 0.00204

I3 moved by -0.01500 0.00000 -0.00001
Li1 -0.00053 -0.00004 0.00018
Li2 -0.00436 -0.00601 -0.00123
Ag1 0.00274 -0.00273 0.00487
Ag2 0.00009 0.00112 0.00036
In1 -0.00024 -0.00027 0.00114
In2 0.00199 0.00144 0.00184
I1 0.00031 0.00049 -0.00081
I2 -0.00427 0.00203 0.00384
I3 0.07066 -0.03838 0.02902
I4 -0.00039 0.00008 -0.00019
I5 0.00008 -0.00067 -0.00034
I6 -0.00341 0.00082 -0.00115
I7 -0.00479 0.00319 -0.00367
I8 -0.00034 -0.00051 -0.00038
I9 -0.00048 -0.00040 -0.00029
I10 -0.00002 0.00086 -0.00014
I11 -0.00019 0.00092 -0.00126
I12 -0.00482 -0.00200 0.00038
Au1 -0.05189 0.04047 -0.02933
Au2 -0.00012 -0.00041 -0.00284

I3 moved by 0.00567 0.01389 0.00000
Li1 -0.00058 -0.00010 0.00004
Li2 0.00883 0.01650 0.00363
Ag1 0.00418 0.00318 -0.01251
Ag2 0.00015 0.00103 0.00048
In1 -0.00013 -0.00030 0.00077
In2 0.00181 0.00112 0.00204
I1 0.00024 0.00050 -0.00066
I2 0.00146 -0.00110 0.00135
I3 0.00920 -0.05930 0.02827
I4 -0.00045 0.00014 -0.00005
I5 0.00015 -0.00063 -0.00021
I6 0.00051 0.00313 -0.00222
I7 0.00121 0.00619 -0.00239
I8 0.00016 -0.00037 -0.00004
I9 -0.00035 -0.00036 -0.00007
I10 -0.00005 0.00117 -0.00083
I11 0.00064 0.00019 -0.00045
I12 0.00025 0.00038 0.00118
Au1 -0.02634 0.02926 -0.01789
Au2 -0.00089 -0.00062 -0.00044

I3 moved by -0.00567 -0.01389 0.00000
Li1 -0.00041 -0.00007 -0.00003
Li2 -0.00970 -0.01615 -0.00268
Ag1 -0.00209 -0.00295 0.01146
Ag2 0.00031 0.00081 0.00038
In1 -0.00024 -0.00034 0.00081
In2 0.00111 0.00105 0.00266
I1 0.00025 0.00049 -0.00066
I2 0.00034 -0.00020 0.00050
I3 -0.00782 0.05714 -0.02682
I4 -0.00044 0.00012 -0.00006
I5 0.00015 -0.00068 -0.00013
I6 -0.00038 -0.00379 -0.00079
I7 0.00199 -0.00510 0.00177
I8 -0.00009 -0.00043 -0.00027
I9 -0.00036 -0.00038 -0.00023
I10 -0.00009 0.00039 0.00097
I11 -0.00013 0.00056 0.00003
I12 -0.00274 -0.00189 -0.00164
Au1 0.01983 -0.02858 0.01510
Au2 0.00049 -0.00001 -0.00038

I3 moved by 0.00255 0.00083 0.01476
Li1 -0.00052 -0.00034 -0.00074
Li2 0.00134 0.00354 0.00322
Ag1 -0.00570 -0.00740 0.02203
Ag2 0.00040 0.00051 -0.00044
In1 0.00000 -0.00049 -0.00101
In2 0.00112 -0.00070 0.00093
I1 -0.00017 0.00051 0.00006
I2 -0.00331 0.00423 0.00552
I3 -0.03829 0.04251 -0.06531
I4 -0.00080 0.00029 0.00076
I5 0.00044 -0.00053 0.00049
I6 0.00103 -0.00129 -0.00046
I7 0.00249 -0.00398 -0.00040
I8 0.00070 -0.00016 0.00071
I9 -0.00020 -0.00033 0.00059
I10 -0.00030 0.00012 0.00301
I11 -0.00087 0.00000 0.00094
I12 0.00006 0.00204 0.00193
Au1 0.04109 -0.03934 0.02532
Au2 0.00148 0.00080 0.00283

I3 moved by -0.00255 -0.00083 -0.01476
Li1 -0.00047 0.00017 0.00076
Li2 -0.00160 -0.00216 -0.00200
Ag1 0.00735 0.00709 -0.02218
Ag2 0.00004 0.00133 0.00131
In1 -0.00037 -0.00014 0.00259
In2 0.00181 0.00293 0.00374
I1 0.00065 0.00048 -0.00137
I2 0.00499 -0.00541 -0.00360
I3 0.03871 -0.04365 0.06554
I4 -0.00010 -0.00003 -0.00086
I5 -0.00015 -0.00078 -0.00084
I6 -0.00098 0.00062 -0.00247
I7 0.00078 0.00496 -0.00030
I8 -0.00064 -0.00065 -0.00102
I9 -0.00050 -0.00042 -0.00090
I10 0.00016 0.00146 -0.00297
I11 0.00135 0.00073 -0.00132
I12 -0.00258 -0.00365 -0.00245
Au1 -0.04664 0.03852 -0.02808
Au2 -0.00183 -0.00142 -0.00359

I4 moved by 0.01500 0.00000 0.00001
Li1 -0.00086 0.00072 -0.00017
Li2 -0.00009 0.00080 0.00101
Ag1 0.00115 0.00025 -0.00008
Ag2 0.00220 0.00452 -0.01154
In1 0.02499 -0.03600 -0.01088
In2 0.00136 0.00130 0.00315
I1 0.00717 -0.00146 -0.00216
I2 0.00144 -0.00088 0.00112
I3 0.00053 -0.00146 0.00046
I4 -0.05094 0.03586 0.02207
I5 0.00303 -0.00012 0.00058
I6 0.00024 -0.00038 -0.00189
I7 0.00177 0.00049 -0.00048
I8 -0.00007 -0.00035 -0.00056
I9 0.00658 -0.00099 0.00217
I10 0.00026 0.00051 -0.00017
I11 0.00651 -0.00134 -0.00109
I12 -0.00135 -0.00079 -0.00055
Au1 -0.00332 0.00025 -0.00132
Au2 -0.00060 -0.00095 0.00033

I4 moved by -0.01500 0.00000 -0.00001
Li1 -0.00013 -0.00090 0.00018
Li2 -0.00016 0.00061 0.00020
Ag1 0.00097 -0.00008 -0.00119
Ag2 -0.00173 -0.00256 0.01198
In1 -0.02580 0.03677 0.01284
In2 0.00158 0.00090 0.00151
I1 -0.00672 0.00253 0.00103
I2 0.00033 -0.00040 0.00077
I3 0.00065 -0.00149 0.00114
I4 0.05045 -0.03709 -0.02221
I5 -0.00273 -0.00129 -0.00089
I6 -0.00014 -0.00033 -0.00104
I7 0.00144 0.00056 -0.00020
I8 0.00015 -0.00045 0.00025
I9 -0.00729 0.00036 -0.00252
I10 -0.00042 0.00104 0.00033
I11 -0.00599 0.00200 0.00056
I12 -0.00114 -0.00077 0.00008
Au1 -0.00355 0.00028 -0.00170
Au2 0.00023 0.00031 -0.00112

I4 moved by 0.00567 0.01389 0.00000
Li1 -0.00088 0.00018 -0.00062
Li2 -0.00015 0.00070 0.00054
Ag1 0.00100 0.00031 -0.00079
Ag2 0.00616 0.00529 -0.01337
In1 -0.02610 0.03878 0.00779
In2 0.00186 0.00102 0.00213
I1 0.00245 0.00098 0.00059
I2 0.00100 -0.00059 0.00003
I3 0.00061 -0.00148 0.00081
I4 0.01462 -0.05831 0.00384
I5 0.00099 0.00741 0.00200
I6 0.00005 -0.00029 -0.00157
I7 0.00173 0.00060 -0.00020
I8 -0.00037 -0.00020 -0.00037
I9 0.00149 0.00440 -0.00068
I10 -0.00017 0.00081 0.00027
I11 0.00123 0.00128 0.00193
I12 -0.00127 -0.00079 -0.00018
Au1 -0.00343 0.00029 -0.00158
Au2 -0.00082 -0.00039 -0.00058

I4 moved by -0.00567 -0.01389 0.00000
Li1 -0.00012 -0.00033 0.00062
Li2 -0.00011 0.00070 0.00066
Ag1 0.00112 -0.00015 -0.00048
Ag2 -0.00560 -0.00354 0.01388
In1 0.02470 -0.03869 -0.00590
In2 0.00106 0.00120 0.00251
I1 -0.00192 -0.00001 -0.00188
I2 0.00076 -0.00067 0.00184
I3 0.00056 -0.00147 0.00079
I4 -0.01456 0.05787 -0.00392
I5 -0.00073 -0.00868 -0.00228
I6 0.00005 -0.00042 -0.00135
I7 0.00148 0.00045 -0.00048
I8 0.00046 -0.00061 0.00008
I9 -0.00216 -0.00514 0.00033
I10 0.00002 0.00072 -0.00011
I11 -0.00080 -0.00049 -0.00237
I12 -0.00121 -0.00076 -0.00029
Au1 -0.00344 0.00024 -0.00145
Au2 0.00045 -0.00024 -0.00021

I4 moved by 0.00255 0.00083 0.01476
Li1 -0.00016 -0.00102 -0.00022
Li2 -0.00016 0.00051 -0.00021
Ag1 0.00113 -0.00026 -0.00125
Ag2 -0.00879 -0.00645 0.02047
In1 -0.00495 0.00595 0.00725
In2 0.00128 0.00084 0.00050
I1 -0.00139 0.00432 0.00391
I2 -0.00001 -0.00150 0.00303
I3 0.00072 -0.00152 0.00154
I4 0.01431 -0.00284 -0.04111
I5 -0.00031 0.00165 -0.00072
I6 -0.00034 -0.00041 -0.00038
I7 0.00151 0.00073 0.00008
I8 0.00080 -0.00088 0.00203
I9 -0.00085 -0.00361 0.00020
I10 -0.00038 0.00108 0.00060
I11 0.00073 0.00382 0.00389
I12 -0.00097 -0.00062 0.00030
Au1 -0.00371 0.00037 -0.00181
Au2 0.00152 -0.00015 0.00189

I4 moved by -0.00255 -0.00083 -0.01476
Li1 -0.00084 0.00085 0.00023
Li2 -0.00009 0.00090 0.00142
Ag1 0.00099 0.00043 -0.00003
Ag2 0.01001 0.00873 -0.02067
In1 0.00475 -0.00685 -0.00583
In2 0.00165 0.00137 0.00416
I1 0.00190 -0.00328 -0.00514
I2 0.00179 0.00028 -0.00124
I3 0.00045 -0.00142 0.00006
I4 -0.01609 0.00292 0.04231
I5 0.00062 -0.00294 0.00036
I6 0.00043 -0.00030 -0.00254
I7 0.00171 0.00032 -0.00077
I8 -0.00072 0.00005 -0.00226
I9 0.00013 0.00287 -0.00051
I10 0.00023 0.00046 -0.00044
I11 -0.00030 -0.00314 -0.00438
I12 -0.00151 -0.00093 -0.00077
Au1 -0.00316 0.00017 -0.00122
Au2 -0.00195 -0.00048 -0.00276

I5 moved by 0.01500 0.00000 0.00001
Li1 0.00405 -0.00261 0.00722
Li2 -0.00012 0.00064 0.00019
Ag1 0.00114 0.00000 -0.00089
Ag2 -0.00035 0.00042 0.00049
In1 0.02313 0.03407 0.01339
In2 0.00163 0.00121 0.00102
I1 0.00550 0.00305 -0.00259
I2 0.00132 -0.00052 0.00152
I3 0.00066 -0.00150 0.00109
I4 0.00243 -0.00006 -0.00102
I5 -0.04421 -0.03616 -0.02033
I6 -0.00013 -0.00035 -0.00104
I7 0.00156 0.00052 -0.00013
I8 0.00283 -0.00100 0.00005
I9 0.00545 0.00179 0.00256
I10 -0.00035 0.00073 0.00054
I11 0.00015 0.00038 0.00000
I12 -0.00092 -0.00056 0.00013
Au1 -0.00355 0.00031 -0.00166
Au2 -0.00024 -0.00038 -0.00053

I5 moved by -0.01500 0.00000 -0.00001
Li1 -0.00494 0.00234 -0.00692
Li2 -0.00014 0.00076 0.00102
Ag1 0.00097 0.00017 -0.00037
Ag2 0.00081 0.00143 0.00036
In1 -0.02388 -0.03602 -0.01223
In2 0.00130 0.00101 0.00365
I1 -0.00504 -0.00216 0.00134
I2 0.00045 -0.00075 0.00035
I3 0.00052 -0.00145 0.00051
I4 -0.00333 0.00043 0.00089
I5 0.04482 0.03626 0.02013
I6 0.00023 -0.00036 -0.00189
I7 0.00165 0.00053 -0.00055
I8 -0.00276 0.00022 -0.00027
I9 -0.00619 -0.00259 -0.00299
I10 0.00021 0.00081 -0.00040
I11 0.00034 0.00037 -0.00041
I12 -0.00156 -0.00100 -0.00060
Au1 -0.00332 0.00022 -0.00137
Au2 -0.00014 -0.00025 -0.00027

I5 moved by 0.00567 0.01389 0.00000
Li1 -0.00331 0.00428 -0.00433
Li2 -0.00012 0.00069 0.00023
Ag1 0.00128 -0.00012 -0.00078
Ag2 0.00024 0.00056 0.00008
In1 0.04125 0.06428 0.01840
In2 0.00109 0.00210 0.00055
I1 0.00417 0.00552 -0.00239
I2 0.00126 -0.00049 0.00151
I3 0.00062 -0.00147 0.00102
I4 0.00123 0.00784 0.00117
I5 -0.04877 -0.08475 -0.01524
I6 -0.00005 -0.00045 -0.00109
I7 0.00156 0.00050 -0.00020
I8 0.00175 -0.00061 0.00225
I9 0.00236 0.00151 0.00208
I10 -0.00014 0.00033 -0.00006
I11 0.00033 0.00101 -0.00099
I12 -0.00085 -0.00055 0.00025
Au1 -0.00352 0.00029 -0.00163
Au2 -0.00040 -0.00048 -0.00084

I5 moved by -0.00567 -0.01389 0.00000
Li1 0.00232 -0.00438 0.00430
Li2 -0.00013 0.00072 0.00098
Ag1 0.00083 0.00029 -0.00048
Ag2 0.00020 0.00128 0.00078
In1 -0.04447 -0.06878 -0.01826
In2 0.00183 0.00013 0.00412
I1 -0.00381 -0.00452 0.00117
I2 0.00051 -0.00079 0.00037
I3 0.00055 -0.00148 0.00058
I4 -0.00203 -0.00763 -0.00136
I5 0.05198 0.08730 0.01638
I6 0.00015 -0.00026 -0.00184
I7 0.00165 0.00055 -0.00049
I8 -0.00165 -0.00020 -0.00254
I9 -0.00313 -0.00226 -0.00241
I10 -0.00001 0.00121 0.00020
I11 0.00016 -0.00026 0.00057
I12 -0.00163 -0.00100 -0.00072
Au1 -0.00335 0.00024 -0.00139
Au2 0.00001 -0.00015 0.00004

I5 moved by 0.00255 0.00083 0.01476
Li1 0.00810 -0.00591 0.01328
Li2 -0.00011 0.00053 -0.00030
Ag1 0.00096 0.00008 -0.00144
Ag2 -0.00057 -0.00001 0.00008
In1 0.01481 0.02101 0.01282
In2 0.00217 0.00052 -0.00007
I1 0.00106 -0.00017 -0.00130
I2 0.00123 -0.00057 0.00174
I3 0.00076 -0.00159 0.00150
I4 0.00079 0.00253 -0.00089
I5 -0.02946 -0.01945 -0.03648
I6 -0.00033 -0.00029 -0.00066
I7 0.00152 0.00059 0.00011
I8 -0.00017 0.00029 0.00264
I9 0.00429 0.00356 0.00483
I10 -0.00058 0.00037 0.00273
I11 0.00001 -0.00106 0.00318
I12 -0.00096 -0.00046 0.00035
Au1 -0.00370 0.00037 -0.00186
Au2 0.00017 -0.00036 -0.00027

I5 moved by -0.00255 -0.00083 -0.01476
Li1 -0.00852 0.00540 -0.01261
Li2 -0.00014 0.00087 0.00151
Ag1 0.00116 0.00010 0.00018
Ag2 0.00103 0.00187 0.00077
In1 -0.01542 -0.02206 -0.01105
In2 0.00077 0.00168 0.00473
I1 -0.00056 0.00120 -0.00003
I2 0.00054 -0.00070 0.00013
I3 0.00041 -0.00136 0.00010
I4 -0.00170 -0.00227 0.00080
I5 0.02948 0.01884 0.03542
I6 0.00043 -0.00042 -0.00227
I7 0.00170 0.00046 -0.00080
I8 0.00024 -0.00108 -0.00291
I9 -0.00508 -0.00436 -0.00522
I10 0.00043 0.00115 -0.00251
I11 0.00051 0.00187 -0.00373
I12 -0.00153 -0.00109 -0.00083
Au1 -0.00318 0.00016 -0.00116
Au2 -0.00057 -0.00027 -0.00054

I6 moved by 0.01500 0.00000 0.00001
Li1 -0.00076 -0.00057 0.00083
Li2 0.00373 -0.00562 -0.00180
Ag1 0.00126 0.00010 -0.00038
Ag2 0.00032 0.00082 0.00097
In1 -0.00026 -0.00036 0.00198
In2 0.02529 0.01351 -0.03400
I1 0.00069 0.00058 -0.00128
I2 0.00085 -0.00017 0.00053
I3 0.00404 -0.00246 0.00131
I4 -0.00026 0.00005 -0.00047
I5 -0.00003 -0.00069 -0.00052
I6 -0.04499 -0.00677 0.04061
I7 0.00399 -0.00036 -0.00124
I8 0.00039 -0.00060 0.00066
I9 -0.00055 -0.00035 -0.00064
I10 0.00614 0.00022 -0.00340
I11 0.00039 0.00043 -0.00031
I12 0.00399 0.00181 -0.00077
Au1 -0.00382 0.00087 -0.00178
Au2 -0.00039 -0.00046 -0.00031

I6 moved by -0.01500 0.00000 -0.00001
Li1 -0.00024 0.00039 -0.00083
Li2 -0.00410 0.00730 0.00312
Ag1 0.00086 0.00006 -0.00088
Ag2 0.00013 0.00103 -0.00011
In1 -0.00010 -0.00028 -0.00041
In2 -0.02205 -0.01086 0.03745
I1 -0.00020 0.00041 -0.00003
I2 0.00092 -0.00110 0.00134
I3 -0.00285 -0.00061 0.00034
I4 -0.00064 0.00021 0.00037
I5 0.00033 -0.00062 0.00018
I6 0.04487 0.00541 -0.04239
I7 -0.00079 0.00143 0.00060
I8 -0.00031 -0.00021 -0.00095
I9 -0.00016 -0.00039 0.00034
I10 -0.00627 0.00124 0.00342
I11 0.00011 0.00032 -0.00011
I12 -0.00646 -0.00325 0.00026
Au1 -0.00306 -0.00034 -0.00123
Au2 0.00001 -0.00017 -0.00049

I6 moved by 0.00567 0.01389 0.00000
Li1 -0.00026 0.00032 -0.00021
Li2 -0.00675 0.01145 0.00139
Ag1 0.00139 0.00016 -0.00069
Ag2 0.00028 0.00083 0.00070
In1 -0.00016 -0.00025 0.00111
In2 0.02350 0.01749 -0.03286
I1 0.00035 0.00044 -0.00067
I2 0.00089 -0.00021 0.00056
I3 0.00083 0.00205 0.00006
I4 -0.00040 0.00017 -0.00026
I5 0.00008 -0.00076 -0.00024
I6 -0.02270 -0.03753 0.03447
I7 0.00279 0.00019 -0.00050
I8 0.00022 -0.00084 -0.00154
I9 -0.00045 -0.00036 -0.00035
I10 0.00007 0.00178 0.00228
I11 0.00029 0.00041 -0.00023
I12 0.00346 0.00425 -0.00179
Au1 -0.00310 0.00082 -0.00077
Au2 -0.00035 -0.00045 -0.00048

I6 moved by -0.00567 -0.01389 0.00000
Li1 -0.00073 -0.00049 0.00021
Li2 0.00623 -0.00987 -0.00011
Ag1 0.00073 0.00002 -0.00057
Ag2 0.00017 0.00102 0.00014
In1 -0.00021 -0.00039 0.00044
In2 -0.02012 -0.01541 0.03657
I1 0.00013 0.00055 -0.00064
I2 0.00089 -0.00107 0.00133
I3 0.00027 -0.00500 0.00158
I4 -0.00050 0.00009 0.00017
I5 0.00021 -0.00055 -0.00010
I6 0.02260 0.03671 -0.03654
I7 0.00046 0.00085 -0.00019
I8 -0.00016 0.00003 0.00123
I9 -0.00025 -0.00038 0.00006
I10 -0.00027 -0.00024 -0.00213
I11 0.00021 0.00033 -0.00019
I12 -0.00586 -0.00578 0.00127
Au1 -0.00375 -0.00026 -0.00223
Au2 -0.00004 -0.00017 -0.00032

I6 moved by 0.00255 0.00083 0.01476
Li1 -0.00085 -0.00033 -0.00106
Li2 -0.00068 0.00109 0.00272
Ag1 0.00075 -0.00024 -0.00161
Ag2 0.00029 0.00083 -0.00068
In1 -0.00025 -0.00042 -0.00168
In2 -0.02639 -0.01545 0.05025
I1 -0.00020 0.00051 0.00046
I2 0.00115 -0.00084 0.00263
I3 0.00077 -0.00202 0.00191
I4 -0.00084 0.00018 0.00102
I5 0.00054 -0.00044 0.00049
I6 0.03216 0.01717 -0.06379
I7 0.00113 0.00175 0.00237
I8 -0.00036 -0.00229 0.00449
I9 0.00003 -0.00040 0.00083
I10 -0.00163 0.00205 0.00419
I11 0.00015 0.00037 0.00044
I12 -0.00220 -0.00140 -0.00059
Au1 -0.00361 0.00024 -0.00155
Au2 0.00008 -0.00035 -0.00087

I6 moved by -0.00255 -0.00083 -0.01476
Li1 -0.00013 0.00017 0.00106
Li2 0.00045 0.00028 -0.00150
Ag1 0.00137 0.00041 0.00034
Ag2 0.00016 0.00102 0.00153
In1 -0.00011 -0.00022 0.00323
In2 0.03088 0.01850 -0.04708
I1 0.00067 0.00049 -0.00176
I2 0.00063 -0.00044 -0.00069
I3 0.00040 -0.00093 -0.00033
I4 -0.00006 0.00008 -0.00112
I5 -0.00024 -0.00087 -0.00083
I6 -0.03363 -0.01867 0.06242
I7 0.00208 -0.00066 -0.00300
I8 0.00042 0.00154 -0.00492
I9 -0.00073 -0.00035 -0.00112
I10 0.00148 -0.00057 -0.00410
I11 0.00035 0.00038 -0.00086
I12 -0.00028 -0.00017 0.00013
Au1 -0.00326 0.00030 -0.00146
Au2 -0.00046 -0.00028 0.00007

I7 moved by 0.01500 0.00000 0.00001
Li1 -0.00050 -0.00009 0.00011
Li2 0.00240 0.00244 -0.00414
Ag1 0.00625 0.00674 0.00096
Ag2 0.00047 0.00083 0.00043
In1 -0.00014 -0.00030 0.00107
In2 0.00141 0.00074 0.00257
I1 0.00030 0.00050 -0.00077
I2 0.00661 -0.00112 0.00093
I3 0.00700 -0.00442 0.00064
I4 -0.00028 0.00020 -0.00019
I5 0.00010 -0.00068 -0.00025
I6 0.00245 -0.00008 -0.00241
I7 -0.08263 0.04255 -0.02074
I8 -0.00001 -0.00038 -0.00025
I9 -0.00023 -0.00044 -0.00033
I10 0.00020 0.00067 -0.00012
I11 0.00504 0.00114 0.00338
I12 -0.00135 -0.00080 0.00007
Au1 0.05425 -0.04446 0.02158
Au2 -0.00133 -0.00305 -0.00253

I7 moved by -0.01500 0.00000 -0.00001
Li1 -0.00049 -0.00009 -0.00010
Li2 -0.00267 -0.00100 0.00524
Ag1 -0.00403 -0.00616 -0.00209
Ag2 -0.00001 0.00101 0.00043
In1 -0.00022 -0.00033 0.00049
In2 0.00152 0.00145 0.00210
I1 0.00018 0.00049 -0.00054
I2 -0.00481 -0.00034 0.00103
I3 -0.00591 0.00170 0.00079
I4 -0.00062 0.00006 0.00009
I5 0.00019 -0.00063 -0.00009
I6 -0.00234 -0.00064 -0.00058
I7 0.08815 -0.04491 0.02128
I8 0.00009 -0.00042 -0.00005
I9 -0.00047 -0.00030 0.00003
I10 -0.00035 0.00088 0.00028
I11 -0.00453 -0.00038 -0.00369
I12 -0.00114 -0.00075 -0.00054
Au1 -0.06351 0.04794 -0.02583
Au2 0.00096 0.00243 0.00174

I7 moved by 0.00567 0.01389 0.00000
Li1 -0.00053 -0.00007 -0.00006
Li2 0.00349 0.00450 -0.00722
Ag1 0.01092 0.01383 0.00402
Ag2 0.00023 0.00097 0.00057
In1 0.00012 -0.00039 0.00080
In2 0.00184 0.00160 0.00169
I1 0.00023 0.00053 -0.00069
I2 0.00311 0.00592 0.00012
I3 0.00049 0.00405 -0.00346
I4 -0.00042 0.00025 0.00009
I5 0.00013 -0.00069 -0.00014
I6 0.00011 -0.00023 -0.00053
I7 0.00962 -0.06030 0.01437
I8 0.00003 -0.00046 -0.00008
I9 -0.00058 -0.00023 -0.00020
I10 -0.00018 0.00085 0.00019
I11 0.00380 0.00104 0.00436
I12 -0.00133 -0.00105 -0.00048
Au1 -0.02758 0.02939 -0.01544
Au2 -0.00350 0.00048 0.00207

I7 moved by -0.00567 -0.01389 0.00000
Li1 -0.00046 -0.00010 0.00006
Li2 -0.00369 -0.00311 0.00823
Ag1 -0.00803 -0.01258 -0.00486
Ag2 0.00023 0.00089 0.00029
In1 -0.00049 -0.00024 0.00076
In2 0.00109 0.00060 0.00297
I1 0.00025 0.00046 -0.00061
I2 -0.00143 -0.00726 0.00183
I3 0.00073 -0.00702 0.00488
I4 -0.00048 0.00001 -0.00019
I5 0.00017 -0.00062 -0.00020
I6 -0.00004 -0.00047 -0.00239
I7 -0.00672 0.06044 -0.01516
I8 0.00005 -0.00034 -0.00022
I9 -0.00012 -0.00052 -0.00009
I10 0.00003 0.00069 -0.00003
I11 -0.00328 -0.00033 -0.00474
I12 -0.00115 -0.00051 0.00001
Au1 0.02028 -0.02893 0.01233
Au2 0.00307 -0.00108 -0.00286

I7 moved by 0.00255 0.00083 0.01476
Li1 -0.00052 -0.00020 -0.00068
Li2 -0.00496 -0.00285 0.01217
Ag1 0.00343 0.00475 0.00044
Ag2 0.00058 0.00078 0.00027
In1 -0.00013 -0.00049 -0.00059
In2 0.00103 0.00099 0.00045
I1 -0.00013 0.00045 0.00007
I2 0.00193 -0.00080 0.00145
I3 0.00481 -0.00516 0.00012
I4 -0.00056 0.00035 0.00037
I5 0.00035 -0.00059 0.00024
I6 -0.00050 -0.00011 0.00128
I7 -0.03117 0.02704 -0.03815
I8 0.00037 -0.00038 0.00039
I9 0.00002 -0.00047 0.00107
I10 -0.00039 0.00105 0.00052
I11 0.00370 0.00122 0.00561
I12 -0.00095 -0.00096 0.00111
Au1 0.02495 -0.02494 0.01383
Au2 -0.00185 0.00029 0.00001

I7 moved by -0.00255 -0.00083 -0.01476
Li1 -0.00047 0.00003 0.00068
Li2 0.00501 0.00452 -0.01150
Ag1 -0.00122 -0.00442 -0.00177
Ag2 -0.00013 0.00107 0.00058
In1 -0.00024 -0.00015 0.00215
In2 0.00192 0.00123 0.00421
I1 0.00061 0.00054 -0.00138
I2 -0.00013 -0.00049 0.00042
I3 -0.00369 0.00221 0.00149
I4 -0.00034 -0.00009 -0.00047
I5 -0.00005 -0.00072 -0.00058
I6 0.00059 -0.00061 -0.00423
I7 0.03430 -0.02686 0.03763
I8 -0.00029 -0.00042 -0.00069
I9 -0.00071 -0.00028 -0.00132
I10 0.00024 0.00049 -0.00035
I11 -0.00313 -0.00045 -0.00594
I12 -0.00153 -0.00059 -0.00160
Au1 -0.03222 0.02594 -0.01650
Au2 0.00146 -0.00093 -0.00082

I8 moved by 0.01500 0.00000 0.00001
Li1 0.00337 0.00653 0.00304
Li2 -0.00038 0.00116 -0.00034
Ag1 0.00106 0.00007 -0.00116
Ag2 0.00042 0.00089 -0.00027
In1 -0.00093 -0.00064 0.00070
In2 0.02707 -0.01257 0.03944
I1 0.00258 0.00095 -0.00121
I2 0.00094 -0.00065 0.00132
I3 0.00096 -0.00150 0.00142
I4 -0.00056 -0.00027 0.00077
I5 0.00295 0.00002 -0.00093
I6 0.00040 -0.00029 -0.00194
I7 0.00156 0.00053 0.00000
I8 -0.04677 0.00714 -0.04234
I9 0.00004 -0.00031 0.00030
I10 0.00540 -0.00131 0.00026
I11 0.00019 0.00036 0.00011
I12 0.00530 -0.00028 0.00322
Au1 -0.00354 0.00041 -0.00176
Au2 -0.00005 -0.00025 -0.00062

I8 moved by -0.01500 0.00000 -0.00001
Li1 -0.00446 -0.00697 -0.00313
Li2 0.00012 0.00026 0.00155
Ag1 0.00106 0.00010 -0.00010
Ag2 0.00003 0.00096 0.00112
In1 0.00058 0.00001 0.00085
In2 -0.02372 0.01425 -0.03344
I1 -0.00210 0.00013 -0.00014
I2 0.00083 -0.00062 0.00055
I3 0.00021 -0.00145 0.00018
I4 -0.00034 0.00053 -0.00086
I5 -0.00265 -0.00137 0.00052
I6 -0.00030 -0.00041 -0.00102
I7 0.00166 0.00052 -0.00069
I8 0.04648 -0.00719 0.04076
I9 -0.00075 -0.00044 -0.00060
I10 -0.00553 0.00274 -0.00007
I11 0.00031 0.00039 -0.00053
I12 -0.00776 -0.00119 -0.00355
Au1 -0.00333 0.00012 -0.00126
Au2 -0.00034 -0.00038 -0.00018

I8 moved by 0.00567 0.01389 0.00000
Li1 0.00874 0.01666 0.00314
Li2 -0.00056 0.00144 -0.00026
Ag1 0.00108 0.00009 -0.00082
Ag2 0.00025 0.00090 0.00025
In1 0.00005 0.00019 0.00027
In2 -0.00305 0.00901 -0.00532
I1 0.00118 0.00348 -0.00116
I2 0.00089 -0.00057 0.00099
I3 0.00083 -0.00149 0.00124
I4 -0.00044 0.00016 -0.00021
I5 0.00065 -0.00035 0.00031
I6 -0.00001 -0.00069 -0.00339
I7 0.00161 0.00046 -0.00020
I8 -0.01057 -0.03397 0.00379
I9 -0.00029 -0.00042 -0.00001
I10 -0.00031 0.00404 -0.00113
I11 0.00023 0.00037 -0.00008
I12 0.00329 0.00059 0.00473
Au1 -0.00342 0.00041 -0.00166
Au2 -0.00016 -0.00031 -0.00048

I8 moved by -0.00567 -0.01389 0.00000
Li1 -0.01041 -0.01781 -0.00348
Li2 0.00031 -0.00003 0.00148
Ag1 0.00104 0.00008 -0.00044
Ag2 0.00020 0.00094 0.00062
In1 -0.00043 -0.00084 0.00132
In2 0.00586 -0.00660 0.00971
I1 -0.00065 -0.00247 -0.00022
I2 0.00087 -0.00070 0.00088
I3 0.00034 -0.00146 0.00035
I4 -0.00045 0.00010 0.00010
I5 -0.00034 -0.00093 -0.00063
I6 0.00009 -0.00001 0.00045
I7 0.00160 0.00059 -0.00049
I8 0.01143 0.03386 -0.00347
I9 -0.00042 -0.00032 -0.00029
I10 0.00008 -0.00246 0.00132
I11 0.00027 0.00038 -0.00034
I12 -0.00574 -0.00214 -0.00518
Au1 -0.00345 0.00012 -0.00137
Au2 -0.00023 -0.00032 -0.00032

I8 moved by 0.00255 0.00083 0.01476
Li1 0.00144 0.00285 0.00326
Li2 0.00009 0.00067 -0.00068
Ag1 0.00097 0.00007 -0.00164
Ag2 0.00027 0.00077 -0.00081
In1 -0.00067 -0.00221 -0.00168
In2 0.04082 -0.02163 0.06256
I1 0.00078 0.00055 0.00075
I2 0.00103 -0.00079 0.00177
I3 0.00088 -0.00145 0.00174
I4 -0.00086 0.00001 0.00224
I5 0.00073 0.00192 0.00234
I6 0.00088 -0.00219 0.00308
I7 0.00150 0.00064 0.00027
I8 -0.04953 0.01992 -0.07689
I9 0.00032 -0.00013 0.00109
I10 0.00247 -0.00039 -0.00013
I11 0.00012 0.00029 0.00036
I12 0.00229 0.00088 0.00526
Au1 -0.00366 0.00040 -0.00203
Au2 0.00011 -0.00017 -0.00086

I8 moved by -0.00255 -0.00083 -0.01476
Li1 -0.00250 -0.00311 -0.00327
Li2 -0.00035 0.00074 0.00189
Ag1 0.00115 0.00010 0.00038
Ag2 0.00018 0.00107 0.00167
In1 0.00031 0.00159 0.00324
In2 -0.03554 0.02238 -0.05523
I1 -0.00034 0.00047 -0.00204
I2 0.00074 -0.00048 0.00010
I3 0.00029 -0.00150 -0.00014
I4 -0.00003 0.00028 -0.00242
I5 -0.00046 -0.00328 -0.00272
I6 -0.00079 0.00142 -0.00589
I7 0.00171 0.00041 -0.00096
I8 0.04724 -0.01921 0.07384
I9 -0.00103 -0.00061 -0.00139
I10 -0.00258 0.00194 0.00028
I11 0.00038 0.00046 -0.00079
I12 -0.00467 -0.00236 -0.00564
Au1 -0.00321 0.00013 -0.00099
Au2 -0.00050 -0.00046 0.00006

I9 moved by 0.01500 0.00000 0.00001
Li1 -0.00080 0.00043 -0.00081
Li2 -0.00008 0.00069 0.00014
Ag1 0.00136 0.00002 -0.00084
Ag2 0.00298 0.00626 0.00267
In1 0.02305 -0.01212 0.03716
In2 0.00148 0.00119 0.00119
I1 0.00075 0.00070 -0.00164
I2 0.00504 -0.00033 0.00467
I3 0.00071 -0.00152 0.00093
I4 0.00649 -0.00079 -0.00166
I5 0.00598 -0.00003 0.00362
I6 -0.00015 -0.00038 -0.00104
I7 0.00173 0.00023 0.00002
I8 0.00043 -0.00049 0.00047
I9 -0.04588 0.00547 -0.04325
I10 -0.00024 0.00079 0.00042
I11 0.00324 0.00143 -0.00006
I12 -0.00109 -0.00073 0.00012
Au1 -0.00371 0.00039 -0.00158
Au2 -0.00129 -0.00121 -0.00055

I9 moved by -0.01500 0.00000 -0.00001
Li1 -0.00020 -0.00059 0.00082
Li2 -0.00017 0.00072 0.00108
Ag1 0.00076 0.00015 -0.00043
Ag2 -0.00270 -0.00482 -0.00197
In1 -0.02315 0.01106 -0.03439
In2 0.00145 0.00102 0.00347
I1 -0.00026 0.00030 0.00030
I2 -0.00329 -0.00094 -0.00290
I3 0.00046 -0.00143 0.00067
I4 -0.00738 0.00093 0.00164
I5 -0.00566 -0.00121 -0.00383
I6 0.00024 -0.00033 -0.00189
I7 0.00149 0.00082 -0.00071
I8 -0.00036 -0.00031 -0.00078
I9 0.04509 -0.00546 0.04187
I10 0.00010 0.00075 -0.00026
I11 -0.00275 -0.00056 -0.00040
I12 -0.00140 -0.00083 -0.00060
Au1 -0.00316 0.00014 -0.00145
Au2 0.00089 0.00057 -0.00026

I9 moved by 0.00567 0.01389 0.00000
Li1 -0.00096 0.00067 -0.00083
Li2 -0.00011 0.00071 0.00047
Ag1 0.00097 0.00031 -0.00068
Ag2 0.00936 0.01250 0.00360
In1 -0.00428 0.00657 -0.00745
In2 0.00143 0.00121 0.00180
I1 0.00035 0.00026 -0.00269
I2 0.00286 -0.00062 0.00392
I3 0.00066 -0.00149 0.00089
I4 0.00149 0.00481 -0.00384
I5 0.00439 0.00063 0.00457
I6 -0.00001 -0.00036 -0.00133
I7 0.00159 0.00059 -0.00029
I8 0.00024 -0.00050 0.00030
I9 -0.01203 -0.03276 0.00271
I10 -0.00015 0.00069 0.00028
I11 0.00108 0.00729 -0.00021
I12 -0.00117 -0.00069 -0.00015
Au1 -0.00345 0.00024 -0.00164
Au2 -0.00229 -0.00004 0.00058

I9 moved by -0.00567 -0.01389 0.00000
Li1 -0.00003 -0.00084 0.00083
Li2 -0.00014 0.00070 0.00074
Ag1 0.00115 -0.00015 -0.00059
Ag2 -0.00974 -0.01159 -0.00317
In1 0.00375 -0.00701 0.00870
In2 0.00151 0.00100 0.00287
I1 0.00012 0.00073 0.00139
I2 -0.00109 -0.00063 -0.00205
I3 0.00051 -0.00146 0.00071
I4 -0.00250 -0.00458 0.00385
I5 -0.00405 -0.00193 -0.00487
I6 0.00010 -0.00035 -0.00160
I7 0.00162 0.00047 -0.00040
I8 -0.00017 -0.00030 -0.00061
I9 0.01226 0.03284 -0.00230
I10 0.00000 0.00085 -0.00012
I11 -0.00048 -0.00659 -0.00029
I12 -0.00132 -0.00086 -0.00033
Au1 -0.00342 0.00029 -0.00139
Au2 0.00192 -0.00061 -0.00138

I9 moved by 0.00255 0.00083 0.01476
Li1 -0.00023 -0.00013 -0.00132
Li2 -0.00022 0.00051 -0.00059
Ag1 0.00143 -0.00005 -0.00138
Ag2 0.00152 0.00360 0.00143
In1 0.03770 -0.02191 0.06500
In2 0.00172 0.00117 -0.00053
I1 0.00101 -0.00133 0.00366
I2 0.00390 -0.00035 0.00740
I3 0.00075 -0.00145 0.00155
I4 0.00303 -0.00120 -0.00049
I5 0.00405 0.00082 0.00519
I6 -0.00047 -0.00038 -0.00033
I7 0.00145 0.00051 0.00092
I8 0.00055 -0.00046 0.00113
I9 -0.05079 0.01901 -0.08174
I10 -0.00051 0.00098 0.00084
I11 0.00136 0.00154 0.00094
I12 -0.00091 -0.00077 0.00082
Au1 -0.00374 0.00024 -0.00207
Au2 -0.00160 -0.00034 -0.00044

I9 moved by -0.00255 -0.00083 -0.01476
Li1 -0.00076 -0.00004 0.00133
Li2 -0.00004 0.00090 0.00180
Ag1 0.00069 0.00022 0.00011
Ag2 -0.00120 -0.00194 -0.00056
In1 -0.03570 0.01983 -0.06043
In2 0.00122 0.00104 0.00519
I1 -0.00053 0.00226 -0.00484
I2 -0.00220 -0.00092 -0.00566
I3 0.00042 -0.00150 0.00006
I4 -0.00388 0.00146 0.00037
I5 -0.00363 -0.00205 -0.00543
I6 0.00056 -0.00033 -0.00260
I7 0.00177 0.00056 -0.00165
I8 -0.00048 -0.00035 -0.00144
I9 0.04776 -0.01816 0.07837
I10 0.00036 0.00056 -0.00068
I11 -0.00089 -0.00079 -0.00134
I12 -0.00158 -0.00078 -0.00130
Au1 -0.00312 0.00029 -0.00095
Au2 0.00121 -0.00028 -0.00037

I10 moved by 0.01500 0.00000 0.00001
Li1 0.00395 0.00229 -0.00718
Li2 -0.00052 0.00153 0.00044
Ag1 0.00114 0.00015 -0.00037
Ag2 0.00025 0.00095 0.00081
In1 -0.00007 -0.00037 0.00209
In2 0.02565 -0.03380 -0.01034
I1 0.00314 0.00122 -0.00062
I2 0.00082 -0.00058 0.00072
I3 0.00053 -0.00143 0.00057
I4 -0.00011 -0.00011 -0.00040
I5 -0.00013 -0.00061 -0.00063
I6 0.00624 -0.00268 -0.00391
I7 0.00188 0.00030 -0.00070
I8 0.00549 -0.00280 0.00158
I9 -0.00052 -0.00038 -0.00056
I10 -0.04582 0.03621 0.02027
I11 0.00031 0.00041 -0.00044
I12 0.00141 -0.00027 0.00039
Au1 -0.00337 0.00031 -0.00147
Au2 -0.00029 -0.00036 -0.00026

I10 moved by -0.01500 0.00000 -0.00001
Li1 -0.00484 -0.00237 0.00690
Li2 0.00027 -0.00013 0.00078
Ag1 0.00098 0.00003 -0.00089
Ag2 0.00020 0.00089 0.00005
In1 -0.00030 -0.00028 -0.00053
In2 -0.02314 0.03737 0.01542
I1 -0.00267 -0.00025 -0.00077
I2 0.00095 -0.00069 0.00115
I3 0.00064 -0.00152 0.00102
I4 -0.00079 0.00037 0.00030
I5 0.00043 -0.00070 0.00031
I6 -0.00617 0.00203 0.00113
I7 0.00133 0.00075 0.00001
I8 -0.00544 0.00209 -0.00194
I9 -0.00018 -0.00036 0.00027
I10 0.04603 -0.03613 -0.02028
I11 0.00019 0.00034 0.00002
I12 -0.00390 -0.00139 -0.00084
Au1 -0.00350 0.00021 -0.00155
Au2 -0.00009 -0.00027 -0.00054

I10 moved by 0.00567 0.01389 0.00000
Li1 0.00562 0.00597 -0.00971
Li2 -0.00050 0.00093 0.00000
Ag1 0.00092 0.00001 -0.00050
Ag2 0.00023 0.00095 0.00041
In1 0.00034 0.00058 0.00004
In2 -0.02444 0.04180 0.01075
I1 0.00082 0.00079 0.00177
I2 0.00092 -0.00068 0.00093
I3 0.00048 -0.00103 0.00008
I4 -0.00057 0.00018 0.00015
I5 0.00001 -0.00107 -0.00067
I6 0.00194 -0.00005 -0.00118
I7 0.00161 0.00056 -0.00020
I8 0.00025 0.00268 -0.00051
I9 -0.00040 -0.00046 -0.00011
I10 0.01652 -0.05834 -0.00077
I11 0.00026 0.00040 -0.00021
I12 -0.00053 0.00682 0.00193
Au1 -0.00326 0.00025 -0.00179
Au2 -0.00021 -0.00032 -0.00041

I10 moved by -0.00567 -0.01389 0.00000
Li1 -0.00650 -0.00616 0.00945
Li2 0.00024 0.00049 0.00120
Ag1 0.00120 0.00017 -0.00077
Ag2 0.00023 0.00089 0.00045
In1 -0.00071 -0.00123 0.00152
In2 0.02631 -0.03882 -0.00570
I1 -0.00037 0.00020 -0.00310
I2 0.00085 -0.00059 0.00095
I3 0.00069 -0.00192 0.00153
I4 -0.00033 0.00008 -0.00024
I5 0.00029 -0.00024 0.00035
I6 -0.00181 -0.00068 -0.00175
I7 0.00160 0.00049 -0.00048
I8 -0.00014 -0.00350 0.00015
I9 -0.00030 -0.00028 -0.00019
I10 -0.01571 0.05915 0.00081
I11 0.00024 0.00035 -0.00021
I12 -0.00200 -0.00836 -0.00234
Au1 -0.00361 0.00028 -0.00123
Au2 -0.00017 -0.00030 -0.00039

I10 moved by 0.00255 0.00083 0.01476
Li1 -0.00709 -0.00482 0.01045
Li2 0.00020 -0.00021 0.00057
Ag1 0.00114 0.00007 -0.00142
Ag2 0.00021 0.00082 -0.00031
In1 -0.00073 -0.00100 -0.00112
In2 -0.00562 0.01021 0.00993
I1 0.00162 0.00151 0.00219
I2 0.00094 -0.00061 0.00126
I3 0.00080 -0.00251 0.00379
I4 -0.00065 0.00040 0.00046
I5 0.00056 -0.00099 0.00226
I6 -0.00227 0.00305 0.00273
I7 0.00145 0.00069 0.00007
I8 0.00101 -0.00196 -0.00007
I9 -0.00005 -0.00030 0.00049
I10 0.01386 -0.00638 -0.02884
I11 0.00012 0.00025 0.00027
I12 -0.00168 0.00177 -0.00068
Au1 -0.00386 0.00021 -0.00137
Au2 0.00003 -0.00022 -0.00068

I10 moved by -0.00255 -0.00083 -0.01476
Li1 0.00647 0.00484 -0.01078
Li2 -0.00045 0.00161 0.00065
Ag1 0.00098 0.00010 0.00015
Ag2 0.00024 0.00102 0.00116
In1 0.00036 0.00036 0.00267
In2 0.00865 -0.00819 -0.00546
I1 -0.00120 -0.00055 -0.00355
I2 0.00083 -0.00066 0.00061
I3 0.00038 -0.00049 -0.00208
I4 -0.00025 -0.00014 -0.00055
I5 -0.00026 -0.00030 -0.00266
I6 0.00238 -0.00372 -0.00560
I7 0.00176 0.00036 -0.00076
I8 -0.00095 0.00113 -0.00023
I9 -0.00065 -0.00044 -0.00079
I10 -0.01444 0.00796 0.02947
I11 0.00038 0.00050 -0.00069
I12 -0.00080 -0.00332 0.00019
Au1 -0.00302 0.00032 -0.00164
Au2 -0.00042 -0.00041 -0.00012

I11 moved by 0.01500 0.00000 0.00001
Li1 -0.00051 -0.00001 0.00011
Li2 0.00000 0.00081 0.00069
Ag1 0.00119 -0.00362 0.00852
Ag2 0.01001 -0.00973 -0.00089
In1 -0.00064 0.00044 0.00005
In2 0.00149 0.00113 0.00263
I1 0.00077 0.00030 -0.00097
I2 0.00577 0.00064 -0.00148
I3 0.00103 -0.00124 -0.00041
I4 0.00579 -0.00129 -0.00044
I5 0.00005 -0.00052 -0.00042
I6 0.00019 -0.00036 -0.00159
I7 0.00639 0.00239 0.00216
I8 -0.00002 -0.00040 -0.00027
I9 0.00263 -0.00082 0.00053
I10 -0.00001 0.00076 -0.00006
I11 -0.07068 -0.02784 0.02206
I12 -0.00128 -0.00082 -0.00033
Au1 -0.00386 0.00035 -0.00384
Au2 0.04169 0.03983 -0.02604

I11 moved by -0.01500 0.00000 -0.00001
Li1 -0.00048 -0.00017 -0.00011
Li2 -0.00026 0.00059 0.00052
Ag1 0.00106 0.00387 -0.00994
Ag2 -0.00987 0.01225 0.00183
In1 0.00028 -0.00109 0.00153
In2 0.00144 0.00107 0.00203
I1 -0.00030 0.00070 -0.00033
I2 -0.00395 -0.00169 0.00327
I3 0.00014 -0.00171 0.00202
I4 -0.00671 0.00162 0.00050
I5 0.00024 -0.00078 0.00006
I6 -0.00009 -0.00034 -0.00134
I7 -0.00318 -0.00136 -0.00292
I8 0.00010 -0.00040 -0.00003
I9 -0.00336 -0.00005 -0.00077
I10 -0.00014 0.00078 0.00022
I11 0.07027 0.02573 -0.02105
I12 -0.00120 -0.00073 -0.00014
Au1 -0.00302 0.00018 0.00083
Au2 -0.04098 -0.03849 0.02382

I11 moved by 0.00567 0.01389 0.00000
Li1 -0.00035 -0.00009 0.00019
Li2 -0.00004 0.00083 0.00059
Ag1 -0.00448 0.00202 -0.01068
Ag2 -0.00815 0.01078 0.00267
In1 -0.00088 -0.00007 0.00022
In2 0.00142 0.00114 0.00258
I1 0.00029 0.00050 -0.00061
I2 0.00488 0.00916 -0.00357
I3 0.00025 -0.00137 0.00008
I4 0.00040 0.00109 0.00323
I5 0.00012 0.00003 -0.00166
I6 0.00015 -0.00034 -0.00152
I7 0.00412 0.00164 0.00125
I8 0.00000 -0.00040 -0.00027
I9 0.00167 0.00605 0.00070
I10 -0.00002 0.00078 -0.00009
I11 -0.05290 -0.09425 0.04980
I12 -0.00127 -0.00081 -0.00032
Au1 -0.00292 -0.00026 -0.00362
Au2 0.05771 0.06356 -0.03896

I11 moved by -0.00567 -0.01389 0.00000
Li1 -0.00065 -0.00008 -0.00019
Li2 -0.00021 0.00058 0.00062
Ag1 0.00657 -0.00197 0.00948
Ag2 0.00834 -0.00879 -0.00175
In1 0.00050 -0.00052 0.00133
In2 0.00152 0.00106 0.00207
I1 0.00019 0.00049 -0.00070
I2 -0.00287 -0.01032 0.00522
I3 0.00092 -0.00158 0.00152
I4 -0.00123 -0.00085 -0.00332
I5 0.00018 -0.00134 0.00135
I6 -0.00005 -0.00037 -0.00140
I7 -0.00091 -0.00056 -0.00195
I8 0.00007 -0.00040 -0.00002
I9 -0.00244 -0.00679 -0.00092
I10 -0.00013 0.00076 0.00026
I11 0.05012 0.09171 -0.04743
I12 -0.00121 -0.00074 -0.00014
Au1 -0.00396 0.00077 0.00059
Au2 -0.05475 -0.06105 0.03539

I11 moved by 0.00255 0.00083 0.01476
Li1 -0.00042 -0.00032 -0.00051
Li2 0.00002 0.00069 0.00006
Ag1 0.00985 -0.00965 0.02118
Ag2 0.00245 -0.00086 -0.00247
In1 -0.00018 -0.00186 -0.00053
In2 0.00135 0.00101 0.00090
I1 -0.00017 0.00071 0.00002
I2 0.00051 -0.00281 0.00201
I3 0.00166 -0.00210 0.00154
I4 -0.00025 0.00261 0.00424
I5 0.00033 -0.00153 0.00323
I6 -0.00003 -0.00034 -0.00082
I7 0.00587 0.00424 0.00505
I8 0.00034 -0.00039 0.00034
I9 0.00038 -0.00009 0.00111
I10 -0.00029 0.00086 0.00057
I11 0.00817 0.03346 -0.05352
I12 -0.00104 -0.00068 0.00033
Au1 -0.00477 0.00138 0.00132
Au2 -0.02379 -0.02436 0.01595

I11 moved by -0.00255 -0.00083 -0.01476
Li1 -0.00057 0.00014 0.00052
Li2 -0.00028 0.00071 0.00115
Ag1 -0.00833 0.01059 -0.02365
Ag2 -0.00191 0.00260 0.00332
In1 -0.00019 0.00120 0.00207
In2 0.00158 0.00120 0.00376
I1 0.00065 0.00028 -0.00133
I2 0.00126 0.00155 -0.00013
I3 -0.00050 -0.00082 0.00001
I4 -0.00057 -0.00230 -0.00427
I5 -0.00004 0.00017 -0.00345
I6 0.00012 -0.00037 -0.00211
I7 -0.00279 -0.00329 -0.00585
I8 -0.00027 -0.00041 -0.00065
I9 -0.00109 -0.00069 -0.00141
I10 0.00014 0.00068 -0.00041
I11 -0.00734 -0.03342 0.05405
I12 -0.00144 -0.00087 -0.00080
Au1 -0.00206 -0.00086 -0.00438
Au2 0.02362 0.02390 -0.01645

I12 moved by 0.01500 0.00000 0.00001
Li1 -0.00084 -0.00089 0.00021
Li2 0.00381 -0.00163 0.00692
Ag1 0.00108 0.00001 -0.00096
Ag2 0.00027 0.00085 0.00011
In1 -0.00034 -0.00056 0.00020
In2 0.02560 0.03700 0.01569
I1 0.00025 0.00051 -0.00041
I2 0.00101 -0.00061 0.00103
I3 0.00417 -0.00130 0.00156
I4 -0.00055 0.00014 0.00024
I5 0.00047 -0.00037 0.00005
I6 0.00527 0.00250 -0.00348
I7 0.00150 0.00047 -0.00003
I8 0.00655 0.00178 0.00206
I9 -0.00020 -0.00035 0.00017
I10 0.00259 0.00052 -0.00083
I11 0.00021 0.00036 0.00000
I12 -0.04734 -0.03886 -0.01981
Au1 -0.00339 0.00071 -0.00216
Au2 -0.00012 -0.00032 -0.00056

I12 moved by -0.01500 0.00000 -0.00001
Li1 -0.00014 0.00072 -0.00021
Li2 -0.00397 0.00295 -0.00545
Ag1 0.00104 0.00016 -0.00030
Ag2 0.00018 0.00099 0.00075
In1 -0.00003 -0.00007 0.00136
In2 -0.02301 -0.03611 -0.01144
I1 0.00023 0.00048 -0.00089
I2 0.00076 -0.00066 0.00084
I3 -0.00299 -0.00161 0.00013
I4 -0.00035 0.00012 -0.00034
I5 -0.00018 -0.00094 -0.00039
I6 -0.00519 -0.00330 0.00061
I7 0.00171 0.00058 -0.00066
I8 -0.00651 -0.00265 -0.00252
I9 -0.00051 -0.00039 -0.00046
I10 -0.00273 0.00111 0.00096
I11 0.00029 0.00039 -0.00042
I12 0.04513 0.03871 0.01953
Au1 -0.00348 -0.00018 -0.00086
Au2 -0.00027 -0.00031 -0.00023

I12 moved by 0.00567 0.01389 0.00000
Li1 -0.00036 -0.00045 -0.00042
Li2 -0.00282 0.00477 -0.00355
Ag1 0.00117 0.00021 -0.00106
Ag2 0.00029 0.00086 0.00017
In1 -0.00070 -0.00061 0.00026
In2 0.04412 0.06860 0.02120
I1 0.00065 0.00069 -0.00061
I2 0.00089 -0.00050 0.00114
I3 0.00307 -0.00074 0.00354
I4 -0.00050 0.00012 0.00021
I5 0.00047 -0.00041 0.00016
I6 0.00430 0.00480 -0.00340
I7 0.00155 0.00025 -0.00038
I8 0.00289 0.00163 0.00208
I9 -0.00025 -0.00030 -0.00004
I10 0.00150 0.00801 0.00159
I11 0.00019 0.00035 -0.00003
I12 -0.05318 -0.08794 -0.01833
Au1 -0.00316 0.00095 -0.00196
Au2 -0.00014 -0.00031 -0.00056

I12 moved by -0.00567 -0.01389 0.00000
Li1 -0.00064 0.00027 0.00044
Li2 0.00256 -0.00330 0.00473
Ag1 0.00095 -0.00004 -0.00020
Ag2 0.00017 0.00098 0.00069
In1 0.00033 -0.00003 0.00131
In2 -0.04408 -0.07039 -0.01805
I1 -0.00016 0.00030 -0.00071
I2 0.00088 -0.00077 0.00073
I3 -0.00184 -0.00222 -0.00190
I4 -0.00040 0.00014 -0.00031
I5 -0.00018 -0.00090 -0.00050
I6 -0.00434 -0.00551 0.00057
I7 0.00167 0.00081 -0.00032
I8 -0.00289 -0.00243 -0.00242
I9 -0.00046 -0.00044 -0.00026
I10 -0.00156 -0.00652 -0.00151
I11 0.00031 0.00040 -0.00039
I12 0.05364 0.09037 0.01938
Au1 -0.00370 -0.00040 -0.00107
Au2 -0.00025 -0.00031 -0.00023

I12 moved by 0.00255 0.00083 0.01476
Li1 -0.00096 -0.00130 -0.00009
Li2 0.00801 -0.00484 0.01288
Ag1 0.00085 -0.00019 -0.00132
Ag2 0.00028 0.00075 -0.00043
In1 0.00001 -0.00073 -0.00112
In2 0.01719 0.02359 0.01523
I1 -0.00047 0.00016 0.00127
I2 0.00100 -0.00051 0.00132
I3 0.00061 0.00037 0.00329
I4 -0.00078 0.00032 0.00059
I5 0.00057 -0.00023 0.00039
I6 0.00058 -0.00101 -0.00209
I7 0.00190 0.00011 0.00104
I8 0.00446 0.00393 0.00492
I9 0.00003 -0.00041 0.00091
I10 0.00100 0.00318 -0.00060
I11 0.00015 0.00031 0.00041
I12 -0.03070 -0.02359 -0.03491
Au1 -0.00380 0.00034 -0.00088
Au2 0.00005 -0.00027 -0.00084

I12 moved by -0.00255 -0.00083 -0.01476
Li1 -0.00004 0.00114 0.00009
Li2 -0.00772 0.00593 -0.01102
Ag1 0.00127 0.00036 0.00005
Ag2 0.00017 0.00109 0.00129
In1 -0.00038 0.00010 0.00267
In2 -0.01452 -0.02184 -0.01036
I1 0.00096 0.00085 -0.00264
I2 0.00077 -0.00076 0.00055
I3 0.00055 -0.00328 -0.00166
I4 -0.00012 -0.00006 -0.00069
I5 -0.00028 -0.00108 -0.00073
I6 -0.00047 0.00035 -0.00086
I7 0.00133 0.00092 -0.00170
I8 -0.00447 -0.00479 -0.00533
I9 -0.00073 -0.00033 -0.00121
I10 -0.00117 -0.00165 0.00078
I11 0.00035 0.00043 -0.00083
I12 0.02801 0.02277 0.03366
Au1 -0.00309 0.00019 -0.00212
Au2 -0.00044 -0.00036 0.00004

Au1 moved by 0.01500 0.00000 0.00001
Li1 -0.00057 -0.00007 0.00036
Li2 0.00123 0.00185 -0.00076
Ag1 0.01055 0.00021 -0.00810
Ag2 0.00025 0.00109 0.00066
In1 -0.00014 -0.00031 0.00152
In2 0.00156 0.00071 0.00306
I1 0.00039 0.00051 -0.00098
I2 -0.00016 0.00269 0.00163
I3 0.04902 -0.04537 0.03855
I4 -0.00033 0.00009 -0.00035
I5 0.00003 -0.00070 -0.00041
I6 -0.00034 0.00017 -0.00161
I7 0.06167 -0.05090 0.02198
I8 -0.00007 -0.00034 -0.00037
I9 -0.00062 -0.00028 -0.00042
I10 0.00000 0.00093 -0.00037
I11 -0.00016 0.00111 -0.00157
I12 -0.00120 -0.00050 -0.00062
Au1 -0.11986 0.08956 -0.05166
Au2 -0.00125 -0.00045 -0.00054

Au1 moved by -0.01500 0.00000 -0.00001
Li1 -0.00042 -0.00010 -0.00035
Li2 -0.00149 -0.00045 0.00196
Ag1 -0.00916 0.00020 0.00729
Ag2 0.00020 0.00076 0.00020
In1 -0.00023 -0.00032 0.00006
In2 0.00138 0.00149 0.00162
I1 0.00010 0.00049 -0.00034
I2 0.00190 -0.00398 0.00025
I3 -0.04940 0.04473 -0.03873
I4 -0.00056 0.00017 0.00024
I5 0.00026 -0.00061 0.00007
I6 0.00043 -0.00086 -0.00133
I7 -0.05609 0.04893 -0.02143
I8 0.00014 -0.00046 0.00005
I9 -0.00008 -0.00047 0.00012
I10 -0.00014 0.00061 0.00053
I11 0.00068 -0.00036 0.00112
I12 -0.00129 -0.00105 0.00015
Au1 0.11293 -0.08855 0.04877
Au2 0.00085 -0.00019 -0.00026

Au1 moved by 0.00567 0.01389 0.00000
Li1 -0.00052 -0.00013 0.00003
Li2 -0.00033 -0.00101 0.00159
Ag1 0.00040 -0.00121 -0.00008
Ag2 0.00032 0.00087 0.00046
In1 -0.00019 -0.00034 0.00083
In2 0.00102 0.00031 0.00295
I1 0.00024 0.00050 -0.00066
I2 0.00265 0.00247 0.00173
I3 -0.01927 0.02598 -0.01724
I4 -0.00042 0.00014 -0.00007
I5 0.00014 -0.00066 -0.00017
I6 0.00046 0.00016 -0.00166
I7 -0.01861 0.02826 -0.01126
I8 0.00013 -0.00029 -0.00014
I9 -0.00034 -0.00041 -0.00029
I10 0.00000 0.00080 -0.00015
I11 0.00017 0.00010 0.00034
I12 -0.00082 -0.00017 -0.00041
Au1 0.03492 -0.05635 0.02083
Au2 0.00003 0.00096 0.00336

Au1 moved by -0.00567 -0.01389 0.00000
Li1 -0.00048 -0.00004 -0.00002
Li2 0.00006 0.00241 -0.00037
Ag1 0.00176 0.00137 -0.00128
Ag2 0.00013 0.00097 0.00040
In1 -0.00018 -0.00030 0.00074
In2 0.00193 0.00190 0.00171
I1 0.00025 0.00050 -0.00065
I2 -0.00087 -0.00373 0.00017
I3 0.01996 -0.02903 0.01862
I4 -0.00048 0.00012 -0.00003
I5 0.00015 -0.00065 -0.00017
I6 -0.00038 -0.00085 -0.00126
I7 0.02237 -0.02725 0.01069
I8 -0.00006 -0.00051 -0.00017
I9 -0.00036 -0.00033 -0.00001
I10 -0.00015 0.00074 0.00030
I11 0.00033 0.00065 -0.00079
I12 -0.00167 -0.00139 -0.00006
Au1 -0.04189 0.05698 -0.02381
Au2 -0.00043 -0.00156 -0.00401

Au1 moved by 0.00255 0.00083 0.01476
Li1 -0.00045 0.00003 0.00050
Li2 0.00073 0.00192 -0.00061
Ag1 -0.00045 0.00187 -0.00213
Ag2 0.00006 0.00122 0.00084
In1 -0.00032 -0.00021 0.00193
In2 0.00160 0.00165 0.00371
I1 0.00050 0.00050 -0.00115
I2 0.00280 0.00278 0.00146
I3 0.03417 -0.03483 0.02867
I4 -0.00024 -0.00002 -0.00042
I5 -0.00001 -0.00073 -0.00053
I6 -0.00026 0.00064 -0.00155
I7 0.03264 -0.02975 0.01450
I8 -0.00023 -0.00044 -0.00066
I9 -0.00045 -0.00047 -0.00075
I10 -0.00002 0.00048 0.00014
I11 -0.00214 -0.00084 0.00296
I12 -0.00185 -0.00091 0.00043
Au1 -0.06720 0.05320 -0.05637
Au2 0.00112 0.00389 0.00903

Au1 moved by -0.00255 -0.00083 -0.01476
Li1 -0.00055 -0.00020 -0.00048
Li2 -0.00098 -0.00050 0.00185
Ag1 0.00252 -0.00166 0.00077
Ag2 0.00039 0.00064 0.00002
In1 -0.00005 -0.00042 -0.00035
In2 0.00134 0.00054 0.00098
I1 -0.00002 0.00050 -0.00017
I2 -0.00102 -0.00402 0.00042
I3 -0.03442 0.03327 -0.02749
I4 -0.00066 0.00028 0.00031
I5 0.00031 -0.00058 0.00018
I6 0.00034 -0.00135 -0.00139
I7 -0.02888 0.03019 -0.01558
I8 0.00029 -0.00036 0.00035
I9 -0.00025 -0.00028 0.00044
I10 -0.00013 0.00106 0.00001
I11 0.00258 0.00157 -0.00336
I12 -0.00063 -0.00064 -0.00092
Au1 0.06125 -0.05400 0.05326
Au2 -0.00146 -0.00403 -0.00884

Au2 moved by 0.01500 0.00000 0.00001
Li1 -0.00056 -0.00010 -0.00031
Li2 -0.00015 0.00067 0.00044
Ag1 0.01165 -0.00093 0.00713
Ag2 0.00955 -0.00014 0.00843
In1 0.00016 -0.00027 0.00034
In2 0.00149 0.00112 0.00164
I1 0.00012 0.00047 -0.00048
I2 0.04473 0.05100 -0.02759
I3 0.00051 -0.00218 0.00255
I4 -0.00087 -0.00039 0.00181
I5 0.00010 -0.00086 0.00022
I6 -0.00015 -0.00044 -0.00115
I7 0.00045 -0.00254 -0.00165
I8 0.00018 -0.00042 0.00014
I9 -0.00144 -0.00220 -0.00128
I10 -0.00017 0.00079 0.00032
I11 0.04105 0.04310 -0.03319
I12 -0.00117 -0.00074 0.00000
Au1 -0.00447 0.00095 -0.00005
Au2 -0.10101 -0.08691 0.04270

Au2 moved by -0.01500 0.00000 -0.00001
Li1 -0.00044 -0.00007 0.00032
Li2 -0.00011 0.00073 0.00077
Ag1 -0.01041 0.00085 -0.00887
Ag2 -0.00836 0.00218 -0.00708
In1 -0.00053 -0.00036 0.00122
In2 0.00144 0.00108 0.00302
I1 0.00036 0.00052 -0.00083
I2 -0.04179 -0.04985 0.02827
I3 0.00068 -0.00076 -0.00093
I4 -0.00004 0.00064 -0.00192
I5 0.00020 -0.00045 -0.00056
I6 0.00025 -0.00027 -0.00178
I7 0.00274 0.00362 0.00097
I8 -0.00011 -0.00038 -0.00044
I9 0.00073 0.00145 0.00099
I10 0.00002 0.00075 -0.00016
I11 -0.04164 -0.04449 0.03422
I12 -0.00132 -0.00081 -0.00047
Au1 -0.00238 -0.00041 -0.00297
Au2 0.10068 0.08601 -0.04379

Au2 moved by 0.00567 0.01389 0.00000
Li1 -0.00055 -0.00013 -0.00023
Li2 -0.00020 0.00060 0.00055
Ag1 0.01006 -0.00207 0.00529
Ag2 0.00711 -0.00143 0.00675
In1 0.00055 -0.00085 0.00111
In2 0.00155 0.00113 0.00181
I1 0.00007 0.00057 -0.00053
I2 0.05842 0.07352 -0.03779
I3 0.00065 -0.00208 0.00251
I4 -0.00119 0.00009 0.00090
I5 0.00007 -0.00087 -0.00004
I6 -0.00016 -0.00047 -0.00135
I7 -0.00136 0.00120 0.00007
I8 0.00015 -0.00042 0.00009
I9 -0.00159 -0.00045 -0.00050
I10 -0.00016 0.00079 0.00027
I11 0.05046 0.06285 -0.04322
I12 -0.00122 -0.00076 -0.00011
Au1 -0.00394 0.00180 0.00259
Au2 -0.11875 -0.13302 0.06181

Au2 moved by -0.00567 -0.01389 0.00000
Li1 -0.00044 -0.00004 0.00023
Li2 -0.00006 0.00081 0.00066
Ag1 -0.00823 0.00226 -0.00669
Ag2 -0.00643 0.00327 -0.00576
In1 -0.00092 0.00022 0.00044
In2 0.00139 0.00108 0.00284
I1 0.00040 0.00043 -0.00077
I2 -0.05261 -0.07072 0.03709
I3 0.00054 -0.00086 -0.00090
I4 0.00029 0.00016 -0.00101
I5 0.00023 -0.00044 -0.00029
I6 0.00026 -0.00023 -0.00157
I7 0.00458 -0.00011 -0.00076
I8 -0.00007 -0.00038 -0.00039
I9 0.00087 -0.00031 0.00021
I10 0.00001 0.00076 -0.00011
I11 -0.05342 -0.06525 0.04565
I12 -0.00127 -0.00079 -0.00036
Au1 -0.00290 -0.00133 -0.00584
Au2 0.11778 0.13148 -0.06269

Au2 moved by 0.00255 0.00083 0.01476
Li1 -0.00058 0.00002 0.00037
Li2 -0.00007 0.00086 0.00109
Ag1 0.00619 0.00141 0.00043
Ag2 0.00366 0.00227 0.00309
In1 -0.00007 0.00017 0.00219
In2 0.00160 0.00120 0.00326
I1 0.00046 0.00045 -0.00112
I2 -0.01289 -0.01856 0.01086
I3 0.00295 -0.00261 0.00399
I4 0.00016 -0.00044 0.00254
I5 0.00001 -0.00111 0.00008
I6 0.00009 -0.00049 -0.00188
I7 -0.00082 0.00358 0.00008
I8 -0.00015 -0.00040 -0.00052
I9 -0.00073 0.00045 -0.00041
I10 0.00004 0.00071 -0.00017
I11 -0.01526 -0.01891 0.01418
I12 -0.00139 -0.00088 -0.00059
Au1 -0.00377 0.00419 0.00719
Au2 0.02057 0.02808 -0.04466

Au2 moved by -0.00255 -0.00083 -0.01476
Li1 -0.00041 -0.00019 -0.00037
Li2 -0.00019 0.00055 0.00013
Ag1 -0.00441 -0.00134 -0.00170
Ag2 -0.00284 -0.00033 -0.00214
In1 -0.00031 -0.00079 -0.00064
In2 0.00133 0.00100 0.00140
I1 0.00002 0.00054 -0.00018
I2 0.01474 0.01729 -0.00859
I3 -0.00182 -0.00031 -0.00243
I4 -0.00104 0.00069 -0.00259
I5 0.00029 -0.00019 -0.00041
I6 0.00000 -0.00021 -0.00104
I7 0.00406 -0.00254 -0.00075
I8 0.00023 -0.00040 0.00022
I9 0.00002 -0.00120 0.00012
I10 -0.00019 0.00083 0.00033
I11 0.01540 0.01941 -0.01476
I12 -0.00109 -0.00067 0.00013
Au1 -0.00311 -0.00416 -0.01122
Au2 -0.02068 -0.02798 0.04452
```

### The modes' shifts

Each relaxed mode's eigenvector was applied to the two cells' dynamical matrices, which gives its frequency in each to first order and keeps the modes paired. The bulk modulus from the two cells is 0.3026/0.02400 = 12.6 GPa. For the highest mode the slope is (322.73 − 311.72)/0.3026 = 36.39 cm⁻¹ per GPa, and its Grüneisen parameter, the modulus times the slope over the frequency, is 12.6 × 36.39/317.2 = 1.45. An error bar is half the difference between the slopes from squeezing and from stretching, so it holds both the noise and the curvature.

| cm⁻¹ | Symmetry | Squeezed | Stretched | Slope (cm⁻¹ per GPa) | Grüneisen parameter | Kinetic energy and motion |
| --- | --- | --- | --- | --- | --- | --- |
| 17.70 | A | 18.08 | 17.35 | 2.39 ± 0.01 | 1.70 | I 64% |
| 18.93 | A | 19.54 | 18.35 | 3.94 ± 0.02 | 2.63 | I 69% |
| 22.91 | A | 23.36 | 22.49 | 2.88 ± 0.03 | 1.58 | I 59%, Au 21% |
| 24.51 | A | 25.05 | 23.99 | 3.51 ± 0.04 | 1.80 | I 63% |
| 28.54 | A | 29.05 | 28.07 | 3.23 ± 0.03 | 1.43 | I 58%, Au 26% |
| 30.17 | A | 30.91 | 29.46 | 4.79 ± 0.03 | 2.00 | I 52%, Au 36% |
| 30.28 | A | 31.14 | 29.48 | 5.47 ± 0.03 | 2.28 | I 72%, Ag 18% |
| 32.20 | A | 33.11 | 31.36 | 5.79 ± 0.03 | 2.27 | I 79% |
| 33.71 | A | 34.40 | 33.09 | 4.32 ± 0.07 | 1.62 | I 80% |
| 35.39 | A | 35.82 | 34.99 | 2.75 ± 0.02 | 0.98 | I 42%, Au 41% |
| 38.42 | A | 38.86 | 38.02 | 2.76 ± 0.06 | 0.91 | I 58%, Ag 27% |
| 39.43 | A | 40.05 | 38.87 | 3.89 ± 0.02 | 1.24 | I 61%, Ag 22% |
| 40.92 | A | 41.43 | 40.45 | 3.26 ± 0.04 | 1.00 | I 59%, Ag 24% |
| 41.44 | A | 42.30 | 40.63 | 5.55 ± 0.05 | 1.69 | I 85% |
| 44.05 | A | 44.71 | 43.45 | 4.13 ± 0.04 | 1.18 | I 57%, Ag 19%, Au 18% |
| 44.60 | A | 45.07 | 44.16 | 2.99 ± 0.01 | 0.85 | I 70%, Au 17% |
| 46.60 | A | 47.51 | 45.74 | 5.85 ± 0.04 | 1.58 | I 88% |
| 47.78 | A | 48.45 | 47.16 | 4.25 ± 0.03 | 1.12 | I 54%, Au 30% |
| 48.43 | A | 48.79 | 48.10 | 2.27 ± 0.01 | 0.59 | I 62%, Au 18% |
| 50.89 | A | 51.35 | 50.45 | 2.97 ± 0.02 | 0.74 | I 47%, Au 35% |
| 51.83 | A | 52.43 | 51.27 | 3.82 ± 0.02 | 0.93 | I 83% |
| 53.22 | A | 53.76 | 52.73 | 3.40 ± 0.05 | 0.80 | I 75%, In 17% |
| 54.24 | A | 54.73 | 53.80 | 3.08 ± 0.02 | 0.72 | I 76% |
| 55.31 | A | 55.81 | 54.85 | 3.18 ± 0.02 | 0.73 | I 85% |
| 57.31 | A | 57.73 | 56.94 | 2.61 ± 0.03 | 0.57 | I 74%, In 18% |
| 58.43 | A | 58.95 | 57.93 | 3.36 ± 0.07 | 0.72 | I 89% |
| 59.93 | A | 60.47 | 59.44 | 3.41 ± 0.03 | 0.72 | I 79% |
| 60.50 | A | 61.14 | 59.90 | 4.09 ± 0.04 | 0.85 | I 60%, Au 29% |
| 62.27 | A | 63.05 | 61.54 | 5.01 ± 0.02 | 1.01 | I 63%, Au 24% |
| 71.80 | A | 72.46 | 71.16 | 4.28 ± 0.09 | 0.75 | I 69%, Ag 25% |
| 72.54 | A | 73.39 | 71.71 | 5.54 ± 0.11 | 0.96 | I 88% |
| 78.01 | A | 79.03 | 77.02 | 6.64 ± 0.14 | 1.07 | I 82%, Ag 16% |
| 79.81 | A | 81.01 | 78.64 | 7.84 ± 0.15 | 1.24 | I 68%, Ag 27% |
| 87.24 | A | 88.82 | 85.70 | 10.34 ± 0.26 | 1.49 | I 72%, Ag 26% |
| 88.70 | A | 90.14 | 87.29 | 9.40 ± 0.25 | 1.34 | I 64%, Ag 32% |
| 93.29 | A | 94.30 | 92.31 | 6.56 ± 0.14 | 0.89 | I 66%, Ag 31% |
| 95.97 | A | 97.08 | 94.89 | 7.23 ± 0.18 | 0.95 | I 74%, Ag 26% |
| 114.88 | A | 115.62 | 114.15 | 4.85 ± 0.13 | 0.53 | I 50%, Ag 48% |
| 120.03 | A | 121.23 | 118.86 | 7.84 ± 0.24 | 0.82 | Ag 52%, I 47% |
| 132.00 | A | 132.61 | 131.40 | 4.03 ± 0.11 | 0.38 | I 99% |
| 133.16 | A | 133.81 | 132.53 | 4.23 ± 0.13 | 0.40 | I 100% |
| 148.97 | A | 149.64 | 148.31 | 4.41 ± 0.12 | 0.37 | I 96%; stretches Au–I |
| 151.00 | A | 151.73 | 150.28 | 4.78 ± 0.15 | 0.40 | I 93%; stretches Au–I |
| 169.70 | A | 170.59 | 168.82 | 5.85 ± 0.18 | 0.43 | In 52%, I 47%; stretches In–I |
| 171.54 | A | 172.46 | 170.63 | 6.02 ± 0.18 | 0.44 | In 52%, I 47%; stretches In–I |
| 176.72 | A | 177.26 | 176.18 | 3.57 ± 0.11 | 0.25 | In 55%, I 44%; stretches In–I |
| 182.71 | A | 183.30 | 182.12 | 3.92 ± 0.12 | 0.27 | In 57%, I 43%; stretches In–I |
| 187.53 | A | 188.57 | 186.50 | 6.83 ± 0.21 | 0.46 | In 58%, I 40%; stretches In–I |
| 190.09 | A | 190.86 | 189.32 | 5.12 ± 0.18 | 0.34 | In 60%, I 39%; stretches In–I |
| 194.96 | A | 195.74 | 194.19 | 5.10 ± 0.18 | 0.33 | Au 51%, I 46%; stretches Au–I |
| 195.29 | A | 196.02 | 194.56 | 4.82 ± 0.17 | 0.31 | Au 50%, I 47%; stretches Au–I |
| 234.21 | A | 237.04 | 231.40 | 18.66 ± 0.61 | 1.00 | Li 92% |
| 269.44 | A | 274.17 | 264.74 | 31.14 ± 1.03 | 1.46 | Li 95% |
| 278.62 | A | 281.23 | 275.99 | 17.32 ± 0.73 | 0.78 | Li 96% |
| 290.29 | A | 293.70 | 286.88 | 22.54 ± 0.87 | 0.98 | Li 97% |
| 301.71 | A | 305.80 | 297.66 | 26.93 ± 0.85 | 1.13 | Li 96% |
| 317.17 | A | 322.73 | 311.72 | 36.39 ± 0.97 | 1.45 | Li 95% |

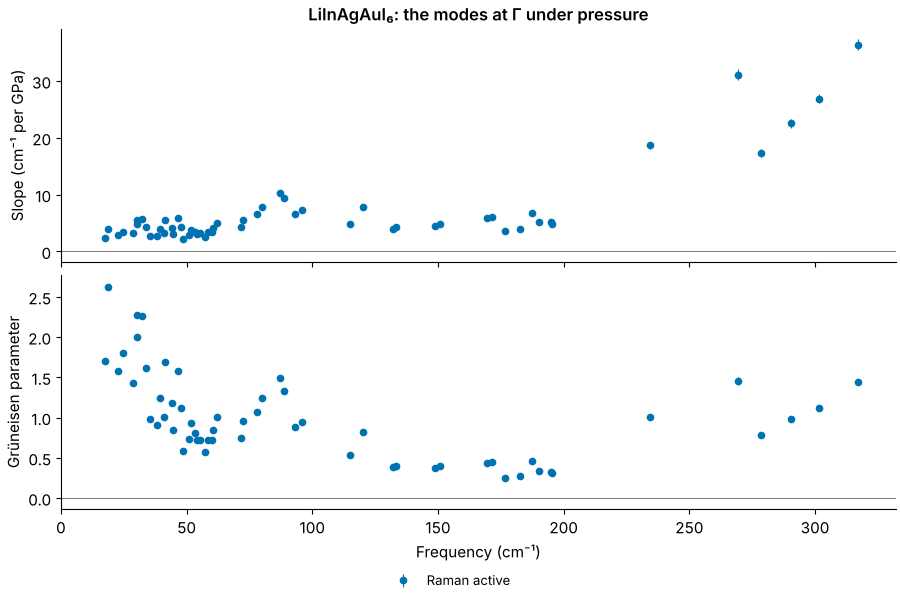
The slope with pressure (top) and the Grüneisen parameter (bottom) of each mode at Γ of ordering F1-1 (P1). An error bar is half the difference between the slopes from squeezing and from stretching.

The error bars are numerical, and rounded up. They leave out the functional's own error, which is usually the larger, and all effects of temperature.

### Ordering S9 (P1)

It stands for 29% of the polymorph at 300 K. Its modes are its own, so what follows isn't averaged with other orderings.

The modes are from r²SCAN+rVV10, in our DFT code.

Pressure shortens bonds and usually raises their frequencies, and a mode that falls instead may point to a coming distortion. The elastic constants and the atoms' shifts under strain, from strained cells, gave the cell and the atoms for a small pressure of each sign. Each of those cells then had its force constants calculated as the relaxed one had, by displacements of 0.015 Å in r²SCAN+rVV10, in our DFT code.

### The squeezed cell

Its vectors, as rows in Å, are:

```
 6.0279  -0.0024   0.0021
 2.8847   7.1726   0.0052
 2.8746   1.2061  16.9166
```

It returned this stress in GPa, positive in tension:

```
-0.1389  -0.0011  -0.0007
-0.0011  -0.1457  -0.0007
-0.0007  -0.0007  -0.1481
```

So its pressure is +0.1472 GPa from the relaxed cell's -0.0029, at a volume -1.20% from it. The largest force left on an atom is 3.3 meV/Å. Its displaced cells returned these forces in eV/Å, with the shifts in Å:

```
at rest
Li1 -0.00047 -0.00043 -0.00061
Li2 -0.00081 0.00005 0.00007
Ag1 0.00122 0.00033 0.00300
Ag2 0.00155 0.00026 -0.00022
In1 -0.00101 -0.00003 0.00128
In2 0.00013 -0.00018 -0.00016
I1 0.00049 0.00129 -0.00002
I2 -0.00021 -0.00077 0.00056
I3 0.00071 -0.00187 0.00064
I4 0.00036 0.00111 -0.00115
I5 0.00057 -0.00051 -0.00012
I6 -0.00134 0.00102 -0.00207
I7 0.00053 0.00027 -0.00065
I8 0.00027 -0.00143 0.00237
I9 0.00019 -0.00097 0.00026
I10 0.00035 0.00175 0.00042
I11 0.00044 0.00095 -0.00035
I12 -0.00197 -0.00194 -0.00081
Au1 -0.00121 0.00003 -0.00225
Au2 0.00023 0.00108 -0.00020

Li1 moved by 0.01500 -0.00001 0.00001
Li1 -0.02146 0.00129 -0.00163
Li2 -0.00076 0.00010 -0.00007
Ag1 0.00133 0.00034 0.00316
Ag2 0.00074 -0.00061 0.00032
In1 0.00373 0.00302 -0.00080
In2 -0.00013 -0.00017 -0.00005
I1 0.00440 -0.00794 -0.00100
I2 -0.00020 -0.00076 0.00057
I3 0.00078 -0.00189 0.00052
I4 0.00002 0.00085 -0.00080
I5 0.00545 -0.00553 0.00797
I6 -0.00125 0.00108 -0.00206
I7 0.00057 0.00022 -0.00071
I8 0.00377 0.00647 0.00356
I9 -0.00012 -0.00135 0.00051
I10 0.00394 0.00592 -0.00613
I11 0.00060 0.00097 -0.00032
I12 -0.00176 -0.00212 -0.00096
Au1 -0.00127 0.00000 -0.00223
Au2 0.00162 0.00011 0.00014

Li1 moved by -0.01500 0.00001 -0.00001
Li1 0.02060 -0.00205 0.00064
Li2 -0.00086 0.00000 0.00022
Ag1 0.00111 0.00033 0.00286
Ag2 0.00236 0.00112 -0.00076
In1 -0.00575 -0.00310 0.00334
In2 0.00038 -0.00020 -0.00026
I1 -0.00332 0.01022 0.00087
I2 -0.00023 -0.00077 0.00055
I3 0.00064 -0.00186 0.00075
I4 0.00071 0.00136 -0.00151
I5 -0.00449 0.00463 -0.00856
I6 -0.00144 0.00096 -0.00208
I7 0.00048 0.00032 -0.00060
I8 -0.00322 -0.00913 0.00125
I9 0.00050 -0.00059 0.00000
I10 -0.00325 -0.00251 0.00718
I11 0.00029 0.00092 -0.00039
I12 -0.00219 -0.00177 -0.00067
Au1 -0.00115 0.00007 -0.00228
Au2 -0.00117 0.00205 -0.00054

Li1 moved by 0.00560 0.01392 0.00001
Li1 -0.00717 -0.03165 -0.00046
Li2 -0.00082 -0.00010 0.00039
Ag1 0.00125 0.00046 0.00330
Ag2 0.00037 -0.00089 0.00147
In1 -0.00162 -0.00318 0.00466
In2 -0.00005 -0.00019 0.00032
I1 -0.00420 0.01236 0.00049
I2 -0.00026 -0.00075 0.00043
I3 0.00075 -0.00188 0.00043
I4 0.00103 0.00089 -0.00199
I5 -0.00027 0.00261 -0.00197
I6 -0.00125 0.00111 -0.00222
I7 0.00064 0.00021 -0.00087
I8 0.00766 0.01709 0.00511
I9 0.00051 -0.00051 0.00023
I10 0.00404 0.00717 -0.00634
I11 0.00059 0.00098 -0.00060
I12 -0.00185 -0.00229 -0.00128
Au1 -0.00125 0.00010 -0.00198
Au2 0.00190 -0.00153 0.00087

Li1 moved by -0.00560 -0.01392 -0.00001
Li1 0.00547 0.03001 -0.00136
Li2 -0.00080 0.00020 -0.00025
Ag1 0.00119 0.00021 0.00271
Ag2 0.00272 0.00139 -0.00190
In1 -0.00041 0.00314 -0.00211
In2 0.00031 -0.00018 -0.00063
I1 0.00543 -0.01001 -0.00059
I2 -0.00017 -0.00078 0.00069
I3 0.00067 -0.00186 0.00084
I4 -0.00030 0.00132 -0.00031
I5 0.00146 -0.00370 0.00182
I6 -0.00144 0.00093 -0.00191
I7 0.00041 0.00033 -0.00044
I8 -0.00657 -0.01884 -0.00001
I9 -0.00013 -0.00143 0.00029
I10 -0.00343 -0.00367 0.00742
I11 0.00029 0.00092 -0.00011
I12 -0.00210 -0.00160 -0.00035
Au1 -0.00117 -0.00004 -0.00253
Au2 -0.00144 0.00366 -0.00126

Li1 moved by 0.00251 0.00105 0.01475
Li1 -0.00452 -0.00170 -0.03007
Li2 -0.00064 0.00045 0.00107
Ag1 0.00105 0.00055 0.00408
Ag2 0.00204 0.00165 0.00121
In1 0.00168 0.00483 0.00274
In2 -0.00003 -0.00003 0.00260
I1 -0.00180 0.00287 0.00222
I2 -0.00062 -0.00103 -0.00021
I3 0.00026 -0.00180 -0.00045
I4 0.00016 0.00053 -0.00113
I5 0.00782 -0.00764 0.01151
I6 -0.00132 0.00101 -0.00256
I7 0.00094 0.00003 -0.00152
I8 0.00316 0.00506 0.00509
I9 -0.00070 -0.00154 -0.00070
I10 -0.00491 -0.00446 0.01143
I11 0.00111 0.00096 -0.00143
I12 -0.00213 -0.00188 -0.00106
Au1 -0.00128 -0.00008 -0.00189
Au2 -0.00030 0.00220 -0.00095

Li1 moved by -0.00251 -0.00105 -0.01475
Li1 0.00448 0.00060 0.02900
Li2 -0.00099 -0.00035 -0.00092
Ag1 0.00139 0.00012 0.00194
Ag2 0.00105 -0.00111 -0.00163
In1 -0.00371 -0.00492 -0.00017
In2 0.00028 -0.00034 -0.00291
I1 0.00274 -0.00022 -0.00222
I2 0.00019 -0.00050 0.00134
I3 0.00117 -0.00195 0.00173
I4 0.00057 0.00168 -0.00119
I5 -0.00725 0.00693 -0.01235
I6 -0.00138 0.00103 -0.00157
I7 0.00011 0.00051 0.00021
I8 -0.00260 -0.00784 -0.00038
I9 0.00108 -0.00040 0.00121
I10 0.00530 0.00773 -0.01019
I11 -0.00023 0.00093 0.00072
I12 -0.00182 -0.00201 -0.00056
Au1 -0.00114 0.00014 -0.00262
Au2 0.00075 -0.00003 0.00054

Li2 moved by 0.01500 -0.00001 0.00001
Li1 -0.00042 -0.00046 -0.00044
Li2 -0.02834 0.00032 -0.00014
Ag1 0.00134 0.00035 0.00283
Ag2 0.00166 0.00026 -0.00024
In1 0.00404 -0.00307 0.00342
In2 0.00524 0.00288 -0.00231
I1 0.00023 0.00166 -0.00035
I2 0.00476 -0.00599 0.00897
I3 0.00041 -0.00226 0.00098
I4 0.00525 0.00621 -0.00952
I5 0.00023 -0.00023 -0.00051
I6 -0.00135 0.00118 -0.00204
I7 0.00016 0.00001 -0.00029
I8 0.00028 -0.00155 0.00239
I9 0.00438 0.00839 0.00127
I10 0.00034 0.00173 0.00040
I11 0.00492 -0.00862 -0.00113
I12 -0.00200 -0.00189 -0.00083
Au1 -0.00127 0.00000 -0.00232
Au2 0.00015 0.00109 -0.00015

Li2 moved by -0.01500 0.00001 -0.00001
Li1 -0.00052 -0.00040 -0.00078
Li2 0.02677 -0.00020 0.00029
Ag1 0.00110 0.00032 0.00318
Ag2 0.00144 0.00026 -0.00019
In1 -0.00606 0.00302 -0.00083
In2 -0.00498 -0.00326 0.00196
I1 0.00074 0.00092 0.00032
I2 -0.00532 0.00458 -0.00817
I3 0.00101 -0.00149 0.00029
I4 -0.00465 -0.00411 0.00754
I5 0.00091 -0.00080 0.00027
I6 -0.00134 0.00086 -0.00209
I7 0.00090 0.00053 -0.00102
I8 0.00026 -0.00132 0.00235
I9 -0.00391 -0.01003 -0.00065
I10 0.00037 0.00178 0.00043
I11 -0.00392 0.01020 0.00032
I12 -0.00195 -0.00199 -0.00080
Au1 -0.00114 0.00006 -0.00219
Au2 0.00030 0.00107 -0.00024

Li2 moved by 0.00560 0.01392 0.00001
Li1 -0.00040 -0.00061 -0.00017
Li2 -0.01134 -0.03363 0.00234
Ag1 0.00118 0.00022 0.00323
Ag2 0.00159 0.00025 -0.00008
In1 0.00361 -0.00576 0.00637
In2 -0.00068 -0.00349 0.00332
I1 -0.00006 0.00205 -0.00033
I2 -0.00098 0.00270 -0.00176
I3 0.00108 -0.00143 0.00062
I4 0.00468 0.00846 -0.00976
I5 -0.00032 -0.00050 -0.00131
I6 -0.00128 0.00103 -0.00225
I7 0.00118 0.00008 -0.00155
I8 0.00023 -0.00150 0.00218
I9 0.00877 0.01864 0.00188
I10 0.00036 0.00176 0.00031
I11 -0.00461 0.01260 0.00006
I12 -0.00196 -0.00191 -0.00086
Au1 -0.00124 -0.00001 -0.00218
Au2 0.00019 0.00105 -0.00007

Li2 moved by -0.00560 -0.01392 -0.00001
Li1 -0.00053 -0.00025 -0.00106
Li2 0.00879 0.03295 -0.00281
Ag1 0.00127 0.00045 0.00278
Ag2 0.00151 0.00027 -0.00035
In1 -0.00561 0.00567 -0.00379
In2 0.00093 0.00315 -0.00365
I1 0.00103 0.00054 0.00029
I2 0.00060 -0.00430 0.00298
I3 0.00034 -0.00231 0.00066
I4 -0.00408 -0.00624 0.00771
I5 0.00145 -0.00053 0.00106
I6 -0.00141 0.00101 -0.00188
I7 -0.00012 0.00046 0.00024
I8 0.00031 -0.00136 0.00256
I9 -0.00768 -0.01950 -0.00101
I10 0.00035 0.00174 0.00052
I11 0.00578 -0.01094 -0.00084
I12 -0.00199 -0.00198 -0.00076
Au1 -0.00118 0.00008 -0.00233
Au2 0.00026 0.00111 -0.00032

Li2 moved by 0.00251 0.00105 0.01475
Li1 -0.00060 -0.00005 0.00044
Li2 -0.00512 0.00024 -0.03168
Ag1 0.00145 0.00060 0.00392
Ag2 0.00156 0.00026 0.00077
In1 -0.00231 0.00393 0.00343
In2 0.00313 0.00486 0.00124
I1 0.00121 0.00085 -0.00114
I2 0.00769 -0.00880 0.01388
I3 -0.00008 -0.00243 -0.00038
I4 -0.00639 -0.00540 0.00983
I5 0.00069 -0.00103 -0.00033
I6 -0.00126 0.00114 -0.00264
I7 0.00033 -0.00040 -0.00079
I8 0.00019 -0.00139 0.00166
I9 0.00448 0.00426 0.00297
I10 0.00051 0.00166 -0.00020
I11 -0.00230 0.00267 0.00215
I12 -0.00217 -0.00189 -0.00146
Au1 -0.00148 -0.00008 -0.00186
Au2 0.00046 0.00098 0.00019

Li2 moved by -0.00251 -0.00105 -0.01475
Li1 -0.00034 -0.00081 -0.00166
Li2 0.00446 -0.00047 0.03218
Ag1 0.00099 0.00007 0.00209
Ag2 0.00154 0.00026 -0.00121
In1 0.00031 -0.00397 -0.00087
In2 -0.00289 -0.00525 -0.00155
I1 -0.00024 0.00173 0.00111
I2 -0.00872 0.00764 -0.01344
I3 0.00150 -0.00131 0.00165
I4 0.00673 0.00741 -0.01179
I5 0.00045 0.00000 0.00009
I6 -0.00142 0.00090 -0.00149
I7 0.00072 0.00094 -0.00052
I8 0.00035 -0.00147 0.00308
I9 -0.00405 -0.00611 -0.00249
I10 0.00020 0.00184 0.00103
I11 0.00316 -0.00070 -0.00282
I12 -0.00178 -0.00199 -0.00017
Au1 -0.00094 0.00014 -0.00265
Au2 -0.00001 0.00117 -0.00058

Ag1 moved by 0.01500 -0.00001 0.00001
Li1 -0.00036 -0.00044 -0.00080
Li2 -0.00069 -0.00005 0.00030
Ag1 -0.02670 0.00270 0.00413
Ag2 -0.00062 0.00171 -0.00151
In1 -0.00137 -0.00006 0.00116
In2 0.00482 -0.00442 0.00306
I1 0.00060 0.00134 0.00002
I2 -0.00077 -0.00050 -0.00014
I3 0.00431 0.00890 0.00155
I4 0.00039 0.00109 -0.00118
I5 0.00062 -0.00046 -0.00007
I6 0.00888 -0.01324 -0.00261
I7 0.00448 0.00690 -0.01335
I8 0.00033 -0.00151 0.00247
I9 0.00041 -0.00103 0.00027
I10 0.00052 0.00183 0.00080
I11 0.00013 0.00142 -0.00081
I12 -0.00182 -0.00915 0.00798
Au1 0.00668 0.00383 -0.00110
Au2 0.00016 0.00112 -0.00018

Ag1 moved by -0.01500 0.00001 -0.00001
Li1 -0.00058 -0.00042 -0.00043
Li2 -0.00093 0.00015 -0.00015
Ag1 0.02942 -0.00156 0.00192
Ag2 0.00372 -0.00117 0.00111
In1 -0.00064 -0.00001 0.00141
In2 -0.00456 0.00406 -0.00336
I1 0.00037 0.00125 -0.00006
I2 0.00034 -0.00104 0.00127
I3 -0.00274 -0.01220 -0.00012
I4 0.00033 0.00112 -0.00113
I5 0.00051 -0.00057 -0.00017
I6 -0.01133 0.01457 -0.00168
I7 -0.00353 -0.00652 0.01250
I8 0.00021 -0.00136 0.00228
I9 -0.00003 -0.00091 0.00024
I10 0.00019 0.00168 0.00003
I11 0.00076 0.00048 0.00010
I12 -0.00203 0.00536 -0.00977
Au1 -0.00976 -0.00394 -0.00379
Au2 0.00029 0.00104 -0.00021

Ag1 moved by 0.00560 0.01392 0.00001
Li1 -0.00043 -0.00032 -0.00049
Li2 -0.00075 -0.00011 0.00041
Ag1 -0.00767 -0.03111 0.00887
Ag2 0.00193 0.00053 0.00445
In1 -0.00103 0.00000 0.00142
In2 0.00466 -0.00543 0.00484
I1 0.00040 0.00122 0.00000
I2 -0.00084 -0.00081 -0.00047
I3 0.00990 0.01557 0.00316
I4 0.00040 0.00112 -0.00124
I5 0.00053 -0.00053 -0.00023
I6 -0.00947 0.01205 -0.00136
I7 0.00595 0.00592 -0.01365
I8 0.00025 -0.00139 0.00203
I9 0.00026 -0.00101 0.00015
I10 0.00028 0.00148 0.00039
I11 0.00008 0.00157 -0.00091
I12 -0.00626 0.00060 -0.00720
Au1 0.00146 -0.00058 -0.00032
Au2 0.00034 0.00125 0.00016

Ag1 moved by -0.00560 -0.01392 -0.00001
Li1 -0.00051 -0.00055 -0.00074
Li2 -0.00087 0.00021 -0.00027
Ag1 0.00936 0.03096 -0.00319
Ag2 0.00118 0.00001 -0.00500
In1 -0.00099 -0.00007 0.00113
In2 -0.00440 0.00506 -0.00515
I1 0.00057 0.00137 -0.00003
I2 0.00042 -0.00071 0.00160
I3 -0.00759 -0.01818 -0.00146
I4 0.00033 0.00109 -0.00106
I5 0.00060 -0.00049 -0.00001
I6 0.00712 -0.01027 -0.00287
I7 -0.00506 -0.00535 0.01268
I8 0.00029 -0.00147 0.00272
I9 0.00012 -0.00093 0.00037
I10 0.00043 0.00202 0.00045
I11 0.00080 0.00032 0.00021
I12 0.00221 -0.00461 0.00548
Au1 -0.00410 0.00068 -0.00433
Au2 0.00011 0.00091 -0.00056

Ag1 moved by 0.00251 0.00105 0.01475
Li1 -0.00030 -0.00017 0.00039
Li2 -0.00096 0.00033 0.00105
Ag1 -0.00137 0.00422 -0.04305
Ag2 -0.00034 0.00626 0.00825
In1 -0.00102 -0.00007 0.00397
In2 -0.00149 0.00271 0.00153
I1 0.00104 0.00142 -0.00116
I2 -0.00019 -0.00108 0.00011
I3 0.00426 0.00365 0.00114
I4 0.00074 0.00090 -0.00190
I5 0.00025 -0.00067 -0.00092
I6 -0.00388 0.00523 -0.00441
I7 -0.01181 -0.00890 0.01956
I8 0.00043 -0.00144 0.00168
I9 -0.00045 -0.00088 -0.00081
I10 0.00033 0.00207 0.00037
I11 0.00094 0.00048 -0.00136
I12 0.00612 -0.01891 0.01649
Au1 0.00725 0.00399 -0.00105
Au2 0.00045 0.00087 0.00010

Ag1 moved by -0.00251 -0.00105 -0.01475
Li1 -0.00064 -0.00069 -0.00162
Li2 -0.00066 -0.00023 -0.00090
Ag1 0.00549 -0.00366 0.04996
Ag2 0.00350 -0.00617 -0.00946
In1 -0.00100 0.00001 -0.00141
In2 0.00177 -0.00308 -0.00182
I1 -0.00007 0.00117 0.00113
I2 -0.00023 -0.00045 0.00101
I3 -0.00275 -0.00728 0.00006
I4 -0.00001 0.00131 -0.00041
I5 0.00088 -0.00036 0.00068
I6 0.00107 -0.00303 0.00041
I7 0.01210 0.00902 -0.01998
I8 0.00011 -0.00143 0.00307
I9 0.00083 -0.00106 0.00133
I10 0.00038 0.00143 0.00045
I11 -0.00006 0.00141 0.00065
I12 -0.01057 0.01586 -0.01904
Au1 -0.01015 -0.00407 -0.00361
Au2 0.00000 0.00129 -0.00050

Ag2 moved by 0.01500 -0.00001 0.00001
Li1 -0.00128 -0.00137 0.00010
Li2 -0.00070 0.00005 0.00007
Ag1 -0.00094 0.00161 0.00131
Ag2 -0.02109 0.00249 0.00316
In1 -0.00131 -0.00004 0.00166
In2 -0.00023 -0.00014 -0.00059
I1 0.00068 0.00147 -0.00014
I2 -0.00012 -0.00056 0.00050
I3 0.00099 -0.00194 0.00087
I4 0.00045 0.00091 -0.00108
I5 0.00054 -0.00039 -0.00038
I6 0.00472 -0.00402 0.00606
I7 0.00062 0.00014 -0.00063
I8 0.00480 0.00302 -0.00636
I9 0.00021 -0.00096 0.00019
I10 -0.00002 0.01242 0.00192
I11 0.00045 0.00093 -0.00028
I12 -0.00131 -0.01395 -0.00109
Au1 0.00886 0.00157 -0.00798
Au2 0.00468 -0.00125 0.00270

Ag2 moved by -0.01500 0.00001 -0.00001
Li1 0.00034 0.00051 -0.00132
Li2 -0.00092 0.00005 0.00008
Ag1 0.00340 -0.00095 0.00466
Ag2 0.02525 -0.00213 -0.00382
In1 -0.00071 -0.00002 0.00091
In2 0.00048 -0.00023 0.00028
I1 0.00029 0.00112 0.00010
I2 -0.00031 -0.00097 0.00062
I3 0.00043 -0.00181 0.00041
I4 0.00028 0.00130 -0.00122
I5 0.00059 -0.00065 0.00014
I6 -0.00735 0.00586 -0.00976
I7 0.00043 0.00040 -0.00067
I8 -0.00424 -0.00573 0.01072
I9 0.00018 -0.00098 0.00033
I10 0.00082 -0.00904 -0.00111
I11 0.00043 0.00096 -0.00043
I12 -0.00257 0.01028 -0.00050
Au1 -0.01215 -0.00127 0.00394
Au2 -0.00466 0.00328 -0.00335

Ag2 moved by 0.00560 0.01392 0.00001
Li1 -0.00157 -0.00160 0.00115
Li2 -0.00077 0.00004 0.00007
Ag1 0.00174 0.00053 0.00809
Ag2 -0.00434 -0.04109 -0.00612
In1 -0.00108 -0.00014 0.00171
In2 -0.00006 -0.00023 -0.00010
I1 0.00056 0.00139 -0.00029
I2 -0.00025 -0.00080 0.00052
I3 0.00073 -0.00186 0.00057
I4 0.00044 0.00094 -0.00114
I5 0.00044 -0.00033 -0.00048
I6 -0.00242 -0.00010 -0.00426
I7 0.00067 0.00037 -0.00073
I8 0.00516 0.00068 -0.00557
I9 0.00018 -0.00096 0.00024
I10 0.00791 0.02909 0.00703
I11 0.00048 0.00094 -0.00033
I12 -0.01064 0.01718 -0.00010
Au1 -0.00318 -0.00206 -0.00230
Au2 0.00601 -0.00200 0.00204

Ag2 moved by -0.00560 -0.01392 -0.00001
Li1 0.00064 0.00074 -0.00238
Li2 -0.00085 0.00006 0.00008
Ag1 0.00069 0.00013 -0.00197
Ag2 0.00869 0.04267 0.00654
In1 -0.00093 0.00007 0.00086
In2 0.00032 -0.00014 -0.00021
I1 0.00041 0.00120 0.00026
I2 -0.00018 -0.00073 0.00061
I3 0.00070 -0.00188 0.00071
I4 0.00028 0.00127 -0.00117
I5 0.00069 -0.00070 0.00024
I6 -0.00031 0.00222 0.00006
I7 0.00039 0.00017 -0.00058
I8 -0.00447 -0.00356 0.01006
I9 0.00020 -0.00098 0.00028
I10 -0.00784 -0.02746 -0.00686
I11 0.00041 0.00096 -0.00038
I12 0.00622 -0.02037 -0.00139
Au1 0.00074 0.00215 -0.00222
Au2 -0.00578 0.00420 -0.00254

Ag2 moved by 0.00251 0.00105 0.01475
Li1 -0.00014 0.00091 0.00083
Li2 -0.00082 0.00020 0.00106
Ag1 -0.00036 0.00627 0.01221
Ag2 0.00095 -0.01056 -0.03415
In1 -0.00069 0.00015 0.00341
In2 -0.00035 0.00013 0.00179
I1 0.00074 0.00123 -0.00104
I2 -0.00046 -0.00082 -0.00012
I3 0.00044 -0.00204 -0.00026
I4 0.00063 0.00106 -0.00185
I5 0.00021 -0.00082 -0.00083
I6 0.00788 -0.00825 0.01042
I7 0.00095 -0.00010 -0.00085
I8 -0.00624 -0.00706 0.01468
I9 -0.00031 -0.00095 -0.00061
I10 0.00285 0.01450 0.00218
I11 0.00096 0.00092 -0.00123
I12 -0.00409 0.00306 -0.00288
Au1 -0.00392 0.00152 -0.00284
Au2 0.00177 0.00066 0.00009

Ag2 moved by -0.00251 -0.00105 -0.01475
Li1 -0.00080 -0.00179 -0.00207
Li2 -0.00081 -0.00010 -0.00091
Ag1 0.00274 -0.00517 -0.00545
Ag2 0.00149 0.01124 0.03299
In1 -0.00132 -0.00021 -0.00084
In2 0.00060 -0.00050 -0.00210
I1 0.00023 0.00136 0.00101
I2 0.00003 -0.00072 0.00124
I3 0.00098 -0.00171 0.00154
I4 0.00010 0.00115 -0.00046
I5 0.00092 -0.00021 0.00059
I6 -0.00995 0.00982 -0.01391
I7 0.00011 0.00064 -0.00044
I8 0.00722 0.00448 -0.01046
I9 0.00069 -0.00099 0.00113
I10 -0.00221 -0.01125 -0.00128
I11 -0.00007 0.00097 0.00052
I12 0.00014 -0.00708 0.00115
Au1 0.00145 -0.00141 -0.00171
Au2 -0.00153 0.00146 -0.00055

In1 moved by 0.01500 -0.00001 0.00001
Li1 0.00426 -0.00298 0.00152
Li2 0.00424 0.00299 -0.00235
Ag1 0.00086 0.00046 0.00305
Ag2 0.00124 0.00030 0.00015
In1 -0.10924 0.00256 0.00091
In2 0.00097 0.00000 -0.00140
I1 0.02598 0.01618 -0.03499
I2 -0.00001 -0.00124 0.00135
I3 0.00073 -0.00192 0.00093
I4 0.02547 -0.03774 -0.01065
I5 0.02319 0.03646 0.00966
I6 -0.00131 0.00097 -0.00226
I7 0.00040 0.00085 -0.00087
I8 -0.00012 -0.00082 0.00189
I9 0.02631 -0.01683 0.03544
I10 0.00037 0.00214 -0.00017
I11 -0.00037 0.00032 0.00017
I12 -0.00186 -0.00254 -0.00059
Au1 -0.00118 0.00019 -0.00203
Au2 0.00009 0.00065 0.00022

In1 moved by -0.01500 0.00001 -0.00001
Li1 -0.00521 0.00214 -0.00271
Li2 -0.00586 -0.00290 0.00246
Ag1 0.00159 0.00021 0.00296
Ag2 0.00185 0.00022 -0.00059
In1 0.10741 -0.00250 0.00175
In2 -0.00071 -0.00037 0.00108
I1 -0.02539 -0.01409 0.03617
I2 -0.00042 -0.00030 -0.00022
I3 0.00069 -0.00183 0.00035
I4 -0.02432 0.03864 0.00794
I5 -0.02181 -0.03637 -0.00953
I6 -0.00138 0.00107 -0.00188
I7 0.00066 -0.00031 -0.00044
I8 0.00066 -0.00205 0.00285
I9 -0.02639 0.01544 -0.03620
I10 0.00034 0.00137 0.00100
I11 0.00126 0.00158 -0.00087
I12 -0.00208 -0.00135 -0.00104
Au1 -0.00123 -0.00012 -0.00248
Au2 0.00036 0.00151 -0.00062

In1 moved by 0.00560 0.01392 0.00001
Li1 0.00414 -0.00569 0.00461
Li2 -0.00176 -0.00342 0.00371
Ag1 0.00107 0.00043 0.00299
Ag2 0.00143 0.00017 0.00010
In1 -0.04097 -0.13031 0.00801
In2 0.00027 -0.00105 0.00070
I1 0.02249 0.01942 -0.03223
I2 -0.00003 0.00007 0.00018
I3 0.00081 -0.00182 0.00081
I4 -0.02382 0.04159 0.00660
I5 0.04349 0.07222 0.01717
I6 -0.00124 0.00100 -0.00224
I7 0.00068 0.00027 -0.00104
I8 -0.00020 -0.00122 0.00064
I9 -0.00326 0.00627 -0.00607
I10 0.00003 0.00262 0.00001
I11 0.00041 0.00134 -0.00195
I12 -0.00194 -0.00246 -0.00081
Au1 -0.00119 0.00019 -0.00196
Au2 -0.00040 0.00036 0.00076

In1 moved by -0.00560 -0.01392 -0.00001
Li1 -0.00506 0.00483 -0.00582
Li2 0.00013 0.00353 -0.00357
Ag1 0.00138 0.00024 0.00302
Ag2 0.00167 0.00035 -0.00053
In1 0.03534 0.12710 -0.00788
In2 0.00000 0.00068 -0.00102
I1 -0.02199 -0.01676 0.03307
I2 -0.00039 -0.00161 0.00095
I3 0.00061 -0.00193 0.00046
I4 0.02556 -0.04017 -0.00926
I5 -0.03956 -0.06912 -0.01592
I6 -0.00145 0.00105 -0.00190
I7 0.00037 0.00027 -0.00026
I8 0.00074 -0.00165 0.00410
I9 0.00390 -0.00850 0.00700
I10 0.00068 0.00089 0.00081
I11 0.00047 0.00055 0.00125
I12 -0.00201 -0.00143 -0.00081
Au1 -0.00123 -0.00013 -0.00255
Au2 0.00085 0.00180 -0.00116

In1 moved by 0.00251 0.00105 0.01475
Li1 -0.00149 0.00323 0.00157
Li2 0.00191 0.00474 0.00148
Ag1 0.00103 0.00056 0.00570
Ag2 0.00186 0.00056 0.00190
In1 -0.01749 -0.00136 -0.12392
In2 0.00113 0.00139 0.00575
I1 -0.03120 -0.01852 0.04775
I2 -0.00149 -0.00229 -0.00132
I3 -0.00046 -0.00192 -0.00187
I4 -0.01052 0.01278 0.00697
I5 0.01991 0.02600 0.01175
I6 -0.00112 0.00108 -0.00362
I7 0.00136 -0.00019 -0.00259
I8 0.00057 -0.00189 0.00113
I9 0.03827 -0.02478 0.05587
I10 0.00071 0.00108 -0.00135
I11 0.00049 0.00018 -0.00280
I12 -0.00244 -0.00176 -0.00199
Au1 -0.00173 -0.00024 -0.00123
Au2 0.00070 0.00135 0.00081

In1 moved by -0.00251 -0.00105 -0.01475
Li1 0.00057 -0.00408 -0.00279
Li2 -0.00354 -0.00465 -0.00134
Ag1 0.00140 0.00011 0.00031
Ag2 0.00123 -0.00004 -0.00234
In1 0.01912 0.00000 0.12763
In2 -0.00088 -0.00177 -0.00608
I1 0.03072 0.02027 -0.04648
I2 0.00107 0.00077 0.00246
I3 0.00188 -0.00182 0.00314
I4 0.01111 -0.01028 -0.00897
I5 -0.01854 -0.02665 -0.01226
I6 -0.00157 0.00096 -0.00051
I7 -0.00030 0.00073 0.00127
I8 -0.00003 -0.00098 0.00362
I9 -0.04017 0.02428 -0.05783
I10 -0.00001 0.00242 0.00217
I11 0.00039 0.00172 0.00210
I12 -0.00151 -0.00213 0.00037
Au1 -0.00069 0.00030 -0.00328
Au2 -0.00025 0.00081 -0.00119

In2 moved by 0.01500 -0.00001 0.00001
Li1 -0.00073 -0.00052 -0.00072
Li2 0.00429 -0.00286 0.00249
Ag1 0.00591 0.00334 0.00033
Ag2 0.00119 0.00020 -0.00064
In1 -0.00017 -0.00022 0.00217
In2 -0.10592 -0.00193 -0.00119
I1 0.00041 0.00136 -0.00013
I2 0.02400 0.03746 0.00978
I3 0.02434 -0.01622 0.03490
I4 0.00051 0.00165 -0.00184
I5 0.00038 -0.00108 0.00014
I6 -0.00172 0.00028 -0.00175
I7 0.02462 -0.03741 -0.00776
I8 0.00033 -0.00139 0.00259
I9 -0.00061 -0.00040 -0.00016
I10 0.00046 0.00215 0.00038
I11 0.02558 0.01625 -0.03525
I12 -0.00214 -0.00228 -0.00054
Au1 -0.00102 0.00065 -0.00239
Au2 0.00027 0.00097 -0.00042

In2 moved by -0.01500 0.00001 -0.00001
Li1 -0.00021 -0.00034 -0.00051
Li2 -0.00592 0.00298 -0.00231
Ag1 -0.00347 -0.00267 0.00567
Ag2 0.00190 0.00032 0.00020
In1 -0.00185 0.00016 0.00039
In2 0.10611 0.00162 0.00073
I1 0.00056 0.00123 0.00010
I2 -0.02406 -0.03774 -0.00827
I3 -0.02320 0.01292 -0.03476
I4 0.00022 0.00056 -0.00048
I5 0.00075 0.00005 -0.00038
I6 -0.00097 0.00177 -0.00238
I7 -0.02318 0.03668 0.00611
I8 0.00021 -0.00147 0.00216
I9 0.00099 -0.00155 0.00066
I10 0.00025 0.00136 0.00046
I11 -0.02509 -0.01486 0.03577
I12 -0.00182 -0.00160 -0.00108
Au1 -0.00139 -0.00059 -0.00212
Au2 0.00018 0.00118 0.00003

In2 moved by 0.00560 0.01392 0.00001
Li1 -0.00055 -0.00048 -0.00050
Li2 0.00395 -0.00551 0.00558
Ag1 -0.00096 -0.00220 0.00567
Ag2 0.00145 0.00017 -0.00008
In1 -0.00052 -0.00104 0.00315
In2 -0.04302 -0.12789 0.01016
I1 0.00041 0.00141 -0.00012
I2 0.04392 0.07051 0.01614
I3 -0.00210 0.00421 -0.00561
I4 0.00038 0.00230 -0.00216
I5 0.00027 -0.00096 -0.00038
I6 -0.00086 0.00068 -0.00342
I7 -0.02337 0.03995 0.00569
I8 0.00022 -0.00141 0.00230
I9 -0.00037 -0.00012 -0.00176
I10 0.00042 0.00172 0.00023
I11 0.02267 0.01956 -0.03310
I12 -0.00123 -0.00170 0.00006
Au1 -0.00093 -0.00031 -0.00177
Au2 0.00023 0.00111 -0.00007

In2 moved by -0.00560 -0.01392 -0.00001
Li1 -0.00039 -0.00039 -0.00072
Li2 -0.00555 0.00560 -0.00542
Ag1 0.00340 0.00288 0.00033
Ag2 0.00164 0.00035 -0.00036
In1 -0.00149 0.00098 -0.00058
In2 0.03955 0.12451 -0.01288
I1 0.00056 0.00118 0.00009
I2 -0.04143 -0.06801 -0.01365
I3 0.00377 -0.00823 0.00733
I4 0.00035 -0.00009 -0.00016
I5 0.00087 -0.00007 0.00014
I6 -0.00183 0.00135 -0.00071
I7 0.02544 -0.04024 -0.00731
I8 0.00032 -0.00145 0.00245
I9 0.00075 -0.00183 0.00227
I10 0.00029 0.00179 0.00061
I11 -0.02228 -0.01759 0.03330
I12 -0.00271 -0.00218 -0.00168
Au1 -0.00148 0.00038 -0.00274
Au2 0.00022 0.00105 -0.00032

In2 moved by 0.00251 0.00105 0.01475
Li1 -0.00041 0.00002 0.00209
Li2 -0.00184 0.00377 0.00225
Ag1 0.00486 0.00457 0.00369
Ag2 0.00106 0.00047 0.00174
In1 -0.00208 0.00127 0.00757
In2 -0.01675 0.00208 -0.12676
I1 0.00170 0.00123 -0.00254
I2 0.01864 0.02393 0.01100
I3 0.03808 -0.02606 0.06073
I4 0.00173 -0.00022 -0.00327
I5 -0.00002 -0.00100 -0.00189
I6 -0.00195 0.00043 -0.00296
I7 -0.00913 0.01006 0.00639
I8 0.00010 -0.00139 0.00074
I9 0.00006 -0.00136 -0.00229
I10 0.00082 0.00182 -0.00086
I11 -0.03143 -0.01882 0.04720
I12 -0.00263 -0.00222 -0.00251
Au1 -0.00151 0.00062 -0.00098
Au2 0.00069 0.00081 0.00066

In2 moved by -0.00251 -0.00105 -0.01475
Li1 -0.00053 -0.00088 -0.00331
Li2 0.00023 -0.00365 -0.00210
Ag1 -0.00243 -0.00392 0.00233
Ag2 0.00203 0.00005 -0.00218
In1 0.00006 -0.00132 -0.00501
In2 0.02075 -0.00373 0.12806
I1 -0.00074 0.00135 0.00251
I2 -0.01887 -0.02517 -0.01015
I3 -0.03897 0.02380 -0.06232
I4 -0.00100 0.00242 0.00095
I5 0.00115 -0.00003 0.00166
I6 -0.00074 0.00162 -0.00116
I7 0.01001 -0.00920 -0.00744
I8 0.00044 -0.00147 0.00400
I9 0.00032 -0.00059 0.00280
I10 -0.00011 0.00169 0.00169
I11 0.03087 0.01989 -0.04664
I12 -0.00133 -0.00166 0.00088
Au1 -0.00091 -0.00056 -0.00353
Au2 -0.00024 0.00135 -0.00105

I1 moved by 0.01500 -0.00001 0.00001
Li1 0.00334 -0.00704 -0.00305
Li2 -0.00107 -0.00044 0.00089
Ag1 0.00133 0.00020 0.00355
Ag2 0.00174 0.00026 0.00001
In1 0.02487 0.01387 -0.03616
In2 0.00006 -0.00024 0.00110
I1 -0.04794 -0.00616 0.04329
I2 -0.00042 -0.00082 0.00021
I3 0.00049 -0.00184 0.00013
I4 0.00721 0.00065 -0.00434
I5 0.00551 0.00214 -0.00068
I6 -0.00122 0.00108 -0.00214
I7 0.00074 0.00020 -0.00112
I8 0.00391 -0.00278 0.00291
I9 0.00048 -0.00115 0.00095
I10 0.00369 0.00077 -0.00058
I11 0.00093 0.00104 -0.00100
I12 -0.00215 -0.00136 -0.00144
Au1 -0.00137 -0.00016 -0.00222
Au2 -0.00013 0.00180 -0.00033

I1 moved by -0.01500 0.00001 -0.00001
Li1 -0.00437 0.00645 0.00192
Li2 -0.00056 0.00053 -0.00074
Ag1 0.00111 0.00047 0.00245
Ag2 0.00135 0.00026 -0.00044
In1 -0.02650 -0.01342 0.03741
In2 0.00020 -0.00013 -0.00141
I1 0.04857 0.00804 -0.04208
I2 -0.00001 -0.00071 0.00091
I3 0.00093 -0.00191 0.00115
I4 -0.00645 0.00147 0.00188
I5 -0.00436 -0.00306 0.00041
I6 -0.00146 0.00097 -0.00199
I7 0.00031 0.00034 -0.00019
I8 -0.00334 -0.00019 0.00189
I9 -0.00009 -0.00080 -0.00041
I10 -0.00299 0.00277 0.00149
I11 -0.00004 0.00085 0.00029
I12 -0.00180 -0.00252 -0.00019
Au1 -0.00105 0.00022 -0.00230
Au2 0.00057 0.00036 -0.00005

I1 moved by 0.00560 0.01392 0.00001
Li1 -0.00760 0.01175 0.00036
Li2 -0.00056 0.00049 -0.00014
Ag1 0.00130 0.00019 0.00333
Ag2 0.00178 0.00029 -0.00023
In1 0.02288 0.01746 -0.03450
In2 0.00016 -0.00011 0.00023
I1 -0.02423 -0.03781 0.03622
I2 -0.00030 -0.00090 0.00049
I3 0.00059 -0.00185 0.00039
I4 0.00083 0.00214 0.00124
I5 0.00529 0.00473 -0.00142
I6 -0.00129 0.00106 -0.00207
I7 0.00059 0.00034 -0.00094
I8 0.00019 0.00112 0.00184
I9 0.00036 -0.00136 -0.00146
I10 0.00192 0.00128 0.00060
I11 0.00058 0.00089 -0.00038
I12 -0.00209 -0.00130 -0.00153
Au1 -0.00134 -0.00018 -0.00235
Au2 0.00094 0.00176 0.00033

I1 moved by -0.00560 -0.01392 -0.00001
Li1 0.00636 -0.01236 -0.00149
Li2 -0.00106 -0.00039 0.00028
Ag1 0.00114 0.00048 0.00268
Ag2 0.00131 0.00023 -0.00021
In1 -0.02436 -0.01761 0.03603
In2 0.00009 -0.00025 -0.00056
I1 0.02496 0.04018 -0.03532
I2 -0.00013 -0.00063 0.00064
I3 0.00084 -0.00189 0.00090
I4 -0.00017 0.00008 -0.00355
I5 -0.00408 -0.00574 0.00113
I6 -0.00140 0.00098 -0.00207
I7 0.00046 0.00019 -0.00036
I8 0.00029 -0.00399 0.00295
I9 0.00001 -0.00059 0.00197
I10 -0.00116 0.00221 0.00023
I11 0.00031 0.00101 -0.00032
I12 -0.00185 -0.00259 -0.00008
Au1 -0.00108 0.00024 -0.00216
Au2 -0.00047 0.00043 -0.00070

I1 moved by 0.00251 0.00105 0.01475
Li1 -0.00137 0.00046 0.00142
Li2 -0.00116 -0.00018 -0.00089
Ag1 0.00128 0.00030 0.00196
Ag2 0.00148 0.00001 -0.00117
In1 -0.02993 -0.01697 0.04738
In2 0.00001 -0.00025 -0.00246
I1 0.03319 0.01804 -0.06304
I2 0.00015 -0.00054 0.00113
I3 0.00109 -0.00193 0.00151
I4 -0.00085 0.00256 0.00326
I5 -0.00022 -0.00082 -0.00041
I6 -0.00144 0.00106 -0.00147
I7 0.00013 0.00026 0.00044
I8 0.00061 -0.00206 0.00343
I9 -0.00015 -0.00308 0.00506
I10 -0.00025 0.00314 0.00360
I11 0.00004 0.00096 0.00067
I12 -0.00173 -0.00240 0.00209
Au1 -0.00100 0.00005 -0.00257
Au2 0.00011 0.00139 0.00006

I1 moved by -0.00251 -0.00105 -0.01475
Li1 0.00045 -0.00137 -0.00265
Li2 -0.00046 0.00028 0.00103
Ag1 0.00116 0.00037 0.00405
Ag2 0.00162 0.00050 0.00074
In1 0.02940 0.01773 -0.04612
In2 0.00025 -0.00012 0.00213
I1 -0.03371 -0.01623 0.06434
I2 -0.00058 -0.00100 0.00000
I3 0.00034 -0.00181 -0.00023
I4 0.00157 -0.00042 -0.00564
I5 0.00135 -0.00022 0.00018
I6 -0.00125 0.00098 -0.00266
I7 0.00092 0.00028 -0.00175
I8 -0.00007 -0.00081 0.00131
I9 0.00052 0.00121 -0.00468
I10 0.00096 0.00041 -0.00270
I11 0.00084 0.00093 -0.00137
I12 -0.00222 -0.00150 -0.00361
Au1 -0.00141 0.00001 -0.00194
Au2 0.00034 0.00078 -0.00044

I2 moved by 0.01500 -0.00001 0.00001
Li1 -0.00046 -0.00048 -0.00103
Li2 0.00429 -0.00289 0.00794
Ag1 0.00067 -0.00012 0.00315
Ag2 0.00164 0.00018 -0.00047
In1 -0.00081 0.00009 -0.00006
In2 0.02397 0.03543 0.01204
I1 0.00028 0.00128 0.00039
I2 -0.04633 -0.03738 -0.02012
I3 0.00687 0.00030 0.00334
I4 0.00007 0.00109 -0.00072
I5 0.00091 -0.00027 0.00026
I6 -0.00147 0.00101 -0.00182
I7 0.00350 0.00045 -0.00176
I8 0.00031 -0.00145 0.00264
I9 0.00338 -0.00160 0.00053
I10 0.00029 0.00172 0.00061
I11 0.00543 0.00338 -0.00209
I12 -0.00145 -0.00182 -0.00018
Au1 -0.00123 -0.00005 -0.00235
Au2 0.00015 0.00114 -0.00031

I2 moved by -0.01500 0.00001 -0.00001
Li1 -0.00048 -0.00038 -0.00020
Li2 -0.00579 0.00288 -0.00747
Ag1 0.00178 0.00080 0.00285
Ag2 0.00145 0.00033 0.00004
In1 -0.00121 -0.00014 0.00263
In2 -0.02409 -0.03713 -0.01275
I1 0.00069 0.00130 -0.00043
I2 0.04619 0.03729 0.02136
I3 -0.00548 -0.00411 -0.00222
I4 0.00066 0.00112 -0.00161
I5 0.00023 -0.00076 -0.00050
I6 -0.00122 0.00103 -0.00230
I7 -0.00244 0.00020 0.00043
I8 0.00023 -0.00141 0.00211
I9 -0.00300 -0.00031 0.00008
I10 0.00042 0.00179 0.00023
I11 -0.00456 -0.00157 0.00143
I12 -0.00250 -0.00207 -0.00145
Au1 -0.00118 0.00012 -0.00215
Au2 0.00030 0.00102 -0.00008

I2 moved by 0.00560 0.01392 0.00001
Li1 -0.00046 -0.00043 -0.00102
Li2 -0.00383 0.00448 -0.00437
Ag1 0.00126 0.00001 0.00274
Ag2 0.00177 0.00012 -0.00038
In1 -0.00137 0.00103 -0.00066
In2 0.04257 0.06659 0.01709
I1 0.00036 0.00117 0.00037
I2 -0.05070 -0.08693 -0.01422
I3 0.00363 -0.00006 0.00297
I4 0.00029 0.00066 -0.00142
I5 0.00099 -0.00026 0.00042
I6 -0.00133 0.00157 -0.00291
I7 0.00280 0.00805 0.00031
I8 0.00031 -0.00141 0.00255
I9 0.00213 -0.00117 0.00292
I10 0.00028 0.00170 0.00057
I11 0.00407 0.00569 -0.00183
I12 -0.00155 -0.00182 -0.00020
Au1 -0.00140 -0.00012 -0.00260
Au2 0.00018 0.00112 -0.00031

I2 moved by -0.00560 -0.01392 -0.00001
Li1 -0.00048 -0.00043 -0.00021
Li2 0.00220 -0.00431 0.00448
Ag1 0.00118 0.00066 0.00329
Ag2 0.00132 0.00040 -0.00005
In1 -0.00066 -0.00108 0.00323
In2 -0.04523 -0.07094 -0.01880
I1 0.00061 0.00141 -0.00040
I2 0.05324 0.08935 0.01680
I3 -0.00227 -0.00370 -0.00173
I4 0.00045 0.00155 -0.00089
I5 0.00015 -0.00077 -0.00066
I6 -0.00136 0.00047 -0.00123
I7 -0.00164 -0.00755 -0.00170
I8 0.00023 -0.00146 0.00219
I9 -0.00171 -0.00078 -0.00239
I10 0.00043 0.00181 0.00027
I11 -0.00331 -0.00379 0.00121
I12 -0.00240 -0.00207 -0.00142
Au1 -0.00102 0.00018 -0.00190
Au2 0.00027 0.00104 -0.00008

I2 moved by 0.00251 0.00105 0.01475
Li1 -0.00046 -0.00058 -0.00147
Li2 0.00837 -0.00610 0.01379
Ag1 0.00046 -0.00057 0.00273
Ag2 0.00152 0.00021 -0.00093
In1 -0.00023 -0.00066 -0.00102
In2 0.01553 0.02204 0.01123
I1 0.00010 0.00134 0.00069
I2 -0.03109 -0.02045 -0.03634
I3 0.00546 0.00211 0.00577
I4 -0.00012 0.00057 0.00173
I5 0.00084 -0.00018 0.00045
I6 -0.00145 -0.00029 0.00130
I7 0.00161 0.00278 -0.00144
I8 0.00035 -0.00152 0.00305
I9 0.00005 -0.00019 0.00321
I10 0.00025 0.00177 0.00079
I11 0.00117 0.00043 -0.00088
I12 -0.00146 -0.00186 0.00004
Au1 -0.00095 -0.00006 -0.00223
Au2 0.00004 0.00119 -0.00048

I2 moved by -0.00251 -0.00105 -0.01475
Li1 -0.00048 -0.00028 0.00024
Li2 -0.00941 0.00586 -0.01299
Ag1 0.00199 0.00125 0.00328
Ag2 0.00158 0.00030 0.00050
In1 -0.00178 0.00058 0.00359
In2 -0.01552 -0.02283 -0.01132
I1 0.00087 0.00125 -0.00072
I2 0.03039 0.01964 0.03674
I3 -0.00414 -0.00591 -0.00459
I4 0.00085 0.00162 -0.00398
I5 0.00029 -0.00085 -0.00069
I6 -0.00123 0.00239 -0.00556
I7 -0.00056 -0.00225 0.00014
I8 0.00019 -0.00134 0.00169
I9 0.00033 -0.00173 -0.00266
I10 0.00046 0.00174 0.00004
I11 -0.00027 0.00150 0.00016
I12 -0.00249 -0.00203 -0.00167
Au1 -0.00147 0.00012 -0.00229
Au2 0.00041 0.00097 0.00008

I3 moved by 0.01500 -0.00001 0.00001
Li1 -0.00040 -0.00041 -0.00109
Li2 -0.00111 0.00057 -0.00072
Ag1 0.00465 0.00809 0.00532
Ag2 0.00182 0.00016 -0.00053
In1 -0.00099 0.00007 0.00008
In2 0.02405 -0.01317 0.03652
I1 0.00026 0.00125 0.00041
I2 0.00598 -0.00003 0.00442
I3 -0.04734 0.00254 -0.04371
I4 0.00018 0.00113 -0.00082
I5 0.00073 -0.00046 0.00028
I6 0.00170 0.00248 -0.00199
I7 0.00720 -0.00069 -0.00200
I8 0.00033 -0.00149 0.00249
I9 0.00063 -0.00108 0.00092
I10 0.00030 0.00134 0.00083
I11 0.00091 0.00117 -0.00123
I12 0.00326 -0.00180 0.00366
Au1 -0.00221 -0.00095 -0.00262
Au2 0.00004 0.00127 -0.00021

I3 moved by -0.01500 0.00001 -0.00001
Li1 -0.00054 -0.00045 -0.00014
Li2 -0.00052 -0.00046 0.00086
Ag1 -0.00239 -0.00790 0.00053
Ag2 0.00127 0.00035 0.00010
In1 -0.00103 -0.00013 0.00248
In2 -0.02350 0.01235 -0.03560
I1 0.00071 0.00134 -0.00044
I2 -0.00637 -0.00142 -0.00315
I3 0.04865 -0.00543 0.04390
I4 0.00055 0.00108 -0.00149
I5 0.00040 -0.00056 -0.00052
I6 -0.00439 -0.00033 -0.00218
I7 -0.00615 0.00111 0.00076
I8 0.00021 -0.00137 0.00226
I9 -0.00025 -0.00086 -0.00040
I10 0.00041 0.00216 0.00000
I11 -0.00002 0.00073 0.00050
I12 -0.00724 -0.00209 -0.00541
Au1 -0.00022 0.00101 -0.00190
Au2 0.00041 0.00089 -0.00018

I3 moved by 0.00560 0.01392 0.00001
Li1 -0.00046 -0.00043 -0.00071
Li2 -0.00128 0.00083 -0.00073
Ag1 0.01185 0.01567 0.00624
Ag2 0.00159 0.00025 -0.00049
In1 -0.00104 0.00008 0.00079
In2 -0.00456 0.00682 -0.00887
I1 0.00043 0.00128 0.00008
I2 0.00416 0.00049 0.00536
I3 -0.01302 -0.03754 0.00325
I4 0.00030 0.00102 -0.00097
I5 0.00064 -0.00042 -0.00007
I6 0.00006 0.00768 -0.00163
I7 0.00236 0.00513 -0.00413
I8 0.00030 -0.00145 0.00243
I9 0.00040 -0.00108 0.00070
I10 0.00035 0.00186 0.00034
I11 0.00054 0.00077 -0.00249
I12 0.00069 -0.00231 0.00291
Au1 -0.00356 0.00026 -0.00178
Au2 0.00024 0.00108 -0.00025

I3 moved by -0.00560 -0.01392 -0.00001
Li1 -0.00048 -0.00044 -0.00051
Li2 -0.00035 -0.00072 0.00088
Ag1 -0.01039 -0.01618 -0.00069
Ag2 0.00151 0.00025 0.00004
In1 -0.00098 -0.00014 0.00178
In2 0.00466 -0.00698 0.00825
I1 0.00054 0.00130 -0.00011
I2 -0.00454 -0.00201 -0.00420
I3 0.01551 0.03485 -0.00124
I4 0.00043 0.00119 -0.00134
I5 0.00049 -0.00061 -0.00017
I6 -0.00264 -0.00568 -0.00259
I7 -0.00142 -0.00463 0.00291
I8 0.00024 -0.00141 0.00231
I9 -0.00002 -0.00086 -0.00019
I10 0.00037 0.00165 0.00048
I11 0.00033 0.00112 0.00179
I12 -0.00464 -0.00156 -0.00453
Au1 0.00115 -0.00022 -0.00273
Au2 0.00021 0.00108 -0.00014

I3 moved by 0.00251 0.00105 0.01475
Li1 -0.00057 -0.00060 -0.00175
Li2 -0.00055 0.00003 -0.00116
Ag1 0.00330 0.00466 0.00387
Ag2 0.00181 0.00008 -0.00121
In1 -0.00072 0.00006 -0.00148
In2 0.03848 -0.02284 0.06280
I1 -0.00005 0.00122 0.00101
I2 0.00377 0.00085 0.00612
I3 -0.05122 0.01652 -0.08145
I4 -0.00008 0.00133 -0.00047
I5 0.00089 -0.00053 0.00098
I6 -0.00040 0.00252 -0.00098
I7 0.00361 -0.00080 -0.00076
I8 0.00037 -0.00140 0.00302
I9 0.00070 -0.00105 0.00150
I10 0.00006 0.00153 0.00212
I11 0.00113 -0.00099 0.00412
I12 0.00200 -0.00183 0.00663
Au1 -0.00261 0.00006 -0.00233
Au2 0.00007 0.00117 -0.00060

I3 moved by -0.00251 -0.00105 -0.01475
Li1 -0.00037 -0.00026 0.00052
Li2 -0.00107 0.00008 0.00131
Ag1 -0.00100 -0.00420 0.00218
Ag2 0.00128 0.00043 0.00077
In1 -0.00130 -0.00013 0.00405
In2 -0.03590 0.02101 -0.06028
I1 0.00102 0.00137 -0.00104
I2 -0.00407 -0.00230 -0.00489
I3 0.05038 -0.01864 0.07983
I4 0.00081 0.00088 -0.00184
I5 0.00024 -0.00050 -0.00122
I6 -0.00232 -0.00048 -0.00314
I7 -0.00250 0.00135 -0.00058
I8 0.00017 -0.00146 0.00173
I9 -0.00033 -0.00089 -0.00099
I10 0.00066 0.00200 -0.00136
I11 -0.00025 0.00282 -0.00470
I12 -0.00604 -0.00207 -0.00840
Au1 0.00020 0.00001 -0.00219
Au2 0.00039 0.00099 0.00021

I4 moved by 0.01500 -0.00001 0.00001
Li1 -0.00081 0.00042 -0.00082
Li2 0.00420 0.00284 -0.00778
Ag1 0.00125 0.00036 0.00338
Ag2 0.00163 0.00031 0.00003
In1 0.02368 -0.03597 -0.01113
In2 0.00027 -0.00024 0.00121
I1 0.00730 -0.00088 -0.00217
I2 -0.00051 -0.00073 0.00013
I3 0.00052 -0.00187 0.00022
I4 -0.04741 0.03681 0.01942
I5 0.00320 0.00003 0.00049
I6 -0.00129 0.00104 -0.00229
I7 0.00090 0.00000 -0.00100
I8 0.00020 -0.00136 0.00210
I9 0.00544 -0.00332 0.00178
I10 0.00069 0.00150 0.00009
I11 0.00380 0.00179 -0.00028
I12 -0.00206 -0.00185 -0.00106
Au1 -0.00129 -0.00003 -0.00213
Au2 0.00030 0.00115 -0.00021

I4 moved by -0.01500 0.00001 -0.00001
Li1 -0.00012 -0.00129 -0.00040
Li2 -0.00570 -0.00263 0.00762
Ag1 0.00119 0.00031 0.00263
Ag2 0.00146 0.00020 -0.00047
In1 -0.02612 0.03729 0.01411
In2 -0.00002 -0.00015 -0.00153
I1 -0.00636 0.00353 0.00230
I2 0.00009 -0.00080 0.00102
I3 0.00090 -0.00188 0.00106
I4 0.04849 -0.03610 -0.02187
I5 -0.00207 -0.00116 -0.00071
I6 -0.00140 0.00100 -0.00184
I7 0.00016 0.00054 -0.00031
I8 0.00035 -0.00149 0.00263
I9 -0.00507 0.00147 -0.00132
I10 0.00002 0.00201 0.00074
I11 -0.00292 0.00006 -0.00052
I12 -0.00189 -0.00204 -0.00057
Au1 -0.00113 0.00009 -0.00238
Au2 0.00015 0.00100 -0.00018

I4 moved by 0.00560 0.01392 0.00001
Li1 -0.00084 -0.00022 -0.00118
Li2 0.00589 0.00649 -0.01017
Ag1 0.00122 0.00036 0.00295
Ag2 0.00140 0.00019 -0.00013
In1 -0.02770 0.04183 0.00974
In2 0.00068 0.00078 -0.00105
I1 0.00267 0.00164 0.00054
I2 -0.00034 -0.00119 -0.00006
I3 0.00067 -0.00197 0.00070
I4 0.01677 -0.05924 -0.00180
I5 0.00109 0.00682 0.00200
I6 -0.00136 0.00107 -0.00209
I7 0.00038 0.00034 -0.00042
I8 0.00031 -0.00103 0.00154
I9 0.00039 0.00197 -0.00002
I10 0.00036 0.00178 0.00055
I11 0.00116 0.00127 0.00236
I12 -0.00194 -0.00197 -0.00080
Au1 -0.00123 0.00003 -0.00227
Au2 0.00040 0.00106 -0.00039

I4 moved by -0.00560 -0.01392 -0.00001
Li1 -0.00011 -0.00062 -0.00005
Li2 -0.00738 -0.00641 0.01004
Ag1 0.00122 0.00031 0.00305
Ag2 0.00170 0.00033 -0.00031
In1 0.02457 -0.04109 -0.00679
In2 -0.00044 -0.00116 0.00074
I1 -0.00166 0.00092 -0.00057
I2 -0.00008 -0.00034 0.00119
I3 0.00075 -0.00177 0.00057
I4 -0.01506 0.06067 -0.00060
I5 0.00000 -0.00783 -0.00218
I6 -0.00133 0.00098 -0.00204
I7 0.00067 0.00020 -0.00089
I8 0.00023 -0.00184 0.00322
I9 0.00003 -0.00393 0.00048
I10 0.00035 0.00172 0.00028
I11 -0.00032 0.00063 -0.00310
I12 -0.00201 -0.00191 -0.00082
Au1 -0.00118 0.00004 -0.00223
Au2 0.00005 0.00110 0.00000

I4 moved by 0.00251 0.00105 0.01475
Li1 -0.00019 -0.00133 -0.00064
Li2 -0.00784 -0.00488 0.01074
Ag1 0.00120 0.00026 0.00232
Ag2 0.00162 0.00025 -0.00088
In1 -0.00862 0.00999 0.00871
In2 -0.00048 -0.00090 -0.00198
I1 -0.00145 0.00480 0.00445
I2 0.00017 -0.00124 0.00324
I3 0.00101 -0.00182 0.00121
I4 0.01501 -0.00713 -0.03098
I5 0.00013 0.00203 -0.00046
I6 -0.00142 0.00091 -0.00155
I7 0.00033 0.00054 -0.00020
I8 0.00021 -0.00238 0.00535
I9 0.00115 -0.00234 0.00036
I10 0.00014 0.00195 0.00079
I11 0.00201 0.00210 0.00270
I12 -0.00189 -0.00198 -0.00052
Au1 -0.00103 0.00013 -0.00250
Au2 -0.00006 0.00103 -0.00015

I4 moved by -0.00251 -0.00105 -0.01475
Li1 -0.00075 0.00046 -0.00058
Li2 0.00658 0.00517 -0.01091
Ag1 0.00124 0.00041 0.00369
Ag2 0.00148 0.00027 0.00045
In1 0.00669 -0.01025 -0.00636
In2 0.00073 0.00054 0.00166
I1 0.00245 -0.00217 -0.00441
I2 -0.00060 -0.00027 -0.00218
I3 0.00041 -0.00193 0.00007
I4 -0.01470 0.00936 0.02914
I5 0.00102 -0.00305 0.00021
I6 -0.00127 0.00113 -0.00258
I7 0.00072 0.00000 -0.00111
I8 0.00032 -0.00052 -0.00049
I9 -0.00077 0.00037 0.00016
I10 0.00057 0.00155 0.00004
I11 -0.00119 -0.00024 -0.00346
I12 -0.00206 -0.00190 -0.00111
Au1 -0.00139 -0.00007 -0.00200
Au2 0.00051 0.00113 -0.00023

I5 moved by 0.01500 -0.00001 0.00001
Li1 0.00457 -0.00343 0.00658
Li2 -0.00115 -0.00076 0.00031
Ag1 0.00128 0.00027 0.00268
Ag2 0.00153 0.00014 -0.00057
In1 0.02136 0.03501 0.01427
In2 -0.00005 -0.00043 -0.00070
I1 0.00542 0.00431 -0.00185
I2 0.00012 -0.00045 0.00077
I3 0.00088 -0.00186 0.00094
I4 0.00300 0.00068 -0.00203
I5 -0.04409 -0.03731 -0.02078
I6 -0.00135 0.00101 -0.00185
I7 0.00041 0.00027 -0.00035
I8 0.00337 -0.00111 0.00335
I9 0.00688 0.00134 0.00281
I10 0.00017 0.00178 0.00066
I11 0.00042 0.00098 -0.00015
I12 -0.00185 -0.00194 -0.00074
Au1 -0.00118 0.00004 -0.00240
Au2 0.00025 0.00145 -0.00096

I5 moved by -0.01500 0.00001 -0.00001
Li1 -0.00536 0.00245 -0.00748
Li2 -0.00046 0.00087 -0.00017
Ag1 0.00116 0.00040 0.00333
Ag2 0.00157 0.00039 0.00013
In1 -0.02364 -0.03629 -0.01209
In2 0.00031 0.00007 0.00039
I1 -0.00446 -0.00181 0.00186
I2 -0.00055 -0.00108 0.00036
I3 0.00055 -0.00188 0.00033
I4 -0.00227 0.00163 -0.00030
I5 0.04536 0.03762 0.02066
I6 -0.00134 0.00103 -0.00229
I7 0.00064 0.00027 -0.00095
I8 -0.00282 -0.00172 0.00146
I9 -0.00653 -0.00335 -0.00246
I10 0.00054 0.00173 0.00016
I11 0.00046 0.00091 -0.00055
I12 -0.00210 -0.00195 -0.00088
Au1 -0.00123 0.00002 -0.00211
Au2 0.00020 0.00071 0.00058

I5 moved by 0.00560 0.01392 0.00001
Li1 -0.00332 0.00355 -0.00444
Li2 -0.00068 -0.00035 -0.00036
Ag1 0.00129 0.00027 0.00273
Ag2 0.00166 0.00035 -0.00066
In1 0.03983 0.06832 0.02048
In2 -0.00047 -0.00051 -0.00071
I1 0.00468 0.00670 -0.00166
I2 0.00014 -0.00048 0.00090
I3 0.00082 -0.00179 0.00072
I4 0.00195 0.00801 0.00028
I5 -0.04953 -0.08842 -0.01841
I6 -0.00142 0.00102 -0.00186
I7 0.00048 0.00024 -0.00037
I8 0.00262 -0.00066 0.00503
I9 0.00328 0.00112 0.00269
I10 0.00020 0.00153 0.00012
I11 0.00091 0.00122 -0.00050
I12 -0.00194 -0.00177 -0.00061
Au1 -0.00117 -0.00002 -0.00249
Au2 0.00067 0.00167 -0.00089

I5 moved by -0.00560 -0.01392 -0.00001
Li1 0.00237 -0.00435 0.00317
Li2 -0.00095 0.00044 0.00051
Ag1 0.00115 0.00040 0.00328
Ag2 0.00144 0.00017 0.00023
In1 -0.04463 -0.07245 -0.01946
In2 0.00072 0.00014 0.00041
I1 -0.00384 -0.00412 0.00173
I2 -0.00057 -0.00105 0.00022
I3 0.00060 -0.00196 0.00055
I4 -0.00114 -0.00584 -0.00266
I5 0.05350 0.09143 0.01974
I6 -0.00126 0.00103 -0.00228
I7 0.00058 0.00029 -0.00094
I8 -0.00203 -0.00221 -0.00024
I9 -0.00297 -0.00306 -0.00222
I10 0.00051 0.00198 0.00070
I11 -0.00002 0.00067 -0.00022
I12 -0.00201 -0.00212 -0.00101
Au1 -0.00125 0.00008 -0.00201
Au2 -0.00021 0.00051 0.00050

I5 moved by 0.00251 0.00105 0.01475
Li1 0.00841 -0.00598 0.01129
Li2 -0.00124 -0.00119 0.00000
Ag1 0.00129 0.00018 0.00214
Ag2 0.00130 -0.00004 -0.00094
In1 0.01460 0.02371 0.01415
In2 0.00031 -0.00062 -0.00207
I1 0.00096 0.00101 -0.00053
I2 0.00024 -0.00028 0.00110
I3 0.00114 -0.00197 0.00172
I4 0.00143 0.00353 -0.00173
I5 -0.03000 -0.02412 -0.03599
I6 -0.00155 0.00102 -0.00149
I7 0.00016 0.00046 -0.00001
I8 0.00039 0.00013 0.00480
I9 0.00499 0.00339 0.00542
I10 0.00073 0.00083 0.00254
I11 -0.00035 0.00041 0.00208
I12 -0.00178 -0.00182 -0.00044
Au1 -0.00101 0.00003 -0.00279
Au2 -0.00001 0.00130 0.00074

I5 moved by -0.00251 -0.00105 -0.01475
Li1 -0.00879 0.00481 -0.01195
Li2 -0.00039 0.00130 0.00014
Ag1 0.00116 0.00049 0.00387
Ag2 0.00180 0.00055 0.00051
In1 -0.01690 -0.02428 -0.01138
In2 -0.00006 0.00026 0.00174
I1 0.00003 0.00162 0.00048
I2 -0.00066 -0.00125 0.00003
I3 0.00029 -0.00178 -0.00045
I4 -0.00071 -0.00134 -0.00056
I5 0.03095 0.02386 0.03504
I6 -0.00114 0.00102 -0.00264
I7 0.00089 0.00008 -0.00130
I8 0.00015 -0.00296 -0.00001
I9 -0.00470 -0.00538 -0.00501
I10 0.00000 0.00264 -0.00165
I11 0.00124 0.00152 -0.00287
I12 -0.00217 -0.00206 -0.00119
Au1 -0.00141 0.00003 -0.00172
Au2 0.00044 0.00087 -0.00108

I6 moved by 0.01500 -0.00001 0.00001
Li1 -0.00038 -0.00037 -0.00061
Li2 -0.00082 0.00013 0.00015
Ag1 0.01119 -0.01232 -0.00022
Ag2 0.00753 -0.00323 0.00787
In1 -0.00097 0.00006 0.00149
In2 -0.00025 0.00048 -0.00076
I1 0.00061 0.00131 -0.00013
I2 -0.00034 -0.00070 0.00045
I3 0.00373 -0.00170 0.00110
I4 0.00042 0.00107 -0.00123
I5 0.00056 -0.00060 -0.00032
I6 -0.08690 -0.03165 0.02161
I7 0.00604 -0.00109 -0.00099
I8 0.00053 -0.00133 0.00184
I9 0.00015 -0.00098 0.00018
I10 0.00511 0.00451 0.00340
I11 0.00093 0.00076 -0.00063
I12 0.00295 -0.00166 -0.00234
Au1 0.05039 0.04646 -0.02795
Au2 -0.00050 0.00086 -0.00292

I6 moved by -0.01500 0.00001 -0.00001
Li1 -0.00056 -0.00050 -0.00062
Li2 -0.00080 -0.00003 0.00000
Ag1 -0.00902 0.01370 0.00640
Ag2 -0.00455 0.00392 -0.00872
In1 -0.00105 -0.00013 0.00107
In2 0.00051 -0.00087 0.00045
I1 0.00037 0.00128 0.00010
I2 -0.00009 -0.00083 0.00065
I3 -0.00235 -0.00216 0.00023
I4 0.00031 0.00114 -0.00107
I5 0.00057 -0.00043 0.00009
I6 0.08289 0.03024 -0.02396
I7 -0.00501 0.00168 -0.00019
I8 0.00001 -0.00152 0.00291
I9 0.00023 -0.00096 0.00034
I10 -0.00442 -0.00107 -0.00265
I11 -0.00005 0.00114 -0.00007
I12 -0.00687 -0.00194 0.00061
Au1 -0.05105 -0.04396 0.02191
Au2 0.00093 0.00129 0.00253

I6 moved by 0.00560 0.01392 0.00001
Li1 -0.00038 -0.00034 -0.00063
Li2 -0.00067 0.00003 0.00019
Ag1 -0.00807 0.01194 0.00675
Ag2 -0.00074 -0.00042 -0.00486
In1 -0.00104 0.00000 0.00142
In2 -0.00071 0.00003 -0.00083
I1 0.00058 0.00132 -0.00003
I2 -0.00026 -0.00019 -0.00077
I3 0.00312 0.00437 0.00160
I4 0.00040 0.00113 -0.00129
I5 0.00055 -0.00055 -0.00019
I6 -0.06368 -0.09714 0.03726
I7 0.00132 0.00117 0.00163
I8 0.00010 -0.00112 0.00140
I9 0.00017 -0.00097 0.00019
I10 0.00324 0.00437 0.00282
I11 0.00046 0.00093 -0.00024
I12 0.00281 0.00946 -0.00405
Au1 0.06193 0.06570 -0.03773
Au2 0.00088 0.00028 -0.00264

I6 moved by -0.00560 -0.01392 -0.00001
Li1 -0.00056 -0.00053 -0.00060
Li2 -0.00096 0.00007 -0.00005
Ag1 0.01018 -0.01104 -0.00062
Ag2 0.00390 0.00087 0.00452
In1 -0.00097 -0.00006 0.00113
In2 0.00095 -0.00036 0.00050
I1 0.00039 0.00127 0.00000
I2 -0.00016 -0.00135 0.00191
I3 -0.00177 -0.00812 -0.00024
I4 0.00033 0.00108 -0.00101
I5 0.00058 -0.00048 -0.00005
I6 0.05721 0.09579 -0.03889
I7 -0.00021 -0.00065 -0.00295
I8 0.00045 -0.00174 0.00334
I9 0.00022 -0.00097 0.00033
I10 -0.00255 -0.00085 -0.00202
I11 0.00043 0.00096 -0.00047
I12 -0.00652 -0.01326 0.00220
Au1 -0.06048 -0.06251 0.03070
Au2 -0.00044 0.00187 0.00226

I6 moved by 0.00251 0.00105 0.01475
Li1 -0.00044 -0.00058 -0.00110
Li2 -0.00077 -0.00015 -0.00047
Ag1 0.00151 0.00034 0.00039
Ag2 0.00967 -0.00547 0.01147
In1 -0.00119 -0.00012 -0.00020
In2 0.00032 -0.00164 -0.00114
I1 0.00043 0.00133 0.00057
I2 0.00000 -0.00173 0.00397
I3 0.00140 -0.00091 0.00180
I4 0.00015 0.00116 -0.00063
I5 0.00078 -0.00039 0.00038
I6 0.00503 0.02071 -0.04239
I7 0.00000 0.00248 0.00374
I8 0.00080 -0.00233 0.00497
I9 0.00052 -0.00097 0.00075
I10 0.00452 0.00656 0.00546
I11 0.00001 0.00115 0.00029
I12 -0.00223 -0.00278 -0.00034
Au1 -0.01813 -0.01842 0.00981
Au2 -0.00238 0.00177 0.00265

I6 moved by -0.00251 -0.00105 -0.01475
Li1 -0.00050 -0.00028 -0.00013
Li2 -0.00085 0.00025 0.00062
Ag1 0.00100 0.00024 0.00556
Ag2 -0.00720 0.00646 -0.01257
In1 -0.00082 0.00005 0.00275
In2 -0.00007 0.00126 0.00081
I1 0.00054 0.00126 -0.00060
I2 -0.00043 0.00015 -0.00272
I3 0.00001 -0.00287 -0.00052
I4 0.00057 0.00105 -0.00168
I5 0.00035 -0.00064 -0.00062
I6 -0.00708 -0.01880 0.03865
I7 0.00111 -0.00191 -0.00499
I8 -0.00027 -0.00050 -0.00030
I9 -0.00014 -0.00097 -0.00023
I10 -0.00390 -0.00317 -0.00471
I11 0.00088 0.00075 -0.00099
I12 -0.00172 -0.00112 -0.00127
Au1 0.01564 0.01839 -0.01398
Au2 0.00289 0.00039 -0.00308

I7 moved by 0.01500 -0.00001 0.00001
Li1 -0.00042 -0.00033 -0.00020
Li2 -0.00118 0.00090 -0.00012
Ag1 0.00527 0.00475 -0.01039
Ag2 0.00164 0.00037 0.00018
In1 -0.00114 0.00018 0.00213
In2 0.02384 -0.03545 -0.01122
I1 0.00070 0.00128 -0.00045
I2 0.00275 0.00037 0.00109
I3 0.00738 -0.00247 0.00263
I4 0.00073 0.00080 -0.00140
I5 0.00045 -0.00053 -0.00047
I6 0.00419 -0.00041 -0.00352
I7 -0.05006 0.03401 0.02405
I8 0.00023 -0.00143 0.00204
I9 0.00003 -0.00092 -0.00011
I10 0.00053 0.00168 0.00028
I11 0.00781 -0.00113 -0.00220
I12 -0.00142 -0.00210 -0.00078
Au1 -0.00158 -0.00067 -0.00158
Au2 0.00025 0.00110 0.00002

I7 moved by -0.01500 0.00001 -0.00001
Li1 -0.00052 -0.00053 -0.00103
Li2 -0.00044 -0.00080 0.00027
Ag1 -0.00274 -0.00391 0.01586
Ag2 0.00145 0.00014 -0.00062
In1 -0.00088 -0.00025 0.00043
In2 -0.02396 0.03640 0.01126
I1 0.00027 0.00130 0.00042
I2 -0.00319 -0.00201 0.00006
I3 -0.00596 -0.00117 -0.00141
I4 -0.00001 0.00141 -0.00091
I5 0.00068 -0.00051 0.00023
I6 -0.00686 0.00238 -0.00071
I7 0.05138 -0.03495 -0.02526
I8 0.00031 -0.00143 0.00270
I9 0.00035 -0.00101 0.00061
I10 0.00018 0.00182 0.00055
I11 -0.00695 0.00311 0.00168
I12 -0.00252 -0.00179 -0.00083
Au1 -0.00082 0.00073 -0.00292
Au2 0.00020 0.00106 -0.00041

I7 moved by 0.00560 0.01392 0.00001
Li1 -0.00049 -0.00044 -0.00068
Li2 -0.00119 0.00028 -0.00059
Ag1 0.00902 0.00504 -0.01182
Ag2 0.00146 0.00045 -0.00041
In1 -0.00053 -0.00016 0.00108
In2 -0.02587 0.04076 0.00691
I1 0.00050 0.00139 -0.00018
I2 0.00099 0.00744 0.00258
I3 0.00238 0.00310 0.00012
I4 0.00025 0.00116 -0.00095
I5 0.00052 -0.00054 -0.00007
I6 -0.00060 0.00195 -0.00040
I7 0.01407 -0.06077 0.00550
I8 0.00028 -0.00142 0.00239
I9 -0.00035 -0.00067 -0.00025
I10 0.00045 0.00188 0.00056
I11 0.00264 0.00148 0.00094
I12 -0.00186 -0.00184 -0.00189
Au1 -0.00189 -0.00014 -0.00256
Au2 0.00022 0.00105 -0.00029

I7 moved by -0.00560 -0.01392 -0.00001
Li1 -0.00044 -0.00042 -0.00056
Li2 -0.00044 -0.00017 0.00073
Ag1 -0.00642 -0.00445 0.01742
Ag2 0.00164 0.00006 -0.00003
In1 -0.00150 0.00010 0.00147
In2 0.02502 -0.04026 -0.00688
I1 0.00047 0.00119 0.00015
I2 -0.00146 -0.00895 -0.00140
I3 -0.00093 -0.00684 0.00110
I4 0.00048 0.00104 -0.00135
I5 0.00061 -0.00049 -0.00017
I6 -0.00215 0.00013 -0.00374
I7 -0.01204 0.06049 -0.00676
I8 0.00026 -0.00144 0.00236
I9 0.00075 -0.00127 0.00078
I10 0.00025 0.00162 0.00027
I11 -0.00171 0.00039 -0.00163
I12 -0.00210 -0.00205 0.00026
Au1 -0.00052 0.00020 -0.00193
Au2 0.00022 0.00111 -0.00011

I7 moved by 0.00251 0.00105 0.01475
Li1 -0.00052 -0.00063 -0.00141
Li2 -0.00053 -0.00091 -0.00012
Ag1 -0.00996 -0.00734 0.02218
Ag2 0.00157 0.00020 -0.00039
In1 -0.00121 -0.00034 -0.00048
In2 -0.00522 0.00739 0.00611
I1 0.00006 0.00118 0.00110
I2 -0.00078 0.00153 0.00007
I3 0.00040 -0.00478 0.00124
I4 0.00007 0.00145 -0.00069
I5 0.00084 -0.00034 0.00042
I6 -0.00094 0.00345 0.00207
I7 0.01827 -0.00283 -0.04293
I8 0.00049 -0.00142 0.00299
I9 0.00109 -0.00179 0.00324
I10 0.00024 0.00200 0.00085
I11 -0.00139 0.00481 0.00427
I12 -0.00268 -0.00317 0.00162
Au1 0.00016 0.00044 0.00049
Au2 0.00004 0.00111 -0.00064

I7 moved by -0.00251 -0.00105 -0.01475
Li1 -0.00042 -0.00024 0.00018
Li2 -0.00109 0.00101 0.00027
Ag1 0.01322 0.00845 -0.01708
Ag2 0.00152 0.00032 -0.00007
In1 -0.00082 0.00027 0.00305
In2 0.00562 -0.00801 -0.00658
I1 0.00091 0.00141 -0.00112
I2 0.00036 -0.00304 0.00104
I3 0.00101 0.00102 0.00002
I4 0.00066 0.00076 -0.00162
I5 0.00029 -0.00069 -0.00066
I6 -0.00181 -0.00146 -0.00628
I7 -0.01813 0.00320 0.04279
I8 0.00005 -0.00144 0.00175
I9 -0.00069 -0.00019 -0.00262
I10 0.00047 0.00151 -0.00002
I11 0.00230 -0.00287 -0.00490
I12 -0.00126 -0.00067 -0.00333
Au1 -0.00262 -0.00038 -0.00509
Au2 0.00041 0.00105 0.00026

I8 moved by 0.01500 -0.00001 0.00001
Li1 0.00303 0.00574 0.00124
Li2 -0.00080 0.00001 0.00000
Ag1 0.00128 0.00029 0.00316
Ag2 0.00604 0.00356 -0.00787
In1 -0.00140 -0.00037 0.00168
In2 0.00019 -0.00026 -0.00033
I1 0.00408 -0.00015 -0.00022
I2 -0.00017 -0.00074 0.00063
I3 0.00077 -0.00187 0.00073
I4 0.00029 0.00117 -0.00119
I5 0.00366 0.00072 -0.00065
I6 -0.00108 0.00073 -0.00154
I7 0.00049 0.00030 -0.00043
I8 -0.08714 0.04299 -0.02257
I9 0.00053 -0.00084 0.00044
I10 0.00689 0.00017 0.00316
I11 0.00041 0.00096 -0.00029
I12 0.00378 -0.00541 -0.00342
Au1 -0.00156 0.00041 0.00080
Au2 0.06071 -0.04740 0.02664

I8 moved by -0.01500 0.00001 -0.00001
Li1 -0.00397 -0.00676 -0.00253
Li2 -0.00082 0.00010 0.00016
Ag1 0.00116 0.00038 0.00285
Ag2 -0.00300 -0.00318 0.00782
In1 -0.00061 0.00032 0.00089
In2 0.00006 -0.00010 0.00002
I1 -0.00316 0.00287 0.00011
I2 -0.00026 -0.00080 0.00049
I3 0.00065 -0.00188 0.00054
I4 0.00044 0.00103 -0.00110
I5 -0.00253 -0.00180 0.00034
I6 -0.00161 0.00131 -0.00259
I7 0.00057 0.00024 -0.00088
I8 0.08541 -0.04272 0.02520
I9 -0.00015 -0.00110 0.00006
I10 -0.00610 0.00306 -0.00226
I11 0.00048 0.00093 -0.00043
I12 -0.00775 0.00160 0.00187
Au1 -0.00088 -0.00034 -0.00530
Au2 -0.05792 0.04683 -0.02528

I8 moved by 0.00560 0.01392 0.00001
Li1 0.00781 0.01640 0.00369
Li2 -0.00092 0.00001 0.00011
Ag1 0.00117 0.00039 0.00307
Ag2 0.00722 0.00202 -0.00916
In1 -0.00059 -0.00019 0.00092
In2 0.00019 -0.00021 -0.00019
I1 0.00066 0.00379 -0.00071
I2 -0.00021 -0.00072 0.00050
I3 0.00067 -0.00187 0.00071
I4 0.00040 0.00151 -0.00209
I5 0.00201 0.00063 0.00107
I6 -0.00116 0.00119 -0.00277
I7 0.00051 0.00029 -0.00057
I8 0.00795 -0.06089 0.02191
I9 0.00034 -0.00092 0.00041
I10 -0.00108 0.01101 -0.00059
I11 0.00043 0.00096 -0.00035
I12 -0.00149 -0.00122 -0.00016
Au1 -0.00200 -0.00047 -0.00238
Au2 -0.02191 0.02830 -0.01342

I8 moved by -0.00560 -0.01392 -0.00001
Li1 -0.00929 -0.01837 -0.00529
Li2 -0.00071 0.00009 0.00005
Ag1 0.00127 0.00028 0.00295
Ag2 -0.00427 -0.00147 0.00901
In1 -0.00144 0.00009 0.00168
In2 0.00007 -0.00015 -0.00011
I1 0.00035 -0.00115 0.00061
I2 -0.00022 -0.00081 0.00062
I3 0.00075 -0.00188 0.00057
I4 0.00034 0.00070 -0.00023
I5 -0.00087 -0.00163 -0.00130
I6 -0.00153 0.00086 -0.00137
I7 0.00054 0.00025 -0.00075
I8 -0.00705 0.05874 -0.01722
I9 0.00004 -0.00101 0.00010
I10 0.00176 -0.00744 0.00149
I11 0.00046 0.00094 -0.00037
I12 -0.00242 -0.00269 -0.00147
Au1 -0.00044 0.00054 -0.00216
Au2 0.02267 -0.02588 0.01318

I8 moved by 0.00251 0.00105 0.01475
Li1 0.00179 0.00396 0.00238
Li2 -0.00080 -0.00017 -0.00063
Ag1 0.00132 -0.00007 0.00236
Ag2 -0.00603 -0.00419 0.01261
In1 -0.00151 -0.00172 0.00026
In2 0.00036 -0.00036 -0.00183
I1 0.00148 0.00050 0.00094
I2 0.00005 -0.00068 0.00119
I3 0.00083 -0.00185 0.00128
I4 0.00010 0.00038 0.00173
I5 0.00201 0.00214 0.00196
I6 -0.00182 0.00016 0.00077
I7 0.00020 0.00042 0.00005
I8 -0.03475 0.03078 -0.04728
I9 0.00083 -0.00075 0.00101
I10 0.00168 -0.00100 -0.00046
I11 0.00005 0.00097 0.00028
I12 -0.00495 0.00287 0.00281
Au1 0.00171 0.00075 0.00153
Au2 0.03747 -0.03213 0.01906

I8 moved by -0.00251 -0.00105 -0.01475
Li1 -0.00275 -0.00491 -0.00359
Li2 -0.00083 0.00027 0.00079
Ag1 0.00112 0.00074 0.00367
Ag2 0.00866 0.00443 -0.01253
In1 -0.00051 0.00167 0.00231
In2 -0.00010 -0.00001 0.00153
I1 -0.00055 0.00213 -0.00097
I2 -0.00048 -0.00086 -0.00007
I3 0.00059 -0.00189 -0.00001
I4 0.00063 0.00187 -0.00415
I5 -0.00092 -0.00322 -0.00223
I6 -0.00087 0.00185 -0.00483
I7 0.00086 0.00012 -0.00136
I8 0.03496 -0.03249 0.05157
I9 -0.00045 -0.00119 -0.00050
I10 -0.00094 0.00448 0.00125
I11 0.00084 0.00093 -0.00100
I12 0.00098 -0.00668 -0.00442
Au1 -0.00407 -0.00070 -0.00597
Au2 -0.03617 0.03345 -0.01949

I9 moved by 0.01500 -0.00001 0.00001
Li1 -0.00078 0.00004 -0.00150
Li2 0.00329 0.00710 0.00315
Ag1 0.00144 0.00032 0.00232
Ag2 0.00156 0.00024 -0.00073
In1 0.02558 -0.01481 0.03842
In2 -0.00067 -0.00046 -0.00015
I1 0.00077 0.00137 -0.00042
I2 0.00298 0.00000 -0.00021
I3 0.00115 -0.00182 0.00108
I4 0.00563 -0.00087 -0.00092
I5 0.00728 0.00019 0.00369
I6 -0.00139 0.00101 -0.00172
I7 0.00036 -0.00026 0.00032
I8 0.00061 -0.00141 0.00297
I9 -0.04814 0.00670 -0.04267
I10 0.00026 0.00176 0.00073
I11 0.00288 0.00159 -0.00106
I12 -0.00188 -0.00198 -0.00039
Au1 -0.00110 0.00009 -0.00248
Au2 0.00015 0.00121 -0.00043

I9 moved by -0.01500 0.00001 -0.00001
Li1 -0.00016 -0.00089 0.00027
Li2 -0.00500 -0.00727 -0.00310
Ag1 0.00100 0.00035 0.00370
Ag2 0.00153 0.00027 0.00029
In1 -0.02713 0.01418 -0.03448
In2 0.00094 0.00010 -0.00018
I1 0.00020 0.00122 0.00036
I2 -0.00340 -0.00158 0.00126
I3 0.00027 -0.00192 0.00019
I4 -0.00488 0.00297 -0.00136
I5 -0.00612 -0.00114 -0.00378
I6 -0.00130 0.00103 -0.00241
I7 0.00069 0.00080 -0.00162
I8 -0.00007 -0.00145 0.00178
I9 0.04808 -0.00783 0.04188
I10 0.00045 0.00175 0.00010
I11 -0.00200 0.00040 0.00032
I12 -0.00207 -0.00190 -0.00124
Au1 -0.00131 -0.00003 -0.00203
Au2 0.00030 0.00095 0.00003

I9 moved by 0.00560 0.01392 0.00001
Li1 -0.00093 0.00034 -0.00146
Li2 0.00894 0.01784 0.00339
Ag1 0.00125 0.00031 0.00285
Ag2 0.00156 0.00026 -0.00039
In1 -0.00618 0.00807 -0.00677
In2 0.00036 0.00034 -0.00064
I1 0.00043 0.00101 -0.00214
I2 0.00039 -0.00041 0.00113
I3 0.00078 -0.00192 0.00075
I4 0.00007 0.00425 -0.00223
I5 0.00526 0.00095 0.00497
I6 -0.00137 0.00102 -0.00194
I7 0.00051 0.00036 -0.00108
I8 0.00051 -0.00143 0.00278
I9 -0.01067 -0.03612 0.00467
I10 0.00034 0.00168 0.00056
I11 0.00162 0.00408 -0.00095
I12 -0.00196 -0.00185 -0.00081
Au1 -0.00118 0.00002 -0.00234
Au2 0.00028 0.00121 -0.00035

I9 moved by -0.00560 -0.01392 -0.00001
Li1 -0.00001 -0.00120 0.00024
Li2 -0.01126 -0.01878 -0.00360
Ag1 0.00119 0.00036 0.00317
Ag2 0.00153 0.00026 -0.00004
In1 0.00403 -0.00793 0.00907
In2 -0.00011 -0.00073 0.00035
I1 0.00053 0.00159 0.00209
I2 -0.00080 -0.00109 0.00002
I3 0.00065 -0.00182 0.00052
I4 0.00059 -0.00200 -0.00005
I5 -0.00409 -0.00198 -0.00519
I6 -0.00132 0.00102 -0.00220
I7 0.00055 0.00019 -0.00024
I8 0.00003 -0.00144 0.00196
I9 0.01186 0.03493 -0.00354
I10 0.00037 0.00183 0.00027
I11 -0.00067 -0.00216 0.00016
I12 -0.00199 -0.00203 -0.00082
Au1 -0.00124 0.00004 -0.00216
Au2 0.00018 0.00095 -0.00004

I9 moved by 0.00251 0.00105 0.01475
Li1 -0.00029 -0.00044 -0.00179
Li2 0.00144 0.00353 0.00326
Ag1 0.00127 0.00021 0.00183
Ag2 0.00148 0.00026 -0.00116
In1 0.03862 -0.02330 0.05935
In2 -0.00037 -0.00214 -0.00253
I1 0.00119 -0.00084 0.00474
I2 0.00048 0.00206 0.00318
I3 0.00142 -0.00166 0.00182
I4 0.00261 0.00020 -0.00130
I5 0.00450 0.00129 0.00550
I6 -0.00143 0.00098 -0.00150
I7 0.00015 -0.00019 0.00242
I8 0.00052 -0.00134 0.00320
I9 -0.05005 0.01923 -0.07565
I10 0.00020 0.00184 0.00090
I11 0.00092 0.00112 0.00091
I12 -0.00175 -0.00218 0.00013
Au1 -0.00098 0.00017 -0.00269
Au2 0.00008 0.00118 -0.00063

I9 moved by -0.00251 -0.00105 -0.01475
Li1 -0.00064 -0.00042 0.00057
Li2 -0.00313 -0.00352 -0.00311
Ag1 0.00117 0.00046 0.00418
Ag2 0.00161 0.00026 0.00073
In1 -0.03835 0.02178 -0.05432
In2 0.00062 0.00179 0.00221
I1 -0.00022 0.00336 -0.00464
I2 -0.00093 -0.00365 -0.00210
I3 0.00000 -0.00209 -0.00055
I4 -0.00185 0.00201 -0.00101
I5 -0.00325 -0.00224 -0.00564
I6 -0.00126 0.00106 -0.00263
I7 0.00090 0.00076 -0.00383
I8 0.00002 -0.00153 0.00154
I9 0.04813 -0.01966 0.07363
I10 0.00051 0.00167 -0.00007
I11 -0.00007 0.00079 -0.00160
I12 -0.00220 -0.00170 -0.00175
Au1 -0.00144 -0.00011 -0.00182
Au2 0.00037 0.00098 0.00024

I10 moved by 0.01500 -0.00001 0.00001
Li1 0.00313 0.00219 -0.00668
Li2 -0.00083 0.00006 0.00024
Ag1 0.00139 0.00019 0.00296
Ag2 0.00106 0.00897 0.00182
In1 -0.00100 -0.00039 0.00167
In2 0.00023 -0.00016 0.00029
I1 0.00383 0.00160 -0.00127
I2 -0.00028 -0.00083 0.00047
I3 0.00066 -0.00186 0.00034
I4 0.00070 0.00097 -0.00142
I5 0.00038 -0.00061 0.00029
I6 0.00342 0.00222 0.00136
I7 0.00070 0.00031 -0.00081
I8 0.00671 -0.00548 0.00284
I9 0.00010 -0.00095 0.00011
I10 -0.08067 0.04573 -0.01446
I11 0.00055 0.00096 -0.00056
I12 0.00927 -0.00275 -0.00057
Au1 -0.00163 -0.00304 -0.00376
Au2 0.05229 -0.04714 0.01714

I10 moved by -0.01500 0.00001 -0.00001
Li1 -0.00406 -0.00297 0.00528
Li2 -0.00080 0.00004 -0.00009
Ag1 0.00106 0.00048 0.00305
Ag2 0.00191 -0.00831 -0.00223
In1 -0.00102 0.00031 0.00089
In2 0.00003 -0.00021 -0.00061
I1 -0.00285 0.00096 0.00115
I2 -0.00015 -0.00071 0.00066
I3 0.00076 -0.00188 0.00093
I4 0.00003 0.00123 -0.00089
I5 0.00075 -0.00042 -0.00052
I6 -0.00612 -0.00018 -0.00541
I7 0.00036 0.00023 -0.00050
I8 -0.00628 0.00282 0.00179
I9 0.00028 -0.00099 0.00040
I10 0.08321 -0.04517 0.01626
I11 0.00034 0.00094 -0.00015
I12 -0.01317 -0.00146 -0.00089
Au1 -0.00077 0.00310 -0.00074
Au2 -0.05351 0.05219 -0.01837

I10 moved by 0.00560 0.01392 0.00001
Li1 0.00484 0.00439 -0.00966
Li2 -0.00084 0.00008 0.00005
Ag1 0.00136 -0.00001 0.00330
Ag2 0.01169 0.02869 0.00963
In1 -0.00065 0.00056 0.00068
In2 0.00053 -0.00035 0.00001
I1 0.00078 0.00132 0.00099
I2 -0.00027 -0.00083 0.00055
I3 0.00031 -0.00162 0.00036
I4 0.00025 0.00118 -0.00103
I5 0.00052 -0.00079 -0.00080
I6 0.00306 0.00303 0.00329
I7 0.00052 0.00044 -0.00048
I8 0.00139 0.00676 -0.00058
I9 0.00016 -0.00104 0.00029
I10 0.01201 -0.08862 0.01411
I11 0.00045 0.00100 -0.00045
I12 0.00185 0.00579 -0.00355
Au1 -0.00271 -0.00029 0.00007
Au2 -0.03525 0.04032 -0.01678

I10 moved by -0.00560 -0.01392 -0.00001
Li1 -0.00567 -0.00523 0.00816
Li2 -0.00078 0.00003 0.00010
Ag1 0.00109 0.00070 0.00272
Ag2 -0.00794 -0.02631 -0.00935
In1 -0.00137 -0.00063 0.00188
In2 -0.00028 -0.00001 -0.00034
I1 0.00015 0.00127 -0.00101
I2 -0.00015 -0.00070 0.00058
I3 0.00112 -0.00213 0.00092
I4 0.00047 0.00103 -0.00127
I5 0.00061 -0.00024 0.00057
I6 -0.00568 -0.00101 -0.00732
I7 0.00053 0.00010 -0.00083
I8 -0.00079 -0.00968 0.00514
I9 0.00022 -0.00090 0.00023
I10 -0.01103 0.09009 -0.01348
I11 0.00044 0.00089 -0.00025
I12 -0.00591 -0.00978 0.00203
Au1 0.00025 0.00038 -0.00457
Au2 0.03472 -0.03786 0.01611

I10 moved by 0.00251 0.00105 0.01475
Li1 -0.00597 -0.00425 0.00994
Li2 -0.00083 -0.00005 -0.00051
Ag1 0.00163 0.00011 0.00293
Ag2 0.00374 0.01042 0.00173
In1 -0.00155 -0.00022 -0.00036
In2 0.00013 -0.00038 -0.00133
I1 -0.00005 0.00193 0.00316
I2 -0.00004 -0.00070 0.00089
I3 0.00109 -0.00210 0.00229
I4 0.00008 0.00136 -0.00076
I5 0.00078 -0.00094 0.00195
I6 0.00267 0.00273 0.00333
I7 0.00042 0.00050 -0.00022
I8 0.00390 -0.00358 0.00108
I9 0.00048 -0.00094 0.00068
I10 -0.02545 0.02169 -0.03409
I11 0.00008 0.00088 0.00034
I12 0.00040 -0.00436 -0.00006
Au1 -0.00198 0.00039 -0.00158
Au2 0.02048 -0.02247 0.01061

I10 moved by -0.00251 -0.00105 -0.01475
Li1 0.00534 0.00363 -0.01156
Li2 -0.00079 0.00015 0.00066
Ag1 0.00081 0.00057 0.00308
Ag2 -0.00061 -0.00965 -0.00225
In1 -0.00046 0.00017 0.00292
In2 0.00012 0.00001 0.00102
I1 0.00101 0.00063 -0.00322
I2 -0.00038 -0.00084 0.00024
I3 0.00035 -0.00166 -0.00095
I4 0.00064 0.00085 -0.00154
I5 0.00035 -0.00007 -0.00222
I6 -0.00527 -0.00065 -0.00738
I7 0.00064 0.00004 -0.00109
I8 -0.00340 0.00068 0.00368
I9 -0.00010 -0.00100 -0.00016
I10 0.02571 -0.01884 0.03490
I11 0.00081 0.00101 -0.00104
I12 -0.00428 0.00045 -0.00157
Au1 -0.00044 -0.00034 -0.00294
Au2 -0.02002 0.02484 -0.01057

I11 moved by 0.01500 -0.00001 0.00001
Li1 -0.00032 -0.00033 0.00003
Li2 0.00356 -0.00718 -0.00288
Ag1 0.00090 0.00007 0.00359
Ag2 0.00156 0.00029 0.00031
In1 -0.00182 0.00026 0.00146
In2 0.02566 0.01412 -0.03778
I1 0.00097 0.00124 -0.00050
I2 0.00479 0.00125 0.00029
I3 0.00118 -0.00195 0.00128
I4 0.00373 0.00058 -0.00001
I5 0.00055 -0.00001 -0.00096
I6 -0.00086 0.00085 -0.00258
I7 0.00792 -0.00040 -0.00382
I8 0.00023 -0.00143 0.00198
I9 0.00262 -0.00076 0.00034
I10 0.00046 0.00172 0.00003
I11 -0.04812 -0.00734 0.04226
I12 -0.00201 -0.00192 -0.00105
Au1 -0.00130 -0.00009 -0.00202
Au2 0.00031 0.00104 0.00004

I11 moved by -0.01500 0.00001 -0.00001
Li1 -0.00062 -0.00053 -0.00126
Li2 -0.00529 0.00758 0.00313
Ag1 0.00153 0.00059 0.00243
Ag2 0.00154 0.00023 -0.00074
In1 -0.00019 -0.00033 0.00112
In2 -0.02500 -0.01397 0.03613
I1 0.00000 0.00134 0.00047
I2 -0.00520 -0.00268 0.00081
I3 0.00025 -0.00181 0.00002
I4 -0.00299 0.00169 -0.00221
I5 0.00059 -0.00102 0.00072
I6 -0.00183 0.00120 -0.00155
I7 -0.00684 0.00084 0.00234
I8 0.00031 -0.00143 0.00277
I9 -0.00226 -0.00127 0.00021
I10 0.00025 0.00179 0.00080
I11 0.04867 0.00846 -0.04170
I12 -0.00194 -0.00196 -0.00057
Au1 -0.00112 0.00015 -0.00249
Au2 0.00014 0.00112 -0.00043

I11 moved by 0.00560 0.01392 0.00001
Li1 -0.00039 -0.00037 -0.00037
Li2 -0.00804 0.01270 0.00098
Ag1 0.00154 0.00068 0.00268
Ag2 0.00154 0.00027 -0.00005
In1 -0.00190 0.00072 0.00067
In2 0.02428 0.01778 -0.03606
I1 0.00075 0.00118 -0.00019
I2 0.00399 0.00379 -0.00072
I3 0.00109 -0.00216 -0.00095
I4 0.00244 0.00089 0.00023
I5 0.00059 -0.00007 -0.00097
I6 -0.00134 0.00101 -0.00204
I7 0.00128 0.00138 0.00205
I8 0.00027 -0.00143 0.00224
I9 0.00162 0.00202 0.00017
I10 0.00040 0.00179 0.00021
I11 -0.02506 -0.03934 0.03538
I12 -0.00205 -0.00197 -0.00095
Au1 -0.00128 0.00008 -0.00221
Au2 0.00026 0.00105 -0.00012

I11 moved by -0.00560 -0.01392 -0.00001
Li1 -0.00055 -0.00049 -0.00086
Li2 0.00612 -0.01236 -0.00075
Ag1 0.00090 -0.00002 0.00333
Ag2 0.00156 0.00025 -0.00039
In1 -0.00011 -0.00076 0.00190
In2 -0.02348 -0.01824 0.03470
I1 0.00022 0.00140 0.00016
I2 -0.00434 -0.00530 0.00181
I3 0.00033 -0.00159 0.00221
I4 -0.00167 0.00131 -0.00253
I5 0.00054 -0.00097 0.00075
I6 -0.00135 0.00103 -0.00209
I7 -0.00029 -0.00083 -0.00338
I8 0.00027 -0.00144 0.00250
I9 -0.00131 -0.00397 0.00040
I10 0.00031 0.00171 0.00063
I11 0.02571 0.04107 -0.03516
I12 -0.00190 -0.00191 -0.00067
Au1 -0.00114 -0.00001 -0.00230
Au2 0.00019 0.00111 -0.00027

I11 moved by 0.00251 0.00105 0.01475
Li1 -0.00041 -0.00068 -0.00157
Li2 -0.00143 0.00070 0.00227
Ag1 0.00076 -0.00009 0.00216
Ag2 0.00162 0.00026 -0.00102
In1 -0.00067 -0.00185 -0.00114
In2 -0.02876 -0.01763 0.04577
I1 -0.00006 0.00150 0.00102
I2 -0.00094 -0.00107 0.00027
I3 -0.00005 -0.00380 0.00523
I4 0.00113 0.00388 0.00199
I5 0.00076 -0.00065 0.00220
I6 -0.00155 0.00123 -0.00147
I7 -0.00031 0.00236 0.00385
I8 0.00033 -0.00145 0.00294
I9 -0.00005 -0.00103 0.00165
I10 0.00017 0.00173 0.00107
I11 0.03235 0.01725 -0.06154
I12 -0.00186 -0.00190 -0.00046
Au1 -0.00108 0.00006 -0.00266
Au2 0.00004 0.00118 -0.00055

I11 moved by -0.00251 -0.00105 -0.01475
Li1 -0.00053 -0.00018 0.00034
Li2 -0.00016 -0.00066 -0.00212
Ag1 0.00169 0.00076 0.00385
Ag2 0.00147 0.00026 0.00059
In1 -0.00134 0.00176 0.00370
In2 0.03049 0.01809 -0.04734
I1 0.00103 0.00109 -0.00105
I2 0.00051 -0.00048 0.00086
I3 0.00147 0.00011 -0.00408
I4 -0.00035 -0.00161 -0.00423
I5 0.00037 -0.00040 -0.00236
I6 -0.00114 0.00082 -0.00266
I7 0.00134 -0.00189 -0.00523
I8 0.00021 -0.00141 0.00181
I9 0.00042 -0.00092 -0.00114
I10 0.00054 0.00178 -0.00024
I11 -0.03300 -0.01611 0.06215
I12 -0.00209 -0.00199 -0.00116
Au1 -0.00134 0.00001 -0.00185
Au2 0.00041 0.00098 0.00016

I12 moved by 0.01500 -0.00001 0.00001
Li1 -0.00025 -0.00038 -0.00081
Li2 -0.00084 0.00007 -0.00012
Ag1 0.00127 -0.00434 0.01188
Ag2 0.00213 -0.00918 -0.00182
In1 -0.00090 -0.00004 0.00079
In2 -0.00003 0.00069 -0.00085
I1 0.00031 0.00123 0.00027
I2 0.00032 -0.00052 0.00098
I3 0.00597 -0.00110 0.00383
I4 0.00028 0.00118 -0.00105
I5 0.00069 -0.00053 0.00006
I6 0.00353 0.00398 -0.00333
I7 0.00108 0.00017 -0.00147
I8 0.00604 -0.00326 -0.00154
I9 0.00028 -0.00099 0.00047
I10 0.01157 0.00156 0.00084
I11 0.00041 0.00088 -0.00023
I12 -0.06750 -0.03448 0.01183
Au1 0.03608 0.04136 -0.02115
Au2 -0.00044 0.00369 0.00141

I12 moved by -0.01500 0.00001 -0.00001
Li1 -0.00068 -0.00047 -0.00042
Li2 -0.00079 0.00003 0.00027
Ag1 0.00106 0.00490 -0.00573
Ag2 0.00087 0.00950 0.00138
In1 -0.00112 -0.00002 0.00177
In2 0.00028 -0.00104 0.00054
I1 0.00066 0.00135 -0.00029
I2 -0.00074 -0.00101 0.00015
I3 -0.00453 -0.00262 -0.00246
I4 0.00045 0.00103 -0.00125
I5 0.00044 -0.00050 -0.00030
I6 -0.00629 -0.00212 -0.00072
I7 -0.00002 0.00036 0.00015
I8 -0.00550 0.00037 0.00620
I9 0.00010 -0.00095 0.00004
I10 -0.01086 0.00224 -0.00016
I11 0.00048 0.00101 -0.00048
I12 0.06452 0.03287 -0.01436
Au1 -0.03923 -0.04341 0.01749
Au2 0.00091 -0.00152 -0.00181

I12 moved by 0.00560 0.01392 0.00001
Li1 -0.00055 -0.00070 -0.00057
Li2 -0.00078 0.00008 0.00004
Ag1 -0.00541 0.00399 -0.00930
Ag2 -0.00918 0.01971 0.00413
In1 -0.00152 -0.00034 0.00139
In2 -0.00025 0.00051 -0.00066
I1 0.00096 0.00170 -0.00046
I2 0.00010 -0.00059 0.00077
I3 0.00279 -0.00203 0.00193
I4 0.00042 0.00106 -0.00117
I5 0.00062 -0.00034 0.00004
I6 0.00048 0.01343 -0.00404
I7 0.00059 0.00039 -0.00212
I8 -0.00084 -0.00005 0.00583
I9 0.00019 -0.00087 0.00011
I10 0.00407 0.00969 -0.00219
I11 0.00045 0.00089 -0.00027
I12 -0.05616 -0.12418 0.03949
Au1 0.06229 0.07447 -0.03613
Au2 0.00174 0.00319 0.00313

I12 moved by -0.00560 -0.01392 -0.00001
Li1 -0.00038 -0.00018 -0.00065
Li2 -0.00085 0.00003 0.00011
Ag1 0.00795 -0.00320 0.01537
Ag2 0.01282 -0.01991 -0.00474
In1 -0.00050 0.00026 0.00118
In2 0.00050 -0.00087 0.00035
I1 0.00002 0.00089 0.00042
I2 -0.00052 -0.00094 0.00036
I3 -0.00139 -0.00175 -0.00067
I4 0.00031 0.00114 -0.00114
I5 0.00051 -0.00068 -0.00028
I6 -0.00345 -0.01146 0.00016
I7 0.00046 0.00014 0.00082
I8 0.00137 -0.00278 -0.00111
I9 0.00019 -0.00107 0.00040
I10 -0.00312 -0.00611 0.00292
I11 0.00044 0.00100 -0.00044
I12 0.05576 0.12573 -0.04356
Au1 -0.06880 -0.07917 0.03411
Au2 -0.00132 -0.00109 -0.00360

I12 moved by 0.00251 0.00105 0.01475
Li1 -0.00059 -0.00088 -0.00083
Li2 -0.00083 0.00001 -0.00059
Ag1 0.00971 -0.01068 0.02077
Ag2 0.00048 0.00132 -0.00210
In1 -0.00082 -0.00014 0.00001
In2 0.00035 0.00081 -0.00209
I1 -0.00011 0.00081 0.00292
I2 0.00051 -0.00032 0.00136
I3 0.00613 0.00040 0.00784
I4 0.00012 0.00122 -0.00081
I5 0.00066 -0.00032 0.00027
I6 -0.00197 -0.00032 -0.00149
I7 0.00062 -0.00090 0.00171
I8 -0.00161 0.00014 0.00602
I9 0.00062 -0.00113 0.00115
I10 0.00233 -0.00070 0.00124
I11 0.00020 0.00088 0.00006
I12 -0.00288 0.02293 -0.04137
Au1 -0.01357 -0.01572 0.00494
Au2 0.00065 0.00259 0.00098

I12 moved by -0.00251 -0.00105 -0.01475
Li1 -0.00036 0.00002 -0.00039
Li2 -0.00079 0.00009 0.00075
Ag1 -0.00675 0.01056 -0.01384
Ag2 0.00256 -0.00069 0.00173
In1 -0.00121 0.00008 0.00255
In2 -0.00009 -0.00116 0.00178
I1 0.00110 0.00181 -0.00307
I2 -0.00093 -0.00121 -0.00023
I3 -0.00456 -0.00408 -0.00644
I4 0.00062 0.00099 -0.00150
I5 0.00048 -0.00071 -0.00051
I6 -0.00073 0.00241 -0.00263
I7 0.00042 0.00141 -0.00295
I8 0.00215 -0.00303 -0.00129
I9 -0.00024 -0.00081 -0.00065
I10 -0.00164 0.00424 -0.00040
I11 0.00069 0.00101 -0.00078
I12 -0.00188 -0.02649 0.03908
Au1 0.01137 0.01601 -0.00987
Au2 -0.00019 -0.00044 -0.00135

Au1 moved by 0.01500 -0.00001 0.00001
Li1 -0.00053 -0.00045 -0.00067
Li2 -0.00088 0.00005 -0.00019
Ag1 0.00977 0.00013 0.01070
Ag2 0.01247 -0.00618 -0.00452
In1 -0.00098 -0.00002 0.00075
In2 0.00031 0.00004 -0.00051
I1 0.00033 0.00122 0.00023
I2 -0.00024 -0.00097 0.00085
I3 -0.00029 -0.00401 -0.00046
I4 0.00028 0.00111 -0.00096
I5 0.00059 -0.00048 0.00008
I6 0.04851 0.04528 -0.03032
I7 0.00014 -0.00033 0.00086
I8 -0.00006 -0.00213 0.00541
I9 0.00030 -0.00098 0.00048
I10 -0.00007 0.00036 -0.00019
I11 0.00035 0.00091 -0.00020
I12 0.03608 0.05461 -0.02429
Au1 -0.10542 -0.08890 0.04368
Au2 -0.00067 0.00075 -0.00071

Au1 moved by -0.01500 0.00001 -0.00001
Li1 -0.00041 -0.00042 -0.00055
Li2 -0.00075 0.00005 0.00033
Ag1 -0.00666 0.00075 -0.00424
Ag2 -0.00852 0.00647 0.00361
In1 -0.00104 -0.00005 0.00181
In2 -0.00006 -0.00040 0.00018
I1 0.00065 0.00137 -0.00026
I2 -0.00019 -0.00057 0.00028
I3 0.00170 0.00026 0.00175
I4 0.00044 0.00110 -0.00135
I5 0.00054 -0.00055 -0.00032
I6 -0.05293 -0.04578 0.02775
I7 0.00091 0.00085 -0.00219
I8 0.00062 -0.00071 -0.00068
I9 0.00009 -0.00095 0.00004
I10 0.00078 0.00320 0.00103
I11 0.00054 0.00099 -0.00050
I12 -0.03924 -0.05627 0.02176
Au1 0.10241 0.08924 -0.04883
Au2 0.00112 0.00141 0.00035

Au1 moved by 0.00560 0.01392 0.00001
Li1 -0.00052 -0.00035 -0.00074
Li2 -0.00086 0.00002 -0.00012
Ag1 0.00800 -0.00186 0.00920
Ag2 0.00674 -0.00472 -0.00037
In1 -0.00086 0.00007 0.00079
In2 0.00077 -0.00068 0.00021
I1 0.00025 0.00113 0.00013
I2 -0.00030 -0.00096 0.00061
I3 -0.00058 -0.00207 0.00037
I4 0.00028 0.00113 -0.00098
I5 0.00059 -0.00055 -0.00004
I6 0.05758 0.06369 -0.03950
I7 -0.00027 0.00014 0.00040
I8 0.00051 -0.00233 0.00418
I9 0.00029 -0.00101 0.00047
I10 -0.00263 0.00206 0.00095
I11 0.00029 0.00102 -0.00026
I12 0.05352 0.08220 -0.03668
Au1 -0.12290 -0.14020 0.05740
Au2 0.00012 0.00330 0.00397

Au1 moved by -0.00560 -0.01392 -0.00001
Li1 -0.00042 -0.00051 -0.00049
Li2 -0.00076 0.00009 0.00026
Ag1 -0.00534 0.00253 -0.00305
Ag2 -0.00372 0.00527 -0.00003
In1 -0.00116 -0.00014 0.00176
In2 -0.00052 0.00032 -0.00054
I1 0.00073 0.00146 -0.00016
I2 -0.00012 -0.00057 0.00052
I3 0.00198 -0.00169 0.00092
I4 0.00045 0.00108 -0.00132
I5 0.00055 -0.00047 -0.00020
I6 -0.06424 -0.06476 0.03793
I7 0.00132 0.00040 -0.00172
I8 0.00007 -0.00051 0.00056
I9 0.00010 -0.00093 0.00005
I10 0.00338 0.00150 -0.00013
I11 0.00059 0.00087 -0.00044
I12 -0.05336 -0.08118 0.03256
Au1 0.12010 0.13849 -0.06187
Au2 0.00037 -0.00123 -0.00463

Au1 moved by 0.00251 0.00105 0.01475
Li1 -0.00046 -0.00015 -0.00029
Li2 -0.00089 0.00015 0.00042
Ag1 0.00434 0.00177 0.00549
Ag2 -0.00243 0.00133 -0.00049
In1 -0.00077 0.00020 0.00214
In2 0.00006 0.00039 0.00107
I1 0.00048 0.00115 -0.00028
I2 -0.00032 -0.00114 0.00068
I3 0.00012 -0.00154 0.00041
I4 0.00047 0.00104 -0.00138
I5 0.00043 -0.00071 -0.00058
I6 -0.01428 -0.01420 0.00881
I7 0.00108 -0.00043 0.00238
I8 0.00322 -0.00290 0.00622
I9 -0.00001 -0.00098 -0.00009
I10 -0.00139 0.00463 0.00109
I11 0.00065 0.00090 -0.00076
I12 -0.01174 -0.01770 0.00630
Au1 0.02057 0.02230 -0.03958
Au2 0.00086 0.00590 0.00843

Au1 moved by -0.00251 -0.00105 -0.01475
Li1 -0.00048 -0.00072 -0.00093
Li2 -0.00074 -0.00005 -0.00028
Ag1 -0.00158 -0.00100 0.00060
Ag2 0.00557 -0.00078 0.00013
In1 -0.00125 -0.00027 0.00042
In2 0.00017 -0.00073 -0.00140
I1 0.00049 0.00144 0.00026
I2 -0.00010 -0.00039 0.00045
I3 0.00130 -0.00222 0.00088
I4 0.00026 0.00117 -0.00093
I5 0.00070 -0.00032 0.00035
I6 0.01147 0.01622 -0.01315
I7 -0.00001 0.00095 -0.00364
I8 -0.00272 0.00009 -0.00157
I9 0.00039 -0.00096 0.00061
I10 0.00215 -0.00112 -0.00025
I11 0.00023 0.00100 0.00006
I12 0.00773 0.01367 -0.00755
Au1 -0.02319 -0.02165 0.03574
Au2 -0.00041 -0.00432 -0.00980

Au2 moved by 0.01500 -0.00001 0.00001
Li1 0.00093 0.00081 -0.00148
Li2 -0.00088 0.00004 0.00033
Ag1 0.00116 0.00049 0.00323
Ag2 0.00643 0.00479 0.00046
In1 -0.00115 -0.00066 0.00184
In2 0.00017 -0.00020 0.00032
I1 0.00013 0.00220 -0.00014
I2 -0.00029 -0.00078 0.00039
I3 0.00053 -0.00179 0.00050
I4 0.00044 0.00127 -0.00147
I5 0.00059 -0.00005 -0.00038
I6 -0.00204 0.00201 -0.00470
I7 0.00055 0.00026 -0.00085
I8 0.05842 -0.04797 0.03228
I9 0.00012 -0.00089 0.00011
I10 0.05411 -0.05877 0.01669
I11 0.00053 0.00095 -0.00056
I12 -0.00265 -0.00005 -0.00040
Au1 -0.00211 0.00026 -0.00148
Au2 -0.11497 0.09805 -0.04470

Au2 moved by -0.01500 0.00001 -0.00001
Li1 -0.00186 -0.00167 0.00024
Li2 -0.00074 0.00006 -0.00017
Ag1 0.00128 0.00019 0.00278
Ag2 -0.00292 -0.00416 -0.00067
In1 -0.00088 0.00058 0.00074
In2 0.00008 -0.00017 -0.00062
I1 0.00084 0.00040 0.00010
I2 -0.00014 -0.00075 0.00073
I3 0.00090 -0.00196 0.00077
I4 0.00029 0.00094 -0.00084
I5 0.00054 -0.00097 0.00015
I6 -0.00062 0.00002 0.00056
I7 0.00051 0.00028 -0.00047
I8 -0.06021 0.04790 -0.02934
I9 0.00026 -0.00105 0.00040
I10 -0.05169 0.05930 -0.01497
I11 0.00036 0.00094 -0.00015
I12 -0.00130 -0.00389 -0.00122
Au1 -0.00033 -0.00019 -0.00304
Au2 0.11563 -0.09578 0.04501

Au2 moved by 0.00560 0.01392 0.00001
Li1 -0.00085 -0.00220 0.00043
Li2 -0.00083 0.00001 0.00008
Ag1 0.00124 0.00054 0.00288
Ag2 0.00122 -0.00036 0.00014
In1 -0.00146 -0.00082 0.00185
In2 0.00005 -0.00012 -0.00022
I1 0.00101 0.00203 0.00008
I2 -0.00019 -0.00075 0.00059
I3 0.00082 -0.00191 0.00065
I4 0.00046 0.00112 -0.00132
I5 0.00092 0.00010 -0.00010
I6 -0.00180 0.00067 -0.00232
I7 0.00055 0.00023 -0.00070
I8 -0.02148 0.02523 -0.01291
I9 0.00028 -0.00086 0.00027
I10 -0.02544 0.03713 -0.01213
I11 0.00043 0.00093 -0.00033
I12 0.00020 -0.00006 0.00028
Au1 -0.00186 0.00254 0.00284
Au2 0.04670 -0.06345 0.01995

Au2 moved by -0.00560 -0.01392 -0.00001
Li1 -0.00009 0.00134 -0.00165
Li2 -0.00080 0.00009 0.00007
Ag1 0.00120 0.00013 0.00314
Ag2 0.00195 0.00081 -0.00056
In1 -0.00055 0.00075 0.00072
In2 0.00021 -0.00025 -0.00008
I1 -0.00006 0.00056 -0.00012
I2 -0.00024 -0.00078 0.00053
I3 0.00060 -0.00184 0.00063
I4 0.00027 0.00109 -0.00098
I5 0.00021 -0.00113 -0.00013
I6 -0.00087 0.00137 -0.00183
I7 0.00050 0.00031 -0.00061
I8 0.02158 -0.02833 0.01749
I9 0.00010 -0.00108 0.00024
I10 0.02715 -0.03406 0.01326
I11 0.00045 0.00096 -0.00038
I12 -0.00413 -0.00383 -0.00189
Au1 -0.00057 -0.00240 -0.00714
Au2 -0.04691 0.06628 -0.02069

Au2 moved by 0.00251 0.00105 0.01475
Li1 0.00004 0.00061 -0.00152
Li2 -0.00078 0.00016 0.00049
Ag1 0.00123 0.00075 0.00330
Ag2 0.00525 0.00209 -0.00038
In1 -0.00066 0.00066 0.00228
In2 -0.00009 0.00005 0.00079
I1 0.00033 0.00208 0.00020
I2 -0.00034 -0.00084 0.00028
I3 0.00068 -0.00192 0.00022
I4 0.00037 0.00093 -0.00116
I5 -0.00015 -0.00083 0.00090
I6 -0.00418 -0.00041 0.00100
I7 0.00074 0.00009 -0.00116
I8 0.03187 -0.02998 0.02213
I9 -0.00004 -0.00102 -0.00015
I10 0.02323 -0.02836 0.01078
I11 0.00069 0.00093 -0.00078
I12 -0.00030 0.00139 0.00001
Au1 -0.00193 0.00532 0.00759
Au2 -0.05597 0.04831 -0.04485

Au2 moved by -0.00251 -0.00105 -0.01475
Li1 -0.00096 -0.00146 0.00032
Li2 -0.00085 -0.00006 -0.00033
Ag1 0.00121 -0.00007 0.00271
Ag2 -0.00194 -0.00153 -0.00004
In1 -0.00137 -0.00075 0.00031
In2 0.00034 -0.00041 -0.00109
I1 0.00062 0.00052 -0.00025
I2 -0.00009 -0.00069 0.00084
I3 0.00074 -0.00183 0.00105
I4 0.00036 0.00128 -0.00116
I5 0.00130 -0.00019 -0.00116
I6 0.00146 0.00241 -0.00509
I7 0.00031 0.00045 -0.00016
I8 -0.03234 0.02802 -0.01748
I9 0.00042 -0.00092 0.00066
I10 -0.02237 0.03154 -0.01043
I11 0.00020 0.00096 0.00006
I12 -0.00361 -0.00529 -0.00164
Au1 -0.00054 -0.00466 -0.01111
Au2 0.05708 -0.04733 0.04398
```

### The stretched cell

Its vectors, as rows in Å, are:

```
 6.0852  -0.0066  -0.0008
 2.9072   7.2378  -0.0056
 2.8930   1.1931  17.0023
```

It returned this stress in GPa, positive in tension:

```
 0.1461  -0.0011  -0.0008
-0.0011   0.1390  -0.0007
-0.0008  -0.0007   0.1366
```

So its pressure is -0.1377 GPa from the relaxed cell's -0.0029, at a volume +1.20% from it. The largest force left on an atom is 3.3 meV/Å. Its displaced cells returned these forces in eV/Å, with the shifts in Å:

```
at rest
Li1 -0.00050 -0.00043 -0.00062
Li2 -0.00083 0.00006 0.00007
Ag1 0.00124 0.00040 0.00303
Ag2 0.00168 0.00024 -0.00017
In1 -0.00105 0.00004 0.00127
In2 0.00008 -0.00010 -0.00017
I1 0.00047 0.00122 0.00001
I2 -0.00019 -0.00073 0.00056
I3 0.00067 -0.00181 0.00067
I4 0.00043 0.00100 -0.00117
I5 0.00057 -0.00047 -0.00012
I6 -0.00128 0.00092 -0.00200
I7 0.00058 0.00015 -0.00066
I8 0.00028 -0.00131 0.00224
I9 0.00018 -0.00092 0.00025
I10 0.00036 0.00164 0.00039
I11 0.00044 0.00087 -0.00032
I12 -0.00204 -0.00194 -0.00079
Au1 -0.00128 0.00010 -0.00226
Au2 0.00017 0.00105 -0.00023

Li1 moved by 0.01500 -0.00002 0.00000
Li1 -0.02089 0.00130 -0.00147
Li2 -0.00078 0.00011 -0.00007
Ag1 0.00135 0.00041 0.00319
Ag2 0.00086 -0.00065 0.00036
In1 0.00377 0.00320 -0.00085
In2 -0.00017 -0.00008 -0.00007
I1 0.00420 -0.00753 -0.00079
I2 -0.00018 -0.00072 0.00057
I3 0.00073 -0.00183 0.00057
I4 0.00007 0.00072 -0.00081
I5 0.00517 -0.00533 0.00743
I6 -0.00119 0.00100 -0.00202
I7 0.00063 0.00011 -0.00072
I8 0.00363 0.00601 0.00338
I9 -0.00015 -0.00132 0.00051
I10 0.00389 0.00570 -0.00585
I11 0.00058 0.00090 -0.00029
I12 -0.00183 -0.00212 -0.00093
Au1 -0.00134 0.00007 -0.00223
Au2 0.00162 0.00007 0.00010

Li1 moved by -0.01500 0.00002 0.00000
Li1 0.01998 -0.00205 0.00045
Li2 -0.00088 0.00001 0.00022
Ag1 0.00113 0.00040 0.00289
Ag2 0.00251 0.00113 -0.00070
In1 -0.00587 -0.00314 0.00338
In2 0.00033 -0.00011 -0.00026
I1 -0.00315 0.00968 0.00071
I2 -0.00020 -0.00073 0.00054
I3 0.00060 -0.00180 0.00078
I4 0.00079 0.00128 -0.00153
I5 -0.00419 0.00451 -0.00800
I6 -0.00137 0.00085 -0.00199
I7 0.00053 0.00020 -0.00061
I8 -0.00306 -0.00844 0.00116
I9 0.00050 -0.00053 -0.00002
I10 -0.00320 -0.00250 0.00684
I11 0.00030 0.00085 -0.00036
I12 -0.00225 -0.00177 -0.00065
Au1 -0.00122 0.00014 -0.00229
Au2 -0.00129 0.00203 -0.00056

Li1 moved by 0.00559 0.01392 -0.00001
Li1 -0.00695 -0.02994 -0.00055
Li2 -0.00085 -0.00009 0.00041
Ag1 0.00127 0.00053 0.00334
Ag2 0.00047 -0.00092 0.00148
In1 -0.00167 -0.00315 0.00466
In2 -0.00010 -0.00009 0.00033
I1 -0.00385 0.01171 0.00031
I2 -0.00023 -0.00071 0.00042
I3 0.00070 -0.00182 0.00046
I4 0.00109 0.00078 -0.00201
I5 -0.00017 0.00273 -0.00189
I6 -0.00118 0.00103 -0.00220
I7 0.00069 0.00008 -0.00089
I8 0.00718 0.01615 0.00491
I9 0.00049 -0.00046 0.00020
I10 0.00387 0.00699 -0.00601
I11 0.00059 0.00090 -0.00057
I12 -0.00192 -0.00231 -0.00125
Au1 -0.00131 0.00017 -0.00197
Au2 0.00188 -0.00158 0.00082

Li1 moved by -0.00559 -0.01392 0.00001
Li1 0.00524 0.02834 -0.00128
Li2 -0.00081 0.00021 -0.00026
Ag1 0.00121 0.00028 0.00273
Ag2 0.00289 0.00138 -0.00182
In1 -0.00044 0.00324 -0.00212
In2 0.00026 -0.00010 -0.00066
I1 0.00505 -0.00949 -0.00035
I2 -0.00014 -0.00074 0.00069
I3 0.00064 -0.00181 0.00088
I4 -0.00024 0.00122 -0.00032
I5 0.00137 -0.00373 0.00175
I6 -0.00138 0.00082 -0.00181
I7 0.00047 0.00022 -0.00044
I8 -0.00610 -0.01771 -0.00008
I9 -0.00013 -0.00139 0.00030
I10 -0.00325 -0.00372 0.00703
I11 0.00028 0.00085 -0.00007
I12 -0.00215 -0.00158 -0.00034
Au1 -0.00124 0.00003 -0.00256
Au2 -0.00152 0.00366 -0.00128

Li1 moved by 0.00251 0.00104 0.01475
Li1 -0.00432 -0.00173 -0.02887
Li2 -0.00066 0.00047 0.00110
Ag1 0.00108 0.00063 0.00412
Ag2 0.00216 0.00160 0.00122
In1 0.00166 0.00493 0.00271
In2 -0.00007 0.00009 0.00260
I1 -0.00172 0.00256 0.00231
I2 -0.00060 -0.00100 -0.00022
I3 0.00020 -0.00175 -0.00043
I4 0.00024 0.00041 -0.00120
I5 0.00732 -0.00728 0.01080
I6 -0.00125 0.00089 -0.00250
I7 0.00100 -0.00010 -0.00154
I8 0.00310 0.00495 0.00501
I9 -0.00072 -0.00152 -0.00073
I10 -0.00468 -0.00429 0.01095
I11 0.00112 0.00088 -0.00143
I12 -0.00219 -0.00189 -0.00106
Au1 -0.00135 0.00000 -0.00192
Au2 -0.00033 0.00215 -0.00093

Li1 moved by -0.00251 -0.00104 -0.01475
Li1 0.00419 0.00063 0.02778
Li2 -0.00100 -0.00035 -0.00095
Ag1 0.00141 0.00018 0.00195
Ag2 0.00121 -0.00111 -0.00154
In1 -0.00377 -0.00488 -0.00016
In2 0.00023 -0.00029 -0.00294
I1 0.00263 -0.00005 -0.00225
I2 0.00023 -0.00045 0.00134
I3 0.00114 -0.00188 0.00177
I4 0.00062 0.00159 -0.00114
I5 -0.00671 0.00664 -0.01159
I6 -0.00132 0.00096 -0.00151
I7 0.00016 0.00040 0.00021
I8 -0.00251 -0.00748 -0.00056
I9 0.00107 -0.00033 0.00122
I10 0.00509 0.00735 -0.00978
I11 -0.00025 0.00087 0.00079
I12 -0.00188 -0.00199 -0.00052
Au1 -0.00120 0.00020 -0.00261
Au2 0.00067 -0.00003 0.00045

Li2 moved by 0.01500 -0.00002 0.00000
Li1 -0.00045 -0.00046 -0.00045
Li2 -0.02691 0.00031 -0.00014
Ag1 0.00136 0.00043 0.00286
Ag2 0.00178 0.00024 -0.00019
In1 0.00404 -0.00312 0.00344
In2 0.00524 0.00306 -0.00236
I1 0.00020 0.00161 -0.00033
I2 0.00434 -0.00565 0.00828
I3 0.00036 -0.00221 0.00103
I4 0.00487 0.00581 -0.00885
I5 0.00021 -0.00017 -0.00051
I6 -0.00129 0.00107 -0.00197
I7 0.00019 -0.00012 -0.00030
I8 0.00029 -0.00141 0.00225
I9 0.00411 0.00781 0.00106
I10 0.00035 0.00162 0.00038
I11 0.00460 -0.00805 -0.00090
I12 -0.00206 -0.00189 -0.00081
Au1 -0.00134 0.00007 -0.00232
Au2 0.00010 0.00107 -0.00019

Li2 moved by -0.01500 0.00002 0.00000
Li1 -0.00055 -0.00039 -0.00079
Li2 0.02530 -0.00018 0.00029
Ag1 0.00112 0.00038 0.00321
Ag2 0.00158 0.00024 -0.00015
In1 -0.00615 0.00320 -0.00087
In2 -0.00508 -0.00327 0.00199
I1 0.00074 0.00084 0.00036
I2 -0.00485 0.00431 -0.00748
I3 0.00098 -0.00142 0.00032
I4 -0.00415 -0.00392 0.00682
I5 0.00094 -0.00077 0.00028
I6 -0.00127 0.00078 -0.00204
I7 0.00097 0.00043 -0.00104
I8 0.00027 -0.00121 0.00223
I9 -0.00365 -0.00937 -0.00046
I10 0.00038 0.00167 0.00041
I11 -0.00360 0.00949 0.00016
I12 -0.00201 -0.00198 -0.00077
Au1 -0.00121 0.00012 -0.00221
Au2 0.00024 0.00104 -0.00027

Li2 moved by 0.00559 0.01392 -0.00001
Li1 -0.00043 -0.00061 -0.00016
Li2 -0.01082 -0.03134 0.00213
Ag1 0.00119 0.00029 0.00327
Ag2 0.00172 0.00023 -0.00002
In1 0.00362 -0.00576 0.00639
In2 -0.00076 -0.00339 0.00332
I1 -0.00007 0.00199 -0.00033
I2 -0.00079 0.00277 -0.00164
I3 0.00103 -0.00138 0.00063
I4 0.00426 0.00815 -0.00912
I5 -0.00033 -0.00045 -0.00130
I6 -0.00121 0.00093 -0.00219
I7 0.00123 -0.00005 -0.00156
I8 0.00024 -0.00137 0.00204
I9 0.00807 0.01736 0.00148
I10 0.00037 0.00165 0.00028
I11 -0.00414 0.01180 -0.00011
I12 -0.00202 -0.00190 -0.00084
Au1 -0.00131 0.00005 -0.00218
Au2 0.00014 0.00102 -0.00011

Li2 moved by -0.00559 -0.01392 0.00001
Li1 -0.00056 -0.00024 -0.00108
Li2 0.00827 0.03071 -0.00257
Ag1 0.00129 0.00052 0.00280
Ag2 0.00165 0.00025 -0.00032
In1 -0.00570 0.00581 -0.00383
In2 0.00091 0.00322 -0.00367
I1 0.00102 0.00046 0.00034
I2 0.00047 -0.00428 0.00284
I3 0.00031 -0.00226 0.00071
I4 -0.00353 -0.00614 0.00702
I5 0.00148 -0.00049 0.00107
I6 -0.00135 0.00092 -0.00182
I7 -0.00007 0.00035 0.00023
I8 0.00032 -0.00125 0.00244
I9 -0.00703 -0.01820 -0.00065
I10 0.00035 0.00163 0.00050
I11 0.00527 -0.01027 -0.00061
I12 -0.00205 -0.00197 -0.00073
Au1 -0.00124 0.00014 -0.00234
Au2 0.00020 0.00108 -0.00035

Li2 moved by 0.00251 0.00104 0.01475
Li1 -0.00063 -0.00003 0.00046
Li2 -0.00494 0.00019 -0.03002
Ag1 0.00147 0.00068 0.00397
Ag2 0.00169 0.00026 0.00082
In1 -0.00238 0.00399 0.00343
In2 0.00313 0.00499 0.00120
I1 0.00122 0.00077 -0.00114
I2 0.00702 -0.00831 0.01303
I3 -0.00015 -0.00240 -0.00035
I4 -0.00573 -0.00512 0.00914
I5 0.00067 -0.00101 -0.00038
I6 -0.00119 0.00102 -0.00259
I7 0.00041 -0.00054 -0.00086
I8 0.00019 -0.00129 0.00151
I9 0.00425 0.00382 0.00293
I10 0.00052 0.00154 -0.00023
I11 -0.00218 0.00237 0.00222
I12 -0.00222 -0.00189 -0.00144
Au1 -0.00155 0.00000 -0.00187
Au2 0.00041 0.00097 0.00015

Li2 moved by -0.00251 -0.00104 -0.01475
Li1 -0.00037 -0.00082 -0.00170
Li2 0.00420 -0.00038 0.03049
Ag1 0.00101 0.00012 0.00210
Ag2 0.00168 0.00022 -0.00116
In1 0.00030 -0.00390 -0.00089
In2 -0.00298 -0.00520 -0.00153
I1 -0.00028 0.00167 0.00117
I2 -0.00796 0.00720 -0.01258
I3 0.00148 -0.00123 0.00169
I4 0.00622 0.00694 -0.01115
I5 0.00049 0.00007 0.00015
I6 -0.00137 0.00083 -0.00141
I7 0.00076 0.00085 -0.00047
I8 0.00037 -0.00134 0.00297
I9 -0.00384 -0.00559 -0.00246
I10 0.00020 0.00174 0.00101
I11 0.00302 -0.00055 -0.00283
I12 -0.00185 -0.00198 -0.00014
Au1 -0.00100 0.00019 -0.00266
Au2 -0.00007 0.00114 -0.00061

Ag1 moved by 0.01500 -0.00002 0.00000
Li1 -0.00039 -0.00044 -0.00081
Li2 -0.00071 -0.00004 0.00029
Ag1 -0.02611 0.00315 0.00470
Ag2 -0.00045 0.00174 -0.00131
In1 -0.00140 0.00001 0.00115
In2 0.00484 -0.00444 0.00308
I1 0.00058 0.00126 0.00006
I2 -0.00076 -0.00043 -0.00015
I3 0.00394 0.00825 0.00133
I4 0.00046 0.00099 -0.00119
I5 0.00063 -0.00042 -0.00006
I6 0.00901 -0.01287 -0.00271
I7 0.00452 0.00671 -0.01309
I8 0.00032 -0.00139 0.00234
I9 0.00038 -0.00097 0.00025
I10 0.00052 0.00173 0.00078
I11 0.00011 0.00136 -0.00078
I12 -0.00204 -0.00902 0.00765
Au1 0.00642 0.00372 -0.00133
Au2 0.00012 0.00110 -0.00021

Ag1 moved by -0.01500 0.00002 0.00000
Li1 -0.00061 -0.00042 -0.00043
Li2 -0.00095 0.00016 -0.00015
Ag1 0.02882 -0.00186 0.00140
Ag2 0.00382 -0.00124 0.00101
In1 -0.00070 0.00006 0.00140
In2 -0.00468 0.00425 -0.00340
I1 0.00037 0.00118 -0.00004
I2 0.00038 -0.00102 0.00127
I3 -0.00245 -0.01145 0.00016
I4 0.00040 0.00101 -0.00114
I5 0.00052 -0.00053 -0.00017
I6 -0.01132 0.01400 -0.00146
I7 -0.00346 -0.00656 0.01223
I8 0.00024 -0.00123 0.00214
I9 -0.00003 -0.00088 0.00024
I10 0.00021 0.00156 0.00000
I11 0.00076 0.00039 0.00014
I12 -0.00193 0.00523 -0.00939
Au1 -0.00961 -0.00368 -0.00357
Au2 0.00022 0.00101 -0.00025

Ag1 moved by 0.00559 0.01392 -0.00001
Li1 -0.00046 -0.00031 -0.00049
Li2 -0.00076 -0.00010 0.00042
Ag1 -0.00705 -0.02889 0.00929
Ag2 0.00213 0.00040 0.00408
In1 -0.00106 0.00008 0.00143
In2 0.00470 -0.00548 0.00490
I1 0.00039 0.00115 0.00001
I2 -0.00085 -0.00075 -0.00050
I3 0.00890 0.01422 0.00261
I4 0.00046 0.00101 -0.00126
I5 0.00054 -0.00050 -0.00023
I6 -0.00886 0.01132 -0.00130
I7 0.00572 0.00590 -0.01310
I8 0.00026 -0.00128 0.00188
I9 0.00023 -0.00096 0.00013
I10 0.00029 0.00136 0.00034
I11 0.00006 0.00152 -0.00089
I12 -0.00615 0.00078 -0.00697
Au1 0.00122 -0.00070 -0.00051
Au2 0.00028 0.00124 0.00014

Ag1 moved by -0.00559 -0.01392 0.00001
Li1 -0.00054 -0.00055 -0.00075
Li2 -0.00089 0.00022 -0.00028
Ag1 0.00884 0.02893 -0.00351
Ag2 0.00125 0.00009 -0.00453
In1 -0.00104 0.00000 0.00111
In2 -0.00452 0.00528 -0.00523
I1 0.00055 0.00129 0.00001
I2 0.00048 -0.00069 0.00162
I3 -0.00673 -0.01680 -0.00088
I4 0.00039 0.00099 -0.00107
I5 0.00061 -0.00044 0.00000
I6 0.00661 -0.00972 -0.00280
I7 -0.00472 -0.00557 0.01211
I8 0.00030 -0.00135 0.00260
I9 0.00013 -0.00089 0.00037
I10 0.00042 0.00192 0.00045
I11 0.00081 0.00023 0.00025
I12 0.00197 -0.00478 0.00529
Au1 -0.00399 0.00095 -0.00415
Au2 0.00006 0.00087 -0.00061

Ag1 moved by 0.00251 0.00104 0.01475
Li1 -0.00033 -0.00016 0.00040
Li2 -0.00098 0.00035 0.00107
Ag1 -0.00073 0.00464 -0.04129
Ag2 -0.00006 0.00583 0.00744
In1 -0.00106 0.00002 0.00396
In2 -0.00155 0.00283 0.00152
I1 0.00104 0.00134 -0.00113
I2 -0.00018 -0.00107 0.00008
I3 0.00387 0.00313 0.00116
I4 0.00081 0.00079 -0.00192
I5 0.00026 -0.00064 -0.00091
I6 -0.00407 0.00537 -0.00408
I7 -0.01134 -0.00869 0.01898
I8 0.00044 -0.00136 0.00155
I9 -0.00047 -0.00085 -0.00084
I10 0.00036 0.00193 0.00034
I11 0.00095 0.00039 -0.00134
I12 0.00572 -0.01867 0.01608
Au1 0.00694 0.00393 -0.00117
Au2 0.00040 0.00087 0.00006

Ag1 moved by -0.00251 -0.00104 -0.01475
Li1 -0.00066 -0.00070 -0.00164
Li2 -0.00068 -0.00023 -0.00093
Ag1 0.00487 -0.00396 0.04819
Ag2 0.00348 -0.00574 -0.00849
In1 -0.00104 0.00005 -0.00142
In2 0.00173 -0.00302 -0.00184
I1 -0.00009 0.00111 0.00116
I2 -0.00019 -0.00038 0.00103
I3 -0.00245 -0.00665 0.00012
I4 0.00004 0.00122 -0.00042
I5 0.00089 -0.00030 0.00068
I6 0.00140 -0.00339 0.00020
I7 0.01175 0.00859 -0.01944
I8 0.00013 -0.00126 0.00293
I9 0.00083 -0.00100 0.00133
I10 0.00037 0.00135 0.00043
I11 -0.00008 0.00135 0.00069
I12 -0.01027 0.01562 -0.01856
Au1 -0.00996 -0.00387 -0.00351
Au2 -0.00007 0.00123 -0.00052

Ag2 moved by 0.01500 -0.00002 0.00000
Li1 -0.00132 -0.00140 0.00007
Li2 -0.00073 0.00006 0.00006
Ag1 -0.00088 0.00174 0.00148
Ag2 -0.02377 0.00272 0.00347
In1 -0.00135 0.00001 0.00164
In2 -0.00027 -0.00003 -0.00062
I1 0.00067 0.00139 -0.00011
I2 -0.00009 -0.00053 0.00053
I3 0.00093 -0.00190 0.00091
I4 0.00051 0.00082 -0.00113
I5 0.00055 -0.00032 -0.00035
I6 0.00512 -0.00379 0.00560
I7 0.00067 0.00000 -0.00065
I8 0.00541 0.00292 -0.00614
I9 0.00020 -0.00091 0.00019
I10 -0.00041 0.01148 0.00164
I11 0.00045 0.00086 -0.00024
I12 -0.00174 -0.01336 -0.00102
Au1 0.01002 0.00115 -0.00842
Au2 0.00601 -0.00087 0.00308

Ag2 moved by -0.01500 0.00002 0.00000
Li1 0.00032 0.00054 -0.00131
Li2 -0.00093 0.00006 0.00009
Ag1 0.00338 -0.00093 0.00456
Ag2 0.02831 -0.00241 -0.00400
In1 -0.00075 0.00007 0.00091
In2 0.00043 -0.00016 0.00028
I1 0.00027 0.00106 0.00014
I2 -0.00029 -0.00092 0.00058
I3 0.00041 -0.00173 0.00044
I4 0.00034 0.00118 -0.00121
I5 0.00060 -0.00062 0.00012
I6 -0.00759 0.00544 -0.00917
I7 0.00049 0.00031 -0.00068
I8 -0.00480 -0.00538 0.01019
I9 0.00016 -0.00094 0.00031
I10 0.00120 -0.00829 -0.00087
I11 0.00043 0.00089 -0.00040
I12 -0.00228 0.00968 -0.00053
Au1 -0.01352 -0.00067 0.00441
Au2 -0.00620 0.00281 -0.00386

Ag2 moved by 0.00559 0.01392 -0.00001
Li1 -0.00163 -0.00160 0.00111
Li2 -0.00080 0.00005 0.00009
Ag1 0.00183 0.00050 0.00776
Ag2 -0.00507 -0.04046 -0.00684
In1 -0.00112 -0.00008 0.00173
In2 -0.00010 -0.00015 -0.00008
I1 0.00055 0.00132 -0.00029
I2 -0.00023 -0.00076 0.00050
I3 0.00067 -0.00180 0.00057
I4 0.00051 0.00085 -0.00119
I5 0.00045 -0.00027 -0.00048
I6 -0.00199 -0.00014 -0.00390
I7 0.00071 0.00026 -0.00074
I8 0.00511 0.00069 -0.00495
I9 0.00016 -0.00091 0.00022
I10 0.00707 0.02850 0.00669
I11 0.00048 0.00087 -0.00032
I12 -0.01032 0.01748 -0.00007
Au1 -0.00303 -0.00229 -0.00222
Au2 0.00673 -0.00203 0.00238

Ag2 moved by -0.00559 -0.01392 0.00001
Li1 0.00064 0.00076 -0.00235
Li2 -0.00086 0.00007 0.00006
Ag1 0.00065 0.00030 -0.00158
Ag2 0.00967 0.04195 0.00734
In1 -0.00098 0.00015 0.00082
In2 0.00026 -0.00004 -0.00025
I1 0.00039 0.00113 0.00031
I2 -0.00015 -0.00069 0.00061
I3 0.00066 -0.00182 0.00077
I4 0.00034 0.00115 -0.00115
I5 0.00070 -0.00067 0.00025
I6 -0.00062 0.00206 -0.00017
I7 0.00045 0.00005 -0.00059
I8 -0.00440 -0.00334 0.00918
I9 0.00019 -0.00094 0.00028
I10 -0.00694 -0.02706 -0.00656
I11 0.00040 0.00088 -0.00033
I12 0.00577 -0.02064 -0.00136
Au1 0.00046 0.00251 -0.00231
Au2 -0.00665 0.00418 -0.00297

Ag2 moved by 0.00251 0.00104 0.01475
Li1 -0.00017 0.00088 0.00078
Li2 -0.00083 0.00022 0.00106
Ag1 -0.00018 0.00582 0.01132
Ag2 0.00087 -0.01137 -0.03240
In1 -0.00074 0.00024 0.00337
In2 -0.00038 0.00023 0.00174
I1 0.00072 0.00115 -0.00098
I2 -0.00043 -0.00079 -0.00010
I3 0.00039 -0.00202 -0.00021
I4 0.00069 0.00094 -0.00184
I5 0.00022 -0.00079 -0.00082
I6 0.00756 -0.00774 0.00956
I7 0.00098 -0.00024 -0.00084
I8 -0.00580 -0.00646 0.01366
I9 -0.00032 -0.00091 -0.00062
I10 0.00248 0.01414 0.00227
I11 0.00096 0.00084 -0.00120
I12 -0.00423 0.00350 -0.00256
Au1 -0.00445 0.00162 -0.00264
Au2 0.00265 0.00074 0.00045

Ag2 moved by -0.00251 -0.00104 -0.01475
Li1 -0.00082 -0.00175 -0.00203
Li2 -0.00083 -0.00010 -0.00091
Ag1 0.00261 -0.00462 -0.00456
Ag2 0.00192 0.01205 0.03141
In1 -0.00136 -0.00017 -0.00082
In2 0.00054 -0.00043 -0.00207
I1 0.00022 0.00130 0.00100
I2 0.00006 -0.00066 0.00121
I3 0.00094 -0.00160 0.00156
I4 0.00016 0.00107 -0.00049
I5 0.00093 -0.00016 0.00059
I6 -0.00952 0.00915 -0.01297
I7 0.00018 0.00055 -0.00047
I8 0.00677 0.00409 -0.00966
I9 0.00068 -0.00093 0.00112
I10 -0.00183 -0.01111 -0.00142
I11 -0.00008 0.00091 0.00055
I12 0.00016 -0.00751 0.00088
Au1 0.00183 -0.00138 -0.00193
Au2 -0.00258 0.00131 -0.00099

In1 moved by 0.01500 -0.00002 0.00000
Li1 0.00432 -0.00301 0.00152
Li2 0.00427 0.00303 -0.00238
Ag1 0.00089 0.00053 0.00307
Ag2 0.00138 0.00029 0.00019
In1 -0.10898 0.00273 0.00101
In2 0.00089 0.00010 -0.00140
I1 0.02568 0.01589 -0.03438
I2 0.00001 -0.00120 0.00136
I3 0.00069 -0.00186 0.00096
I4 0.02563 -0.03738 -0.01054
I5 0.02319 0.03588 0.00951
I6 -0.00124 0.00088 -0.00220
I7 0.00044 0.00070 -0.00082
I8 -0.00008 -0.00068 0.00173
I9 0.02603 -0.01650 0.03480
I10 0.00037 0.00204 -0.00022
I11 -0.00034 0.00022 0.00023
I12 -0.00194 -0.00252 -0.00059
Au1 -0.00125 0.00025 -0.00204
Au2 0.00003 0.00061 0.00019

In1 moved by -0.01500 0.00002 0.00000
Li1 -0.00531 0.00218 -0.00272
Li2 -0.00593 -0.00293 0.00250
Ag1 0.00159 0.00028 0.00300
Ag2 0.00198 0.00019 -0.00053
In1 0.10703 -0.00251 0.00164
In2 -0.00073 -0.00030 0.00106
I1 -0.02511 -0.01393 0.03560
I2 -0.00039 -0.00025 -0.00024
I3 0.00065 -0.00177 0.00039
I4 -0.02435 0.03807 0.00780
I5 -0.02178 -0.03571 -0.00937
I6 -0.00132 0.00097 -0.00181
I7 0.00072 -0.00039 -0.00051
I8 0.00064 -0.00194 0.00275
I9 -0.02613 0.01519 -0.03558
I10 0.00035 0.00125 0.00100
I11 0.00121 0.00153 -0.00086
I12 -0.00213 -0.00136 -0.00099
Au1 -0.00131 -0.00006 -0.00248
Au2 0.00031 0.00149 -0.00065

In1 moved by 0.00559 0.01392 -0.00001
Li1 0.00425 -0.00577 0.00462
Li2 -0.00187 -0.00343 0.00370
Ag1 0.00109 0.00050 0.00303
Ag2 0.00154 0.00015 0.00017
In1 -0.04082 -0.12831 0.00779
In2 0.00019 -0.00094 0.00071
I1 0.02205 0.01937 -0.03164
I2 -0.00002 0.00009 0.00016
I3 0.00076 -0.00175 0.00081
I4 -0.02316 0.04076 0.00638
I5 0.04279 0.07100 0.01682
I6 -0.00117 0.00090 -0.00218
I7 0.00074 0.00015 -0.00105
I8 -0.00017 -0.00108 0.00055
I9 -0.00301 0.00645 -0.00589
I10 0.00005 0.00254 -0.00007
I11 0.00044 0.00124 -0.00185
I12 -0.00201 -0.00245 -0.00081
Au1 -0.00126 0.00025 -0.00196
Au2 -0.00043 0.00033 0.00070

In1 moved by -0.00559 -0.01392 0.00001
Li1 -0.00523 0.00492 -0.00584
Li2 0.00020 0.00356 -0.00357
Ag1 0.00139 0.00031 0.00303
Ag2 0.00182 0.00033 -0.00051
In1 0.03516 0.12529 -0.00766
In2 -0.00002 0.00075 -0.00105
I1 -0.02158 -0.01685 0.03253
I2 -0.00036 -0.00154 0.00095
I3 0.00058 -0.00188 0.00054
I4 0.02501 -0.03951 -0.00905
I5 -0.03887 -0.06789 -0.01557
I6 -0.00139 0.00095 -0.00183
I7 0.00042 0.00016 -0.00028
I8 0.00073 -0.00155 0.00392
I9 0.00362 -0.00859 0.00679
I10 0.00067 0.00075 0.00085
I11 0.00042 0.00050 0.00123
I12 -0.00206 -0.00143 -0.00077
Au1 -0.00130 -0.00006 -0.00256
Au2 0.00077 0.00178 -0.00117

In1 moved by 0.00251 0.00104 0.01475
Li1 -0.00154 0.00325 0.00155
Li2 0.00192 0.00477 0.00148
Ag1 0.00105 0.00065 0.00574
Ag2 0.00199 0.00058 0.00192
In1 -0.01747 -0.00143 -0.12306
In2 0.00107 0.00151 0.00566
I1 -0.03067 -0.01827 0.04737
I2 -0.00147 -0.00227 -0.00132
I3 -0.00052 -0.00188 -0.00182
I4 -0.01023 0.01246 0.00713
I5 0.01967 0.02565 0.01184
I6 -0.00104 0.00095 -0.00354
I7 0.00141 -0.00033 -0.00261
I8 0.00050 -0.00179 0.00099
I9 0.03766 -0.02429 0.05528
I10 0.00073 0.00092 -0.00134
I11 0.00060 0.00008 -0.00275
I12 -0.00247 -0.00177 -0.00198
Au1 -0.00180 -0.00015 -0.00127
Au2 0.00062 0.00135 0.00072

In1 moved by -0.00251 -0.00104 -0.01475
Li1 0.00056 -0.00409 -0.00278
Li2 -0.00360 -0.00466 -0.00134
Ag1 0.00142 0.00015 0.00033
Ag2 0.00138 -0.00010 -0.00225
In1 0.01899 0.00023 0.12674
In2 -0.00091 -0.00171 -0.00600
I1 0.03017 0.01989 -0.04605
I2 0.00110 0.00083 0.00244
I3 0.00186 -0.00174 0.00317
I4 0.01095 -0.01018 -0.00918
I5 -0.01828 -0.02621 -0.01234
I6 -0.00152 0.00090 -0.00046
I7 -0.00024 0.00064 0.00127
I8 0.00006 -0.00083 0.00349
I9 -0.03957 0.02386 -0.05724
I10 -0.00001 0.00236 0.00212
I11 0.00027 0.00168 0.00211
I12 -0.00160 -0.00211 0.00041
Au1 -0.00076 0.00035 -0.00325
Au2 -0.00028 0.00076 -0.00117

In2 moved by 0.01500 -0.00002 0.00000
Li1 -0.00075 -0.00052 -0.00072
Li2 0.00433 -0.00289 0.00252
Ag1 0.00601 0.00346 0.00033
Ag2 0.00133 0.00018 -0.00058
In1 -0.00024 -0.00017 0.00215
In2 -0.10604 -0.00204 -0.00148
I1 0.00040 0.00129 -0.00009
I2 0.02425 0.03707 0.00954
I3 0.02443 -0.01596 0.03471
I4 0.00057 0.00156 -0.00186
I5 0.00039 -0.00100 0.00009
I6 -0.00162 0.00011 -0.00166
I7 0.02444 -0.03680 -0.00759
I8 0.00035 -0.00127 0.00246
I9 -0.00058 -0.00034 -0.00019
I10 0.00045 0.00203 0.00037
I11 0.02539 0.01591 -0.03468
I12 -0.00220 -0.00231 -0.00049
Au1 -0.00112 0.00075 -0.00240
Au2 0.00022 0.00094 -0.00046

In2 moved by -0.01500 0.00002 0.00000
Li1 -0.00025 -0.00034 -0.00052
Li2 -0.00599 0.00303 -0.00234
Ag1 -0.00353 -0.00265 0.00573
Ag2 0.00203 0.00029 0.00024
In1 -0.00186 0.00025 0.00039
In2 0.10613 0.00189 0.00101
I1 0.00054 0.00116 0.00012
I2 -0.02423 -0.03725 -0.00804
I3 -0.02339 0.01277 -0.03451
I4 0.00029 0.00045 -0.00048
I5 0.00076 0.00006 -0.00032
I6 -0.00094 0.00174 -0.00235
I7 -0.02289 0.03585 0.00592
I8 0.00021 -0.00135 0.00201
I9 0.00094 -0.00152 0.00068
I10 0.00027 0.00126 0.00041
I11 -0.02492 -0.01466 0.03526
I12 -0.00188 -0.00157 -0.00109
Au1 -0.00143 -0.00056 -0.00212
Au2 0.00012 0.00116 0.00000

In2 moved by 0.00559 0.01392 -0.00001
Li1 -0.00058 -0.00046 -0.00048
Li2 0.00404 -0.00553 0.00561
Ag1 -0.00102 -0.00221 0.00574
Ag2 0.00161 0.00014 -0.00002
In1 -0.00056 -0.00096 0.00315
In2 -0.04329 -0.12565 0.00974
I1 0.00041 0.00134 -0.00013
I2 0.04350 0.06928 0.01557
I3 -0.00179 0.00432 -0.00516
I4 0.00045 0.00218 -0.00220
I5 0.00027 -0.00089 -0.00042
I6 -0.00080 0.00062 -0.00330
I7 -0.02259 0.03911 0.00546
I8 0.00022 -0.00130 0.00215
I9 -0.00039 -0.00009 -0.00173
I10 0.00042 0.00161 0.00019
I11 0.02223 0.01936 -0.03238
I12 -0.00129 -0.00167 0.00006
Au1 -0.00101 -0.00028 -0.00180
Au2 0.00018 0.00108 -0.00009

In2 moved by -0.00559 -0.01392 0.00001
Li1 -0.00042 -0.00039 -0.00076
Li2 -0.00568 0.00565 -0.00545
Ag1 0.00350 0.00303 0.00032
Ag2 0.00175 0.00034 -0.00032
In1 -0.00154 0.00104 -0.00060
In2 0.03975 0.12249 -0.01244
I1 0.00053 0.00110 0.00015
I2 -0.04095 -0.06677 -0.01312
I3 0.00338 -0.00822 0.00695
I4 0.00041 -0.00017 -0.00015
I5 0.00088 -0.00005 0.00019
I6 -0.00176 0.00122 -0.00070
I7 0.02475 -0.03961 -0.00710
I8 0.00034 -0.00133 0.00232
I9 0.00075 -0.00177 0.00222
I10 0.00030 0.00168 0.00060
I11 -0.02184 -0.01754 0.03262
I12 -0.00278 -0.00221 -0.00164
Au1 -0.00154 0.00048 -0.00273
Au2 0.00016 0.00103 -0.00037

In2 moved by 0.00251 0.00104 0.01475
Li1 -0.00044 0.00005 0.00209
Li2 -0.00188 0.00380 0.00223
Ag1 0.00492 0.00471 0.00371
Ag2 0.00119 0.00049 0.00174
In1 -0.00211 0.00136 0.00747
In2 -0.01718 0.00194 -0.12595
I1 0.00172 0.00115 -0.00250
I2 0.01842 0.02342 0.01104
I3 0.03786 -0.02548 0.06034
I4 0.00179 -0.00035 -0.00327
I5 -0.00002 -0.00098 -0.00190
I6 -0.00179 0.00025 -0.00288
I7 -0.00882 0.00975 0.00658
I8 0.00010 -0.00131 0.00063
I9 -0.00005 -0.00133 -0.00228
I10 0.00081 0.00168 -0.00087
I11 -0.03090 -0.01844 0.04672
I12 -0.00267 -0.00228 -0.00246
Au1 -0.00158 0.00073 -0.00104
Au2 0.00064 0.00081 0.00059

In2 moved by -0.00251 -0.00104 -0.01475
Li1 -0.00055 -0.00090 -0.00333
Li2 0.00023 -0.00367 -0.00208
Ag1 -0.00245 -0.00392 0.00236
Ag2 0.00218 -0.00002 -0.00208
In1 0.00001 -0.00128 -0.00493
In2 0.02109 -0.00339 0.12723
I1 -0.00078 0.00129 0.00254
I2 -0.01860 -0.02458 -0.01020
I3 -0.03884 0.02330 -0.06185
I4 -0.00093 0.00234 0.00093
I5 0.00117 0.00003 0.00167
I6 -0.00077 0.00160 -0.00112
I7 0.00982 -0.00912 -0.00765
I8 0.00046 -0.00131 0.00385
I9 0.00041 -0.00053 0.00277
I10 -0.00009 0.00160 0.00165
I11 0.03034 0.01938 -0.04610
I12 -0.00141 -0.00160 0.00087
Au1 -0.00098 -0.00053 -0.00349
Au2 -0.00030 0.00130 -0.00105

I1 moved by 0.01500 -0.00002 0.00000
Li1 0.00313 -0.00658 -0.00297
Li2 -0.00110 -0.00042 0.00092
Ag1 0.00135 0.00028 0.00360
Ag2 0.00188 0.00024 0.00005
In1 0.02454 0.01355 -0.03554
In2 0.00001 -0.00014 0.00112
I1 -0.04629 -0.00657 0.04261
I2 -0.00039 -0.00078 0.00019
I3 0.00044 -0.00178 0.00015
I4 0.00708 0.00045 -0.00449
I5 0.00557 0.00233 -0.00068
I6 -0.00117 0.00097 -0.00209
I7 0.00079 0.00007 -0.00113
I8 0.00307 -0.00251 0.00268
I9 0.00045 -0.00108 0.00093
I10 0.00345 0.00076 -0.00040
I11 0.00092 0.00096 -0.00098
I12 -0.00218 -0.00138 -0.00140
Au1 -0.00144 -0.00009 -0.00222
Au2 -0.00014 0.00171 -0.00034

I1 moved by -0.01500 0.00002 0.00000
Li1 -0.00423 0.00599 0.00182
Li2 -0.00056 0.00054 -0.00077
Ag1 0.00114 0.00053 0.00247
Ag2 0.00148 0.00023 -0.00039
In1 -0.02625 -0.01298 0.03679
In2 0.00015 -0.00006 -0.00145
I1 0.04689 0.00830 -0.04135
I2 0.00002 -0.00067 0.00092
I3 0.00090 -0.00185 0.00120
I4 -0.00620 0.00147 0.00201
I5 -0.00441 -0.00317 0.00042
I6 -0.00140 0.00088 -0.00191
I7 0.00037 0.00023 -0.00019
I8 -0.00249 -0.00020 0.00184
I9 -0.00009 -0.00078 -0.00040
I10 -0.00274 0.00257 0.00126
I11 -0.00005 0.00079 0.00033
I12 -0.00188 -0.00250 -0.00018
Au1 -0.00112 0.00028 -0.00231
Au2 0.00047 0.00040 -0.00011

I1 moved by 0.00559 0.01392 -0.00001
Li1 -0.00724 0.01115 0.00015
Li2 -0.00057 0.00050 -0.00015
Ag1 0.00132 0.00027 0.00335
Ag2 0.00191 0.00028 -0.00019
In1 0.02255 0.01749 -0.03400
In2 0.00011 -0.00002 0.00022
I1 -0.02399 -0.03626 0.03585
I2 -0.00027 -0.00086 0.00048
I3 0.00055 -0.00180 0.00043
I4 0.00076 0.00189 0.00107
I5 0.00534 0.00447 -0.00150
I6 -0.00123 0.00096 -0.00201
I7 0.00065 0.00022 -0.00093
I8 0.00003 0.00082 0.00202
I9 0.00034 -0.00134 -0.00148
I10 0.00188 0.00114 0.00061
I11 0.00057 0.00081 -0.00037
I12 -0.00213 -0.00131 -0.00142
Au1 -0.00141 -0.00010 -0.00236
Au2 0.00085 0.00170 0.00021

I1 moved by -0.00559 -0.01392 0.00001
Li1 0.00596 -0.01177 -0.00130
Li2 -0.00109 -0.00038 0.00029
Ag1 0.00116 0.00054 0.00271
Ag2 0.00146 0.00021 -0.00016
In1 -0.02412 -0.01751 0.03552
In2 0.00005 -0.00018 -0.00057
I1 0.02467 0.03850 -0.03489
I2 -0.00010 -0.00059 0.00064
I3 0.00079 -0.00183 0.00093
I4 0.00004 0.00013 -0.00341
I5 -0.00411 -0.00538 0.00123
I6 -0.00134 0.00089 -0.00200
I7 0.00051 0.00009 -0.00039
I8 0.00048 -0.00345 0.00249
I9 0.00001 -0.00052 0.00197
I10 -0.00111 0.00214 0.00017
I11 0.00031 0.00093 -0.00027
I12 -0.00193 -0.00257 -0.00014
Au1 -0.00115 0.00030 -0.00217
Au2 -0.00050 0.00045 -0.00065

I1 moved by 0.00251 0.00104 0.01475
Li1 -0.00120 0.00017 0.00146
Li2 -0.00118 -0.00019 -0.00091
Ag1 0.00131 0.00035 0.00199
Ag2 0.00160 -0.00003 -0.00109
In1 -0.02946 -0.01654 0.04697
In2 -0.00003 -0.00020 -0.00246
I1 0.03271 0.01786 -0.06155
I2 0.00018 -0.00048 0.00113
I3 0.00106 -0.00186 0.00155
I4 -0.00095 0.00234 0.00300
I5 -0.00030 -0.00092 -0.00050
I6 -0.00138 0.00098 -0.00142
I7 0.00019 0.00017 0.00039
I8 0.00050 -0.00158 0.00314
I9 -0.00016 -0.00303 0.00510
I10 -0.00009 0.00299 0.00329
I11 0.00001 0.00090 0.00070
I12 -0.00183 -0.00231 0.00173
Au1 -0.00107 0.00011 -0.00256
Au2 0.00006 0.00129 0.00004

I1 moved by -0.00251 -0.00104 -0.01475
Li1 0.00023 -0.00107 -0.00269
Li2 -0.00047 0.00032 0.00105
Ag1 0.00117 0.00045 0.00408
Ag2 0.00176 0.00050 0.00075
In1 0.02884 0.01743 -0.04573
In2 0.00020 0.00001 0.00212
I1 -0.03327 -0.01619 0.06292
I2 -0.00056 -0.00097 -0.00001
I3 0.00028 -0.00177 -0.00020
I4 0.00181 -0.00040 -0.00540
I5 0.00145 -0.00004 0.00028
I6 -0.00119 0.00087 -0.00259
I7 0.00096 0.00014 -0.00172
I8 0.00005 -0.00104 0.00133
I9 0.00050 0.00125 -0.00473
I10 0.00081 0.00033 -0.00245
I11 0.00086 0.00085 -0.00134
I12 -0.00224 -0.00158 -0.00322
Au1 -0.00148 0.00008 -0.00196
Au2 0.00027 0.00083 -0.00049

I2 moved by 0.01500 -0.00002 0.00000
Li1 -0.00049 -0.00048 -0.00104
Li2 0.00383 -0.00251 0.00724
Ag1 0.00067 -0.00008 0.00317
Ag2 0.00178 0.00016 -0.00043
In1 -0.00085 0.00015 -0.00007
In2 0.02412 0.03491 0.01181
I1 0.00026 0.00121 0.00042
I2 -0.04508 -0.03708 -0.01919
I3 0.00667 0.00038 0.00339
I4 0.00012 0.00097 -0.00070
I5 0.00090 -0.00023 0.00028
I6 -0.00138 0.00095 -0.00178
I7 0.00299 0.00036 -0.00169
I8 0.00033 -0.00132 0.00250
I9 0.00303 -0.00154 0.00048
I10 0.00029 0.00161 0.00058
I11 0.00551 0.00324 -0.00212
I12 -0.00152 -0.00181 -0.00015
Au1 -0.00130 0.00000 -0.00236
Au2 0.00009 0.00111 -0.00034

I2 moved by -0.01500 0.00002 0.00000
Li1 -0.00051 -0.00037 -0.00020
Li2 -0.00537 0.00253 -0.00679
Ag1 0.00181 0.00089 0.00290
Ag2 0.00158 0.00032 0.00009
In1 -0.00125 -0.00006 0.00262
In2 -0.02436 -0.03644 -0.01254
I1 0.00068 0.00123 -0.00040
I2 0.04502 0.03708 0.02043
I3 -0.00537 -0.00407 -0.00219
I4 0.00073 0.00103 -0.00165
I5 0.00025 -0.00071 -0.00050
I6 -0.00118 0.00089 -0.00222
I7 -0.00183 0.00004 0.00034
I8 0.00023 -0.00130 0.00198
I9 -0.00267 -0.00028 0.00010
I10 0.00043 0.00168 0.00020
I11 -0.00465 -0.00159 0.00153
I12 -0.00256 -0.00207 -0.00142
Au1 -0.00125 0.00019 -0.00216
Au2 0.00025 0.00100 -0.00012

I2 moved by 0.00559 0.01392 -0.00001
Li1 -0.00049 -0.00044 -0.00104
Li2 -0.00374 0.00453 -0.00425
Ag1 0.00130 0.00008 0.00273
Ag2 0.00190 0.00010 -0.00035
In1 -0.00143 0.00108 -0.00069
In2 0.04224 0.06542 0.01667
I1 0.00034 0.00110 0.00041
I2 -0.05000 -0.08465 -0.01396
I3 0.00354 -0.00010 0.00291
I4 0.00036 0.00053 -0.00138
I5 0.00099 -0.00022 0.00042
I6 -0.00128 0.00145 -0.00266
I7 0.00252 0.00757 0.00053
I8 0.00033 -0.00128 0.00242
I9 0.00191 -0.00119 0.00273
I10 0.00028 0.00160 0.00055
I11 0.00418 0.00518 -0.00194
I12 -0.00162 -0.00181 -0.00018
Au1 -0.00147 -0.00005 -0.00259
Au2 0.00012 0.00109 -0.00034

I2 moved by -0.00559 -0.01392 0.00001
Li1 -0.00051 -0.00041 -0.00020
Li2 0.00208 -0.00434 0.00436
Ag1 0.00118 0.00072 0.00335
Ag2 0.00147 0.00038 0.00001
In1 -0.00069 -0.00098 0.00323
In2 -0.04498 -0.06953 -0.01837
I1 0.00060 0.00134 -0.00039
I2 0.05260 0.08711 0.01650
I3 -0.00227 -0.00354 -0.00160
I4 0.00050 0.00147 -0.00097
I5 0.00017 -0.00072 -0.00065
I6 -0.00129 0.00040 -0.00136
I7 -0.00127 -0.00731 -0.00195
I8 0.00023 -0.00134 0.00205
I9 -0.00152 -0.00067 -0.00222
I10 0.00044 0.00169 0.00023
I11 -0.00343 -0.00344 0.00138
I12 -0.00245 -0.00207 -0.00139
Au1 -0.00109 0.00024 -0.00193
Au2 0.00021 0.00101 -0.00012

I2 moved by 0.00251 0.00104 0.01475
Li1 -0.00048 -0.00059 -0.00148
Li2 0.00762 -0.00560 0.01292
Ag1 0.00047 -0.00052 0.00273
Ag2 0.00169 0.00017 -0.00087
In1 -0.00027 -0.00061 -0.00102
In2 0.01526 0.02142 0.01127
I1 0.00007 0.00127 0.00072
I2 -0.02992 -0.02027 -0.03414
I3 0.00542 0.00208 0.00557
I4 -0.00008 0.00052 0.00166
I5 0.00085 -0.00014 0.00046
I6 -0.00138 -0.00011 0.00070
I7 0.00152 0.00284 -0.00140
I8 0.00036 -0.00137 0.00289
I9 -0.00001 -0.00025 0.00292
I10 0.00025 0.00166 0.00076
I11 0.00120 0.00020 -0.00097
I12 -0.00152 -0.00184 0.00006
Au1 -0.00104 -0.00001 -0.00229
Au2 -0.00001 0.00115 -0.00050

I2 moved by -0.00251 -0.00104 -0.01475
Li1 -0.00051 -0.00027 0.00024
Li2 -0.00873 0.00540 -0.01214
Ag1 0.00202 0.00134 0.00334
Ag2 0.00168 0.00031 0.00053
In1 -0.00183 0.00068 0.00357
In2 -0.01533 -0.02202 -0.01138
I1 0.00087 0.00117 -0.00070
I2 0.02930 0.01952 0.03454
I3 -0.00418 -0.00577 -0.00432
I4 0.00094 0.00146 -0.00394
I5 0.00030 -0.00081 -0.00069
I6 -0.00118 0.00201 -0.00481
I7 -0.00037 -0.00254 0.00008
I8 0.00020 -0.00125 0.00158
I9 0.00037 -0.00158 -0.00239
I10 0.00047 0.00163 0.00002
I11 -0.00031 0.00159 0.00031
I12 -0.00255 -0.00203 -0.00164
Au1 -0.00151 0.00020 -0.00224
Au2 0.00035 0.00095 0.00004

I3 moved by 0.01500 -0.00002 0.00000
Li1 -0.00043 -0.00042 -0.00111
Li2 -0.00114 0.00058 -0.00074
Ag1 0.00434 0.00729 0.00513
Ag2 0.00195 0.00014 -0.00049
In1 -0.00104 0.00012 0.00006
In2 0.02415 -0.01269 0.03625
I1 0.00025 0.00118 0.00045
I2 0.00585 0.00003 0.00443
I3 -0.04604 0.00328 -0.04317
I4 0.00024 0.00103 -0.00082
I5 0.00074 -0.00041 0.00029
I6 0.00088 0.00235 -0.00183
I7 0.00732 -0.00100 -0.00194
I8 0.00034 -0.00137 0.00235
I9 0.00061 -0.00103 0.00091
I10 0.00031 0.00124 0.00078
I11 0.00090 0.00108 -0.00118
I12 0.00300 -0.00186 0.00353
Au1 -0.00222 -0.00079 -0.00267
Au2 -0.00001 0.00124 -0.00023

I3 moved by -0.01500 0.00002 0.00000
Li1 -0.00056 -0.00043 -0.00013
Li2 -0.00052 -0.00045 0.00088
Ag1 -0.00204 -0.00694 0.00079
Ag2 0.00142 0.00034 0.00015
In1 -0.00107 -0.00005 0.00249
In2 -0.02368 0.01205 -0.03534
I1 0.00070 0.00126 -0.00042
I2 -0.00619 -0.00140 -0.00317
I3 0.04725 -0.00606 0.04340
I4 0.00062 0.00097 -0.00151
I5 0.00041 -0.00053 -0.00052
I6 -0.00345 -0.00042 -0.00220
I7 -0.00616 0.00119 0.00067
I8 0.00023 -0.00126 0.00212
I9 -0.00025 -0.00082 -0.00041
I10 0.00041 0.00204 0.00000
I11 -0.00002 0.00067 0.00051
I12 -0.00710 -0.00202 -0.00523
Au1 -0.00034 0.00097 -0.00187
Au2 0.00035 0.00086 -0.00022

I3 moved by 0.00559 0.01392 -0.00001
Li1 -0.00049 -0.00043 -0.00074
Li2 -0.00131 0.00084 -0.00076
Ag1 0.01113 0.01434 0.00586
Ag2 0.00170 0.00024 -0.00048
In1 -0.00108 0.00015 0.00076
In2 -0.00443 0.00702 -0.00858
I1 0.00042 0.00121 0.00012
I2 0.00414 0.00044 0.00528
I3 -0.01188 -0.03503 0.00339
I4 0.00036 0.00091 -0.00097
I5 0.00065 -0.00038 -0.00005
I6 -0.00033 0.00711 -0.00109
I7 0.00236 0.00460 -0.00411
I8 0.00031 -0.00133 0.00230
I9 0.00039 -0.00103 0.00069
I10 0.00034 0.00173 0.00036
I11 0.00056 0.00065 -0.00247
I12 0.00045 -0.00243 0.00272
Au1 -0.00347 0.00032 -0.00194
Au2 0.00018 0.00106 -0.00029

I3 moved by -0.00559 -0.01392 0.00001
Li1 -0.00051 -0.00043 -0.00050
Li2 -0.00035 -0.00071 0.00091
Ag1 -0.00958 -0.01464 -0.00022
Ag2 0.00166 0.00023 0.00013
In1 -0.00102 -0.00007 0.00179
In2 0.00443 -0.00701 0.00793
I1 0.00053 0.00123 -0.00010
I2 -0.00447 -0.00188 -0.00413
I3 0.01426 0.03240 -0.00134
I4 0.00050 0.00109 -0.00136
I5 0.00050 -0.00057 -0.00019
I6 -0.00215 -0.00533 -0.00299
I7 -0.00130 -0.00434 0.00287
I8 0.00025 -0.00129 0.00218
I9 -0.00003 -0.00082 -0.00019
I10 0.00038 0.00156 0.00042
I11 0.00031 0.00110 0.00184
I12 -0.00451 -0.00143 -0.00430
Au1 0.00092 -0.00014 -0.00259
Au2 0.00016 0.00105 -0.00017

I3 moved by 0.00251 0.00104 0.01475
Li1 -0.00059 -0.00061 -0.00177
Li2 -0.00056 0.00001 -0.00117
Ag1 0.00297 0.00399 0.00389
Ag2 0.00195 0.00003 -0.00115
In1 -0.00077 0.00009 -0.00148
In2 0.03830 -0.02207 0.06235
I1 -0.00008 0.00116 0.00105
I2 0.00378 0.00079 0.00588
I3 -0.05053 0.01668 -0.08011
I4 -0.00001 0.00125 -0.00048
I5 0.00090 -0.00046 0.00095
I6 -0.00058 0.00282 -0.00098
I7 0.00374 -0.00112 -0.00084
I8 0.00038 -0.00127 0.00287
I9 0.00070 -0.00100 0.00148
I10 0.00008 0.00147 0.00188
I11 0.00111 -0.00109 0.00426
I12 0.00176 -0.00185 0.00634
Au1 -0.00258 0.00006 -0.00237
Au2 0.00001 0.00114 -0.00061

I3 moved by -0.00251 -0.00104 -0.01475
Li1 -0.00040 -0.00025 0.00053
Li2 -0.00110 0.00012 0.00132
Ag1 -0.00062 -0.00338 0.00221
Ag2 0.00141 0.00045 0.00081
In1 -0.00133 -0.00002 0.00402
In2 -0.03581 0.02044 -0.05985
I1 0.00102 0.00129 -0.00102
I2 -0.00403 -0.00216 -0.00466
I3 0.04959 -0.01871 0.07857
I4 0.00087 0.00076 -0.00186
I5 0.00025 -0.00048 -0.00118
I6 -0.00200 -0.00097 -0.00301
I7 -0.00253 0.00143 -0.00052
I8 0.00018 -0.00135 0.00161
I9 -0.00035 -0.00085 -0.00098
I10 0.00064 0.00183 -0.00115
I11 -0.00024 0.00277 -0.00478
I12 -0.00592 -0.00203 -0.00805
Au1 0.00003 0.00014 -0.00217
Au2 0.00033 0.00097 0.00015

I4 moved by 0.01500 -0.00002 0.00000
Li1 -0.00086 0.00043 -0.00081
Li2 0.00374 0.00249 -0.00708
Ag1 0.00127 0.00043 0.00342
Ag2 0.00176 0.00030 0.00008
In1 0.02372 -0.03532 -0.01103
In2 0.00022 -0.00014 0.00120
I1 0.00710 -0.00103 -0.00228
I2 -0.00049 -0.00068 0.00009
I3 0.00048 -0.00181 0.00026
I4 -0.04597 0.03666 0.01866
I5 0.00268 -0.00002 0.00043
I6 -0.00123 0.00094 -0.00222
I7 0.00094 -0.00012 -0.00102
I8 0.00023 -0.00128 0.00201
I9 0.00552 -0.00325 0.00186
I10 0.00068 0.00139 0.00009
I11 0.00345 0.00169 -0.00026
I12 -0.00211 -0.00185 -0.00103
Au1 -0.00136 0.00004 -0.00214
Au2 0.00024 0.00113 -0.00024

I4 moved by -0.01500 0.00002 0.00000
Li1 -0.00013 -0.00129 -0.00043
Li2 -0.00528 -0.00227 0.00693
Ag1 0.00121 0.00038 0.00265
Ag2 0.00160 0.00018 -0.00042
In1 -0.02626 0.03679 0.01399
In2 -0.00006 -0.00007 -0.00154
I1 -0.00618 0.00354 0.00247
I2 0.00012 -0.00077 0.00104
I3 0.00086 -0.00181 0.00109
I4 0.04720 -0.03616 -0.02116
I5 -0.00153 -0.00101 -0.00065
I6 -0.00134 0.00091 -0.00178
I7 0.00023 0.00043 -0.00031
I8 0.00033 -0.00133 0.00246
I9 -0.00517 0.00148 -0.00142
I10 0.00004 0.00190 0.00070
I11 -0.00258 0.00003 -0.00048
I12 -0.00196 -0.00203 -0.00054
Au1 -0.00120 0.00016 -0.00238
Au2 0.00010 0.00097 -0.00022

I4 moved by 0.00559 0.01392 -0.00001
Li1 -0.00089 -0.00021 -0.00120
Li2 0.00544 0.00627 -0.00951
Ag1 0.00124 0.00042 0.00298
Ag2 0.00155 0.00018 -0.00011
In1 -0.02724 0.04119 0.00963
In2 0.00065 0.00085 -0.00108
I1 0.00250 0.00143 0.00042
I2 -0.00033 -0.00116 -0.00002
I3 0.00063 -0.00192 0.00075
I4 0.01726 -0.05733 -0.00235
I5 0.00096 0.00646 0.00220
I6 -0.00130 0.00097 -0.00202
I7 0.00043 0.00022 -0.00044
I8 0.00032 -0.00095 0.00160
I9 0.00030 0.00163 -0.00012
I10 0.00036 0.00166 0.00052
I11 0.00108 0.00112 0.00222
I12 -0.00200 -0.00196 -0.00077
Au1 -0.00130 0.00010 -0.00229
Au2 0.00034 0.00104 -0.00042

I4 moved by -0.00559 -0.01392 0.00001
Li1 -0.00011 -0.00063 -0.00005
Li2 -0.00698 -0.00617 0.00939
Ag1 0.00124 0.00038 0.00309
Ag2 0.00182 0.00030 -0.00024
In1 0.02404 -0.04033 -0.00670
In2 -0.00049 -0.00106 0.00074
I1 -0.00151 0.00099 -0.00039
I2 -0.00004 -0.00029 0.00115
I3 0.00071 -0.00171 0.00060
I4 -0.01544 0.05857 -0.00009
I5 0.00016 -0.00738 -0.00237
I6 -0.00126 0.00088 -0.00199
I7 0.00073 0.00008 -0.00089
I8 0.00024 -0.00167 0.00288
I9 0.00009 -0.00350 0.00057
I10 0.00036 0.00162 0.00026
I11 -0.00024 0.00064 -0.00289
I12 -0.00207 -0.00191 -0.00081
Au1 -0.00126 0.00010 -0.00224
Au2 0.00000 0.00107 -0.00005

I4 moved by 0.00251 0.00104 0.01475
Li1 -0.00022 -0.00133 -0.00070
Li2 -0.00727 -0.00450 0.01008
Ag1 0.00122 0.00032 0.00235
Ag2 0.00173 0.00021 -0.00081
In1 -0.00843 0.00975 0.00889
In2 -0.00054 -0.00084 -0.00197
I1 -0.00164 0.00460 0.00423
I2 0.00023 -0.00114 0.00317
I3 0.00098 -0.00175 0.00125
I4 0.01451 -0.00730 -0.02918
I5 0.00011 0.00224 -0.00044
I6 -0.00136 0.00084 -0.00151
I7 0.00038 0.00043 -0.00021
I8 0.00026 -0.00204 0.00459
I9 0.00112 -0.00243 0.00026
I10 0.00015 0.00185 0.00076
I11 0.00190 0.00190 0.00246
I12 -0.00194 -0.00198 -0.00048
Au1 -0.00110 0.00019 -0.00251
Au2 -0.00009 0.00100 -0.00023

I4 moved by -0.00251 -0.00104 -0.01475
Li1 -0.00077 0.00048 -0.00053
Li2 0.00597 0.00480 -0.01024
Ag1 0.00126 0.00049 0.00372
Ag2 0.00164 0.00027 0.00047
In1 0.00642 -0.00986 -0.00655
In2 0.00070 0.00065 0.00163
I1 0.00260 -0.00212 -0.00414
I2 -0.00059 -0.00028 -0.00212
I3 0.00036 -0.00188 0.00010
I4 -0.01406 0.00933 0.02732
I5 0.00105 -0.00317 0.00019
I6 -0.00121 0.00101 -0.00250
I7 0.00078 -0.00013 -0.00112
I8 0.00030 -0.00061 -0.00002
I9 -0.00077 0.00055 0.00025
I10 0.00057 0.00144 0.00002
I11 -0.00109 -0.00019 -0.00315
I12 -0.00213 -0.00189 -0.00110
Au1 -0.00145 0.00001 -0.00202
Au2 0.00042 0.00111 -0.00023

I5 moved by 0.01500 -0.00002 0.00000
Li1 0.00426 -0.00319 0.00607
Li2 -0.00119 -0.00076 0.00028
Ag1 0.00130 0.00034 0.00271
Ag2 0.00166 0.00011 -0.00052
In1 0.02129 0.03430 0.01407
In2 -0.00010 -0.00035 -0.00073
I1 0.00545 0.00426 -0.00192
I2 0.00014 -0.00042 0.00076
I3 0.00084 -0.00180 0.00098
I4 0.00253 0.00062 -0.00198
I5 -0.04266 -0.03678 -0.02022
I6 -0.00129 0.00092 -0.00178
I7 0.00047 0.00016 -0.00037
I8 0.00305 -0.00105 0.00315
I9 0.00662 0.00146 0.00295
I10 0.00017 0.00166 0.00066
I11 0.00043 0.00093 -0.00012
I12 -0.00192 -0.00192 -0.00071
Au1 -0.00125 0.00011 -0.00240
Au2 0.00019 0.00141 -0.00089

I5 moved by -0.01500 0.00002 0.00000
Li1 -0.00511 0.00223 -0.00700
Li2 -0.00046 0.00089 -0.00014
Ag1 0.00118 0.00047 0.00336
Ag2 0.00171 0.00037 0.00018
In1 -0.02367 -0.03544 -0.01191
In2 0.00027 0.00016 0.00039
I1 -0.00453 -0.00190 0.00199
I2 -0.00051 -0.00104 0.00035
I3 0.00050 -0.00183 0.00037
I4 -0.00168 0.00147 -0.00037
I5 0.04396 0.03718 0.02012
I6 -0.00128 0.00093 -0.00223
I7 0.00069 0.00015 -0.00096
I8 -0.00247 -0.00154 0.00139
I9 -0.00630 -0.00337 -0.00261
I10 0.00055 0.00163 0.00011
I11 0.00044 0.00082 -0.00052
I12 -0.00215 -0.00196 -0.00087
Au1 -0.00130 0.00009 -0.00212
Au2 0.00015 0.00071 0.00044

I5 moved by 0.00559 0.01392 -0.00001
Li1 -0.00332 0.00365 -0.00436
Li2 -0.00069 -0.00034 -0.00039
Ag1 0.00131 0.00033 0.00275
Ag2 0.00181 0.00034 -0.00063
In1 0.03926 0.06714 0.02024
In2 -0.00048 -0.00042 -0.00075
I1 0.00483 0.00626 -0.00180
I2 0.00016 -0.00045 0.00090
I3 0.00078 -0.00174 0.00078
I4 0.00172 0.00755 0.00050
I5 -0.04857 -0.08623 -0.01817
I6 -0.00137 0.00092 -0.00179
I7 0.00052 0.00014 -0.00038
I8 0.00237 -0.00069 0.00469
I9 0.00325 0.00108 0.00263
I10 0.00022 0.00138 0.00011
I11 0.00085 0.00113 -0.00035
I12 -0.00200 -0.00176 -0.00059
Au1 -0.00124 0.00005 -0.00251
Au2 0.00058 0.00166 -0.00089

I5 moved by -0.00559 -0.01392 0.00001
Li1 0.00232 -0.00445 0.00309
Li2 -0.00098 0.00046 0.00055
Ag1 0.00117 0.00048 0.00332
Ag2 0.00155 0.00015 0.00029
In1 -0.04412 -0.07106 -0.01922
In2 0.00064 0.00022 0.00042
I1 -0.00402 -0.00383 0.00191
I2 -0.00053 -0.00100 0.00021
I3 0.00055 -0.00189 0.00056
I4 -0.00079 -0.00560 -0.00291
I5 0.05255 0.08928 0.01949
I6 -0.00119 0.00093 -0.00223
I7 0.00064 0.00016 -0.00095
I8 -0.00176 -0.00193 -0.00018
I9 -0.00295 -0.00292 -0.00217
I10 0.00051 0.00191 0.00066
I11 0.00003 0.00062 -0.00030
I12 -0.00207 -0.00212 -0.00099
Au1 -0.00132 0.00015 -0.00202
Au2 -0.00024 0.00046 0.00044

I5 moved by 0.00251 0.00104 0.01475
Li1 0.00779 -0.00561 0.01054
Li2 -0.00126 -0.00118 -0.00006
Ag1 0.00131 0.00024 0.00217
Ag2 0.00145 -0.00006 -0.00089
In1 0.01435 0.02322 0.01422
In2 0.00021 -0.00055 -0.00209
I1 0.00097 0.00082 -0.00062
I2 0.00027 -0.00025 0.00109
I3 0.00110 -0.00189 0.00172
I4 0.00135 0.00363 -0.00170
I5 -0.02918 -0.02378 -0.03419
I6 -0.00150 0.00094 -0.00145
I7 0.00023 0.00035 -0.00001
I8 0.00036 0.00003 0.00442
I9 0.00504 0.00332 0.00519
I10 0.00072 0.00073 0.00254
I11 -0.00029 0.00048 0.00174
I12 -0.00185 -0.00182 -0.00041
Au1 -0.00108 0.00009 -0.00278
Au2 0.00000 0.00129 0.00055

I5 moved by -0.00251 -0.00104 -0.01475
Li1 -0.00826 0.00447 -0.01124
Li2 -0.00040 0.00131 0.00020
Ag1 0.00117 0.00056 0.00389
Ag2 0.00191 0.00054 0.00056
In1 -0.01674 -0.02364 -0.01148
In2 -0.00005 0.00036 0.00174
I1 -0.00001 0.00167 0.00062
I2 -0.00064 -0.00120 0.00003
I3 0.00024 -0.00174 -0.00038
I4 -0.00050 -0.00164 -0.00062
I5 0.03017 0.02359 0.03327
I6 -0.00106 0.00091 -0.00256
I7 0.00093 -0.00004 -0.00131
I8 0.00020 -0.00262 0.00009
I9 -0.00478 -0.00522 -0.00479
I10 0.00002 0.00252 -0.00171
I11 0.00117 0.00129 -0.00245
I12 -0.00222 -0.00205 -0.00117
Au1 -0.00147 0.00010 -0.00175
Au2 0.00032 0.00083 -0.00097

I6 moved by 0.01500 -0.00002 0.00000
Li1 -0.00041 -0.00036 -0.00061
Li2 -0.00084 0.00014 0.00016
Ag1 0.01126 -0.01168 -0.00052
Ag2 0.00796 -0.00295 0.00745
In1 -0.00101 0.00014 0.00150
In2 -0.00025 0.00054 -0.00067
I1 0.00059 0.00123 -0.00010
I2 -0.00029 -0.00068 0.00046
I3 0.00282 -0.00176 0.00104
I4 0.00048 0.00096 -0.00125
I5 0.00057 -0.00057 -0.00033
I6 -0.08658 -0.03195 0.02139
I7 0.00570 -0.00116 -0.00090
I8 0.00046 -0.00123 0.00174
I9 0.00013 -0.00094 0.00015
I10 0.00490 0.00436 0.00330
I11 0.00091 0.00069 -0.00061
I12 0.00315 -0.00159 -0.00220
Au1 0.05098 0.04604 -0.02707
Au2 -0.00052 0.00075 -0.00294

I6 moved by -0.01500 0.00002 0.00000
Li1 -0.00059 -0.00050 -0.00064
Li2 -0.00082 -0.00002 -0.00002
Ag1 -0.00907 0.01320 0.00677
Ag2 -0.00474 0.00360 -0.00822
In1 -0.00109 -0.00007 0.00104
In2 0.00042 -0.00076 0.00034
I1 0.00036 0.00121 0.00013
I2 -0.00009 -0.00076 0.00064
I3 -0.00151 -0.00197 0.00035
I4 0.00037 0.00104 -0.00108
I5 0.00058 -0.00038 0.00010
I6 0.08263 0.03029 -0.02361
I7 -0.00457 0.00152 -0.00030
I8 0.00010 -0.00139 0.00274
I9 0.00023 -0.00091 0.00035
I10 -0.00420 -0.00114 -0.00259
I11 -0.00004 0.00106 -0.00003
I12 -0.00719 -0.00200 0.00052
Au1 -0.05165 -0.04338 0.02103
Au2 0.00084 0.00135 0.00248

I6 moved by 0.00559 0.01392 -0.00001
Li1 -0.00040 -0.00033 -0.00066
Li2 -0.00070 0.00005 0.00018
Ag1 -0.00758 0.01140 0.00690
Ag2 -0.00021 -0.00040 -0.00449
In1 -0.00108 0.00007 0.00138
In2 -0.00080 0.00017 -0.00087
I1 0.00056 0.00124 0.00001
I2 -0.00019 -0.00020 -0.00051
I3 0.00274 0.00394 0.00201
I4 0.00046 0.00102 -0.00128
I5 0.00057 -0.00051 -0.00017
I6 -0.06374 -0.09394 0.03532
I7 0.00142 0.00093 0.00127
I8 0.00010 -0.00104 0.00118
I9 0.00015 -0.00092 0.00019
I10 0.00315 0.00421 0.00282
I11 0.00046 0.00085 -0.00021
I12 0.00305 0.00868 -0.00432
Au1 0.06120 0.06449 -0.03613
Au2 0.00083 0.00028 -0.00261

I6 moved by -0.00559 -0.01392 0.00001
Li1 -0.00060 -0.00053 -0.00058
Li2 -0.00096 0.00008 -0.00004
Ag1 0.00975 -0.01038 -0.00072
Ag2 0.00363 0.00082 0.00424
In1 -0.00102 0.00000 0.00115
In2 0.00096 -0.00033 0.00052
I1 0.00038 0.00120 0.00002
I2 -0.00018 -0.00126 0.00165
I3 -0.00146 -0.00755 -0.00058
I4 0.00039 0.00098 -0.00105
I5 0.00059 -0.00043 -0.00005
I6 0.05735 0.09245 -0.03694
I7 -0.00020 -0.00064 -0.00261
I8 0.00047 -0.00158 0.00329
I9 0.00021 -0.00092 0.00031
I10 -0.00245 -0.00091 -0.00206
I11 0.00041 0.00090 -0.00043
I12 -0.00689 -0.01246 0.00254
Au1 -0.05989 -0.06123 0.02918
Au2 -0.00050 0.00181 0.00216

I6 moved by 0.00251 0.00104 0.01475
Li1 -0.00049 -0.00061 -0.00111
Li2 -0.00079 -0.00014 -0.00049
Ag1 0.00143 0.00048 0.00067
Ag2 0.00938 -0.00493 0.01066
In1 -0.00123 -0.00006 -0.00019
In2 0.00030 -0.00151 -0.00113
I1 0.00040 0.00125 0.00060
I2 0.00002 -0.00147 0.00328
I3 0.00131 -0.00045 0.00174
I4 0.00022 0.00107 -0.00066
I5 0.00079 -0.00034 0.00036
I6 0.00487 0.01893 -0.03976
I7 0.00003 0.00226 0.00346
I8 0.00079 -0.00227 0.00513
I9 0.00052 -0.00092 0.00075
I10 0.00430 0.00633 0.00511
I11 -0.00001 0.00107 0.00031
I12 -0.00229 -0.00320 -0.00066
Au1 -0.01709 -0.01718 0.00945
Au2 -0.00246 0.00171 0.00246

I6 moved by -0.00251 -0.00104 -0.01475
Li1 -0.00050 -0.00025 -0.00014
Li2 -0.00087 0.00026 0.00064
Ag1 0.00111 0.00025 0.00534
Ag2 -0.00663 0.00585 -0.01162
In1 -0.00087 0.00013 0.00273
In2 -0.00015 0.00130 0.00078
I1 0.00054 0.00119 -0.00057
I2 -0.00039 -0.00002 -0.00207
I3 0.00002 -0.00321 -0.00039
I4 0.00063 0.00094 -0.00167
I5 0.00036 -0.00060 -0.00059
I6 -0.00678 -0.01718 0.03612
I7 0.00119 -0.00191 -0.00473
I8 -0.00022 -0.00032 -0.00073
I9 -0.00016 -0.00093 -0.00026
I10 -0.00367 -0.00315 -0.00440
I11 0.00088 0.00068 -0.00095
I12 -0.00178 -0.00069 -0.00089
Au1 0.01443 0.01726 -0.01364
Au2 0.00285 0.00040 -0.00296

I7 moved by 0.01500 -0.00002 0.00000
Li1 -0.00045 -0.00032 -0.00021
Li2 -0.00122 0.00091 -0.00009
Ag1 0.00527 0.00450 -0.00992
Ag2 0.00177 0.00035 0.00022
In1 -0.00119 0.00026 0.00212
In2 0.02356 -0.03451 -0.01105
I1 0.00068 0.00121 -0.00041
I2 0.00222 0.00030 0.00104
I3 0.00740 -0.00250 0.00274
I4 0.00078 0.00070 -0.00141
I5 0.00047 -0.00049 -0.00045
I6 0.00387 -0.00031 -0.00344
I7 -0.04855 0.03347 0.02357
I8 0.00024 -0.00132 0.00192
I9 0.00005 -0.00091 -0.00009
I10 0.00052 0.00157 0.00025
I11 0.00749 -0.00130 -0.00232
I12 -0.00146 -0.00207 -0.00076
Au1 -0.00164 -0.00062 -0.00169
Au2 0.00018 0.00108 -0.00002

I7 moved by -0.01500 0.00002 0.00000
Li1 -0.00054 -0.00053 -0.00103
Li2 -0.00044 -0.00080 0.00025
Ag1 -0.00270 -0.00353 0.01545
Ag2 0.00160 0.00013 -0.00055
In1 -0.00091 -0.00019 0.00043
In2 -0.02378 0.03563 0.01107
I1 0.00026 0.00124 0.00044
I2 -0.00260 -0.00184 0.00009
I3 -0.00607 -0.00102 -0.00145
I4 0.00007 0.00131 -0.00092
I5 0.00068 -0.00045 0.00022
I6 -0.00640 0.00208 -0.00066
I7 0.04999 -0.03465 -0.02480
I8 0.00032 -0.00130 0.00256
I9 0.00031 -0.00094 0.00058
I10 0.00020 0.00172 0.00054
I11 -0.00664 0.00312 0.00186
I12 -0.00260 -0.00181 -0.00080
Au1 -0.00090 0.00082 -0.00283
Au2 0.00015 0.00103 -0.00044

I7 moved by 0.00559 0.01392 -0.00001
Li1 -0.00052 -0.00044 -0.00070
Li2 -0.00123 0.00029 -0.00060
Ag1 0.00897 0.00512 -0.01134
Ag2 0.00157 0.00044 -0.00039
In1 -0.00060 -0.00008 0.00105
In2 -0.02530 0.04016 0.00680
I1 0.00048 0.00131 -0.00012
I2 0.00085 0.00707 0.00275
I3 0.00219 0.00279 0.00006
I4 0.00031 0.00106 -0.00096
I5 0.00054 -0.00049 -0.00005
I6 -0.00064 0.00178 -0.00044
I7 0.01422 -0.05920 0.00527
I8 0.00029 -0.00130 0.00227
I9 -0.00029 -0.00067 -0.00010
I10 0.00045 0.00178 0.00054
I11 0.00242 0.00127 0.00078
I12 -0.00193 -0.00186 -0.00189
Au1 -0.00195 -0.00003 -0.00262
Au2 0.00017 0.00102 -0.00033

I7 moved by -0.00559 -0.01392 0.00001
Li1 -0.00047 -0.00041 -0.00055
Li2 -0.00043 -0.00015 0.00074
Ag1 -0.00634 -0.00439 0.01700
Ag2 0.00180 0.00004 0.00005
In1 -0.00151 0.00016 0.00148
In2 0.02437 -0.03951 -0.00679
I1 0.00046 0.00113 0.00015
I2 -0.00126 -0.00848 -0.00159
I3 -0.00082 -0.00641 0.00124
I4 0.00055 0.00094 -0.00137
I5 0.00061 -0.00045 -0.00017
I6 -0.00199 0.00010 -0.00357
I7 -0.01210 0.05869 -0.00656
I8 0.00027 -0.00132 0.00221
I9 0.00067 -0.00118 0.00061
I10 0.00027 0.00151 0.00025
I11 -0.00150 0.00046 -0.00141
I12 -0.00215 -0.00202 0.00030
Au1 -0.00060 0.00023 -0.00189
Au2 0.00017 0.00109 -0.00014

I7 moved by 0.00251 0.00104 0.01475
Li1 -0.00055 -0.00063 -0.00142
Li2 -0.00055 -0.00090 -0.00018
Ag1 -0.00969 -0.00681 0.02168
Ag2 0.00170 0.00018 -0.00032
In1 -0.00120 -0.00029 -0.00051
In2 -0.00503 0.00718 0.00631
I1 0.00004 0.00112 0.00109
I2 -0.00076 0.00173 0.00008
I3 0.00043 -0.00476 0.00120
I4 0.00012 0.00134 -0.00070
I5 0.00085 -0.00029 0.00043
I6 -0.00084 0.00297 0.00188
I7 0.01802 -0.00289 -0.04131
I8 0.00051 -0.00129 0.00285
I9 0.00101 -0.00156 0.00275
I10 0.00025 0.00188 0.00083
I11 -0.00158 0.00458 0.00399
I12 -0.00275 -0.00319 0.00167
Au1 0.00001 0.00055 0.00037
Au2 -0.00001 0.00107 -0.00068

I7 moved by -0.00251 -0.00104 -0.01475
Li1 -0.00045 -0.00022 0.00018
Li2 -0.00111 0.00102 0.00033
Ag1 0.01298 0.00804 -0.01651
Ag2 0.00166 0.00030 -0.00004
In1 -0.00091 0.00036 0.00306
In2 0.00533 -0.00761 -0.00679
I1 0.00090 0.00132 -0.00105
I2 0.00040 -0.00316 0.00102
I3 0.00090 0.00112 0.00013
I4 0.00074 0.00066 -0.00164
I5 0.00031 -0.00065 -0.00066
I6 -0.00179 -0.00118 -0.00596
I7 -0.01775 0.00302 0.04115
I8 0.00004 -0.00133 0.00163
I9 -0.00064 -0.00032 -0.00217
I10 0.00047 0.00141 -0.00004
I11 0.00247 -0.00279 -0.00456
I12 -0.00132 -0.00063 -0.00333
Au1 -0.00260 -0.00036 -0.00498
Au2 0.00035 0.00104 0.00023

I8 moved by 0.01500 -0.00002 0.00000
Li1 0.00285 0.00529 0.00122
Li2 -0.00082 0.00001 -0.00001
Ag1 0.00128 0.00037 0.00319
Ag2 0.00674 0.00323 -0.00743
In1 -0.00141 -0.00029 0.00159
In2 0.00015 -0.00019 -0.00035
I1 0.00323 -0.00009 -0.00017
I2 -0.00014 -0.00069 0.00063
I3 0.00072 -0.00181 0.00076
I4 0.00038 0.00106 -0.00117
I5 0.00334 0.00062 -0.00061
I6 -0.00111 0.00065 -0.00150
I7 0.00054 0.00018 -0.00042
I8 -0.08656 0.04282 -0.02204
I9 0.00050 -0.00081 0.00044
I10 0.00721 0.00006 0.00306
I11 0.00040 0.00089 -0.00025
I12 0.00341 -0.00522 -0.00326
Au1 -0.00162 0.00056 0.00081
Au2 0.06092 -0.04665 0.02551

I8 moved by -0.01500 0.00002 0.00000
Li1 -0.00384 -0.00629 -0.00252
Li2 -0.00083 0.00011 0.00017
Ag1 0.00120 0.00045 0.00288
Ag2 -0.00347 -0.00290 0.00750
In1 -0.00069 0.00038 0.00096
In2 0.00001 -0.00001 0.00003
I1 -0.00233 0.00264 0.00013
I2 -0.00023 -0.00076 0.00048
I3 0.00061 -0.00182 0.00058
I4 0.00048 0.00093 -0.00115
I5 -0.00219 -0.00161 0.00032
I6 -0.00146 0.00119 -0.00251
I7 0.00062 0.00012 -0.00091
I8 0.08477 -0.04228 0.02438
I9 -0.00015 -0.00104 0.00005
I10 -0.00641 0.00294 -0.00220
I11 0.00048 0.00086 -0.00040
I12 -0.00750 0.00142 0.00176
Au1 -0.00095 -0.00035 -0.00532
Au2 -0.05814 0.04602 -0.02424

I8 moved by 0.00559 0.01392 -0.00001
Li1 0.00722 0.01544 0.00362
Li2 -0.00092 0.00002 0.00009
Ag1 0.00118 0.00046 0.00306
Ag2 0.00736 0.00187 -0.00849
In1 -0.00061 -0.00011 0.00086
In2 0.00014 -0.00013 -0.00024
I1 0.00045 0.00330 -0.00032
I2 -0.00018 -0.00068 0.00052
I3 0.00064 -0.00181 0.00075
I4 0.00044 0.00138 -0.00189
I5 0.00183 0.00048 0.00089
I6 -0.00114 0.00106 -0.00278
I7 0.00056 0.00018 -0.00056
I8 0.00797 -0.05746 0.02051
I9 0.00032 -0.00088 0.00041
I10 -0.00113 0.01022 -0.00088
I11 0.00042 0.00088 -0.00030
I12 -0.00157 -0.00118 -0.00013
Au1 -0.00206 -0.00033 -0.00236
Au2 -0.02093 0.02730 -0.01277

I8 moved by -0.00559 -0.01392 0.00001
Li1 -0.00873 -0.01734 -0.00523
Li2 -0.00074 0.00010 0.00007
Ag1 0.00130 0.00036 0.00302
Ag2 -0.00415 -0.00135 0.00842
In1 -0.00151 0.00015 0.00172
In2 0.00002 -0.00006 -0.00008
I1 0.00051 -0.00081 0.00029
I2 -0.00020 -0.00077 0.00059
I3 0.00070 -0.00182 0.00059
I4 0.00042 0.00063 -0.00047
I5 -0.00068 -0.00140 -0.00111
I6 -0.00142 0.00079 -0.00124
I7 0.00060 0.00013 -0.00078
I8 -0.00702 0.05551 -0.01606
I9 0.00004 -0.00096 0.00008
I10 0.00182 -0.00689 0.00172
I11 0.00046 0.00086 -0.00035
I12 -0.00247 -0.00273 -0.00145
Au1 -0.00052 0.00053 -0.00219
Au2 0.02154 -0.02492 0.01244

I8 moved by 0.00251 0.00104 0.01475
Li1 0.00164 0.00376 0.00242
Li2 -0.00083 -0.00016 -0.00065
Ag1 0.00134 -0.00002 0.00239
Ag2 -0.00544 -0.00359 0.01172
In1 -0.00157 -0.00159 0.00024
In2 0.00032 -0.00029 -0.00183
I1 0.00125 0.00079 0.00083
I2 0.00008 -0.00063 0.00117
I3 0.00078 -0.00180 0.00130
I4 0.00020 0.00047 0.00112
I5 0.00191 0.00196 0.00174
I6 -0.00174 -0.00004 0.00112
I7 0.00025 0.00032 0.00003
I8 -0.03407 0.02948 -0.04464
I9 0.00081 -0.00071 0.00099
I10 0.00178 -0.00137 -0.00077
I11 0.00004 0.00090 0.00033
I12 -0.00466 0.00260 0.00246
Au1 0.00164 0.00081 0.00146
Au2 0.03626 -0.03088 0.01856

I8 moved by -0.00251 -0.00104 -0.01475
Li1 -0.00267 -0.00470 -0.00365
Li2 -0.00084 0.00029 0.00081
Ag1 0.00114 0.00083 0.00370
Ag2 0.00835 0.00382 -0.01159
In1 -0.00053 0.00168 0.00232
In2 -0.00015 0.00010 0.00151
I1 -0.00035 0.00169 -0.00081
I2 -0.00045 -0.00083 -0.00006
I3 0.00055 -0.00183 0.00004
I4 0.00066 0.00157 -0.00355
I5 -0.00079 -0.00296 -0.00200
I6 -0.00082 0.00185 -0.00506
I7 0.00091 -0.00001 -0.00136
I8 0.03430 -0.03099 0.04870
I9 -0.00046 -0.00113 -0.00050
I10 -0.00102 0.00463 0.00151
I11 0.00084 0.00085 -0.00098
I12 0.00058 -0.00642 -0.00403
Au1 -0.00414 -0.00062 -0.00592
Au2 -0.03511 0.03219 -0.01905

I9 moved by 0.01500 -0.00002 0.00000
Li1 -0.00082 0.00004 -0.00151
Li2 0.00300 0.00649 0.00301
Ag1 0.00144 0.00038 0.00235
Ag2 0.00170 0.00022 -0.00068
In1 0.02527 -0.01427 0.03777
In2 -0.00068 -0.00041 -0.00026
I1 0.00075 0.00129 -0.00039
I2 0.00267 -0.00004 -0.00021
I3 0.00110 -0.00176 0.00113
I4 0.00578 -0.00109 -0.00095
I5 0.00705 0.00031 0.00380
I6 -0.00133 0.00092 -0.00165
I7 0.00045 -0.00031 0.00023
I8 0.00060 -0.00129 0.00283
I9 -0.04652 0.00703 -0.04195
I10 0.00027 0.00165 0.00071
I11 0.00228 0.00151 -0.00092
I12 -0.00195 -0.00198 -0.00037
Au1 -0.00117 0.00015 -0.00249
Au2 0.00009 0.00117 -0.00045

I9 moved by -0.01500 0.00002 0.00000
Li1 -0.00018 -0.00088 0.00027
Li2 -0.00476 -0.00663 -0.00296
Ag1 0.00104 0.00043 0.00373
Ag2 0.00166 0.00026 0.00034
In1 -0.02690 0.01379 -0.03386
In2 0.00085 0.00022 -0.00009
I1 0.00020 0.00116 0.00038
I2 -0.00303 -0.00145 0.00125
I3 0.00024 -0.00187 0.00022
I4 -0.00491 0.00299 -0.00135
I5 -0.00587 -0.00118 -0.00388
I6 -0.00123 0.00093 -0.00236
I7 0.00071 0.00062 -0.00156
I8 -0.00004 -0.00133 0.00165
I9 0.04644 -0.00808 0.04115
I10 0.00045 0.00164 0.00007
I11 -0.00141 0.00031 0.00025
I12 -0.00213 -0.00190 -0.00121
Au1 -0.00138 0.00004 -0.00204
Au2 0.00025 0.00094 -0.00001

I9 moved by 0.00559 0.01392 -0.00001
Li1 -0.00098 0.00035 -0.00149
Li2 0.00828 0.01660 0.00308
Ag1 0.00127 0.00038 0.00287
Ag2 0.00170 0.00024 -0.00035
In1 -0.00611 0.00833 -0.00669
In2 0.00034 0.00040 -0.00070
I1 0.00043 0.00090 -0.00211
I2 0.00030 -0.00047 0.00102
I3 0.00073 -0.00186 0.00079
I4 0.00019 0.00370 -0.00236
I5 0.00524 0.00091 0.00489
I6 -0.00131 0.00093 -0.00187
I7 0.00055 0.00023 -0.00095
I8 0.00051 -0.00131 0.00263
I9 -0.00976 -0.03399 0.00475
I10 0.00035 0.00156 0.00054
I11 0.00133 0.00369 -0.00057
I12 -0.00202 -0.00185 -0.00077
Au1 -0.00125 0.00009 -0.00235
Au2 0.00021 0.00118 -0.00038

I9 moved by -0.00559 -0.01392 0.00001
Li1 -0.00002 -0.00120 0.00025
Li2 -0.01060 -0.01745 -0.00327
Ag1 0.00121 0.00043 0.00321
Ag2 0.00166 0.00024 0.00002
In1 0.00388 -0.00805 0.00898
In2 -0.00019 -0.00062 0.00039
I1 0.00051 0.00156 0.00212
I2 -0.00066 -0.00095 0.00012
I3 0.00061 -0.00176 0.00055
I4 0.00059 -0.00167 0.00004
I5 -0.00405 -0.00186 -0.00510
I6 -0.00125 0.00092 -0.00214
I7 0.00062 0.00008 -0.00040
I8 0.00005 -0.00131 0.00184
I9 0.01090 0.03284 -0.00366
I10 0.00038 0.00172 0.00024
I11 -0.00040 -0.00193 -0.00015
I12 -0.00205 -0.00203 -0.00081
Au1 -0.00131 0.00011 -0.00217
Au2 0.00012 0.00093 -0.00008

I9 moved by 0.00251 0.00104 0.01475
Li1 -0.00032 -0.00046 -0.00181
Li2 0.00113 0.00302 0.00323
Ag1 0.00127 0.00027 0.00185
Ag2 0.00163 0.00023 -0.00111
In1 0.03796 -0.02261 0.05874
In2 -0.00043 -0.00202 -0.00254
I1 0.00116 -0.00091 0.00482
I2 0.00043 0.00191 0.00292
I3 0.00138 -0.00161 0.00185
I4 0.00279 -0.00009 -0.00143
I5 0.00461 0.00122 0.00527
I6 -0.00138 0.00090 -0.00142
I7 0.00023 -0.00013 0.00192
I8 0.00054 -0.00121 0.00306
I9 -0.04909 0.01921 -0.07388
I10 0.00020 0.00174 0.00088
I11 0.00075 0.00135 0.00087
I12 -0.00182 -0.00216 0.00012
Au1 -0.00104 0.00023 -0.00268
Au2 0.00001 0.00113 -0.00065

I9 moved by -0.00251 -0.00104 -0.01475
Li1 -0.00068 -0.00039 0.00058
Li2 -0.00285 -0.00299 -0.00310
Ag1 0.00120 0.00054 0.00422
Ag2 0.00174 0.00025 0.00078
In1 -0.03780 0.02126 -0.05374
In2 0.00060 0.00184 0.00220
I1 -0.00022 0.00329 -0.00466
I2 -0.00082 -0.00341 -0.00184
I3 -0.00005 -0.00202 -0.00051
I4 -0.00190 0.00210 -0.00091
I5 -0.00335 -0.00209 -0.00540
I6 -0.00118 0.00095 -0.00259
I7 0.00093 0.00047 -0.00334
I8 0.00003 -0.00141 0.00142
I9 0.04715 -0.01957 0.07183
I10 0.00052 0.00155 -0.00010
I11 0.00010 0.00041 -0.00150
I12 -0.00225 -0.00172 -0.00170
Au1 -0.00151 -0.00003 -0.00184
Au2 0.00033 0.00097 0.00019

I10 moved by 0.01500 -0.00002 0.00000
Li1 0.00306 0.00202 -0.00644
Li2 -0.00084 0.00007 0.00024
Ag1 0.00140 0.00027 0.00301
Ag2 0.00081 0.00812 0.00160
In1 -0.00104 -0.00031 0.00167
In2 0.00018 -0.00007 0.00027
I1 0.00358 0.00157 -0.00104
I2 -0.00025 -0.00078 0.00046
I3 0.00062 -0.00181 0.00039
I4 0.00075 0.00087 -0.00143
I5 0.00038 -0.00055 0.00029
I6 0.00326 0.00212 0.00122
I7 0.00074 0.00019 -0.00081
I8 0.00703 -0.00554 0.00275
I9 0.00009 -0.00090 0.00010
I10 -0.07787 0.04575 -0.01369
I11 0.00054 0.00088 -0.00052
I12 0.00768 -0.00285 -0.00062
Au1 -0.00167 -0.00276 -0.00369
Au2 0.05158 -0.04629 0.01623

I10 moved by -0.01500 0.00002 0.00000
Li1 -0.00403 -0.00280 0.00503
Li2 -0.00081 0.00005 -0.00009
Ag1 0.00109 0.00053 0.00306
Ag2 0.00243 -0.00754 -0.00193
In1 -0.00106 0.00037 0.00087
In2 -0.00001 -0.00013 -0.00061
I1 -0.00263 0.00085 0.00098
I2 -0.00012 -0.00067 0.00065
I3 0.00072 -0.00181 0.00095
I4 0.00011 0.00113 -0.00091
I5 0.00077 -0.00039 -0.00051
I6 -0.00583 -0.00026 -0.00516
I7 0.00042 0.00012 -0.00052
I8 -0.00658 0.00312 0.00160
I9 0.00027 -0.00094 0.00039
I10 0.08042 -0.04540 0.01542
I11 0.00034 0.00086 -0.00012
I12 -0.01171 -0.00131 -0.00080
Au1 -0.00087 0.00296 -0.00084
Au2 -0.05292 0.05127 -0.01748

I10 moved by 0.00559 0.01392 -0.00001
Li1 0.00469 0.00430 -0.00931
Li2 -0.00086 0.00008 0.00004
Ag1 0.00138 0.00005 0.00331
Ag2 0.01089 0.02817 0.00950
In1 -0.00068 0.00066 0.00063
In2 0.00047 -0.00026 -0.00002
I1 0.00077 0.00120 0.00104
I2 -0.00024 -0.00078 0.00055
I3 0.00028 -0.00158 0.00045
I4 0.00031 0.00107 -0.00104
I5 0.00052 -0.00077 -0.00079
I6 0.00300 0.00290 0.00316
I7 0.00057 0.00033 -0.00050
I8 0.00152 0.00615 -0.00087
I9 0.00015 -0.00100 0.00029
I10 0.01321 -0.08632 0.01341
I11 0.00044 0.00093 -0.00041
I12 0.00141 0.00495 -0.00317
Au1 -0.00268 -0.00026 -0.00004
Au2 -0.03515 0.04019 -0.01623

I10 moved by -0.00559 -0.01392 0.00001
Li1 -0.00558 -0.00514 0.00780
Li2 -0.00080 0.00004 0.00011
Ag1 0.00111 0.00077 0.00276
Ag2 -0.00693 -0.02587 -0.00915
In1 -0.00143 -0.00059 0.00191
In2 -0.00031 0.00007 -0.00033
I1 0.00014 0.00125 -0.00101
I2 -0.00013 -0.00067 0.00057
I3 0.00106 -0.00205 0.00091
I4 0.00054 0.00093 -0.00129
I5 0.00063 -0.00017 0.00057
I6 -0.00550 -0.00107 -0.00707
I7 0.00059 -0.00002 -0.00083
I8 -0.00090 -0.00881 0.00518
I9 0.00021 -0.00085 0.00021
I10 -0.01217 0.08758 -0.01283
I11 0.00044 0.00082 -0.00023
I12 -0.00557 -0.00893 0.00169
Au1 0.00009 0.00048 -0.00447
Au2 0.03450 -0.03777 0.01550

I10 moved by 0.00251 0.00104 0.01475
Li1 -0.00571 -0.00401 0.00949
Li2 -0.00085 -0.00005 -0.00051
Ag1 0.00165 0.00015 0.00296
Ag2 0.00348 0.00998 0.00191
In1 -0.00162 -0.00021 -0.00033
In2 0.00010 -0.00031 -0.00134
I1 0.00011 0.00182 0.00290
I2 -0.00001 -0.00064 0.00088
I3 0.00102 -0.00199 0.00211
I4 0.00016 0.00125 -0.00079
I5 0.00081 -0.00090 0.00198
I6 0.00261 0.00268 0.00303
I7 0.00046 0.00038 -0.00023
I8 0.00388 -0.00379 0.00070
I9 0.00048 -0.00089 0.00067
I10 -0.02425 0.02084 -0.03233
I11 0.00007 0.00082 0.00036
I12 0.00011 -0.00408 -0.00014
Au1 -0.00194 0.00038 -0.00153
Au2 0.01942 -0.02143 0.01023

I10 moved by -0.00251 -0.00104 -0.01475
Li1 0.00502 0.00340 -0.01111
Li2 -0.00081 0.00017 0.00066
Ag1 0.00083 0.00066 0.00311
Ag2 -0.00010 -0.00926 -0.00233
In1 -0.00048 0.00029 0.00287
In2 0.00006 0.00012 0.00100
I1 0.00082 0.00060 -0.00290
I2 -0.00036 -0.00080 0.00024
I3 0.00033 -0.00166 -0.00070
I4 0.00069 0.00076 -0.00154
I5 0.00034 -0.00003 -0.00225
I6 -0.00509 -0.00080 -0.00696
I7 0.00070 -0.00008 -0.00110
I8 -0.00337 0.00114 0.00380
I9 -0.00012 -0.00096 -0.00017
I10 0.02453 -0.01817 0.03309
I11 0.00080 0.00092 -0.00099
I12 -0.00412 0.00018 -0.00144
Au1 -0.00062 -0.00019 -0.00300
Au2 -0.01906 0.02372 -0.01027

I11 moved by 0.01500 -0.00002 0.00000
Li1 -0.00036 -0.00032 0.00004
Li2 0.00321 -0.00653 -0.00275
Ag1 0.00091 0.00012 0.00364
Ag2 0.00169 0.00028 0.00036
In1 -0.00182 0.00036 0.00155
In2 0.02544 0.01376 -0.03718
I1 0.00095 0.00117 -0.00050
I2 0.00490 0.00138 0.00030
I3 0.00113 -0.00187 0.00130
I4 0.00345 0.00053 -0.00009
I5 0.00057 -0.00003 -0.00089
I6 -0.00081 0.00076 -0.00253
I7 0.00766 -0.00062 -0.00396
I8 0.00024 -0.00132 0.00184
I9 0.00202 -0.00078 0.00026
I10 0.00046 0.00160 0.00001
I11 -0.04646 -0.00759 0.04165
I12 -0.00207 -0.00192 -0.00104
Au1 -0.00137 -0.00003 -0.00203
Au2 0.00025 0.00102 0.00000

I11 moved by -0.01500 0.00002 0.00000
Li1 -0.00064 -0.00054 -0.00128
Li2 -0.00498 0.00693 0.00299
Ag1 0.00156 0.00067 0.00244
Ag2 0.00167 0.00020 -0.00069
In1 -0.00027 -0.00029 0.00100
In2 -0.02486 -0.01344 0.03552
I1 -0.00002 0.00128 0.00052
I2 -0.00526 -0.00273 0.00078
I3 0.00021 -0.00177 0.00007
I4 -0.00258 0.00153 -0.00217
I5 0.00058 -0.00092 0.00066
I6 -0.00175 0.00109 -0.00148
I7 -0.00647 0.00084 0.00247
I8 0.00033 -0.00130 0.00264
I9 -0.00167 -0.00115 0.00026
I10 0.00026 0.00168 0.00078
I11 0.04699 0.00857 -0.04101
I12 -0.00200 -0.00196 -0.00054
Au1 -0.00118 0.00022 -0.00249
Au2 0.00008 0.00109 -0.00046

I11 moved by 0.00559 0.01392 -0.00001
Li1 -0.00043 -0.00036 -0.00038
Li2 -0.00757 0.01196 0.00080
Ag1 0.00157 0.00076 0.00270
Ag2 0.00167 0.00025 0.00000
In1 -0.00194 0.00079 0.00069
In2 0.02395 0.01768 -0.03542
I1 0.00073 0.00111 -0.00017
I2 0.00399 0.00347 -0.00083
I3 0.00102 -0.00213 -0.00094
I4 0.00234 0.00074 0.00009
I5 0.00062 -0.00008 -0.00080
I6 -0.00128 0.00091 -0.00199
I7 0.00113 0.00112 0.00187
I8 0.00028 -0.00131 0.00211
I9 0.00140 0.00173 0.00044
I10 0.00041 0.00168 0.00020
I11 -0.02466 -0.03750 0.03494
I12 -0.00211 -0.00198 -0.00093
Au1 -0.00135 0.00015 -0.00223
Au2 0.00021 0.00102 -0.00016

I11 moved by -0.00559 -0.01392 0.00001
Li1 -0.00057 -0.00049 -0.00087
Li2 0.00563 -0.01163 -0.00057
Ag1 0.00091 0.00004 0.00337
Ag2 0.00169 0.00023 -0.00034
In1 -0.00015 -0.00068 0.00186
In2 -0.02325 -0.01796 0.03406
I1 0.00021 0.00133 0.00019
I2 -0.00429 -0.00489 0.00190
I3 0.00031 -0.00150 0.00228
I4 -0.00144 0.00125 -0.00241
I5 0.00053 -0.00088 0.00059
I6 -0.00129 0.00094 -0.00202
I7 -0.00003 -0.00080 -0.00322
I8 0.00028 -0.00131 0.00237
I9 -0.00110 -0.00358 0.00011
I10 0.00031 0.00161 0.00059
I11 0.02529 0.03909 -0.03466
I12 -0.00196 -0.00190 -0.00065
Au1 -0.00120 0.00005 -0.00230
Au2 0.00013 0.00108 -0.00030

I11 moved by 0.00251 0.00104 0.01475
Li1 -0.00044 -0.00069 -0.00160
Li2 -0.00125 0.00045 0.00231
Ag1 0.00077 -0.00003 0.00218
Ag2 0.00176 0.00022 -0.00097
In1 -0.00069 -0.00172 -0.00113
In2 -0.02833 -0.01705 0.04526
I1 -0.00009 0.00142 0.00105
I2 -0.00097 -0.00117 0.00017
I3 -0.00008 -0.00376 0.00537
I4 0.00113 0.00360 0.00170
I5 0.00077 -0.00049 0.00183
I6 -0.00150 0.00113 -0.00141
I7 -0.00045 0.00208 0.00353
I8 0.00035 -0.00132 0.00282
I9 -0.00005 -0.00070 0.00154
I10 0.00018 0.00163 0.00103
I11 0.03196 0.01702 -0.06001
I12 -0.00192 -0.00188 -0.00044
Au1 -0.00114 0.00011 -0.00265
Au2 -0.00002 0.00114 -0.00057

I11 moved by -0.00251 -0.00104 -0.01475
Li1 -0.00055 -0.00017 0.00036
Li2 -0.00037 -0.00038 -0.00215
Ag1 0.00171 0.00084 0.00388
Ag2 0.00160 0.00026 0.00063
In1 -0.00141 0.00178 0.00367
In2 0.02996 0.01767 -0.04685
I1 0.00103 0.00103 -0.00102
I2 0.00059 -0.00029 0.00095
I3 0.00141 0.00019 -0.00415
I4 -0.00022 -0.00154 -0.00398
I5 0.00038 -0.00047 -0.00199
I6 -0.00106 0.00072 -0.00259
I7 0.00160 -0.00184 -0.00492
I8 0.00021 -0.00130 0.00166
I9 0.00040 -0.00116 -0.00105
I10 0.00054 0.00166 -0.00025
I11 -0.03261 -0.01602 0.06068
I12 -0.00215 -0.00200 -0.00114
Au1 -0.00141 0.00009 -0.00187
Au2 0.00036 0.00096 0.00011

I12 moved by 0.01500 -0.00002 0.00000
Li1 -0.00029 -0.00038 -0.00082
Li2 -0.00085 0.00008 -0.00012
Ag1 0.00113 -0.00400 0.01156
Ag2 0.00191 -0.00865 -0.00184
In1 -0.00095 0.00003 0.00081
In2 -0.00008 0.00078 -0.00084
I1 0.00032 0.00117 0.00026
I2 0.00034 -0.00048 0.00098
I3 0.00573 -0.00116 0.00372
I4 0.00035 0.00107 -0.00106
I5 0.00069 -0.00049 0.00005
I6 0.00385 0.00411 -0.00333
I7 0.00115 0.00005 -0.00149
I8 0.00574 -0.00304 -0.00129
I9 0.00027 -0.00094 0.00045
I10 0.01005 0.00163 0.00084
I11 0.00040 0.00081 -0.00020
I12 -0.06538 -0.03473 0.01165
Au1 0.03606 0.04062 -0.02062
Au2 -0.00045 0.00352 0.00128

I12 moved by -0.01500 0.00002 0.00000
Li1 -0.00070 -0.00046 -0.00043
Li2 -0.00081 0.00004 0.00026
Ag1 0.00123 0.00471 -0.00535
Ag2 0.00136 0.00895 0.00149
In1 -0.00115 0.00004 0.00173
In2 0.00024 -0.00096 0.00050
I1 0.00062 0.00127 -0.00022
I2 -0.00070 -0.00097 0.00014
I3 -0.00437 -0.00245 -0.00228
I4 0.00051 0.00093 -0.00127
I5 0.00046 -0.00046 -0.00028
I6 -0.00649 -0.00243 -0.00060
I7 0.00001 0.00026 0.00014
I8 -0.00518 0.00038 0.00568
I9 0.00009 -0.00090 0.00004
I10 -0.00933 0.00191 -0.00019
I11 0.00047 0.00094 -0.00045
I12 0.06230 0.03314 -0.01415
Au1 -0.03937 -0.04254 0.01694
Au2 0.00081 -0.00140 -0.00174

I12 moved by 0.00559 0.01392 -0.00001
Li1 -0.00058 -0.00072 -0.00060
Li2 -0.00080 0.00009 0.00004
Ag1 -0.00534 0.00427 -0.00922
Ag2 -0.00862 0.01994 0.00449
In1 -0.00155 -0.00026 0.00138
In2 -0.00032 0.00064 -0.00071
I1 0.00094 0.00163 -0.00036
I2 0.00013 -0.00056 0.00078
I3 0.00261 -0.00212 0.00189
I4 0.00049 0.00097 -0.00118
I5 0.00064 -0.00030 0.00004
I6 0.00071 0.01259 -0.00435
I7 0.00067 0.00024 -0.00216
I8 -0.00076 0.00007 0.00556
I9 0.00018 -0.00083 0.00011
I10 0.00338 0.00885 -0.00186
I11 0.00044 0.00080 -0.00022
I12 -0.05571 -0.12162 0.03848
Au1 0.06192 0.07332 -0.03509
Au2 0.00157 0.00301 0.00297

I12 moved by -0.00559 -0.01392 0.00001
Li1 -0.00041 -0.00015 -0.00064
Li2 -0.00086 0.00004 0.00011
Ag1 0.00792 -0.00334 0.01536
Ag2 0.01252 -0.02021 -0.00502
In1 -0.00055 0.00033 0.00118
In2 0.00048 -0.00082 0.00038
I1 0.00001 0.00082 0.00039
I2 -0.00050 -0.00089 0.00034
I3 -0.00129 -0.00154 -0.00056
I4 0.00037 0.00104 -0.00115
I5 0.00051 -0.00064 -0.00027
I6 -0.00355 -0.01083 0.00057
I7 0.00049 0.00006 0.00084
I8 0.00132 -0.00267 -0.00111
I9 0.00018 -0.00102 0.00038
I10 -0.00244 -0.00550 0.00255
I11 0.00043 0.00094 -0.00042
I12 0.05519 0.12318 -0.04243
Au1 -0.06856 -0.07782 0.03300
Au2 -0.00127 -0.00096 -0.00350

I12 moved by 0.00251 0.00104 0.01475
Li1 -0.00062 -0.00087 -0.00086
Li2 -0.00085 0.00002 -0.00060
Ag1 0.00936 -0.01016 0.02034
Ag2 0.00067 0.00134 -0.00175
In1 -0.00088 -0.00009 0.00000
In2 0.00033 0.00087 -0.00207
I1 -0.00010 0.00082 0.00257
I2 0.00054 -0.00029 0.00135
I3 0.00590 0.00028 0.00757
I4 0.00018 0.00112 -0.00082
I5 0.00067 -0.00028 0.00027
I6 -0.00174 -0.00082 -0.00181
I7 0.00068 -0.00104 0.00172
I8 -0.00150 0.00024 0.00555
I9 0.00060 -0.00106 0.00111
I10 0.00201 -0.00043 0.00112
I11 0.00019 0.00081 0.00009
I12 -0.00277 0.02209 -0.03963
Au1 -0.01321 -0.01499 0.00487
Au2 0.00054 0.00246 0.00097

I12 moved by -0.00251 -0.00104 -0.01475
Li1 -0.00038 0.00002 -0.00037
Li2 -0.00081 0.00011 0.00075
Ag1 -0.00639 0.01019 -0.01337
Ag2 0.00265 -0.00075 0.00147
In1 -0.00123 0.00016 0.00255
In2 -0.00016 -0.00104 0.00174
I1 0.00106 0.00165 -0.00265
I2 -0.00090 -0.00116 -0.00023
I3 -0.00442 -0.00384 -0.00609
I4 0.00068 0.00088 -0.00152
I5 0.00048 -0.00066 -0.00050
I6 -0.00083 0.00271 -0.00219
I7 0.00047 0.00131 -0.00299
I8 0.00206 -0.00288 -0.00108
I9 -0.00025 -0.00078 -0.00063
I10 -0.00130 0.00376 -0.00033
I11 0.00069 0.00094 -0.00074
I12 -0.00211 -0.02565 0.03739
Au1 0.01088 0.01541 -0.00980
Au2 -0.00019 -0.00036 -0.00141

Au1 moved by 0.01500 -0.00002 0.00000
Li1 -0.00056 -0.00044 -0.00068
Li2 -0.00089 0.00005 -0.00019
Ag1 0.00958 0.00010 0.01051
Ag2 0.01391 -0.00650 -0.00516
In1 -0.00102 0.00004 0.00073
In2 0.00023 0.00013 -0.00052
I1 0.00031 0.00115 0.00025
I2 -0.00021 -0.00092 0.00081
I3 -0.00028 -0.00380 -0.00034
I4 0.00035 0.00101 -0.00098
I5 0.00060 -0.00044 0.00008
I6 0.04911 0.04417 -0.02911
I7 0.00021 -0.00043 0.00075
I8 -0.00004 -0.00200 0.00528
I9 0.00029 -0.00094 0.00047
I10 -0.00004 0.00034 -0.00012
I11 0.00034 0.00083 -0.00016
I12 0.03610 0.05420 -0.02376
Au1 -0.10727 -0.08721 0.04303
Au2 -0.00071 0.00065 -0.00090

Au1 moved by -0.01500 0.00002 0.00000
Li1 -0.00044 -0.00042 -0.00056
Li2 -0.00077 0.00007 0.00034
Ag1 -0.00644 0.00090 -0.00400
Ag2 -0.00962 0.00672 0.00431
In1 -0.00108 0.00003 0.00180
In2 -0.00007 -0.00031 0.00017
I1 0.00063 0.00130 -0.00022
I2 -0.00016 -0.00053 0.00030
I3 0.00161 0.00017 0.00170
I4 0.00051 0.00099 -0.00136
I5 0.00055 -0.00051 -0.00031
I6 -0.05352 -0.04489 0.02664
I7 0.00095 0.00073 -0.00210
I8 0.00063 -0.00061 -0.00081
I9 0.00007 -0.00091 0.00003
I10 0.00076 0.00299 0.00091
I11 0.00053 0.00091 -0.00048
I12 -0.03935 -0.05584 0.02128
Au1 0.10416 0.08775 -0.04813
Au2 0.00105 0.00146 0.00047

Au1 moved by 0.00559 0.01392 -0.00001
Li1 -0.00056 -0.00035 -0.00074
Li2 -0.00088 0.00002 -0.00011
Ag1 0.00776 -0.00195 0.00905
Ag2 0.00687 -0.00494 -0.00045
In1 -0.00090 0.00014 0.00080
In2 0.00075 -0.00064 0.00023
I1 0.00024 0.00107 0.00016
I2 -0.00028 -0.00091 0.00058
I3 -0.00051 -0.00200 0.00036
I4 0.00034 0.00103 -0.00100
I5 0.00059 -0.00051 -0.00004
I6 0.05744 0.06219 -0.03776
I7 -0.00022 0.00008 0.00039
I8 0.00059 -0.00216 0.00401
I9 0.00027 -0.00096 0.00045
I10 -0.00242 0.00187 0.00087
I11 0.00029 0.00096 -0.00024
I12 0.05278 0.08106 -0.03557
Au1 -0.12225 -0.13716 0.05549
Au2 0.00009 0.00318 0.00352

Au1 moved by -0.00559 -0.01392 0.00001
Li1 -0.00044 -0.00051 -0.00050
Li2 -0.00078 0.00010 0.00026
Ag1 -0.00507 0.00275 -0.00286
Ag2 -0.00359 0.00545 0.00015
In1 -0.00121 -0.00007 0.00173
In2 -0.00058 0.00045 -0.00058
I1 0.00071 0.00138 -0.00013
I2 -0.00009 -0.00054 0.00054
I3 0.00183 -0.00164 0.00100
I4 0.00051 0.00098 -0.00133
I5 0.00056 -0.00043 -0.00018
I6 -0.06398 -0.06338 0.03622
I7 0.00139 0.00023 -0.00173
I8 0.00000 -0.00044 0.00046
I9 0.00009 -0.00089 0.00005
I10 0.00318 0.00147 -0.00009
I11 0.00059 0.00079 -0.00040
I12 -0.05275 -0.08010 0.03156
Au1 0.11935 0.13557 -0.05994
Au2 0.00029 -0.00116 -0.00423

Au1 moved by 0.00251 0.00104 0.01475
Li1 -0.00048 -0.00013 -0.00032
Li2 -0.00090 0.00016 0.00042
Ag1 0.00409 0.00171 0.00541
Ag2 -0.00256 0.00152 -0.00028
In1 -0.00082 0.00027 0.00210
In2 0.00000 0.00046 0.00101
I1 0.00047 0.00108 -0.00024
I2 -0.00029 -0.00108 0.00061
I3 0.00006 -0.00161 0.00044
I4 0.00053 0.00093 -0.00139
I5 0.00044 -0.00067 -0.00056
I6 -0.01332 -0.01324 0.00858
I7 0.00104 -0.00055 0.00225
I8 0.00325 -0.00275 0.00602
I9 -0.00002 -0.00094 -0.00009
I10 -0.00128 0.00439 0.00113
I11 0.00064 0.00082 -0.00072
I12 -0.01137 -0.01695 0.00625
Au1 0.01972 0.02106 -0.03807
Au2 0.00079 0.00551 0.00743

Au1 moved by -0.00251 -0.00104 -0.01475
Li1 -0.00052 -0.00073 -0.00091
Li2 -0.00076 -0.00004 -0.00028
Ag1 -0.00130 -0.00080 0.00074
Ag2 0.00598 -0.00102 0.00001
In1 -0.00129 -0.00021 0.00044
In2 0.00014 -0.00062 -0.00137
I1 0.00047 0.00136 0.00027
I2 -0.00008 -0.00038 0.00051
I3 0.00128 -0.00203 0.00092
I4 0.00033 0.00107 -0.00095
I5 0.00071 -0.00027 0.00033
I6 0.01066 0.01510 -0.01279
I7 0.00014 0.00084 -0.00354
I8 -0.00273 0.00017 -0.00164
I9 0.00038 -0.00091 0.00059
I10 0.00205 -0.00109 -0.00034
I11 0.00024 0.00092 0.00008
I12 0.00723 0.01292 -0.00746
Au1 -0.02248 -0.02033 0.03416
Au2 -0.00044 -0.00396 -0.00879

Au2 moved by 0.01500 -0.00002 0.00000
Li1 0.00097 0.00082 -0.00147
Li2 -0.00090 0.00006 0.00033
Ag1 0.00119 0.00054 0.00327
Ag2 0.00804 0.00507 0.00126
In1 -0.00119 -0.00056 0.00180
In2 0.00013 -0.00010 0.00031
I1 0.00017 0.00208 -0.00011
I2 -0.00026 -0.00074 0.00038
I3 0.00049 -0.00173 0.00053
I4 0.00050 0.00116 -0.00145
I5 0.00060 -0.00004 -0.00031
I6 -0.00195 0.00191 -0.00466
I7 0.00060 0.00014 -0.00085
I8 0.05859 -0.04674 0.03083
I9 0.00010 -0.00084 0.00009
I10 0.05345 -0.05840 0.01563
I11 0.00052 0.00088 -0.00053
I12 -0.00267 -0.00018 -0.00044
Au1 -0.00216 0.00034 -0.00151
Au2 -0.11621 0.09632 -0.04312

Au2 moved by -0.01500 0.00002 0.00000
Li1 -0.00195 -0.00167 0.00022
Li2 -0.00076 0.00006 -0.00018
Ag1 0.00129 0.00027 0.00280
Ag2 -0.00418 -0.00445 -0.00132
In1 -0.00091 0.00062 0.00076
In2 0.00003 -0.00009 -0.00063
I1 0.00077 0.00038 0.00012
I2 -0.00011 -0.00071 0.00072
I3 0.00085 -0.00190 0.00081
I4 0.00036 0.00084 -0.00088
I5 0.00055 -0.00090 0.00009
I6 -0.00058 -0.00007 0.00065
I7 0.00057 0.00016 -0.00049
I8 -0.06047 0.04691 -0.02813
I9 0.00025 -0.00100 0.00040
I10 -0.05102 0.05872 -0.01400
I11 0.00036 0.00087 -0.00012
I12 -0.00141 -0.00375 -0.00114
Au1 -0.00041 -0.00013 -0.00301
Au2 0.11676 -0.09416 0.04333

Au2 moved by 0.00559 0.01392 -0.00001
Li1 -0.00087 -0.00222 0.00041
Li2 -0.00084 0.00002 0.00010
Ag1 0.00126 0.00062 0.00294
Ag2 0.00230 -0.00044 0.00052
In1 -0.00151 -0.00075 0.00186
In2 0.00000 -0.00003 -0.00021
I1 0.00096 0.00192 0.00005
I2 -0.00016 -0.00071 0.00058
I3 0.00078 -0.00185 0.00067
I4 0.00053 0.00101 -0.00134
I5 0.00091 0.00016 -0.00005
I6 -0.00180 0.00064 -0.00229
I7 0.00061 0.00011 -0.00072
I8 -0.02071 0.02448 -0.01236
I9 0.00026 -0.00081 0.00024
I10 -0.02490 0.03676 -0.01158
I11 0.00043 0.00086 -0.00031
I12 0.00003 -0.00022 0.00021
Au1 -0.00198 0.00254 0.00248
Au2 0.04470 -0.06211 0.01880

Au2 moved by -0.00559 -0.01392 0.00001
Li1 -0.00013 0.00136 -0.00164
Li2 -0.00082 0.00010 0.00006
Ag1 0.00122 0.00019 0.00314
Ag2 0.00118 0.00085 -0.00082
In1 -0.00059 0.00082 0.00069
In2 0.00016 -0.00016 -0.00012
I1 -0.00003 0.00052 -0.00004
I2 -0.00021 -0.00074 0.00053
I3 0.00056 -0.00178 0.00067
I4 0.00033 0.00099 -0.00100
I5 0.00024 -0.00110 -0.00016
I6 -0.00074 0.00121 -0.00174
I7 0.00055 0.00020 -0.00061
I8 0.02086 -0.02736 0.01668
I9 0.00010 -0.00104 0.00025
I10 0.02661 -0.03392 0.01265
I11 0.00044 0.00089 -0.00034
I12 -0.00407 -0.00367 -0.00178
Au1 -0.00058 -0.00227 -0.00680
Au2 -0.04509 0.06492 -0.01963

Au2 moved by 0.00251 0.00104 0.01475
Li1 0.00001 0.00061 -0.00146
Li2 -0.00080 0.00017 0.00048
Ag1 0.00126 0.00083 0.00332
Ag2 0.00613 0.00234 0.00011
In1 -0.00069 0.00071 0.00222
In2 -0.00014 0.00015 0.00074
I1 0.00035 0.00190 0.00024
I2 -0.00031 -0.00080 0.00029
I3 0.00065 -0.00186 0.00028
I4 0.00044 0.00083 -0.00121
I5 -0.00004 -0.00080 0.00075
I6 -0.00409 -0.00044 0.00089
I7 0.00079 -0.00004 -0.00118
I8 0.03097 -0.02864 0.02150
I9 -0.00005 -0.00098 -0.00015
I10 0.02234 -0.02749 0.01040
I11 0.00068 0.00085 -0.00073
I12 -0.00047 0.00126 0.00007
Au1 -0.00215 0.00498 0.00656
Au2 -0.05489 0.04642 -0.04314

Au2 moved by -0.00251 -0.00104 -0.01475
Li1 -0.00099 -0.00145 0.00025
Li2 -0.00086 -0.00005 -0.00032
Ag1 0.00122 -0.00001 0.00275
Ag2 -0.00249 -0.00182 -0.00041
In1 -0.00142 -0.00066 0.00035
In2 0.00030 -0.00034 -0.00106
I1 0.00059 0.00055 -0.00024
I2 -0.00007 -0.00065 0.00082
I3 0.00069 -0.00176 0.00106
I4 0.00042 0.00117 -0.00113
I5 0.00121 -0.00013 -0.00100
I6 0.00151 0.00225 -0.00486
I7 0.00037 0.00034 -0.00017
I8 -0.03140 0.02688 -0.01711
I9 0.00040 -0.00087 0.00064
I10 -0.02149 0.03049 -0.01009
I11 0.00020 0.00089 0.00008
I12 -0.00357 -0.00515 -0.00165
Au1 -0.00046 -0.00422 -0.01018
Au2 0.05584 -0.04546 0.04225
```

### The modes' shifts

Each relaxed mode's eigenvector was applied to the two cells' dynamical matrices, which gives its frequency in each to first order and keeps the modes paired. The bulk modulus from the two cells is 0.2848/0.02400 = 11.9 GPa. For the highest mode the slope is (320.76 − 310.24)/0.2848 = 36.93 cm⁻¹ per GPa, and its Grüneisen parameter, the modulus times the slope over the frequency, is 11.9 × 36.93/315.5 = 1.39. An error bar is half the difference between the slopes from squeezing and from stretching, so it holds both the noise and the curvature.

| cm⁻¹ | Symmetry | Squeezed | Stretched | Slope (cm⁻¹ per GPa) | Grüneisen parameter | Kinetic energy and motion |
| --- | --- | --- | --- | --- | --- | --- |
| 16.44 | A | 16.84 | 16.08 | 2.67 ± 0.04 | 1.92 | I 62%, Au 20% |
| 19.06 | A | 19.43 | 18.73 | 2.46 ± 0.06 | 1.53 | I 69%, In 15% |
| 21.95 | A | 22.34 | 21.60 | 2.61 ± 0.09 | 1.41 | I 61%, Au 19% |
| 23.39 | A | 23.50 | 23.37 | 0.47 ± 0.28 | 0.24 | I 60%, Ag 18% |
| 28.13 | A | 28.34 | 28.01 | 1.16 ± 0.25 | 0.49 | I 50%, Au 34% |
| 29.20 | A | 29.87 | 28.58 | 4.51 ± 0.01 | 1.83 | I 56%, Au 31% |
| 29.94 | A | 30.61 | 29.33 | 4.52 ± 0.06 | 1.79 | I 79% |
| 31.50 | A | 30.87 | 32.26 | -4.90 ± 0.62 | -1.85 | I 61%, Ag 21% |
| 32.60 | A | 33.21 | 32.08 | 3.95 ± 0.18 | 1.44 | I 75% |
| 34.24 | A | 34.59 | 33.97 | 2.18 ± 0.18 | 0.75 | I 78% |
| 36.91 | A | 37.34 | 36.52 | 2.87 ± 0.07 | 0.92 | I 51%, Ag 30%, Au 17% |
| 37.72 | A | 37.65 | 37.85 | -0.72 ± 0.25 | -0.23 | I 47%, Au 40% |
| 38.84 | A | 39.22 | 38.51 | 2.48 ± 0.10 | 0.76 | I 67%, Au 19% |
| 40.06 | A | 40.92 | 39.25 | 5.86 ± 0.02 | 1.74 | I 84% |
| 42.81 | A | 43.17 | 42.52 | 2.27 ± 0.17 | 0.63 | I 63%, Au 15% |
| 44.41 | A | 44.90 | 43.97 | 3.28 ± 0.05 | 0.88 | I 56%, Au 22%, Ag 20% |
| 46.29 | A | 47.38 | 45.26 | 7.44 ± 0.03 | 1.91 | I 81% |
| 47.33 | A | 47.66 | 47.03 | 2.23 ± 0.06 | 0.56 | I 74% |
| 48.47 | A | 48.75 | 48.24 | 1.82 ± 0.15 | 0.45 | I 64%, Au 18% |
| 50.56 | A | 51.29 | 49.86 | 5.05 ± 0.03 | 1.18 | I 85% |
| 51.49 | A | 51.82 | 51.19 | 2.23 ± 0.09 | 0.51 | I 63%, Au 17% |
| 52.83 | A | 53.17 | 52.55 | 2.17 ± 0.10 | 0.49 | I 71%, In 22% |
| 54.52 | A | 54.98 | 54.13 | 2.98 ± 0.10 | 0.65 | I 75% |
| 56.31 | A | 56.73 | 55.93 | 2.82 ± 0.01 | 0.59 | I 50%, Au 38% |
| 56.76 | A | 57.41 | 56.14 | 4.47 ± 0.05 | 0.93 | I 63%, Au 19% |
| 58.29 | A | 58.56 | 58.08 | 1.68 ± 0.14 | 0.34 | I 58%, Au 26% |
| 58.66 | A | 59.17 | 58.18 | 3.50 ± 0.01 | 0.71 | I 80% |
| 58.71 | A | 59.19 | 58.26 | 3.29 ± 0.02 | 0.66 | I 86% |
| 61.41 | A | 61.82 | 61.04 | 2.74 ± 0.07 | 0.53 | I 81% |
| 72.45 | A | 73.18 | 71.77 | 4.94 ± 0.04 | 0.81 | I 83%, Ag 16% |
| 73.27 | A | 73.96 | 72.60 | 4.76 ± 0.08 | 0.77 | I 89% |
| 77.70 | A | 78.67 | 76.77 | 6.69 ± 0.07 | 1.02 | I 91% |
| 78.79 | A | 79.21 | 78.44 | 2.71 ± 0.11 | 0.41 | I 53%, Ag 41% |
| 89.77 | A | 91.29 | 88.26 | 10.64 ± 0.31 | 1.41 | I 77%, Ag 22% |
| 89.95 | A | 90.91 | 89.01 | 6.67 ± 0.21 | 0.88 | I 69%, Ag 28% |
| 93.62 | A | 94.53 | 92.67 | 6.53 ± 0.38 | 0.83 | I 69%, Ag 30% |
| 109.69 | A | 110.62 | 108.76 | 6.51 ± 0.23 | 0.70 | I 52%, Ag 47% |
| 110.67 | A | 111.78 | 109.54 | 7.88 ± 0.36 | 0.84 | I 59%, Ag 41% |
| 119.37 | A | 120.39 | 118.37 | 7.10 ± 0.19 | 0.71 | I 52%, Ag 47% |
| 131.64 | A | 132.20 | 131.08 | 3.96 ± 0.10 | 0.36 | I 100% |
| 132.79 | A | 133.40 | 132.19 | 4.23 ± 0.11 | 0.38 | I 100% |
| 150.34 | A | 151.15 | 149.52 | 5.70 ± 0.24 | 0.45 | I 93%; stretches Au–I |
| 151.58 | A | 152.50 | 150.65 | 6.49 ± 0.25 | 0.51 | I 96%; stretches Au–I |
| 169.50 | A | 170.04 | 168.96 | 3.80 ± 0.12 | 0.27 | In 53%, I 46%; stretches In–I |
| 171.55 | A | 172.16 | 170.95 | 4.23 ± 0.13 | 0.29 | In 53%, I 47%; stretches In–I |
| 175.11 | A | 175.72 | 174.50 | 4.27 ± 0.14 | 0.29 | In 55%, I 44%; stretches In–I |
| 182.07 | A | 182.74 | 181.41 | 4.69 ± 0.14 | 0.31 | In 57%, I 43%; stretches In–I |
| 187.38 | A | 188.40 | 186.36 | 7.17 ± 0.21 | 0.45 | In 59%, I 40%; stretches In–I |
| 189.46 | A | 190.32 | 188.61 | 6.02 ± 0.20 | 0.38 | In 60%, I 39%; stretches In–I |
| 195.91 | A | 196.78 | 195.02 | 6.18 ± 0.28 | 0.37 | Au 51%, I 47%; stretches Au–I |
| 196.76 | A | 197.67 | 195.84 | 6.44 ± 0.28 | 0.39 | Au 50%, I 47%; stretches Au–I |
| 237.47 | A | 239.26 | 235.64 | 12.73 ± 0.60 | 0.64 | Li 93% |
| 270.27 | A | 273.90 | 266.62 | 25.56 ± 0.97 | 1.12 | Li 95% |
| 277.53 | A | 280.83 | 274.21 | 23.23 ± 0.83 | 0.99 | Li 96% |
| 288.52 | A | 292.06 | 284.97 | 24.91 ± 0.86 | 1.02 | Li 97% |
| 301.41 | A | 305.63 | 297.22 | 29.50 ± 0.86 | 1.16 | Li 96% |
| 315.46 | A | 320.76 | 310.24 | 36.93 ± 0.96 | 1.39 | Li 95% |

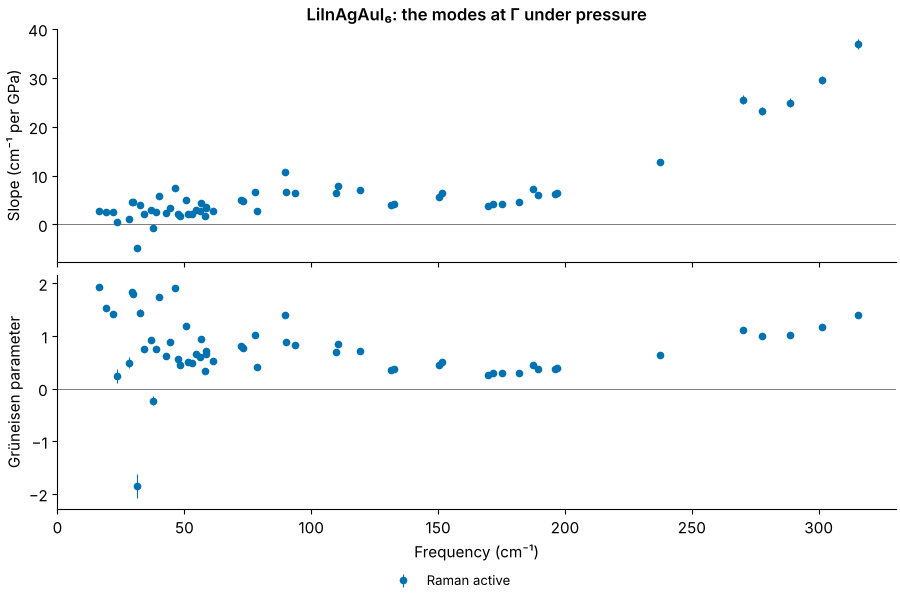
The slope with pressure (top) and the Grüneisen parameter (bottom) of each mode at Γ of ordering S9 (P1). An error bar is half the difference between the slopes from squeezing and from stretching.

The error bars are numerical, and rounded up. They leave out the functional's own error, which is usually the larger, and all effects of temperature.

```
Our DFT code, r²SCAN+rVV10, the forces in the squeezed cell: 20 atoms (P1 at rest), 4×3×2 k-points, 500 eV, 64 s (median of 103 runs) on 16 CPU threads (Intel(R) Xeon(R) Processor @ 2.30GHz)
Our DFT code, r²SCAN+rVV10, the forces in the squeezed cell: 20 atoms (P1 at rest), 4×3×2 k-points, 500 eV, 47 s (median of 12 runs) on 16 CPU threads (Intel(R) Xeon(R) Processor)
Our DFT code, r²SCAN+rVV10, the forces in the squeezed cell: 20 atoms (P1 at rest), 4×3×2 k-points, 500 eV, 107 s (median of 6 runs) on 16 CPU threads (Intel(R) Xeon(R) Processor @ 2.50GHz)
Our DFT code, r²SCAN+rVV10, the forces in the stretched cell: 20 atoms (P1 at rest), 4×3×2 k-points, 500 eV, 53 s (median of 103 runs) on 16 CPU threads (Intel(R) Xeon(R) Processor @ 2.30GHz)
Our DFT code, r²SCAN+rVV10, the forces in the stretched cell: 20 atoms (P1 at rest), 4×3×2 k-points, 500 eV, 46 s (median of 12 runs) on 16 CPU threads (Intel(R) Xeon(R) Processor)
Our DFT code, r²SCAN+rVV10, the forces in the stretched cell: 20 atoms (P1 at rest), 4×3×2 k-points, 500 eV, 108 s (median of 6 runs) on 16 CPU threads (Intel(R) Xeon(R) Processor @ 2.50GHz)
```

## The linear electro-optic effect: polymorph F1 of LiInAgAuI6

### Ordering F1-1 (P1)

It stands for 69% of the polymorph at 300 K. Its modes are its own, so what follows isn't averaged with other orderings.

The modes are from r²SCAN+rVV10, and the response to a field from r²SCAN, in our DFT code.

A field changes the inverse of ε∞ by r times the field, which is the linear electro-optic effect. In a field too fast for the crystal to change its shape, r has two parts. The electrons' is −4d/n⁴ along a principal axis, from the second-harmonic tensor d that was calculated for the second harmonics, in r²SCAN. In pm/V, with the light's pairs xx, yy, zz, yz, xz and xy as rows and the field along x, y and z as columns, it is:

```
-0.269   0.075   0.021
-1.626   0.068   0.053
 1.566   0.019  -0.061
-1.207   0.067   0.011
 0.039  -1.177   1.544
 0.072  -1.532  -1.147
```

The ions' part comes from modes that both carry a dipole p and have a Raman tensor R. A field E moves the mode by p·E/ω², which changes ε∞ by 4πR/V times that. The dipoles and tensors are those calculated for the infrared and Raman spectra. Each mode gives the following to r₃₁, the largest entry of the whole, and to its own largest entry, in pm/V:

| cm⁻¹ | Symmetry | Size of p (e/√amu) | Size of R (Å²/√amu) | To r₃₁ | Its largest |
| --- | --- | --- | --- | --- | --- |
| 17.7 | A | 0.0121 | 0.179 | 0.0334 | 0.0847 |
| 18.9 | A | 0.0026 | 0.149 | -0.0163 | 0.0163 |
| 22.9 | A | 0.0123 | 0.271 | -0.0249 | 0.1045 |
| 24.5 | A | 0.0173 | 0.295 | 0.0835 | 0.0880 |
| 28.5 | A | 0.0336 | 0.294 | 0.1328 | 0.1585 |
| 30.2 | A | 0.0478 | 0.363 | 0.0548 | 0.2606 |
| 30.3 | A | 0.0469 | 0.484 | 0.2584 | 0.2590 |
| 32.2 | A | 0.0553 | 0.868 | 0.7152 | 0.7152 |
| 33.7 | A | 0.0775 | 0.507 | 0.5697 | 0.5697 |
| 35.4 | A | 0.0199 | 0.570 | 0.0954 | 0.1395 |
| 38.4 | A | 0.0616 | 0.578 | -0.0157 | 0.2694 |
| 39.4 | A | 0.0712 | 1.386 | -0.0025 | 0.8055 |
| 40.9 | A | 0.0119 | 1.250 | -0.0067 | 0.1207 |
| 41.4 | A | 0.0284 | 0.842 | -0.0116 | 0.1652 |
| 44.1 | A | 0.0612 | 1.417 | 0.0112 | 0.5908 |
| 44.6 | A | 0.0140 | 0.446 | 0.0199 | 0.0325 |
| 46.6 | A | 0.0509 | 0.582 | -0.0002 | 0.1127 |
| 47.8 | A | 0.0406 | 0.711 | 0.1152 | 0.1592 |
| 48.4 | A | 0.0462 | 0.639 | 0.0407 | 0.1262 |
| 50.9 | A | 0.0230 | 1.236 | 0.0029 | 0.1440 |
| 51.8 | A | 0.0274 | 1.016 | 0.1799 | 0.1799 |
| 53.2 | A | 0.0473 | 0.848 | 0.0714 | 0.1229 |
| 54.2 | A | 0.0440 | 0.802 | -0.1295 | 0.1534 |
| 55.3 | A | 0.0626 | 0.755 | -0.0048 | 0.1773 |
| 57.3 | A | 0.0650 | 1.133 | 0.2656 | 0.2656 |
| 58.4 | A | 0.0295 | 0.814 | -0.0127 | 0.1195 |
| 59.9 | A | 0.0986 | 1.253 | 0.0432 | 0.4552 |
| 60.5 | A | 0.0709 | 1.305 | 0.3141 | 0.3141 |
| 62.3 | A | 0.0446 | 0.704 | -0.0087 | 0.0869 |
| 71.8 | A | 0.1104 | 0.647 | -0.0082 | 0.1159 |
| 72.5 | A | 0.0634 | 1.167 | -0.0365 | 0.1375 |
| 78.0 | A | 0.0251 | 1.519 | -0.0039 | 0.1167 |
| 79.8 | A | 0.0226 | 1.304 | 0.0242 | 0.0566 |
| 87.2 | A | 0.0972 | 2.076 | 0.0412 | 0.3209 |
| 88.7 | A | 0.1498 | 1.051 | -0.1418 | 0.3423 |
| 93.3 | A | 0.1511 | 0.977 | 0.0150 | 0.1682 |
| 96.0 | A | 0.0568 | 1.822 | 0.0235 | 0.1793 |
| 114.9 | A | 0.0956 | 1.039 | -0.0098 | 0.1069 |
| 120.0 | A | 0.1607 | 1.551 | 0.0226 | 0.2121 |
| 132.0 | A | 0.0086 | 0.663 | 0.0000 | 0.0058 |
| 133.2 | A | 0.0245 | 6.659 | -0.0462 | 0.1256 |
| 149.0 | A | 0.0903 | 3.703 | -0.0049 | 0.2031 |
| 151.0 | A | 0.0207 | 4.089 | -0.0093 | 0.0569 |
| 169.7 | A | 0.4474 | 1.266 | -0.2830 | 0.2830 |
| 171.5 | A | 0.0904 | 0.522 | -0.0124 | 0.0125 |
| 176.7 | A | 0.4555 | 1.382 | 0.0016 | 0.2785 |
| 182.7 | A | 0.1283 | 0.466 | 0.0022 | 0.0182 |
| 187.5 | A | 0.3097 | 1.609 | 0.0000 | 0.1859 |
| 190.1 | A | 0.1400 | 0.767 | 0.0033 | 0.0290 |
| 195.0 | A | 0.1459 | 0.506 | -0.0219 | 0.0219 |
| 195.3 | A | 0.1215 | 0.390 | -0.0029 | 0.0106 |
| 234.2 | A | 0.4232 | 0.336 | 0.0296 | 0.0341 |
| 269.4 | A | 0.4208 | 0.221 | -0.0055 | 0.0187 |
| 278.6 | A | 0.6002 | 0.802 | -0.0003 | 0.0727 |
| 290.3 | A | 0.3044 | 0.344 | -0.0004 | 0.0137 |
| 301.7 | A | 0.2938 | 0.537 | 0.0004 | 0.0255 |
| 317.2 | A | 0.3734 | 0.410 | -0.0002 | 0.0198 |

Together with the electrons' part, the tensor at zero strain is:

```
-0.160   0.162   0.004
-3.493   0.096   0.184
 3.916   0.180   0.084
-2.536   0.150   0.219
-0.093  -1.168   2.810
 0.285  -2.883  -3.154
```

So r₃₁ is 1.566 from the electrons plus 2.350 from the ions, or 3.916 pm/V. The estimate for d gives an error under 0.001, an error of 2.68 Å² in each atom's Raman slopes 0.863, the tests of the frequencies 0.002 and the error of ε∞ 0.066, which is 0.865 in quadrature. A slow field also strains the crystal, which adds a part that isn't included. The light's frequency is taken as zero.

The error bars are numerical, and rounded up. They leave out the functional's own error, which is usually the larger, and all effects of temperature.

## Thermal expansion and heat capacity of polymorph F1

The phonons here are calculated in the learned interatomic potential that was used for the structure search.

A harmonic crystal doesn't expand. A real one does because its frequencies change with strain, so that straining it can lower the phonons' free energy at the cost of some elastic energy. Two routes are taken. The first expands to first order about the static structure, which gives every direction. The second finds the least of the free energy over several volumes, which also gives the bulk modulus against temperature, but it keeps the static shape of the cell at each volume. Neither includes the change of frequency that the phonons' own amplitudes bring.

Polymorph F1 is an ensemble of orderings. The values are for ordering F1-1 (P1, 20 atoms) and ordering S9 (P1, 20 atoms), which stand for 69% and 29% of its weight at 300 K, each for itself and for any uncalculated orderings that are assigned to it. Its values are their averages with those weights, scaled to add up to one, at every temperature, and a spread is their weighted standard deviation. Each is a periodic ordering, so disorder within a crystal isn't included.

### Ordering F1-1

The ordering (P1, 20 atoms) was taken from DFT and relaxed again in the learned potential, since phonons need a structure at rest in the forces that are used. Its volume went from 37.022 to 36.035 Å³ per atom, a change of −2.7%, and the furthest that an atom moved within the cell was 0.125 Å. The conventional cell is then a = 6.069, b = 7.574 and c = 17.343 Å, with α = 82.8°, β = 80.0° and γ = 66.9°.

The force constants come from moving each of the 20 atoms of the primitive cell by ±0.02 Å along three axes, in a supercell of 1200 atoms. On a mesh of 14×12×4 wave vectors, which avoids Γ, the frequencies reach 9.73 THz and average 3.01 THz. The lowest is 0.07 THz, so none is imaginary.

The mesh's modes are spread as follows, per atom of the crystal. Each mode is divided among the elements by their shares of its kinetic energy.

| Frequency (THz) | All | Li | Ag | In | I | Au |
| --- | --- | --- | --- | --- | --- | --- |
| 0.00 to 0.32 | 0.0129 | 0.0001 | 0.0013 | 0.0011 | 0.0081 | 0.0023 |
| 0.32 to 0.65 | 0.1504 | 0.0007 | 0.0183 | 0.0100 | 0.0903 | 0.0310 |
| 0.65 to 0.97 | 0.3866 | 0.0019 | 0.0485 | 0.0314 | 0.2444 | 0.0604 |
| 0.97 to 1.30 | 0.4435 | 0.0020 | 0.0481 | 0.0304 | 0.2998 | 0.0631 |
| 1.30 to 1.62 | 0.3296 | 0.0027 | 0.0257 | 0.0166 | 0.2079 | 0.0767 |
| 1.62 to 1.95 | 0.2335 | 0.0023 | 0.0107 | 0.0295 | 0.1824 | 0.0085 |
| 1.95 to 2.27 | 0.1304 | 0.0005 | 0.0146 | 0.0060 | 0.1083 | 0.0009 |
| 2.27 to 2.59 | 0.1131 | 0.0002 | 0.0270 | 0.0011 | 0.0828 | 0.0019 |
| 2.59 to 2.92 | 0.1385 | 0.0002 | 0.0377 | 0.0008 | 0.0989 | 0.0009 |
| 2.92 to 3.24 | 0.0615 | 0.0000 | 0.0127 | 0.0003 | 0.0479 | 0.0005 |
| 3.57 to 3.89 | 0.1000 | 0.0001 | 0.0495 | 0.0002 | 0.0490 | 0.0012 |
| 3.89 to 4.21 | 0.1000 | 0.0002 | 0.0011 | 0.0001 | 0.0987 | 0.0000 |
| 4.54 to 4.86 | 0.1000 | 0.0002 | 0.0036 | 0.0001 | 0.0960 | 0.0002 |
| 5.19 to 5.51 | 0.1466 | 0.0012 | 0.0001 | 0.0799 | 0.0652 | 0.0001 |
| 5.51 to 5.84 | 0.0891 | 0.0005 | 0.0000 | 0.0510 | 0.0374 | 0.0002 |
| 5.84 to 6.16 | 0.1643 | 0.0012 | 0.0007 | 0.0389 | 0.0720 | 0.0515 |
| 7.13 to 7.46 | 0.0205 | 0.0191 | 0.0000 | 0.0002 | 0.0010 | 0.0001 |
| 7.46 to 7.78 | 0.0295 | 0.0278 | 0.0001 | 0.0003 | 0.0013 | 0.0000 |
| 8.11 to 8.43 | 0.0500 | 0.0477 | 0.0000 | 0.0005 | 0.0017 | 0.0001 |
| 8.43 to 8.75 | 0.0958 | 0.0917 | 0.0000 | 0.0009 | 0.0032 | 0.0000 |
| 8.75 to 9.08 | 0.0042 | 0.0040 | 0.0000 | 0.0000 | 0.0001 | 0.0000 |
| 9.08 to 9.40 | 0.0500 | 0.0479 | 0.0000 | 0.0003 | 0.0018 | 0.0000 |
| 9.40 to 9.73 | 0.0500 | 0.0477 | 0.0000 | 0.0004 | 0.0018 | 0.0000 |

#### Heat capacity and entropy

With x = hν/kT, a mode adds k·x²eˣ/(eˣ − 1)² to the heat capacity, k[x/(eˣ − 1) − ln(1 − e⁻ˣ)] to the entropy, and hν/2 + kT ln(1 − e⁻ˣ) to the free energy. These are averaged over the mesh, and given per atom. The mean square frequency is 15.32 THz², which corresponds to a Debye temperature of (h/k)·√(5⟨ν²⟩/3) = 242 K.

| T (K) | Free energy (meV) | Energy (meV) | Entropy (k) | Cv (k) | Cv (J/(g K)) |
| --- | --- | --- | --- | --- | --- |
| 0 | 18.67 | 18.67 | 0.0000 | 0.0000 | 0.0000 |
| 30 | 17.73 | 20.26 | 0.9774 | 1.3272 | 0.0929 |
| 40 | 16.71 | 21.53 | 1.4001 | 1.6100 | 0.1127 |
| 50 | 15.33 | 23.02 | 1.7833 | 1.8233 | 0.1276 |
| 75 | 10.58 | 27.38 | 2.5989 | 2.1950 | 0.1536 |
| 100 | 4.24 | 32.38 | 3.2650 | 2.4301 | 0.1701 |
| 125 | −3.41 | 37.79 | 3.8249 | 2.5834 | 0.1808 |
| 150 | −12.18 | 43.47 | 4.3056 | 2.6859 | 0.1880 |
| 200 | −32.51 | 55.33 | 5.0968 | 2.8065 | 0.1964 |
| 250 | −55.88 | 67.58 | 5.7306 | 2.8703 | 0.2009 |
| 300 | −81.74 | 80.03 | 6.2575 | 2.9075 | 0.2035 |
| 350 | −109.69 | 92.61 | 6.7075 | 2.9309 | 0.2051 |
| 400 | −139.46 | 105.28 | 7.1000 | 2.9465 | 0.2062 |
| 450 | −170.81 | 118.00 | 7.4477 | 2.9573 | 0.2070 |
| 500 | −203.58 | 130.76 | 7.7597 | 2.9652 | 0.2075 |
| 600 | −272.86 | 156.36 | 8.3013 | 2.9756 | 0.2082 |
| 700 | −346.42 | 182.03 | 8.7605 | 2.9819 | 0.2087 |
| 800 | −423.67 | 207.74 | 9.1590 | 2.9860 | 0.2090 |
| 900 | −504.14 | 233.49 | 9.5109 | 2.9889 | 0.2092 |
| 1000 | −587.48 | 259.25 | 9.8259 | 2.9909 | 0.2093 |

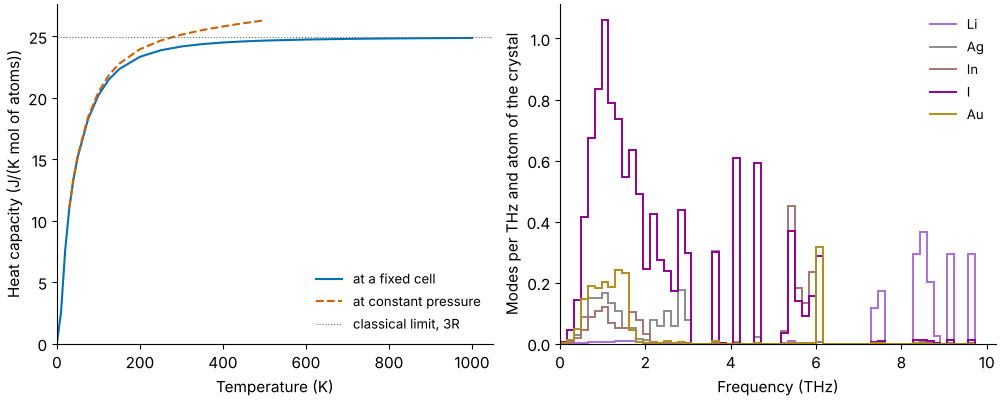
The lattice's heat capacity in ordering F1-1 (left), and the density of the phonons from which it comes, divided among the elements by their shares of each mode's kinetic energy (right). The curve at constant pressure ends before the strain from warming passes 1.7% in the mean or 3% in one direction.

#### Stiffness

The cell was strained by ±0.6% in each of the six Voigt directions, with shears as engineering strains, and its atoms were relaxed each time. x, y and z are the Cartesian axes in which the conventional cell's unit vectors are a = (1.000, 0.000, 0.000), b = (0.392, 0.920, 0.000), c = (0.174, 0.062, 0.983). Stresses are in GPa, and positive in tension.

| Strain | xx | yy | zz | yz | xz | xy | Energy (meV/atom) | Largest shift (Å) |
| --- | --- | --- | --- | --- | --- | --- | --- | --- |
| +xx | 0.102 | 0.066 | 0.069 | 0.003 | 0.002 | 0.000 | 0.069 | 0.013 |
| −xx | −0.106 | −0.072 | −0.072 | −0.003 | −0.002 | 0.000 | 0.071 | 0.013 |
| +yy | 0.067 | 0.101 | 0.044 | 0.007 | −0.001 | 0.001 | 0.069 | 0.011 |
| −yy | −0.071 | −0.109 | −0.047 | −0.008 | 0.001 | −0.001 | 0.073 | 0.011 |
| +zz | 0.069 | 0.044 | 0.115 | −0.006 | 0.002 | 0.000 | 0.078 | 0.013 |
| −zz | −0.073 | −0.047 | −0.123 | 0.008 | −0.002 | 0.000 | 0.082 | 0.012 |
| +yz | 0.002 | 0.007 | −0.007 | 0.033 | 0.000 | −0.001 | 0.022 | 0.005 |
| −yz | −0.003 | −0.008 | 0.006 | −0.033 | 0.000 | 0.000 | 0.022 | 0.005 |
| +xz | 0.001 | −0.002 | 0.001 | 0.000 | 0.055 | −0.003 | 0.037 | 0.014 |
| −xz | −0.003 | 0.001 | −0.002 | 0.000 | −0.055 | 0.003 | 0.037 | 0.013 |
| +xy | −0.001 | 0.000 | −0.001 | 0.000 | −0.003 | 0.052 | 0.035 | 0.012 |
| −xy | −0.001 | −0.002 | 0.000 | 0.001 | 0.003 | −0.053 | 0.036 | 0.011 |

Each column of the stiffness is the difference between two such stresses over 0.012. So C₁₁ = (0.102 − (−0.106))/0.012 = 17.3 GPa. Making the matrix symmetric and giving it the relaxed structure's symmetry changes no entry by more than 0.1 GPa.

| C (GPa) | xx | yy | zz | yz | xz | xy |
| --- | --- | --- | --- | --- | --- | --- |
| xx | 17.3 | 11.5 | 11.8 | 0.4 | 0.4 | 0.0 |
| yy | 11.5 | 17.5 | 7.6 | 1.2 | −0.2 | 0.1 |
| zz | 11.8 | 7.6 | 19.8 | −1.1 | 0.3 | −0.1 |
| yz | 0.4 | 1.2 | −1.1 | 5.5 | 0.0 | −0.1 |
| xz | 0.4 | −0.2 | 0.3 | 0.0 | 9.1 | −0.5 |
| xy | 0.0 | 0.1 | −0.1 | −0.1 | −0.5 | 8.7 |

Its least eigenvalue is 4.6 GPa, so it resists every strain. Its inverse is the compliance S, and one over the sum of S's upper left nine entries is the static bulk modulus under even pressure, 12.8 GPa.

#### Grüneisen parameters

The force constants were calculated again in each of the twelve strained cells. A mode with eigenvector e and angular frequency ω then has γᵢ = −⟨e|∂D/∂εᵢ|e⟩/(2ω²) = −∂ln ω/∂εᵢ, where D is the dynamical matrix, and its volume parameter is the mean of γ along x, y and z. The optical modes at Γ are these. Modes within 0.005 THz share their mean. No separate long-range electric term is added to the phonons, so the splitting of longitudinal from transverse optical modes is missing at Γ and rough near it.

| Mode | THz | Mostly | γ xx | γ yy | γ zz | γ volume |
| --- | --- | --- | --- | --- | --- | --- |
| 4 | 0.53 | I 64% | 1.76 | 2.02 | 1.43 | 1.74 |
| 5 | 0.55 | I 66% | 3.12 | 3.28 | 2.19 | 2.86 |
| 6 | 0.65 | I 58% | 3.72 | 3.17 | 1.31 | 2.73 |
| 7 | 0.70 | I 64% | 2.07 | 1.73 | 2.14 | 1.98 |
| 8 | 0.84 | I 53% | 2.22 | 2.45 | 1.71 | 2.12 |
| 9 | 0.88 | I 72% | 2.48 | 3.75 | 2.26 | 2.83 |
| 10 | 0.90 | I 53% | 1.56 | 1.46 | 2.80 | 1.94 |
| 11 | 0.95 | I 74% | 2.74 | 1.99 | 4.77 | 3.16 |
| 12 | 1.02 | I 80% | 1.96 | 2.91 | 1.46 | 2.11 |
| 13 | 1.07 | I 51% | 1.58 | 2.19 | 0.38 | 1.38 |
| 14 | 1.09 | I 72% | 1.77 | 1.49 | 1.94 | 1.73 |
| 15 | 1.11 | I 59% | 1.86 | 1.52 | 1.65 | 1.68 |
| 16 | 1.17 | I 52% | 1.36 | 2.52 | 0.28 | 1.39 |
| 17 | 1.20 | I 82% | 2.39 | 1.82 | 1.98 | 2.07 |
| 18 | 1.25 | I 40% | 2.98 | 1.90 | −0.04 | 1.61 |
| 19 | 1.31 | I 81% | 1.77 | 1.19 | 0.53 | 1.16 |
| 20 | 1.34 | I 87% | 2.40 | 1.22 | 2.13 | 1.92 |
| 21 | 1.38 | Au 53% | 0.82 | 0.80 | 1.41 | 1.01 |
| 22 | 1.45 | I 59% | 0.82 | 1.08 | 0.59 | 0.83 |
| 23 | 1.49 | I 62% | 1.68 | 1.14 | 1.81 | 1.54 |
| 24 | 1.52 | I 70% | 1.04 | 0.82 | 0.83 | 0.90 |
| 25 | 1.58 | I 62% | 2.01 | 1.76 | 0.22 | 1.33 |
| 26 | 1.60 | I 77% | 1.50 | 0.88 | 0.88 | 1.09 |
| 27 | 1.62 | I 71% | 0.36 | 0.53 | 0.38 | 0.42 |
| 28 | 1.64 | I 72% | 2.05 | 1.04 | 1.15 | 1.41 |
| 29 | 1.74 | I 82% | 0.86 | 0.42 | 0.68 | 0.65 |
| 30 | 1.76 | I 75% | 0.49 | 0.70 | 0.56 | 0.58 |
| 31 | 1.82 | I 85% | 0.59 | 0.94 | 0.54 | 0.69 |
| 32 | 1.89 | I 81% | 0.42 | 0.93 | 0.63 | 0.66 |
| 33 | 2.19 | I 92% | 1.09 | 1.15 | 0.90 | 1.05 |
| 34 | 2.26 | I 69% | 0.84 | 1.26 | −0.48 | 0.54 |
| 35 | 2.38 | I 87% | 1.07 | 1.15 | 1.25 | 1.16 |
| 36 | 2.45 | I 69% | 0.83 | 1.40 | 1.36 | 1.19 |
| 37 | 2.72 | I 72% | 1.63 | 1.52 | 0.58 | 1.25 |
| 38 | 2.75 | I 78% | 1.89 | 1.10 | 1.17 | 1.39 |
| 39 | 2.90 | I 67% | 0.49 | 0.70 | 1.28 | 0.82 |
| 40 | 2.96 | I 76% | 1.05 | 1.00 | 0.86 | 0.97 |
| 41 | 3.61 | I 50% | −0.32 | 0.45 | 1.10 | 0.41 |
| 42 | 3.70 | Ag 52% | 0.44 | 0.79 | 1.08 | 0.77 |
| 43 | 4.08 | I 99% | 0.36 | 0.38 | 0.37 | 0.37 |
| 44 | 4.11 | I 100% | 0.39 | 0.39 | 0.40 | 0.39 |
| 45 | 4.62 | I 97% | 0.56 | 0.31 | 0.31 | 0.39 |
| 46 | 4.67 | I 95% | 0.55 | 0.37 | 0.32 | 0.41 |
| 47 | 5.30 | In 53% | 0.00 | 0.47 | 0.44 | 0.30 |
| 48 | 5.36 | In 53% | 0.03 | 0.46 | 0.48 | 0.33 |
| 49 | 5.44 | In 55% | 0.45 | 0.33 | 0.06 | 0.28 |
| 50 | 5.63 | In 57% | 0.46 | 0.27 | 0.14 | 0.29 |
| 51 | 5.79 | In 58% | 0.61 | 0.30 | 0.58 | 0.50 |
| 52 | 5.87 | In 60% | 0.50 | 0.29 | 0.37 | 0.39 |
| 53 | 6.10 | Au 51% | 0.49 | 0.27 | 0.21 | 0.32 |
| 54 | 6.13 | Au 51% | 0.45 | 0.26 | 0.18 | 0.30 |
| 55 | 7.31 | Li 93% | 0.09 | 0.95 | 1.12 | 0.72 |
| 56 | 8.33 | Li 95% | 0.77 | 1.10 | 2.03 | 1.30 |
| 57 | 8.43 | Li 96% | 1.29 | 0.75 | 0.75 | 0.93 |
| 58 | 8.73 | Li 96% | 1.70 | 0.66 | 0.98 | 1.11 |
| 59 | 9.12 | Li 96% | 1.17 | 0.95 | 1.25 | 1.13 |
| 60 | 9.60 | Li 95% | 1.67 | 1.01 | 1.82 | 1.50 |

Over the whole mesh, with the branches numbered by frequency at each wave vector:

| Branch | Range (THz) | Mean γ | Its standard deviation | Heat capacity at 300 K (k) | Mostly |
| --- | --- | --- | --- | --- | --- |
| 1 | 0.07 to 0.61 | 1.82 | 0.67 | 0.994 | I 60% |
| 2 | 0.10 to 0.66 | 2.13 | 0.62 | 0.999 | I 60% |
| 3 | 0.19 to 0.70 | 2.26 | 0.62 | 0.999 | I 59% |
| 4 | 0.39 to 0.73 | 2.47 | 0.49 | 0.999 | I 62% |
| 5 | 0.46 to 0.77 | 2.32 | 0.58 | 0.999 | I 61% |
| 6 | 0.60 to 0.80 | 2.27 | 0.58 | 0.999 | I 62% |
| 7 | 0.65 to 0.83 | 2.24 | 0.52 | 0.999 | I 61% |
| 8 | 0.77 to 0.88 | 2.08 | 0.45 | 0.999 | I 64% |
| 9 | 0.82 to 0.91 | 2.13 | 0.44 | 0.998 | I 65% |
| 10 | 0.87 to 0.96 | 2.05 | 0.35 | 0.998 | I 65% |
| 11 | 0.92 to 1.00 | 1.99 | 0.32 | 0.998 | I 67% |
| 12 | 0.94 to 1.04 | 1.78 | 0.24 | 0.998 | I 70% |
| 13 | 0.98 to 1.07 | 1.82 | 0.25 | 0.998 | I 68% |
| 14 | 1.01 to 1.10 | 1.80 | 0.23 | 0.998 | I 69% |
| 15 | 1.03 to 1.14 | 1.74 | 0.21 | 0.997 | I 67% |
| 16 | 1.07 to 1.17 | 1.56 | 0.20 | 0.997 | I 68% |
| 17 | 1.10 to 1.22 | 1.64 | 0.22 | 0.997 | I 69% |
| 18 | 1.14 to 1.27 | 1.57 | 0.20 | 0.997 | I 68% |
| 19 | 1.18 to 1.31 | 1.45 | 0.26 | 0.997 | I 66% |
| 20 | 1.23 to 1.35 | 1.36 | 0.24 | 0.997 | I 68% |
| 21 | 1.27 to 1.39 | 1.13 | 0.28 | 0.996 | I 57% |
| 22 | 1.30 to 1.45 | 1.14 | 0.29 | 0.996 | I 61% |
| 23 | 1.35 to 1.49 | 1.33 | 0.25 | 0.996 | I 65% |
| 24 | 1.39 to 1.54 | 1.30 | 0.26 | 0.995 | I 69% |
| 25 | 1.42 to 1.58 | 1.44 | 0.29 | 0.995 | I 66% |
| 26 | 1.52 to 1.61 | 1.27 | 0.29 | 0.995 | I 51% |
| 27 | 1.57 to 1.65 | 0.88 | 0.16 | 0.994 | I 73% |
| 28 | 1.64 to 1.72 | 0.97 | 0.18 | 0.994 | I 76% |
| 29 | 1.73 to 1.79 | 0.63 | 0.09 | 0.993 | I 75% |
| 30 | 1.75 to 1.87 | 0.72 | 0.11 | 0.993 | I 79% |
| 31 | 1.83 to 1.99 | 0.65 | 0.08 | 0.992 | I 86% |
| 32 | 1.85 to 2.05 | 0.73 | 0.09 | 0.992 | I 86% |
| 33 | 2.08 to 2.24 | 0.89 | 0.20 | 0.990 | I 78% |
| 34 | 2.20 to 2.32 | 0.95 | 0.16 | 0.989 | I 81% |
| 35 | 2.34 to 2.46 | 1.15 | 0.08 | 0.988 | I 87% |
| 36 | 2.42 to 2.50 | 1.09 | 0.07 | 0.987 | I 62% |
| 37 | 2.72 to 2.78 | 1.29 | 0.03 | 0.984 | I 72% |
| 38 | 2.75 to 2.80 | 1.31 | 0.05 | 0.984 | I 73% |
| 39 | 2.89 to 2.93 | 0.77 | 0.05 | 0.982 | I 68% |
| 40 | 2.93 to 3.07 | 0.87 | 0.06 | 0.981 | I 80% |
| 41 | 3.60 to 3.63 | 0.56 | 0.10 | 0.973 | I 51% |
| 42 | 3.68 to 3.73 | 0.59 | 0.12 | 0.971 | Ag 51% |
| 43 | 4.07 to 4.09 | 0.39 | 0.01 | 0.965 | I 99% |
| 44 | 4.10 to 4.13 | 0.41 | 0.01 | 0.965 | I 98% |
| 45 | 4.59 to 4.62 | 0.36 | 0.01 | 0.956 | I 96% |
| 46 | 4.65 to 4.67 | 0.41 | 0.01 | 0.955 | I 96% |
| 47 | 5.31 to 5.42 | 0.30 | 0.01 | 0.941 | In 54% |
| 48 | 5.36 to 5.46 | 0.29 | 0.02 | 0.940 | In 54% |
| 49 | 5.44 to 5.57 | 0.30 | 0.02 | 0.939 | In 55% |
| 50 | 5.53 to 5.69 | 0.27 | 0.01 | 0.936 | In 56% |
| 51 | 5.79 to 5.86 | 0.43 | 0.01 | 0.931 | In 59% |
| 52 | 5.87 to 5.95 | 0.43 | 0.04 | 0.929 | In 60% |
| 53 | 6.10 to 6.12 | 0.32 | 0.01 | 0.924 | Au 51% |
| 54 | 6.13 to 6.16 | 0.31 | 0.01 | 0.923 | Au 51% |
| 55 | 7.32 to 7.61 | 0.73 | 0.03 | 0.889 | Li 94% |
| 56 | 8.28 to 8.40 | 1.03 | 0.15 | 0.864 | Li 95% |
| 57 | 8.43 to 8.59 | 1.13 | 0.12 | 0.859 | Li 96% |
| 58 | 8.55 to 8.85 | 1.15 | 0.05 | 0.855 | Li 96% |
| 59 | 9.08 to 9.18 | 1.21 | 0.02 | 0.840 | Li 96% |
| 60 | 9.60 to 9.73 | 1.49 | 0.02 | 0.823 | Li 95% |

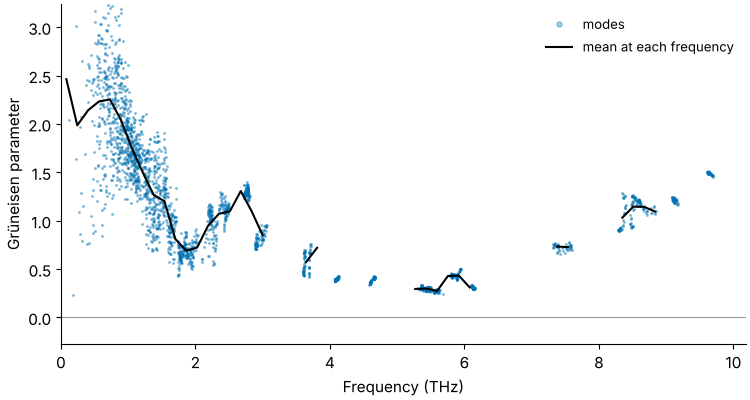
The volume Grüneisen parameters of 2,500 modes of ordering F1-1 picked at random from the mesh, of which 6 lie outside the plot. A positive one softens as the crystal swells. Modes with a negative one hold 0.0% of the heat capacity at 300 K.

#### Expansion to first order

Warming at a fixed cell builds up a thermal pressure, positive in compression, whose slope with temperature is Σ c·γᵢ/V over the modes, where c is a mode's heat capacity. Letting the cell yield turns that into α = S·Σ c·γ/V. At 300 K, Cv = 2.9075 k per atom and V = 36.035 Å³ per atom, so Cv/V = 1.1140 MPa/K.

| Direction | γ, weighted by heat capacity | Thermal pressure's slope (MPa/K) | α (10⁻⁶/K) |
| --- | --- | --- | --- |
| xx | 1.247 | 1.390 | 30.27 |
| yy | 1.292 | 1.439 | 50.70 |
| zz | 1.050 | 1.170 | 22.99 |
| yz | 0.170 | 0.190 | 25.81 |
| xz | 0.021 | 0.023 | 2.65 |
| xy | 0.095 | 0.106 | 11.92 |

The first three add up to a volume coefficient of 104.0×10⁻⁶/K, and the shears are engineering strains. The tensor's principal values are 17.8, 29.0, 57.1×10⁻⁶/K. Zero-point motion alone swells the static cell by 0.57% in volume. The heat capacity at constant pressure adds T·V·α·C·α, which is 0.1160 k per atom at 300 K.

| T (K) | γ = αBV/Cv | α along a (10⁻⁶/K) | along b | along c | α volume | Volume over the static one (%) | Cp (J/(K mol of atoms)) |
| --- | --- | --- | --- | --- | --- | --- | --- |
| 30 | 1.600 | 18.47 | 36.27 | 12.33 | 63.76 | 0.663 | 11.073 |
| 40 | 1.509 | 21.74 | 40.56 | 14.38 | 72.96 | 0.732 | 13.452 |
| 50 | 1.441 | 23.59 | 43.28 | 15.88 | 78.91 | 0.808 | 15.255 |
| 75 | 1.332 | 25.96 | 47.03 | 18.56 | 87.78 | 1.018 | 18.426 |
| 100 | 1.274 | 27.28 | 48.88 | 20.51 | 92.99 | 1.244 | 20.466 |
| 125 | 1.243 | 28.17 | 49.94 | 21.95 | 96.41 | 1.481 | 21.828 |
| 150 | 1.224 | 28.79 | 50.58 | 23.00 | 98.74 | 1.725 | 22.769 |
| 200 | 1.205 | 29.57 | 51.29 | 24.31 | 101.55 | 2.227 | 23.949 |
| 250 | 1.196 | 30.01 | 51.65 | 25.04 | 103.06 | 2.739 | 24.656 |
| 300 | 1.191 | 30.27 | 51.85 | 25.48 | 103.96 | 3.257 | 25.139 |
| 350 | 1.187 | 30.43 | 51.97 | 25.76 | 104.52 | 3.778 | 25.506 |
| 400 | 1.185 | 30.54 | 52.05 | 25.94 | 104.90 | 4.301 | 25.806 |
| 450 | 1.184 | 30.62 | 52.11 | 26.08 | 105.16 | 4.827 | 26.067 |
| 500 | 1.183 | 30.68 | 52.15 | 26.17 | 105.35 | 5.353 | 26.303 |

Under 30 K the mesh is too coarse for the few modes that count. By 600 K the strain from warming has passed 1.7% in the mean or 3% in one direction, and a theory of first order gives no value.

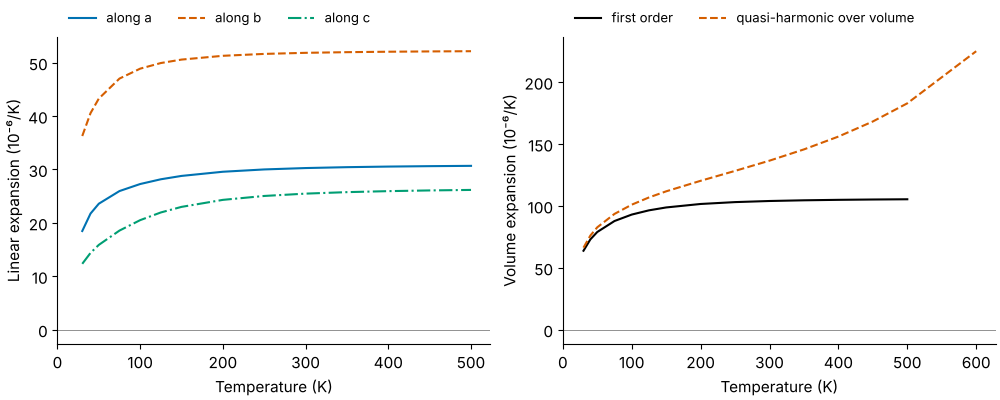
The coefficients of thermal expansion of ordering F1-1, along the conventional cell's axes to first order (left) and of its volume (right). The first-order curves end before the strain from warming passes 1.7% in the mean or 3% in one direction. The quasi-harmonic curve ends where its least free energy leaves the volumes in the fit, or at 1,000 K.

#### The quasi-harmonic approximation over volume

At each of these volumes the cell's shape and the atoms were relaxed in the static potential, and the phonons were calculated again. Energies are in meV per atom, the static one being measured from the static minimum.

| Change (%) | Volume (Å³/atom) | Static energy | Static pressure (GPa) | Lowest mode (THz) | Mean (THz) | Phonons' free energy at 0 K | 300 K | 600 K | 900 K | In the fit |
| --- | --- | --- | --- | --- | --- | --- | --- | --- | --- | --- |
| −3.5 | 34.774 | 1.96 | 0.524 | 0.07 | 3.109 | 19.28 | −78.43 | −266.37 | −494.45 | yes |
| −2.0 | 35.314 | 0.61 | 0.280 | 0.07 | 3.064 | 19.01 | −79.85 | −269.14 | −498.58 | yes |
| −1.0 | 35.675 | 0.15 | 0.134 | 0.07 | 3.036 | 18.84 | −80.79 | −271.00 | −501.36 | yes |
| 0.0 | 36.035 | 0.00 | 0.000 | 0.07 | 3.010 | 18.67 | −81.74 | −272.86 | −504.14 | yes |
| 1.0 | 36.395 | 0.14 | −0.122 | 0.06 | 2.984 | 18.51 | −82.67 | −274.70 | −506.89 | yes |
| 2.0 | 36.756 | 0.54 | −0.232 | 0.06 | 2.959 | 18.36 | −83.57 | −276.44 | −509.50 | yes |
| 3.5 | 37.296 | 1.57 | −0.378 | 0.06 | 2.925 | 18.15 | −84.92 | −279.11 | −513.48 | yes |
| 5.0 | 37.837 | 3.06 | −0.500 | 0.06 | 2.894 | 17.95 | −86.24 | −281.72 | −517.39 | yes |
| 7.0 | 38.558 | 5.62 | −0.631 | 0.05 | 2.857 | 17.72 | −87.98 | −285.16 | −522.53 | yes |
| 9.5 | 39.458 | 9.51 | −0.744 | 0.04 | 2.820 | 17.49 | −90.13 | −289.40 | −528.87 | yes |

The static energy is fitted by a third-order Birch–Murnaghan curve, which gives the calculated pressures within 0.01 GPa, and the phonons' free energy by a parabola, which misses it at 300 K by at most 0.020 meV per atom. Their sum F is least at the equilibrium volume. There B = V·∂²F/∂V², α = (∂s/∂V)/B with s the entropy, and Cp = Cv + T·V·B·α².

| T (K) | Volume (Å³/atom) | B (GPa) | α volume (10⁻⁶/K) | The same to first order | Cp (J/(K mol of atoms)) |
| --- | --- | --- | --- | --- | --- |
| 0 | 36.2343 | 12.5 | 0.0 | 0.0 | 0.000 |
| 50 | 36.3257 | 12.1 | 82.7 | 78.9 | 15.305 |
| 75 | 36.4053 | 11.9 | 93.5 | 87.8 | 18.475 |
| 100 | 36.4943 | 11.6 | 101.0 | 93.0 | 20.522 |
| 125 | 36.5892 | 11.3 | 106.8 | 96.4 | 21.892 |
| 150 | 36.6899 | 11.1 | 111.8 | 98.7 | 22.844 |
| 200 | 36.9030 | 10.5 | 120.3 | 101.5 | 24.058 |
| 250 | 37.1337 | 9.9 | 128.3 | 103.1 | 24.819 |
| 300 | 37.3797 | 9.3 | 136.5 | 104.0 | 25.385 |
| 350 | 37.6444 | 8.7 | 145.7 | 104.5 | 25.869 |
| 400 | 37.9289 | 8.1 | 156.0 | 104.9 | 26.329 |
| 450 | 38.2381 | 7.5 | 168.2 | 105.2 | 26.805 |
| 500 | 38.5742 | 6.8 | 182.9 | 105.4 | 27.326 |
| 600 | 39.3613 | 5.4 | 225.0 | none | 28.671 |

By 700 K the least free energy has left the volumes in the fit, and no value is given.

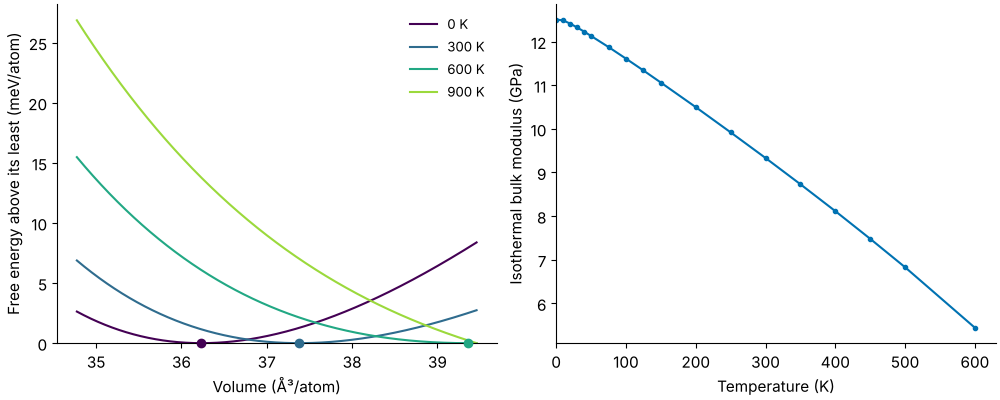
The fitted quasi-harmonic free energy of ordering F1-1 against volume, each curve measured from its own lowest value, with a dot on each minimum that lies inside the range (left). The bulk modulus is the curvature at the minimum (right).

#### Error bars

The first-order calculation was repeated with a supercell of 560 atoms, a mesh of 10×8×4 and strains of ±1.0%. Its lowest mode is 0.06 THz. At 300 K the two runs give the following.

| Run | α along a (10⁻⁶/K) | along b | along c | α volume | γ = αBV/Cv | Static B (GPa) | Cp (J/(K mol of atoms)) | Entropy (J/(K mol of atoms)) |
| --- | --- | --- | --- | --- | --- | --- | --- | --- |
| Main | 30.27 | 51.85 | 25.48 | 103.96 | 1.19 | 12.76 | 25.14 | 52.03 |
| Repeated | 24.13 | 53.61 | 27.58 | 103.40 | 1.18 | 12.76 | 25.13 | 52.03 |

The fit over volume was repeated without an outer volume.

| Fit | B (GPa) | α volume (10⁻⁶/K) |
| --- | --- | --- |
| All volumes | 9.33 | 136.55 |
| Without the smallest | 9.35 | 136.28 |
| Without the largest | 9.48 | 134.00 |

The potential was tested against r²SCAN+rVV10 in a cell of 20 atoms of ordering F1-1, at rest and with every atom moved at random by about 0.06 Å along each axis, one way and then the opposite way. The part of the forces that changes sign is harmonic, and the part that keeps its sign is anharmonic.

| Part | DFT's rms force (eV/Å) | The potential's over DFT's, by least squares | Rms miss |
| --- | --- | --- | --- |
| Harmonic | 0.3975 | 0.99 | 3% |
| Anharmonic | 0.1019 | 1.00 | 5% |

Scaling each set of constants to match DFT gives a further row. The expansion goes as the cubic constants over the square of the harmonic ones, γ as their plain ratio, B as the harmonic ones, and the entropy as −1.5R times their logarithm.

| Value | Source | Arithmetic | Change |
| --- | --- | --- | --- |
| Volume expansion, first order (10⁻⁶/K) | supercell, mesh and strain | 103.40 − 103.96 | −0.56 |
| Volume expansion, first order (10⁻⁶/K) | the two theories | 136.55 − 103.96 | 32.59 |
| Volume expansion, first order (10⁻⁶/K) | the potential against DFT | 103.96 × (0.99²/1.00 − 1) | −2.07 |
| Volume expansion, quasi-harmonic over volume (10⁻⁶/K) | the two theories | 103.96 − 136.55 | −32.59 |
| Volume expansion, quasi-harmonic over volume (10⁻⁶/K) | the fit's range | 134.00 − 136.55 | −2.55 |
| Volume expansion, quasi-harmonic over volume (10⁻⁶/K) | the potential against DFT | 136.55 × (0.99²/1.00 − 1) | −2.72 |
| Grüneisen parameter, αBV/Cv | supercell, mesh and strain | 1.18 − 1.19 | −0.01 |
| Grüneisen parameter, αBV/Cv | the two theories | 32.59 × 0.0115, which is BV/Cv in 10⁶ K | 0.37 |
| Grüneisen parameter, αBV/Cv | the potential against DFT | 1.19 × (0.99/1.00 − 1) | −0.01 |
| Cp (J/(K mol of atoms)) | supercell, mesh and strain | 25.13 − 25.14 | −0.01 |
| Cp (J/(K mol of atoms)) | the expansion's bar | 2 × 32.66/103.96 × 0.96, which is Cp − Cv | 0.60 |
| Vibrational entropy (J/(K mol of atoms)) | supercell, mesh and strain | 52.03 − 52.03 | 0.00 |
| Vibrational entropy (J/(K mol of atoms)) | the potential against DFT | 1.5R × ln 0.99 | −0.13 |
| Static bulk modulus (GPa) | supercell, mesh and strain | 12.76 − 12.76 | 0.00 |
| Static bulk modulus (GPa) | the potential against DFT | 12.76 × (1/0.99 − 1) | 0.13 |
| Bulk modulus, quasi-harmonic over volume (GPa) | the fit's range | 9.48 − 9.33 | 0.15 |
| Bulk modulus, quasi-harmonic over volume (GPa) | the potential against DFT | 9.33 × (1/0.99 − 1) | 0.09 |

A value's bar is the root of the sum of the squares of its changes, and at least one in the last place that is printed.

### Ordering S9

The ordering (P1, 20 atoms) was taken from DFT and relaxed again in the learned potential, since phonons need a structure at rest in the forces that are used. Its volume went from 37.459 to 36.251 Å³ per atom, a change of −3.2%, and the furthest that an atom moved within the cell was 0.138 Å. The conventional cell is then a = 6.140, b = 7.663 and c = 17.030 Å, with α = 82.1°, β = 80.0° and γ = 67.1°.

The force constants come from moving each of the 20 atoms of the primitive cell by ±0.02 Å along three axes, in a supercell of 1120 atoms. On a mesh of 14×12×4 wave vectors, which avoids Γ, the frequencies reach 9.70 THz and average 3.00 THz. The lowest is 0.05 THz, so none is imaginary.

The mesh's modes are spread as follows, per atom of the crystal. Each mode is divided among the elements by their shares of its kinetic energy.

| Frequency (THz) | All | Li | Ag | In | I | Au |
| --- | --- | --- | --- | --- | --- | --- |
| 0.00 to 0.32 | 0.0155 | 0.0001 | 0.0016 | 0.0013 | 0.0096 | 0.0028 |
| 0.32 to 0.65 | 0.1812 | 0.0008 | 0.0288 | 0.0126 | 0.1074 | 0.0317 |
| 0.65 to 0.97 | 0.3884 | 0.0018 | 0.0459 | 0.0306 | 0.2495 | 0.0605 |
| 0.97 to 1.29 | 0.4347 | 0.0020 | 0.0452 | 0.0282 | 0.2911 | 0.0682 |
| 1.29 to 1.62 | 0.3259 | 0.0028 | 0.0248 | 0.0168 | 0.2055 | 0.0759 |
| 1.62 to 1.94 | 0.2202 | 0.0023 | 0.0090 | 0.0302 | 0.1742 | 0.0046 |
| 1.94 to 2.26 | 0.0996 | 0.0003 | 0.0076 | 0.0049 | 0.0862 | 0.0005 |
| 2.26 to 2.59 | 0.1345 | 0.0002 | 0.0310 | 0.0013 | 0.1007 | 0.0012 |
| 2.59 to 2.91 | 0.1077 | 0.0002 | 0.0300 | 0.0005 | 0.0765 | 0.0006 |
| 2.91 to 3.23 | 0.0423 | 0.0001 | 0.0037 | 0.0003 | 0.0378 | 0.0005 |
| 3.23 to 3.56 | 0.1000 | 0.0001 | 0.0442 | 0.0003 | 0.0551 | 0.0004 |
| 3.56 to 3.88 | 0.0500 | 0.0000 | 0.0235 | 0.0001 | 0.0257 | 0.0007 |
| 3.88 to 4.20 | 0.1000 | 0.0002 | 0.0010 | 0.0000 | 0.0988 | 0.0000 |
| 4.53 to 4.85 | 0.1000 | 0.0002 | 0.0027 | 0.0001 | 0.0964 | 0.0006 |
| 5.17 to 5.50 | 0.1479 | 0.0013 | 0.0001 | 0.0807 | 0.0658 | 0.0001 |
| 5.50 to 5.82 | 0.0726 | 0.0004 | 0.0000 | 0.0414 | 0.0307 | 0.0001 |
| 5.82 to 6.14 | 0.0795 | 0.0007 | 0.0001 | 0.0476 | 0.0310 | 0.0003 |
| 6.14 to 6.47 | 0.1000 | 0.0007 | 0.0005 | 0.0005 | 0.0472 | 0.0512 |
| 7.11 to 7.44 | 0.0054 | 0.0050 | 0.0000 | 0.0000 | 0.0003 | 0.0000 |
| 7.44 to 7.76 | 0.0446 | 0.0420 | 0.0001 | 0.0003 | 0.0020 | 0.0001 |
| 8.08 to 8.40 | 0.0647 | 0.0618 | 0.0000 | 0.0007 | 0.0022 | 0.0001 |
| 8.40 to 8.73 | 0.0839 | 0.0804 | 0.0000 | 0.0008 | 0.0028 | 0.0000 |
| 8.73 to 9.05 | 0.0013 | 0.0013 | 0.0000 | 0.0000 | 0.0000 | 0.0000 |
| 9.05 to 9.37 | 0.0500 | 0.0479 | 0.0000 | 0.0003 | 0.0018 | 0.0000 |
| 9.37 to 9.70 | 0.0500 | 0.0477 | 0.0000 | 0.0005 | 0.0018 | 0.0000 |

#### Heat capacity and entropy

With x = hν/kT, a mode adds k·x²eˣ/(eˣ − 1)² to the heat capacity, k[x/(eˣ − 1) − ln(1 − e⁻ˣ)] to the entropy, and hν/2 + kT ln(1 − e⁻ˣ) to the free energy. These are averaged over the mesh, and given per atom. The mean square frequency is 15.34 THz², which corresponds to a Debye temperature of (h/k)·√(5⟨ν²⟩/3) = 243 K.

| T (K) | Free energy (meV) | Energy (meV) | Entropy (k) | Cv (k) | Cv (J/(g K)) |
| --- | --- | --- | --- | --- | --- |
| 0 | 18.64 | 18.64 | 0.0000 | 0.0000 | 0.0000 |
| 30 | 17.66 | 20.27 | 1.0098 | 1.3339 | 0.0934 |
| 40 | 16.60 | 21.54 | 1.4337 | 1.6121 | 0.1128 |
| 50 | 15.20 | 23.03 | 1.8171 | 1.8235 | 0.1276 |
| 75 | 10.37 | 27.39 | 2.6325 | 2.1941 | 0.1536 |
| 100 | 3.96 | 32.38 | 3.2984 | 2.4293 | 0.1700 |
| 125 | −3.76 | 37.79 | 3.8581 | 2.5827 | 0.1808 |
| 150 | −12.61 | 43.48 | 4.3387 | 2.6853 | 0.1879 |
| 200 | −33.07 | 55.34 | 5.1297 | 2.8061 | 0.1964 |
| 250 | −56.59 | 67.58 | 5.7634 | 2.8700 | 0.2009 |
| 300 | −82.59 | 80.03 | 6.2902 | 2.9073 | 0.2035 |
| 350 | −110.68 | 92.61 | 6.7403 | 2.9307 | 0.2051 |
| 400 | −140.59 | 105.27 | 7.1327 | 2.9463 | 0.2062 |
| 450 | −172.08 | 117.99 | 7.4804 | 2.9571 | 0.2070 |
| 500 | −205.00 | 130.75 | 7.7924 | 2.9650 | 0.2075 |
| 600 | −274.55 | 156.35 | 8.3340 | 2.9754 | 0.2082 |
| 700 | −348.39 | 182.02 | 8.7931 | 2.9817 | 0.2087 |
| 800 | −425.92 | 207.73 | 9.1916 | 2.9859 | 0.2090 |
| 900 | −506.67 | 233.48 | 9.5434 | 2.9887 | 0.2092 |
| 1000 | −590.29 | 259.24 | 9.8585 | 2.9908 | 0.2093 |

#### Stiffness

The cell was strained by ±0.6% in each of the six Voigt directions, with shears as engineering strains, and its atoms were relaxed each time. x, y and z are the Cartesian axes in which the conventional cell's unit vectors are a = (1.000, 0.000, 0.000), b = (0.388, 0.921, 0.000), c = (0.174, 0.076, 0.982). Stresses are in GPa, and positive in tension.

| Strain | xx | yy | zz | yz | xz | xy | Energy (meV/atom) | Largest shift (Å) |
| --- | --- | --- | --- | --- | --- | --- | --- | --- |
| +xx | 0.094 | 0.061 | 0.073 | 0.001 | −0.001 | −0.001 | 0.064 | 0.020 |
| −xx | −0.096 | −0.065 | −0.077 | −0.001 | 0.000 | 0.000 | 0.065 | 0.020 |
| +yy | 0.061 | 0.100 | 0.044 | 0.007 | −0.002 | 0.001 | 0.069 | 0.019 |
| −yy | −0.064 | −0.108 | −0.047 | −0.008 | 0.001 | −0.002 | 0.073 | 0.021 |
| +zz | 0.073 | 0.044 | 0.112 | −0.004 | 0.002 | 0.001 | 0.077 | 0.013 |
| −zz | −0.077 | −0.047 | −0.118 | 0.005 | −0.002 | −0.001 | 0.079 | 0.016 |
| +yz | 0.001 | 0.007 | −0.005 | 0.028 | −0.001 | −0.002 | 0.019 | 0.012 |
| −yz | −0.002 | −0.008 | 0.004 | −0.028 | 0.000 | 0.001 | 0.019 | 0.011 |
| +xz | −0.001 | −0.003 | 0.002 | −0.001 | 0.049 | −0.006 | 0.034 | 0.020 |
| −xz | 0.000 | 0.001 | −0.002 | 0.000 | −0.050 | 0.006 | 0.034 | 0.018 |
| +xy | −0.002 | 0.001 | 0.000 | −0.001 | −0.006 | 0.042 | 0.029 | 0.017 |
| −xy | 0.000 | −0.002 | −0.001 | 0.002 | 0.006 | −0.042 | 0.029 | 0.016 |

Each column of the stiffness is the difference between two such stresses over 0.012. So C₁₁ = (0.094 − (−0.096))/0.012 = 15.8 GPa. Making the matrix symmetric and giving it the relaxed structure's symmetry changes no entry by more than 0.1 GPa.

| C (GPa) | xx | yy | zz | yz | xz | xy |
| --- | --- | --- | --- | --- | --- | --- |
| xx | 15.8 | 10.4 | 12.5 | 0.2 | −0.1 | −0.1 |
| yy | 10.4 | 17.4 | 7.6 | 1.2 | −0.3 | 0.3 |
| zz | 12.5 | 7.6 | 19.1 | −0.8 | 0.4 | 0.1 |
| yz | 0.2 | 1.2 | −0.8 | 4.7 | −0.1 | −0.2 |
| xz | −0.1 | −0.3 | 0.4 | −0.1 | 8.3 | −1.0 |
| xy | −0.1 | 0.3 | 0.1 | −0.2 | −1.0 | 7.0 |

Its least eigenvalue is 3.8 GPa, so it resists every strain. Its inverse is the compliance S, and one over the sum of S's upper left nine entries is the static bulk modulus under even pressure, 12.5 GPa.

#### Grüneisen parameters

The force constants were calculated again in each of the twelve strained cells. A mode with eigenvector e and angular frequency ω then has γᵢ = −⟨e|∂D/∂εᵢ|e⟩/(2ω²) = −∂ln ω/∂εᵢ, where D is the dynamical matrix, and its volume parameter is the mean of γ along x, y and z. The optical modes at Γ are these. Modes within 0.005 THz share their mean. No separate long-range electric term is added to the phonons, so the splitting of longitudinal from transverse optical modes is missing at Γ and rough near it.

| Mode | THz | Mostly | γ xx | γ yy | γ zz | γ volume |
| --- | --- | --- | --- | --- | --- | --- |
| 4 | 0.48 | I 58% | 4.29 | 3.15 | 0.34 | 2.59 |
| 5 | 0.52 | I 60% | 3.81 | 3.25 | 0.51 | 2.52 |
| 6 | 0.61 | I 69% | 3.31 | 3.43 | 1.07 | 2.60 |
| 7 | 0.68 | I 61% | 1.42 | −0.72 | 3.08 | 1.26 |
| 8 | 0.84 | I 52% | 1.81 | 1.46 | 1.71 | 1.66 |
| 9 | 0.84 | I 66% | 1.81 | 1.46 | 1.71 | 1.66 |
| 10 | 0.87 | I 59% | 2.19 | 2.11 | 2.44 | 2.25 |
| 11 | 0.93 | I 59% | 0.95 | −0.33 | 2.93 | 1.18 |
| 12 | 0.97 | I 76% | 2.62 | 1.69 | 5.41 | 3.24 |
| 13 | 1.02 | I 80% | 1.29 | 0.69 | 1.79 | 1.26 |
| 14 | 1.08 | I 64% | 0.99 | 1.09 | 1.25 | 1.11 |
| 15 | 1.09 | I 54% | 0.86 | 0.25 | 0.89 | 0.67 |
| 16 | 1.12 | I 51% | 1.23 | 1.23 | 1.23 | 1.23 |
| 17 | 1.15 | I 83% | 2.52 | 1.66 | 2.11 | 2.10 |
| 18 | 1.25 | I 42% | 1.21 | 1.14 | 1.36 | 1.24 |
| 19 | 1.30 | I 73% | 1.82 | 0.93 | 0.71 | 1.15 |
| 20 | 1.32 | I 91% | 3.10 | 1.64 | 2.92 | 2.55 |
| 21 | 1.39 | I 56% | 1.13 | 0.79 | 0.86 | 0.93 |
| 22 | 1.42 | I 54% | 0.59 | 0.24 | 1.27 | 0.70 |
| 23 | 1.46 | Au 49% | 1.10 | −0.52 | 2.16 | 0.91 |
| 24 | 1.48 | I 75% | 1.34 | 0.70 | 1.09 | 1.05 |
| 25 | 1.56 | I 55% | 0.63 | 0.16 | 1.10 | 0.63 |
| 26 | 1.58 | I 81% | 1.63 | 0.53 | 1.25 | 1.14 |
| 27 | 1.62 | I 71% | 0.25 | 0.47 | 0.33 | 0.35 |
| 28 | 1.64 | I 78% | 1.42 | 0.88 | 1.07 | 1.12 |
| 29 | 1.76 | I 78% | 0.59 | 0.75 | 0.72 | 0.69 |
| 30 | 1.76 | I 79% | 0.45 | 0.44 | 0.71 | 0.53 |
| 31 | 1.78 | I 83% | 0.75 | 0.92 | 0.44 | 0.70 |
| 32 | 1.87 | I 82% | 0.37 | 0.73 | 0.75 | 0.62 |
| 33 | 2.21 | I 96% | 0.97 | 1.27 | 1.15 | 1.13 |
| 34 | 2.33 | I 81% | 0.30 | 0.70 | 0.45 | 0.48 |
| 35 | 2.36 | I 91% | 0.97 | 1.01 | 1.17 | 1.05 |
| 36 | 2.45 | I 56% | 0.39 | 1.08 | 1.32 | 0.93 |
| 37 | 2.80 | I 60% | 1.40 | 0.72 | 1.57 | 1.23 |
| 38 | 2.82 | I 78% | 1.02 | 0.91 | 1.51 | 1.14 |
| 39 | 2.86 | I 88% | 0.41 | 0.88 | 1.00 | 0.76 |
| 40 | 3.37 | I 60% | 1.00 | 0.68 | 1.18 | 0.95 |
| 41 | 3.46 | I 50% | 0.48 | 1.51 | 0.42 | 0.80 |
| 42 | 3.70 | I 52% | 0.48 | 1.45 | 0.46 | 0.79 |
| 43 | 4.06 | I 100% | 0.34 | 0.39 | 0.36 | 0.37 |
| 44 | 4.10 | I 100% | 0.37 | 0.37 | 0.40 | 0.38 |
| 45 | 4.65 | I 96% | 0.53 | 0.46 | 0.25 | 0.41 |
| 46 | 4.69 | I 97% | 0.61 | 0.46 | 0.31 | 0.46 |
| 47 | 5.30 | In 54% | 0.00 | 0.39 | 0.43 | 0.27 |
| 48 | 5.36 | In 54% | 0.05 | 0.42 | 0.48 | 0.31 |
| 49 | 5.39 | In 55% | 0.36 | 0.29 | 0.01 | 0.22 |
| 50 | 5.61 | In 57% | 0.38 | 0.23 | 0.05 | 0.22 |
| 51 | 5.78 | In 59% | 0.54 | 0.30 | 0.57 | 0.47 |
| 52 | 5.85 | In 60% | 0.54 | 0.29 | 0.46 | 0.43 |
| 53 | 6.14 | Au 52% | 0.48 | 0.37 | 0.20 | 0.35 |
| 54 | 6.16 | Au 51% | 0.44 | 0.30 | 0.23 | 0.32 |
| 55 | 7.40 | Li 93% | 0.14 | 0.93 | 1.27 | 0.78 |
| 56 | 8.36 | Li 96% | 0.91 | 0.97 | 1.68 | 1.19 |
| 57 | 8.40 | Li 96% | 1.34 | 0.78 | 1.10 | 1.08 |
| 58 | 8.72 | Li 97% | 1.44 | 0.73 | 0.63 | 0.93 |
| 59 | 9.11 | Li 96% | 1.21 | 0.96 | 1.47 | 1.21 |
| 60 | 9.55 | Li 95% | 1.67 | 0.94 | 1.77 | 1.46 |

Over the whole mesh, with the branches numbered by frequency at each wave vector:

| Branch | Range (THz) | Mean γ | Its standard deviation | Heat capacity at 300 K (k) | Mostly |
| --- | --- | --- | --- | --- | --- |
| 1 | 0.05 to 0.56 | 2.21 | 0.96 | 0.994 | I 59% |
| 2 | 0.09 to 0.62 | 1.85 | 0.86 | 0.996 | I 60% |
| 3 | 0.18 to 0.66 | 1.99 | 0.87 | 0.999 | I 59% |
| 4 | 0.37 to 0.69 | 1.95 | 0.64 | 0.999 | I 61% |
| 5 | 0.45 to 0.72 | 1.99 | 0.76 | 0.999 | I 62% |
| 6 | 0.57 to 0.77 | 1.89 | 0.71 | 0.999 | I 63% |
| 7 | 0.65 to 0.83 | 1.86 | 0.53 | 0.999 | I 64% |
| 8 | 0.75 to 0.85 | 1.75 | 0.50 | 0.999 | I 63% |
| 9 | 0.79 to 0.88 | 1.64 | 0.46 | 0.998 | I 63% |
| 10 | 0.84 to 0.93 | 1.58 | 0.37 | 0.998 | I 64% |
| 11 | 0.89 to 0.98 | 1.49 | 0.41 | 0.998 | I 68% |
| 12 | 0.92 to 1.01 | 1.51 | 0.38 | 0.998 | I 68% |
| 13 | 0.95 to 1.04 | 1.54 | 0.33 | 0.998 | I 68% |
| 14 | 0.98 to 1.08 | 1.47 | 0.32 | 0.998 | I 66% |
| 15 | 1.01 to 1.11 | 1.48 | 0.25 | 0.998 | I 65% |
| 16 | 1.07 to 1.15 | 1.46 | 0.23 | 0.997 | I 66% |
| 17 | 1.08 to 1.18 | 1.49 | 0.28 | 0.997 | I 68% |
| 18 | 1.12 to 1.26 | 1.43 | 0.31 | 0.997 | I 68% |
| 19 | 1.15 to 1.30 | 1.37 | 0.36 | 0.997 | I 64% |
| 20 | 1.19 to 1.32 | 1.38 | 0.27 | 0.997 | I 70% |
| 21 | 1.26 to 1.40 | 1.17 | 0.31 | 0.996 | I 64% |
| 22 | 1.28 to 1.43 | 1.09 | 0.31 | 0.996 | I 64% |
| 23 | 1.32 to 1.49 | 1.26 | 0.28 | 0.996 | I 66% |
| 24 | 1.38 to 1.51 | 1.23 | 0.35 | 0.996 | I 62% |
| 25 | 1.40 to 1.55 | 1.17 | 0.40 | 0.995 | I 59% |
| 26 | 1.49 to 1.59 | 0.87 | 0.25 | 0.995 | I 55% |
| 27 | 1.55 to 1.63 | 0.70 | 0.15 | 0.995 | I 76% |
| 28 | 1.63 to 1.72 | 0.80 | 0.21 | 0.994 | I 75% |
| 29 | 1.74 to 1.80 | 0.54 | 0.09 | 0.993 | I 76% |
| 30 | 1.76 to 1.87 | 0.66 | 0.09 | 0.993 | I 79% |
| 31 | 1.79 to 1.96 | 0.63 | 0.09 | 0.992 | I 85% |
| 32 | 1.85 to 2.01 | 0.67 | 0.10 | 0.992 | I 85% |
| 33 | 2.17 to 2.26 | 0.92 | 0.21 | 0.990 | I 87% |
| 34 | 2.23 to 2.36 | 0.88 | 0.20 | 0.989 | I 82% |
| 35 | 2.33 to 2.46 | 1.01 | 0.13 | 0.988 | I 88% |
| 36 | 2.44 to 2.52 | 0.80 | 0.05 | 0.987 | I 58% |
| 37 | 2.78 to 2.82 | 1.11 | 0.06 | 0.983 | I 63% |
| 38 | 2.81 to 2.89 | 1.14 | 0.03 | 0.983 | I 77% |
| 39 | 2.87 to 2.99 | 0.90 | 0.06 | 0.982 | I 89% |
| 40 | 3.36 to 3.39 | 0.92 | 0.03 | 0.976 | I 58% |
| 41 | 3.42 to 3.48 | 0.77 | 0.02 | 0.975 | I 52% |
| 42 | 3.66 to 3.71 | 0.71 | 0.05 | 0.971 | I 51% |
| 43 | 4.06 to 4.07 | 0.37 | 0.01 | 0.965 | I 100% |
| 44 | 4.09 to 4.12 | 0.39 | 0.01 | 0.965 | I 98% |
| 45 | 4.61 to 4.65 | 0.39 | 0.01 | 0.955 | I 96% |
| 46 | 4.65 to 4.69 | 0.43 | 0.01 | 0.955 | I 97% |
| 47 | 5.30 to 5.37 | 0.27 | 0.01 | 0.941 | In 54% |
| 48 | 5.34 to 5.43 | 0.27 | 0.02 | 0.940 | In 54% |
| 49 | 5.39 to 5.55 | 0.26 | 0.02 | 0.939 | In 55% |
| 50 | 5.50 to 5.66 | 0.24 | 0.02 | 0.937 | In 56% |
| 51 | 5.78 to 5.87 | 0.44 | 0.01 | 0.931 | In 60% |
| 52 | 5.85 to 5.97 | 0.44 | 0.04 | 0.929 | In 60% |
| 53 | 6.14 to 6.16 | 0.34 | 0.01 | 0.923 | Au 52% |
| 54 | 6.16 to 6.19 | 0.34 | 0.01 | 0.922 | Au 51% |
| 55 | 7.40 to 7.69 | 0.77 | 0.03 | 0.887 | Li 94% |
| 56 | 8.26 to 8.41 | 1.03 | 0.08 | 0.864 | Li 96% |
| 57 | 8.35 to 8.66 | 1.14 | 0.06 | 0.861 | Li 95% |
| 58 | 8.52 to 8.80 | 1.11 | 0.09 | 0.856 | Li 96% |
| 59 | 9.12 to 9.28 | 1.19 | 0.03 | 0.837 | Li 96% |
| 60 | 9.56 to 9.70 | 1.46 | 0.02 | 0.824 | Li 95% |

#### Expansion to first order

Warming at a fixed cell builds up a thermal pressure, positive in compression, whose slope with temperature is Σ c·γᵢ/V over the modes, where c is a mode's heat capacity. Letting the cell yield turns that into α = S·Σ c·γ/V. At 300 K, Cv = 2.9073 k per atom and V = 36.251 Å³ per atom, so Cv/V = 1.1073 MPa/K.

| Direction | γ, weighted by heat capacity | Thermal pressure's slope (MPa/K) | α (10⁻⁶/K) |
| --- | --- | --- | --- |
| xx | 1.123 | 1.244 | 38.90 |
| yy | 0.958 | 1.060 | 21.51 |
| zz | 1.152 | 1.276 | 32.71 |
| yz | 0.107 | 0.119 | 26.86 |
| xz | 0.284 | 0.314 | 43.96 |
| xy | 0.282 | 0.312 | 50.64 |

The first three add up to a volume coefficient of 93.1×10⁻⁶/K, and the shears are engineering strains. The tensor's principal values are 3.2, 16.6, 73.3×10⁻⁶/K. Zero-point motion alone swells the static cell by 0.54% in volume. The heat capacity at constant pressure adds T·V·α·C·α, which is 0.1148 k per atom at 300 K.

| T (K) | γ = αBV/Cv | α along a (10⁻⁶/K) | along b | along c | α volume | Volume over the static one (%) | Cp (J/(K mol of atoms)) |
| --- | --- | --- | --- | --- | --- | --- | --- |
| 30 | 1.354 | 31.29 | 29.11 | 24.10 | 55.21 | 0.626 | 11.135 |
| 40 | 1.286 | 33.11 | 32.08 | 28.49 | 63.34 | 0.686 | 13.475 |
| 50 | 1.234 | 34.02 | 34.18 | 31.26 | 68.78 | 0.752 | 15.262 |
| 75 | 1.151 | 35.32 | 37.42 | 35.24 | 77.17 | 0.935 | 18.422 |
| 100 | 1.108 | 36.27 | 39.19 | 37.62 | 82.26 | 1.135 | 20.460 |
| 125 | 1.085 | 37.00 | 40.24 | 39.24 | 85.63 | 1.345 | 21.822 |
| 150 | 1.072 | 37.55 | 40.91 | 40.38 | 87.94 | 1.562 | 22.762 |
| 200 | 1.058 | 38.25 | 41.66 | 41.78 | 90.73 | 2.010 | 23.941 |
| 250 | 1.052 | 38.65 | 42.04 | 42.55 | 92.24 | 2.467 | 24.646 |
| 300 | 1.048 | 38.89 | 42.26 | 43.01 | 93.12 | 2.931 | 25.127 |
| 350 | 1.046 | 39.05 | 42.40 | 43.30 | 93.69 | 3.398 | 25.491 |
| 400 | 1.045 | 39.15 | 42.49 | 43.50 | 94.06 | 3.868 | 25.790 |

Under 30 K the mesh is too coarse for the few modes that count. By 450 K the strain from warming has passed 1.7% in the mean or 3% in one direction, and a theory of first order gives no value.

#### The quasi-harmonic approximation over volume

At each of these volumes the cell's shape and the atoms were relaxed in the static potential, and the phonons were calculated again. Energies are in meV per atom, the static one being measured from the static minimum.

| Change (%) | Volume (Å³/atom) | Static energy | Static pressure (GPa) | Lowest mode (THz) | Mean (THz) | Phonons' free energy at 0 K | 300 K | 600 K | 900 K | In the fit |
| --- | --- | --- | --- | --- | --- | --- | --- | --- | --- | --- |
| −3.5 | 34.982 | 1.92 | 0.511 | 0.05 | 3.099 | 19.22 | −79.69 | −268.87 | −498.19 | yes |
| −2.0 | 35.526 | 0.60 | 0.273 | 0.05 | 3.057 | 18.96 | −80.92 | −271.28 | −501.79 | yes |
| −1.0 | 35.888 | 0.15 | 0.131 | 0.05 | 3.030 | 18.80 | −81.75 | −272.91 | −504.23 | yes |
| 0.0 | 36.251 | 0.00 | 0.000 | 0.05 | 3.005 | 18.64 | −82.58 | −274.54 | −506.67 | yes |
| 1.0 | 36.613 | 0.14 | −0.119 | 0.05 | 2.981 | 18.49 | −83.40 | −276.13 | −509.04 | yes |
| 2.0 | 36.976 | 0.53 | −0.227 | 0.05 | 2.958 | 18.35 | −84.22 | −277.75 | −511.45 | yes |
| 3.5 | 37.520 | 1.55 | −0.369 | 0.04 | 2.927 | 18.16 | −85.37 | −280.01 | −514.83 | yes |
| 5.0 | 38.063 | 3.01 | −0.489 | 0.04 | 2.897 | 17.97 | −86.54 | −282.32 | −518.29 | yes |
| 7.0 | 38.788 | 5.52 | −0.615 | 0.03 | 2.864 | 17.76 | −88.02 | −285.24 | −522.66 | yes |
| 9.5 | 39.695 | 9.34 | −0.726 | 0.03 | 2.829 | 17.55 | −89.71 | −288.58 | −527.63 | yes |

The static energy is fitted by a third-order Birch–Murnaghan curve, which gives the calculated pressures within 0.01 GPa, and the phonons' free energy by a parabola, which misses it at 300 K by at most 0.038 meV per atom. Their sum F is least at the equilibrium volume. There B = V·∂²F/∂V², α = (∂s/∂V)/B with s the entropy, and Cp = Cv + T·V·B·α².

| T (K) | Volume (Å³/atom) | B (GPa) | α volume (10⁻⁶/K) | The same to first order | Cp (J/(K mol of atoms)) |
| --- | --- | --- | --- | --- | --- |
| 0 | 36.4395 | 12.2 | 0.0 | 0.0 | 0.000 |
| 50 | 36.5184 | 12.0 | 70.8 | 68.8 | 15.272 |
| 75 | 36.5880 | 11.8 | 80.4 | 77.2 | 18.415 |
| 100 | 36.6645 | 11.5 | 86.8 | 82.3 | 20.439 |
| 125 | 36.7470 | 11.3 | 91.6 | 85.6 | 21.786 |
| 150 | 36.8330 | 11.1 | 95.5 | 87.9 | 22.711 |
| 200 | 37.0156 | 10.7 | 101.6 | 90.7 | 23.864 |
| 250 | 37.2088 | 10.2 | 106.6 | 92.2 | 24.551 |
| 300 | 37.4115 | 9.8 | 111.3 | 93.1 | 25.024 |
| 350 | 37.6247 | 9.4 | 116.1 | 93.7 | 25.394 |
| 400 | 37.8486 | 8.9 | 121.0 | 94.1 | 25.710 |
| 450 | 38.0830 | 8.5 | 126.3 | none | 26.000 |
| 500 | 38.3304 | 8.0 | 132.0 | none | 26.281 |
| 600 | 38.8641 | 7.1 | 145.2 | none | 26.855 |
| 700 | 39.4638 | 6.2 | 161.8 | none | 27.495 |

By 800 K the least free energy has left the volumes in the fit, and no value is given.

#### Error bars

The first-order calculation was repeated with a supercell of 560 atoms, a mesh of 10×8×4 and strains of ±1.0%. Its lowest mode is 0.06 THz. At 300 K the two runs give the following.

| Run | α along a (10⁻⁶/K) | along b | along c | α volume | γ = αBV/Cv | Static B (GPa) | Cp (J/(K mol of atoms)) | Entropy (J/(K mol of atoms)) |
| --- | --- | --- | --- | --- | --- | --- | --- | --- |
| Main | 38.89 | 42.26 | 43.01 | 93.12 | 1.05 | 12.46 | 25.13 | 52.30 |
| Repeated | 38.60 | 42.61 | 43.58 | 93.70 | 1.06 | 12.47 | 25.14 | 52.31 |

The fit over volume was repeated without an outer volume.

| Fit | B (GPa) | α volume (10⁻⁶/K) |
| --- | --- | --- |
| All volumes | 9.80 | 111.35 |
| Without the smallest | 9.91 | 110.52 |
| Without the largest | 9.71 | 113.47 |

The potential was tested against r²SCAN+rVV10 in a cell of 20 atoms of ordering S9, at rest and with every atom moved at random by about 0.06 Å along each axis, one way and then the opposite way. The part of the forces that changes sign is harmonic, and the part that keeps its sign is anharmonic.

| Part | DFT's rms force (eV/Å) | The potential's over DFT's, by least squares | Rms miss |
| --- | --- | --- | --- |
| Harmonic | 0.3625 | 0.98 | 4% |
| Anharmonic | 0.0881 | 0.98 | 18% |

Scaling each set of constants to match DFT gives a further row. The expansion goes as the cubic constants over the square of the harmonic ones, γ as their plain ratio, B as the harmonic ones, and the entropy as −1.5R times their logarithm.

| Value | Source | Arithmetic | Change |
| --- | --- | --- | --- |
| Volume expansion, first order (10⁻⁶/K) | supercell, mesh and strain | 93.70 − 93.12 | 0.58 |
| Volume expansion, first order (10⁻⁶/K) | the two theories | 111.35 − 93.12 | 18.23 |
| Volume expansion, first order (10⁻⁶/K) | the potential against DFT | 93.12 × (0.98²/0.98 − 1) | −1.86 |
| Volume expansion, quasi-harmonic over volume (10⁻⁶/K) | the two theories | 93.12 − 111.35 | −18.23 |
| Volume expansion, quasi-harmonic over volume (10⁻⁶/K) | the fit's range | 113.47 − 111.35 | 2.12 |
| Volume expansion, quasi-harmonic over volume (10⁻⁶/K) | the potential against DFT | 111.35 × (0.98²/0.98 − 1) | −2.23 |
| Grüneisen parameter, αBV/Cv | supercell, mesh and strain | 1.06 − 1.05 | 0.01 |
| Grüneisen parameter, αBV/Cv | the two theories | 18.23 × 0.0113, which is BV/Cv in 10⁶ K | 0.21 |
| Grüneisen parameter, αBV/Cv | the potential against DFT | 1.05 × (0.98/0.98 − 1) | 0.00 |
| Cp (J/(K mol of atoms)) | supercell, mesh and strain | 25.14 − 25.13 | 0.01 |
| Cp (J/(K mol of atoms)) | the expansion's bar | 2 × 18.33/93.12 × 0.95, which is Cp − Cv | 0.37 |
| Vibrational entropy (J/(K mol of atoms)) | supercell, mesh and strain | 52.31 − 52.30 | 0.01 |
| Vibrational entropy (J/(K mol of atoms)) | the potential against DFT | 1.5R × ln 0.98 | −0.25 |
| Static bulk modulus (GPa) | supercell, mesh and strain | 12.47 − 12.46 | 0.01 |
| Static bulk modulus (GPa) | the potential against DFT | 12.46 × (1/0.98 − 1) | 0.25 |
| Bulk modulus, quasi-harmonic over volume (GPa) | the fit's range | 9.91 − 9.80 | 0.11 |
| Bulk modulus, quasi-harmonic over volume (GPa) | the potential against DFT | 9.80 × (1/0.98 − 1) | 0.20 |

A value's bar is the root of the sum of the squares of its changes, and at least one in the last place that is printed.

### The polymorph's values

| At 300 K | Value | Error bar | The bar covers | Spread among orderings |
| --- | --- | --- | --- | --- |
| Volume expansion, first order (10⁻⁶/K) | 100.8 | ±28.5 | supercell, mesh and strain; the two theories; the potential against DFT | 4.9 |
| Volume expansion, quasi-harmonic over volume (10⁻⁶/K) | 129.2 | ±28.6 | the two theories; the fit's range; the potential against DFT | 11.5 |
| Grüneisen parameter, αBV/Cv | 1.15 | ±0.32 | supercell, mesh and strain; the two theories; the potential against DFT | 0.06 |
| Cp (J/(K mol of atoms)) | 25.14 | ±0.53 | supercell, mesh and strain; the expansion's bar | 0.01 |
| Vibrational entropy (J/(K mol of atoms)) | 52.11 | ±0.17 | supercell, mesh and strain; the potential against DFT | 0.12 |
| Static bulk modulus (GPa) | 12.7 | ±0.2 | supercell, mesh and strain; the potential against DFT | 0.1 |
| Bulk modulus, quasi-harmonic over volume (GPa) | 9.5 | ±0.2 | the fit's range; the potential against DFT | 0.2 |
| Cp (J/(g K)) | 0.212 | ±0.004 | supercell, mesh and strain; the expansion's bar | 0.000 |
| Debye temperature of the hot limit, from the mean square frequency (K) | 243 | not calculated | nothing | 0 |

The linear expansion of ordering F1-1 at 300 K, to first order and in 10⁻⁶/K, is:

| Run | Along a | Along b | Along c | Least principal value | Middle | Greatest |
| --- | --- | --- | --- | --- | --- | --- |
| Main | 30.3 | 51.8 | 25.5 | 17.8 | 29.0 | 57.1 |
| Repeated with other settings | 24.1 | 53.6 | 27.6 | 19.5 | 23.7 | 60.2 |

As a test, six supercells were drawn from the harmonic phonons' own distribution of displacements, with zero-point motion. This is the rms force that the harmonic constants miss in them, as a share of the whole, at the first of 100, 300 and 600 K where it passes 40%. The test's supercell is smaller than the phonons', and has harmonic constants of its own. A large share need not shift an element's mean frequency much.

| T (K) | All atoms of ordering F1-1 | Li | Ag | In | I | Au |
| --- | --- | --- | --- | --- | --- | --- |
| 300 | 39% | 41% | 65% | 29% | 35% | 43% |
| 600 | 63% | 53% | 84% | 38% | 49% | 76% |

| T (K) | All atoms of ordering S9 | Li | Ag | In | I | Au |
| --- | --- | --- | --- | --- | --- | --- |
| 100 | 29% | 33% | 57% | 17% | 23% | 37% |
| 300 | 54% | 42% | 83% | 31% | 37% | 71% |

Each error bar is the weighted mean of the orderings' own. No bar covers anharmonicity beyond the quasi-harmonic level or the functional's error. The test against DFT enters only as overall ratios of the forces in a fixed cell, and strains nothing, so the potential's error can be far over these bars, most of all in the bulk modulus. In ordering F1-1 63% of the rms force at 600 K isn't harmonic, so its values at that temperature and above are rough. For Ag in ordering F1-1 65% of the rms force isn't harmonic at 300 K, so that element's motion is rough from there. In ordering S9 54% of the rms force at 300 K isn't harmonic, so its values at that temperature and above are rough. For Ag in ordering S9 57% of the rms force isn't harmonic at 100 K, so that element's motion is rough from there. No separate long-range electric term is added to the phonons, so the splitting of longitudinal from transverse optical modes is missing at Γ and rough near it. Values above room temperature assume that the phase survives.

## Thermal conductivity of the lattice of polymorph F1

The phonons here are calculated in the learned interatomic potential that was used for the structure search.

Phonons carry heat in two ways. Each mode travels as a particle until it is scattered, which gives κ = Σ c·v·v·τ/V from its heat capacity c, group velocity v and lifetime τ. Where branches lie closer together than their widths, heat also passes between them like a wave. That second part, the coherence, comes from the terms of the Green–Kubo formula that join two different branches at one wave vector, each weighted by a Lorentzian of their difference in frequency with the sum of their widths. It is negligible in simple crystals, but its share grows with temperature, and it can dominate in large or soft cells. Both need the modes' widths, and so the cubic part of the energy.

Polymorph F1 is an ensemble of orderings. The values are for ordering F1-1 (P1, 20 atoms) and ordering S9 (P1, 20 atoms), which stand for 69% and 29% of its weight at 300 K, each for itself and for any uncalculated orderings that are assigned to it. Its values are their averages with those weights, scaled to add up to one, at every temperature, and a spread is their weighted standard deviation. Each is a periodic ordering, so disorder within a crystal isn't included.

### Ordering F1-1

The structure (20 atoms in the primitive cell) is at rest in the potential, and its harmonic constants come from a supercell of 1200 atoms.

#### How anharmonic it is

Six supercells were drawn at each temperature from the harmonic phonons' own distribution of displacements, with zero-point motion and without modes under 0.3 THz. The measure is the rms of the force that the harmonic constants miss, over the rms of the whole force. The test's supercell is smaller than the phonons', and has harmonic constants of its own. Perturbation theory is taken here to be rough where that passes 0.4.

| T (K) | All atoms | Li | Ag | In | I | Au |
| --- | --- | --- | --- | --- | --- | --- |
| 100 | 0.220 | 0.293 | 0.382 | 0.168 | 0.207 | 0.229 |
| 300 | 0.386 | 0.409 | 0.651 | 0.290 | 0.354 | 0.433 |
| 600 | 0.630 | 0.533 | 0.838 | 0.384 | 0.494 | 0.757 |

#### Third-order force constants

Each atom of the primitive cell was moved by ±0.03 Å along each axis, together with each atom within 7.01 Å of it, in a supercell of 120 atoms. That took 27,648 supercells. From the force F on a third atom, Φ = −[F(+,+) − F(+,−) − F(−,+) + F(−,−)]/(4h²), where h is the step. The constants were kept for the 14,688 ordered sets of three atoms, the first in the primitive cell, that all lie within that range of one another. They should not depend on the order of the three, and averaging over the orders changed them by 0.54%. They should also sum to zero over any one atom, since moving the whole crystal costs nothing. The cut-off breaks that rule slightly, and restoring it changed them by 0.45%.

#### Widths

A mode decays into two others, or merges with one, at a rate given by the golden rule, and its width is that rate over 2π. The sum runs over a mesh of 396 wave vectors, of which 199 are distinct, with tetrahedra for the conservation of energy. Natural isotopes add a width that doesn't depend on temperature. Widths here are full widths in THz, and a lifetime is τ = 1/(2π × width). These are the optical modes at Γ. The rule fails for a mode that is wider than its frequency, and overstates the isotopes' width in a flat branch. No separate long-range electric term is added to the phonons, so the splitting of longitudinal from transverse optical modes is missing at Γ and rough near it.

| Mode | THz | Width at 100 K | 300 K | 600 K | From isotopes | Lifetime at 300 K (ps) |
| --- | --- | --- | --- | --- | --- | --- |
| 4 | 0.53 | 0.0058 | 0.0180 | 0.0361 | 0.0000 | 8.86 |
| 5 | 0.55 | 0.0127 | 0.0391 | 0.0783 | 0.0000 | 4.07 |
| 6 | 0.65 | 0.0379 | 0.1164 | 0.2333 | 0.0000 | 1.37 |
| 7 | 0.70 | 0.0135 | 0.0418 | 0.0838 | 0.0000 | 3.81 |
| 8 | 0.84 | 0.0165 | 0.0507 | 0.1017 | 0.0000 | 3.14 |
| 9 | 0.88 | 0.0296 | 0.0911 | 0.1827 | 0.0000 | 1.75 |
| 10 | 0.90 | 0.0076 | 0.0235 | 0.0472 | 0.0000 | 6.77 |
| 11 | 0.95 | 0.0136 | 0.0421 | 0.0844 | 0.0000 | 3.78 |
| 12 | 1.02 | 0.0224 | 0.0713 | 0.1440 | 0.0000 | 2.23 |
| 13 | 1.07 | 0.0201 | 0.0623 | 0.1250 | 0.0000 | 2.55 |
| 14 | 1.09 | 0.0206 | 0.0647 | 0.1304 | 0.0000 | 2.46 |
| 15 | 1.11 | 0.0236 | 0.0738 | 0.1484 | 0.0000 | 2.16 |
| 16 | 1.17 | 0.0503 | 0.1575 | 0.3163 | 0.0000 | 1.01 |
| 17 | 1.20 | 0.0149 | 0.0461 | 0.0926 | 0.0000 | 3.45 |
| 18 | 1.25 | 0.0486 | 0.1497 | 0.3002 | 0.0001 | 1.06 |
| 19 | 1.31 | 0.0192 | 0.0597 | 0.1201 | 0.0000 | 2.67 |
| 20 | 1.34 | 0.0236 | 0.0717 | 0.1435 | 0.0000 | 2.22 |
| 21 | 1.38 | 0.0422 | 0.1283 | 0.2570 | 0.0000 | 1.24 |
| 22 | 1.45 | 0.0402 | 0.1208 | 0.2418 | 0.0000 | 1.32 |
| 23 | 1.49 | 0.0516 | 0.1585 | 0.3181 | 0.0000 | 1.00 |
| 24 | 1.52 | 0.0197 | 0.0597 | 0.1197 | 0.0000 | 2.66 |
| 25 | 1.58 | 0.0849 | 0.2564 | 0.5133 | 0.0000 | 0.621 |
| 26 | 1.60 | 0.0524 | 0.1573 | 0.3148 | 0.0000 | 1.01 |
| 27 | 1.62 | 0.0139 | 0.0425 | 0.0851 | 0.0000 | 3.75 |
| 28 | 1.64 | 0.0858 | 0.2575 | 0.5151 | 0.0000 | 0.618 |
| 29 | 1.74 | 0.0263 | 0.0794 | 0.1590 | 0.0000 | 2.00 |
| 30 | 1.76 | 0.0229 | 0.0694 | 0.1389 | 0.0000 | 2.29 |
| 31 | 1.82 | 0.0180 | 0.0541 | 0.1082 | 0.0000 | 2.94 |
| 32 | 1.89 | 0.0216 | 0.0653 | 0.1306 | 0.0000 | 2.44 |
| 33 | 2.19 | 0.0309 | 0.0951 | 0.1909 | 0.0000 | 1.67 |
| 34 | 2.26 | 0.1286 | 0.3859 | 0.7720 | 0.0002 | 0.412 |
| 35 | 2.38 | 0.0691 | 0.2069 | 0.4138 | 0.0000 | 0.769 |
| 36 | 2.45 | 0.1554 | 0.4850 | 0.9746 | 0.0011 | 0.327 |
| 37 | 2.72 | 0.0718 | 0.2127 | 0.4248 | 0.0000 | 0.748 |
| 38 | 2.75 | 0.0605 | 0.1833 | 0.3670 | 0.0007 | 0.865 |
| 39 | 2.90 | 0.1604 | 0.4811 | 0.9622 | 0.0013 | 0.330 |
| 40 | 2.96 | 0.0578 | 0.1717 | 0.3431 | 0.0002 | 0.926 |
| 41 | 3.61 | 0.1022 | 0.2965 | 0.5911 | 0.0091 | 0.521 |
| 42 | 3.70 | 0.1638 | 0.4796 | 0.9571 | 0.0063 | 0.328 |
| 43 | 4.08 | 0.0129 | 0.0395 | 0.0792 | 0.0000 | 4.03 |
| 44 | 4.11 | 0.0086 | 0.0266 | 0.0533 | 0.0000 | 5.99 |
| 45 | 4.62 | 0.0380 | 0.1062 | 0.2108 | 0.0000 | 1.50 |
| 46 | 4.67 | 0.0350 | 0.0990 | 0.1969 | 0.0000 | 1.61 |
| 47 | 5.30 | 0.0081 | 0.0250 | 0.0501 | 0.0000 | 6.37 |
| 48 | 5.36 | 0.0096 | 0.0332 | 0.0674 | 0.0008 | 4.69 |
| 49 | 5.44 | 0.0051 | 0.0152 | 0.0303 | 0.0007 | 10.0 |
| 50 | 5.63 | 0.0045 | 0.0128 | 0.0255 | 0.0004 | 12.1 |
| 51 | 5.79 | 0.0049 | 0.0142 | 0.0282 | 0.0000 | 11.2 |
| 52 | 5.87 | 0.0064 | 0.0182 | 0.0362 | 0.0000 | 8.75 |
| 53 | 6.10 | 0.0453 | 0.1211 | 0.2393 | 0.0000 | 1.31 |
| 54 | 6.13 | 0.0464 | 0.1222 | 0.2412 | 0.0000 | 1.30 |
| 55 | 7.31 | 0.0944 | 0.3144 | 0.6366 | 0.0000 | 0.506 |
| 56 | 8.33 | 0.0712 | 0.2339 | 0.4733 | 0.0627 | 0.537 |
| 57 | 8.43 | 0.1610 | 0.4696 | 0.9368 | 0.0000 | 0.339 |
| 58 | 8.73 | 0.1004 | 0.3190 | 0.6427 | 0.2922 | 0.260 |
| 59 | 9.12 | 0.1632 | 0.4342 | 0.8563 | the rule fails | none |
| 60 | 9.60 | 0.2854 | 0.7647 | 1.5087 | 0.0000 | 0.208 |

Over the whole mesh at 300 K, with the branches numbered by frequency and the means weighted by heat capacity:

| Branch | Mean THz | Heat capacity (kJ/(m³ K)) | Mean speed (km/s) | Mean width (THz) | Particle conductivity (mW/(m K)) |
| --- | --- | --- | --- | --- | --- |
| 1 | 0.45 | 19.1 | 0.599 | 0.0352 | 26.1 |
| 2 | 0.52 | 19.1 | 0.596 | 0.0400 | 20.0 |
| 3 | 0.59 | 19.1 | 0.512 | 0.0457 | 18.6 |
| 4 | 0.64 | 19.1 | 0.436 | 0.0596 | 7.4 |
| 5 | 0.70 | 19.1 | 0.392 | 0.0630 | 5.7 |
| 6 | 0.75 | 19.1 | 0.332 | 0.0617 | 3.2 |
| 7 | 0.79 | 19.1 | 0.298 | 0.0655 | 2.8 |
| 8 | 0.84 | 19.1 | 0.240 | 0.0613 | 1.5 |
| 9 | 0.88 | 19.1 | 0.218 | 0.0626 | 1.1 |
| 10 | 0.92 | 19.1 | 0.230 | 0.0561 | 1.4 |
| 11 | 0.95 | 19.1 | 0.192 | 0.0502 | 0.9 |
| 12 | 0.99 | 19.1 | 0.189 | 0.0481 | 1.0 |
| 13 | 1.02 | 19.1 | 0.175 | 0.0502 | 0.8 |
| 14 | 1.05 | 19.1 | 0.156 | 0.0544 | 0.6 |
| 15 | 1.09 | 19.1 | 0.173 | 0.0590 | 0.7 |
| 16 | 1.12 | 19.1 | 0.149 | 0.0607 | 0.5 |
| 17 | 1.15 | 19.1 | 0.163 | 0.0632 | 0.6 |
| 18 | 1.19 | 19.1 | 0.172 | 0.0704 | 0.6 |
| 19 | 1.24 | 19.1 | 0.189 | 0.0852 | 0.6 |
| 20 | 1.28 | 19.1 | 0.183 | 0.0792 | 0.6 |
| 21 | 1.33 | 19.1 | 0.191 | 0.1029 | 0.6 |
| 22 | 1.38 | 19.1 | 0.203 | 0.1259 | 0.5 |
| 23 | 1.42 | 19.1 | 0.179 | 0.1479 | 0.4 |
| 24 | 1.46 | 19.1 | 0.194 | 0.1142 | 0.5 |
| 25 | 1.50 | 19.1 | 0.221 | 0.1723 | 0.6 |
| 26 | 1.56 | 19.1 | 0.145 | 0.2263 | 0.2 |
| 27 | 1.62 | 19.1 | 0.137 | 0.1370 | 0.2 |
| 28 | 1.68 | 19.0 | 0.171 | 0.1452 | 0.2 |
| 29 | 1.76 | 19.0 | 0.105 | 0.0942 | 0.1 |
| 30 | 1.81 | 19.0 | 0.144 | 0.0917 | 0.3 |
| 31 | 1.91 | 19.0 | 0.185 | 0.0617 | 0.7 |
| 32 | 1.95 | 19.0 | 0.204 | 0.0719 | 0.7 |
| 33 | 2.18 | 19.0 | 0.185 | 0.2651 | 0.2 |
| 34 | 2.25 | 19.0 | 0.148 | 0.2718 | 0.1 |
| 35 | 2.40 | 18.9 | 0.143 | 0.1765 | 0.2 |
| 36 | 2.46 | 18.9 | 0.108 | 0.5159 | 0.0 |
| 37 | 2.75 | 18.9 | 0.064 | 0.2232 | 0.0 |
| 38 | 2.78 | 18.8 | 0.077 | 0.1744 | 0.0 |
| 39 | 2.91 | 18.8 | 0.064 | 0.3638 | 0.0 |
| 40 | 3.00 | 18.8 | 0.141 | 0.2193 | 0.1 |
| 41 | 3.62 | 18.6 | 0.041 | 0.4216 | 0.0 |
| 42 | 3.70 | 18.6 | 0.045 | 0.4900 | 0.0 |
| 43 | 4.08 | 18.5 | 0.028 | 0.0377 | 0.0 |
| 44 | 4.11 | 18.5 | 0.038 | 0.0420 | 0.0 |
| 45 | 4.60 | 18.3 | 0.033 | 0.0758 | 0.0 |
| 46 | 4.66 | 18.3 | 0.026 | 0.1259 | 0.0 |
| 47 | 5.37 | 18.0 | 0.130 | 0.0254 | 0.9 |
| 48 | 5.41 | 18.0 | 0.140 | 0.0192 | 1.7 |
| 49 | 5.47 | 18.0 | 0.149 | 0.0218 | 1.5 |
| 50 | 5.58 | 17.9 | 0.174 | 0.0305 | 2.4 |
| 51 | 5.82 | 17.8 | 0.117 | 0.0245 | 0.8 |
| 52 | 5.90 | 17.8 | 0.092 | 0.0318 | 0.5 |
| 53 | 6.11 | 17.7 | 0.026 | 0.1588 | 0.0 |
| 54 | 6.14 | 17.7 | 0.035 | 0.1155 | 0.0 |
| 55 | 7.48 | 17.0 | 0.345 | 0.8438 | 0.2 |
| 56 | 8.34 | 16.6 | 0.165 | 1.4047 | 0.0 |
| 57 | 8.51 | 16.5 | 0.251 | 1.2472 | 0.1 |
| 58 | 8.64 | 16.4 | 0.327 | 1.1256 | 0.2 |
| 59 | 9.12 | 16.1 | 0.132 | the rule fails | 0.0 |
| 60 | 9.65 | 15.8 | 0.144 | 3.4123 | 0.0 |

The heat capacity comes to 1.11 MJ/(m³ K), and the last column to 0.109 W/(m K). The mean mode moves at 0.18 km/s and has a width of 0.26 THz, against a mean spacing between branches of 9.73/60 = 0.16 THz. Weighted by the particle conductivity, the median speed is 0.84 km/s, the median lifetime 6.2 ps and the median mean free path 4.6 nm.

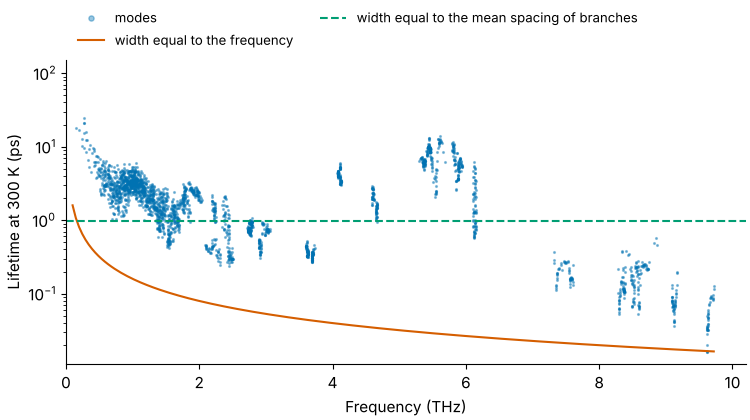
The lifetimes at 300 K of 2,500 modes of ordering F1-1, picked at random from the mesh's distinct wave vectors. Modes below the dashed line overlap their neighbours, as do some above it where branches crowd. Below the solid line a mode would hardly oscillate, and 3 of those drawn lie there. The short lifetimes in flat branches from 9.1 THz up are probably artefacts of the rule for isotopes, which fails there.

#### The conductivity

Conductivities are in W/(m K). x, y and z are the Cartesian axes in which the conventional cell's unit vectors are a = (1.000, 0.000, 0.000), b = (0.392, 0.920, 0.000), c = (0.174, 0.062, 0.983).

| T (K) | xx | yy | zz | yz | xz | xy | Mean as particles | Mean between branches | Mean in total | Width ÷ frequency, capped at 100%, mean by heat capacity |
| --- | --- | --- | --- | --- | --- | --- | --- | --- | --- | --- |
| 50 | 0.854 | 0.623 | 0.571 | 0.036 | 0.005 | −0.005 | 0.645 | 0.038 | 0.683 | 1.2% |
| 100 | 0.491 | 0.331 | 0.324 | 0.024 | 0.005 | 0.000 | 0.319 | 0.063 | 0.382 | 2.3% |
| 150 | 0.377 | 0.243 | 0.253 | 0.021 | 0.005 | 0.001 | 0.215 | 0.076 | 0.291 | 3.3% |
| 200 | 0.319 | 0.202 | 0.219 | 0.019 | 0.004 | 0.001 | 0.162 | 0.085 | 0.247 | 4.4% |
| 300 | 0.261 | 0.163 | 0.188 | 0.016 | 0.004 | 0.001 | 0.109 | 0.095 | 0.204 | 6.5% |
| 400 | 0.232 | 0.145 | 0.174 | 0.013 | 0.003 | 0.001 | 0.082 | 0.102 | 0.184 | 8.6% |
| 500 | 0.214 | 0.136 | 0.166 | 0.011 | 0.003 | 0.001 | 0.066 | 0.106 | 0.172 | 10.8% |
| 600 | 0.203 | 0.131 | 0.161 | 0.008 | 0.003 | 0.001 | 0.055 | 0.110 | 0.165 | 12.9% |
| 750 | 0.191 | 0.128 | 0.156 | 0.005 | 0.002 | 0.001 | 0.044 | 0.115 | 0.158 | 16.1% |
| 900 | 0.184 | 0.127 | 0.154 | 0.003 | 0.002 | 0.001 | 0.037 | 0.118 | 0.155 | 19.3% |

At 300 K the principal values are 0.155, 0.195 and 0.261, and the terms between branches give 47% of the mean. From 300 to 600 K the mean goes as T to the power −0.31, where particles with a classical heat capacity would give −1. The value at 50 K hangs on few modes, and is the least sure.

With the heat capacity C, the mean conductivity gives the diffusivity κ/C, which sets how fast a change of temperature spreads, and the effusivity √(κC), which sets how much heat a surface takes up.

| T (K) | κ (W/(m K)) | C (MJ/(m³ K)) | Diffusivity (mm²/s) | Effusivity (W √s/(m² K)) |
| --- | --- | --- | --- | --- |
| 100 | 0.382 | 0.931 | 0.410 | 600 |
| 300 | 0.204 | 1.11 | 0.183 | 480 |
| 600 | 0.165 | 1.14 | 0.145 | 430 |

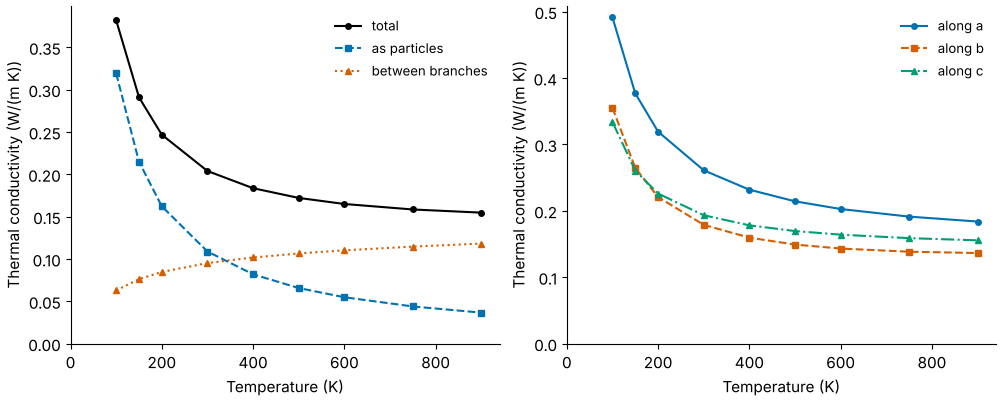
The lattice's thermal conductivity of ordering F1-1, from the first run (on a mesh, with Lorentzian lines), as the mean over directions with its two parts (left), and in total along the conventional cell's axes (right).

#### Which phonons carry it

| Frequency (THz) | Particle conductivity at 300 K (mW/(m K)) |
| --- | --- |
| 0.00 to 0.49 | 54.1 |
| 0.49 to 0.97 | 34.6 |
| 0.97 to 1.46 | 7.6 |
| 1.46 to 1.95 | 2.8 |
| 1.95 to 2.43 | 0.8 |
| 2.43 to 2.92 | 0.1 |
| 2.92 to 3.41 | 0.1 |
| 3.41 to 3.89 | 0.0 |
| 3.89 to 4.38 | 0.1 |
| 4.38 to 4.87 | 0.0 |
| 4.87 to 5.35 | 0.4 |
| 5.35 to 5.84 | 6.8 |
| 5.84 to 6.33 | 0.6 |
| 6.33 to 6.81 | 0.0 |
| 6.81 to 7.30 | 0.0 |
| 7.30 to 7.79 | 0.2 |
| 7.79 to 8.27 | 0.0 |
| 8.27 to 8.76 | 0.3 |
| 8.76 to 9.25 | 0.1 |
| 9.25 to 9.73 | 0.0 |

| Mean free path up to (nm) | Share of the particle conductivity |
| --- | --- |
| 0.12 | 0.7% |
| 0.24 | 2.0% |
| 0.48 | 5.7% |
| 0.96 | 14.8% |
| 1.9 | 25.4% |
| 3.9 | 43.4% |
| 7.7 | 63.3% |
| 15 | 76.2% |
| 31 | 90.9% |

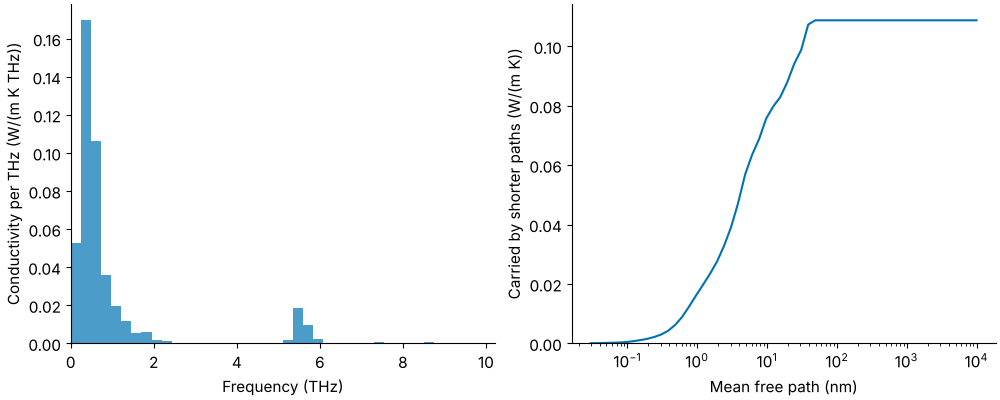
Which phonons of ordering F1-1 carry the particle part of the conductivity at 300 K, by frequency (left) and accumulated over mean free path (right). Half of it comes from under 0.5 THz, and half from paths shorter than 4.6 nm.

Walls a distance L apart add a rate of about v/L to each mode. This is the mean conductivity with them, taking the terms between branches as unchanged, beside that of an isotopically pure crystal.

| T (K) | Large crystal | L = 10 nm | L = 30 nm | L = 100 nm | L = 1,000 nm | No isotopes |
| --- | --- | --- | --- | --- | --- | --- |
| 100 | 0.382 | 0.198 | 0.261 | 0.321 | 0.373 | 0.385 |
| 300 | 0.204 | 0.164 | 0.182 | 0.195 | 0.203 | 0.205 |
| 600 | 0.165 | 0.151 | 0.158 | 0.163 | 0.165 | 0.165 |

#### Convergence

At 300 K, as means over directions in W/(m K):

| Run | Wave vectors | Range of the constants (Å) | As particles | Between branches | Total |
| --- | --- | --- | --- | --- | --- |
| Main | 396 | 7.01 | 0.109 | 0.095 | 0.204 |
| Coarser mesh | 144 | 7.01 | 0.104 | 0.094 | 0.198 |
| Coarser mesh and shorter range | 144 | 5.74 | 0.099 | 0.095 | 0.194 |

The bar below also uses the test against r²SCAN+rVV10 that was made for the thermal expansion, in which the potential's harmonic forces were 0.99 times DFT's, and its anharmonic ones 1.00 times.

The runs' differences give an error bar on the mean at 300 K. Where the finer mesh gives more, what a mesh misses is taken to go as its spacing. The particle part goes as the harmonic constants to the power 3.5, over the square of the cubic ones, and the coherence roughly as the root of the harmonic ones. Scaling each set to match DFT's forces gives the last two rows.

| Source | Arithmetic | Change (W/(m K)) |
| --- | --- | --- |
| Mesh, carried on to an endless one | (0.204 − 0.198)/(∛(396/144) − 1) | 0.015 |
| Range of the constants | 0.194 − 0.198 | −0.004 |
| The potential against DFT, in the particle part | 0.109 × (1.00²/0.99^3.5 − 1) | 0.004 |
| The potential against DFT, in the coherence | 0.095 × (1/√0.99 − 1) | 0.000 |

The root of the sum of their squares is 0.016 W/(m K).

A finite mesh misses the longest sound waves, and relaxation times treat collisions that keep the crystal momentum as if they resisted the flow. Both tend to make the value too low, and leaving out four-phonon scattering and defects makes it too high.

### Ordering S9

The structure (20 atoms in the primitive cell) is at rest in the potential, and its harmonic constants come from a supercell of 1120 atoms.

#### How anharmonic it is

Six supercells were drawn at each temperature from the harmonic phonons' own distribution of displacements, with zero-point motion and without modes under 0.3 THz. The measure is the rms of the force that the harmonic constants miss, over the rms of the whole force. The test's supercell is smaller than the phonons', and has harmonic constants of its own. Perturbation theory is taken here to be rough where that passes 0.4.

| T (K) | All atoms | Li | Ag | In | I | Au |
| --- | --- | --- | --- | --- | --- | --- |
| 100 | 0.287 | 0.330 | 0.570 | 0.171 | 0.229 | 0.369 |
| 300 | 0.542 | 0.422 | 0.826 | 0.308 | 0.371 | 0.707 |
| 600 | 0.695 | 0.542 | 0.898 | 0.421 | 0.508 | 0.861 |

#### Third-order force constants

Each atom of the primitive cell was moved by ±0.03 Å along each axis, together with each atom within 6.99 Å of it, in a supercell of 120 atoms. That took 27,936 supercells. From the force F on a third atom, Φ = −[F(+,+) − F(+,−) − F(−,+) + F(−,−)]/(4h²), where h is the step. The constants were kept for the 15,114 ordered sets of three atoms, the first in the primitive cell, that all lie within that range of one another. They should not depend on the order of the three, and averaging over the orders changed them by 0.55%. They should also sum to zero over any one atom, since moving the whole crystal costs nothing. The cut-off breaks that rule slightly, and restoring it changed them by 0.43%.

#### Widths

A mode decays into two others, or merges with one, at a rate given by the golden rule, and its width is that rate over 2π. The sum runs over a mesh of 396 wave vectors, of which 199 are distinct, with tetrahedra for the conservation of energy. Natural isotopes add a width that doesn't depend on temperature. Widths here are full widths in THz, and a lifetime is τ = 1/(2π × width). These are the optical modes at Γ. The rule fails for a mode that is wider than its frequency, and overstates the isotopes' width in a flat branch. No separate long-range electric term is added to the phonons, so the splitting of longitudinal from transverse optical modes is missing at Γ and rough near it.

| Mode | THz | Width at 100 K | 300 K | 600 K | From isotopes | Lifetime at 300 K (ps) |
| --- | --- | --- | --- | --- | --- | --- |
| 4 | 0.48 | 0.0215 | 0.0660 | 0.1322 | 0.0000 | 2.41 |
| 5 | 0.52 | 0.0310 | 0.0951 | 0.1907 | 0.0000 | 1.67 |
| 6 | 0.61 | 0.0185 | 0.0566 | 0.1135 | 0.0000 | 2.81 |
| 7 | 0.68 | 0.0260 | 0.0796 | 0.1595 | 0.0000 | 2.00 |
| 8 | 0.84 | 0.0439 | 0.1331 | 0.2665 | 0.0000 | 1.20 |
| 9 | 0.84 | 0.0456 | 0.1397 | 0.2800 | 0.0000 | 1.14 |
| 10 | 0.87 | 0.0107 | 0.0333 | 0.0668 | 0.0000 | 4.78 |
| 11 | 0.93 | 0.0590 | 0.1847 | 0.3713 | 0.0000 | 0.861 |
| 12 | 0.97 | 0.0150 | 0.0459 | 0.0920 | 0.0000 | 3.47 |
| 13 | 1.02 | 0.0532 | 0.1625 | 0.3256 | 0.0000 | 0.980 |
| 14 | 1.08 | 0.0367 | 0.1134 | 0.2277 | 0.0000 | 1.40 |
| 15 | 1.09 | 0.0403 | 0.1256 | 0.2523 | 0.0000 | 1.27 |
| 16 | 1.12 | 0.0454 | 0.1410 | 0.2830 | 0.0000 | 1.13 |
| 17 | 1.15 | 0.0205 | 0.0644 | 0.1296 | 0.0000 | 2.47 |
| 18 | 1.25 | 0.0762 | 0.2325 | 0.4659 | 0.0000 | 0.684 |
| 19 | 1.30 | 0.0248 | 0.0767 | 0.1539 | 0.0000 | 2.08 |
| 20 | 1.32 | 0.0264 | 0.0802 | 0.1606 | 0.0000 | 1.98 |
| 21 | 1.39 | 0.0557 | 0.1690 | 0.3384 | 0.0000 | 0.942 |
| 22 | 1.42 | 0.0266 | 0.0802 | 0.1606 | 0.0000 | 1.98 |
| 23 | 1.46 | 0.0842 | 0.2544 | 0.5093 | 0.0000 | 0.625 |
| 24 | 1.48 | 0.0324 | 0.0980 | 0.1961 | 0.0000 | 1.62 |
| 25 | 1.56 | 0.0936 | 0.2820 | 0.5643 | 0.0000 | 0.564 |
| 26 | 1.58 | 0.0429 | 0.1283 | 0.2565 | 0.0000 | 1.24 |
| 27 | 1.62 | 0.0136 | 0.0413 | 0.0828 | 0.0000 | 3.85 |
| 28 | 1.64 | 0.0432 | 0.1312 | 0.2629 | 0.0000 | 1.21 |
| 29 | 1.76 | 0.0233 | 0.0720 | 0.1447 | 0.0000 | 2.21 |
| 30 | 1.76 | 0.0294 | 0.0882 | 0.1764 | 0.0000 | 1.80 |
| 31 | 1.78 | 0.0202 | 0.0625 | 0.1256 | 0.0000 | 2.55 |
| 32 | 1.87 | 0.0187 | 0.0570 | 0.1143 | 0.0000 | 2.79 |
| 33 | 2.21 | 0.0247 | 0.0764 | 0.1535 | 0.0000 | 2.08 |
| 34 | 2.33 | 0.0681 | 0.2100 | 0.4210 | 0.0001 | 0.758 |
| 35 | 2.36 | 0.0564 | 0.1695 | 0.3392 | 0.0000 | 0.939 |
| 36 | 2.45 | 0.2390 | 0.7287 | 1.4599 | 0.0006 | 0.218 |
| 37 | 2.80 | 0.0873 | 0.2632 | 0.5268 | 0.0023 | 0.599 |
| 38 | 2.82 | 0.1158 | 0.3526 | 0.7064 | 0.0006 | 0.451 |
| 39 | 2.86 | 0.0634 | 0.1888 | 0.3773 | 0.0001 | 0.843 |
| 40 | 3.37 | 0.3326 | 0.9666 | 1.9273 | 0.0031 | 0.164 |
| 41 | 3.46 | 0.1193 | 0.3518 | 0.7025 | 0.0033 | 0.448 |
| 42 | 3.70 | 0.1458 | 0.4320 | 0.8633 | 0.0149 | 0.356 |
| 43 | 4.06 | 0.0134 | 0.0431 | 0.0868 | 0.0000 | 3.70 |
| 44 | 4.10 | 0.0080 | 0.0248 | 0.0499 | 0.0000 | 6.41 |
| 45 | 4.65 | 0.0370 | 0.1065 | 0.2123 | 0.0000 | 1.49 |
| 46 | 4.69 | 0.0432 | 0.1239 | 0.2467 | 0.0000 | 1.28 |
| 47 | 5.30 | 0.0147 | 0.0455 | 0.0913 | 0.0000 | 3.50 |
| 48 | 5.36 | 0.0092 | 0.0294 | 0.0592 | 0.0014 | 5.17 |
| 49 | 5.39 | 0.0137 | 0.0423 | 0.0848 | 0.0016 | 3.63 |
| 50 | 5.61 | 0.0045 | 0.0129 | 0.0257 | 0.0002 | 12.2 |
| 51 | 5.78 | 0.0034 | 0.0104 | 0.0209 | 0.0000 | 15.3 |
| 52 | 5.85 | 0.0132 | 0.0371 | 0.0738 | 0.0009 | 4.19 |
| 53 | 6.14 | 0.0454 | 0.1216 | 0.2403 | 0.0000 | 1.31 |
| 54 | 6.16 | 0.0270 | 0.0718 | 0.1418 | 0.0000 | 2.22 |
| 55 | 7.40 | 0.1139 | 0.3879 | 0.7872 | 0.0000 | 0.410 |
| 56 | 8.36 | 0.0886 | 0.2837 | 0.5721 | 0.2155 | 0.319 |
| 57 | 8.40 | 0.1051 | 0.3307 | 0.6658 | 0.4529 | 0.203 |
| 58 | 8.72 | 0.1352 | 0.3939 | 0.7856 | 0.0712 | 0.342 |
| 59 | 9.11 | 0.1052 | 0.2836 | 0.5602 | 0.0000 | 0.561 |
| 60 | 9.55 | 0.2941 | 0.7887 | 1.5562 | 0.0000 | 0.202 |

Over the whole mesh at 300 K, with the branches numbered by frequency and the means weighted by heat capacity:

| Branch | Mean THz | Heat capacity (kJ/(m³ K)) | Mean speed (km/s) | Mean width (THz) | Particle conductivity (mW/(m K)) |
| --- | --- | --- | --- | --- | --- |
| 1 | 0.42 | 19.0 | 0.535 | 0.0772 | 11.8 |
| 2 | 0.49 | 19.0 | 0.539 | 0.0758 | 10.9 |
| 3 | 0.56 | 19.0 | 0.444 | 0.0839 | 9.7 |
| 4 | 0.61 | 19.0 | 0.381 | 0.0704 | 3.8 |
| 5 | 0.66 | 19.0 | 0.332 | 0.0620 | 3.3 |
| 6 | 0.71 | 19.0 | 0.278 | 0.0607 | 2.1 |
| 7 | 0.76 | 19.0 | 0.249 | 0.0698 | 1.5 |
| 8 | 0.81 | 19.0 | 0.236 | 0.0803 | 1.2 |
| 9 | 0.85 | 19.0 | 0.213 | 0.0811 | 0.8 |
| 10 | 0.89 | 19.0 | 0.193 | 0.0875 | 0.7 |
| 11 | 0.93 | 19.0 | 0.196 | 0.0921 | 0.6 |
| 12 | 0.96 | 19.0 | 0.191 | 0.0882 | 0.6 |
| 13 | 1.00 | 19.0 | 0.192 | 0.0868 | 0.6 |
| 14 | 1.03 | 19.0 | 0.199 | 0.0835 | 0.7 |
| 15 | 1.07 | 19.0 | 0.170 | 0.0840 | 0.5 |
| 16 | 1.10 | 19.0 | 0.173 | 0.0835 | 0.5 |
| 17 | 1.12 | 19.0 | 0.173 | 0.0802 | 0.5 |
| 18 | 1.17 | 19.0 | 0.175 | 0.0994 | 0.5 |
| 19 | 1.21 | 19.0 | 0.188 | 0.0981 | 0.5 |
| 20 | 1.25 | 19.0 | 0.198 | 0.0916 | 0.5 |
| 21 | 1.31 | 19.0 | 0.197 | 0.1189 | 0.5 |
| 22 | 1.36 | 19.0 | 0.203 | 0.1318 | 0.5 |
| 23 | 1.40 | 19.0 | 0.189 | 0.1604 | 0.3 |
| 24 | 1.44 | 19.0 | 0.181 | 0.1656 | 0.3 |
| 25 | 1.47 | 19.0 | 0.193 | 0.2074 | 0.3 |
| 26 | 1.53 | 18.9 | 0.151 | 0.1972 | 0.3 |
| 27 | 1.60 | 18.9 | 0.130 | 0.1054 | 0.2 |
| 28 | 1.66 | 18.9 | 0.162 | 0.1256 | 0.3 |
| 29 | 1.76 | 18.9 | 0.088 | 0.0940 | 0.1 |
| 30 | 1.81 | 18.9 | 0.133 | 0.1066 | 0.2 |
| 31 | 1.88 | 18.9 | 0.207 | 0.0656 | 0.9 |
| 32 | 1.93 | 18.9 | 0.175 | 0.0721 | 0.5 |
| 33 | 2.22 | 18.8 | 0.151 | 0.2022 | 0.2 |
| 34 | 2.29 | 18.8 | 0.157 | 0.2782 | 0.1 |
| 35 | 2.39 | 18.8 | 0.162 | 0.1633 | 0.3 |
| 36 | 2.48 | 18.8 | 0.095 | 0.6519 | 0.0 |
| 37 | 2.80 | 18.7 | 0.053 | 0.3447 | 0.0 |
| 38 | 2.85 | 18.7 | 0.086 | 0.2727 | 0.0 |
| 39 | 2.95 | 18.7 | 0.122 | 0.1989 | 0.1 |
| 40 | 3.37 | 18.6 | 0.038 | 0.8833 | 0.0 |
| 41 | 3.44 | 18.6 | 0.062 | 0.3613 | 0.0 |
| 42 | 3.69 | 18.5 | 0.049 | 0.4502 | 0.0 |
| 43 | 4.07 | 18.4 | 0.027 | 0.0443 | 0.0 |
| 44 | 4.10 | 18.4 | 0.036 | 0.0574 | 0.0 |
| 45 | 4.63 | 18.2 | 0.041 | 0.1066 | 0.0 |
| 46 | 4.67 | 18.2 | 0.044 | 0.2026 | 0.0 |
| 47 | 5.34 | 17.9 | 0.086 | 0.0407 | 0.2 |
| 48 | 5.39 | 17.9 | 0.116 | 0.0380 | 0.6 |
| 49 | 5.45 | 17.9 | 0.151 | 0.0277 | 1.8 |
| 50 | 5.55 | 17.8 | 0.169 | 0.0196 | 1.8 |
| 51 | 5.83 | 17.7 | 0.127 | 0.0374 | 0.6 |
| 52 | 5.91 | 17.7 | 0.115 | 0.0703 | 0.3 |
| 53 | 6.15 | 17.6 | 0.028 | 0.1246 | 0.0 |
| 54 | 6.18 | 17.6 | 0.036 | 0.1083 | 0.0 |
| 55 | 7.56 | 16.9 | 0.333 | 0.7972 | 0.2 |
| 56 | 8.33 | 16.5 | 0.185 | 1.1638 | 0.0 |
| 57 | 8.44 | 16.4 | 0.327 | 0.8409 | 0.2 |
| 58 | 8.62 | 16.3 | 0.302 | 0.9862 | 0.2 |
| 59 | 9.21 | 15.9 | 0.185 | 1.6916 | 0.0 |
| 60 | 9.61 | 15.7 | 0.157 | 2.9669 | 0.0 |

The heat capacity comes to 1.11 MJ/(m³ K), and the last column to 0.0625 W/(m K). The mean mode moves at 0.18 km/s and has a width of 0.26 THz, against a mean spacing between branches of 9.70/60 = 0.16 THz. Weighted by the particle conductivity, the median speed is 0.70 km/s, the median lifetime 4.0 ps and the median mean free path 2.4 nm.

#### The conductivity

Conductivities are in W/(m K). x, y and z are the Cartesian axes in which the conventional cell's unit vectors are a = (1.000, 0.000, 0.000), b = (0.388, 0.921, 0.000), c = (0.174, 0.076, 0.982).

| T (K) | xx | yy | zz | yz | xz | xy | Mean as particles | Mean between branches | Mean in total | Width ÷ frequency, capped at 100%, mean by heat capacity |
| --- | --- | --- | --- | --- | --- | --- | --- | --- | --- | --- |
| 50 | 0.488 | 0.350 | 0.335 | 0.012 | −0.002 | 0.002 | 0.353 | 0.038 | 0.391 | 1.5% |
| 100 | 0.308 | 0.208 | 0.212 | 0.014 | −0.001 | 0.001 | 0.180 | 0.062 | 0.243 | 2.9% |
| 150 | 0.251 | 0.166 | 0.178 | 0.015 | −0.001 | 0.000 | 0.123 | 0.076 | 0.198 | 4.1% |
| 200 | 0.223 | 0.148 | 0.162 | 0.015 | −0.001 | 0.000 | 0.093 | 0.085 | 0.177 | 5.4% |
| 300 | 0.196 | 0.132 | 0.147 | 0.014 | −0.001 | 0.000 | 0.062 | 0.096 | 0.159 | 8.0% |
| 400 | 0.184 | 0.127 | 0.141 | 0.013 | 0.000 | 0.000 | 0.047 | 0.104 | 0.151 | 10.7% |
| 500 | 0.177 | 0.126 | 0.138 | 0.011 | 0.000 | 0.000 | 0.038 | 0.109 | 0.147 | 13.3% |
| 600 | 0.173 | 0.127 | 0.137 | 0.009 | 0.000 | 0.000 | 0.032 | 0.114 | 0.146 | 15.9% |
| 750 | 0.170 | 0.130 | 0.135 | 0.007 | −0.001 | 0.000 | 0.025 | 0.120 | 0.145 | 19.9% |
| 900 | 0.169 | 0.133 | 0.135 | 0.004 | −0.001 | 0.000 | 0.021 | 0.124 | 0.146 | 23.9% |

At 300 K the principal values are 0.124, 0.156 and 0.196, and the terms between branches give 61% of the mean. From 300 to 600 K the mean goes as T to the power −0.12, where particles with a classical heat capacity would give −1. The value at 50 K hangs on few modes, and is the least sure.

With the heat capacity C, the mean conductivity gives the diffusivity κ/C, which sets how fast a change of temperature spreads, and the effusivity √(κC), which sets how much heat a surface takes up.

| T (K) | κ (W/(m K)) | C (MJ/(m³ K)) | Diffusivity (mm²/s) | Effusivity (W √s/(m² K)) |
| --- | --- | --- | --- | --- |
| 100 | 0.243 | 0.925 | 0.262 | 470 |
| 300 | 0.159 | 1.11 | 0.143 | 420 |
| 600 | 0.146 | 1.13 | 0.128 | 410 |

#### Which phonons carry it

| Frequency (THz) | Particle conductivity at 300 K (mW/(m K)) |
| --- | --- |
| 0.00 to 0.49 | 30.0 |
| 0.49 to 0.97 | 16.9 |
| 0.97 to 1.46 | 6.0 |
| 1.46 to 1.94 | 2.5 |
| 1.94 to 2.43 | 0.8 |
| 2.43 to 2.91 | 0.1 |
| 2.91 to 3.40 | 0.1 |
| 3.40 to 3.88 | 0.0 |
| 3.88 to 4.37 | 0.0 |
| 4.37 to 4.85 | 0.0 |
| 4.85 to 5.34 | 0.1 |
| 5.34 to 5.82 | 4.7 |
| 5.82 to 6.31 | 0.6 |
| 6.31 to 6.79 | 0.0 |
| 6.79 to 7.28 | 0.0 |
| 7.28 to 7.76 | 0.2 |
| 7.76 to 8.25 | 0.0 |
| 8.25 to 8.73 | 0.4 |
| 8.73 to 9.22 | 0.0 |
| 9.22 to 9.70 | 0.0 |

| Mean free path up to (nm) | Share of the particle conductivity |
| --- | --- |
| 0.060 | 0.4% |
| 0.12 | 1.2% |
| 0.24 | 3.9% |
| 0.48 | 12.5% |
| 0.96 | 26.4% |
| 1.9 | 43.2% |
| 3.9 | 62.1% |
| 7.7 | 74.7% |
| 15 | 87.8% |
| 31 | 97.2% |

Walls a distance L apart add a rate of about v/L to each mode. This is the mean conductivity with them, taking the terms between branches as unchanged, beside that of an isotopically pure crystal.

| T (K) | Large crystal | L = 10 nm | L = 30 nm | L = 100 nm | L = 1,000 nm | No isotopes |
| --- | --- | --- | --- | --- | --- | --- |
| 100 | 0.243 | 0.160 | 0.193 | 0.220 | 0.240 | 0.245 |
| 300 | 0.159 | 0.142 | 0.150 | 0.155 | 0.158 | 0.159 |
| 600 | 0.146 | 0.140 | 0.143 | 0.145 | 0.145 | 0.146 |

#### Convergence

At 300 K, as means over directions in W/(m K):

| Run | Wave vectors | Range of the constants (Å) | As particles | Between branches | Total |
| --- | --- | --- | --- | --- | --- |
| Main | 396 | 6.99 | 0.062 | 0.096 | 0.159 |
| Coarser mesh | 144 | 6.99 | 0.057 | 0.096 | 0.153 |
| Coarser mesh and shorter range | 144 | 5.75 | 0.055 | 0.097 | 0.151 |

The bar below also uses the test against r²SCAN+rVV10 that was made for the thermal expansion, in which the potential's harmonic forces were 0.98 times DFT's, and its anharmonic ones 0.98 times.

The runs' differences give an error bar on the mean at 300 K. Where the finer mesh gives more, what a mesh misses is taken to go as its spacing. The particle part goes as the harmonic constants to the power 3.5, over the square of the cubic ones, and the coherence roughly as the root of the harmonic ones. Scaling each set to match DFT's forces gives the last two rows.

| Source | Arithmetic | Change (W/(m K)) |
| --- | --- | --- |
| Mesh, carried on to an endless one | (0.159 − 0.153)/(∛(396/144) − 1) | 0.015 |
| Range of the constants | 0.151 − 0.153 | −0.002 |
| The potential against DFT, in the particle part | 0.062 × (0.98²/0.98^3.5 − 1) | 0.002 |
| The potential against DFT, in the coherence | 0.096 × (1/√0.98 − 1) | 0.001 |

The root of the sum of their squares is 0.015 W/(m K).

A finite mesh misses the longest sound waves, and relaxation times treat collisions that keep the crystal momentum as if they resisted the flow. Both tend to make the value too low, and leaving out four-phonon scattering and defects makes it too high.

### The polymorph's values

| T (K) | Mean over directions (W/(m K)) | Share from coherence between branches | Spread among orderings |
| --- | --- | --- | --- |
| 100 | 0.341 | 18% | 0.063 |
| 200 | 0.226 | 37% | 0.031 |
| 300 | 0.191 | 50% | 0.021 |
| 600 | 0.159 | 70% | 0.0088 |
| 900 | 0.152 | 79% | 0.0042 |

At 300 K the mean is 0.191 ± 0.016 W/(m K). That bar is the mean's alone, and covers the mesh and the range of the third-order constants, and the potential's difference from DFT. It doesn't cover the harmonic supercell's size, four-phonon scattering, the shift of frequencies with temperature or defects, which may matter more.

At 300 K ordering F1-1 conducts 0.261, 0.179 and 0.193 W/(m K) along its conventional axes a, b and c. Half of its particle part comes from mean free paths under 4.6 nm, and grains of 30 nm would bring the average over the orderings down to 0.173 W/(m K).

The error bar is the weighted mean of the orderings' own, which are 0.016 for ordering F1-1 and 0.015 for ordering S9. The formula for the coherence counts beating within one layer, chain or molecular unit as flow, even where no force joins that unit to the next. So it can overstate the conductivity across weak bonds, and with it the mean, which the bar doesn't cover. In ordering S9 the modes' widths at 300 K average 8% of their frequencies, counting none as over 100%, and modes wider than their frequency hold 0.0% of the heat capacity. The theory takes the widths to be small, so the value is far rougher than its bar. In ordering F1-1 63% of the rms force at 600 K isn't harmonic, so its values at that temperature and above are rough. For Ag in ordering F1-1 65% of the rms force isn't harmonic at 300 K, so that element's motion is rough from there. In ordering S9 54% of the rms force at 300 K isn't harmonic, so its values at that temperature and above are rough. For Ag in ordering S9 57% of the rms force isn't harmonic at 100 K, so that element's motion is rough from there. No separate long-range electric term is added to the phonons, so the splitting of longitudinal from transverse optical modes is missing at Γ and rough near it. The values are for a perfect crystal, and assume that the phase survives at each temperature.

The terms between branches here have Lorentzian lines, which overstate the pairs of modes that lie far apart in frequency. A rough test took the modes as damped oscillators instead, with 16 wave vectors, a small supercell and the widths found before. At 300 K it lowers the mean conductivity of ordering S9 by 8%, or 12% in the worst direction. So the values with Lorentzians are probably too high by about that much, which their bars don't cover.

Further known sources of error: the Lorentzian lines, which overstate the terms between branches.

## Powder patterns and thermal motion of polymorph F1

DFT here is VASP in r²SCAN+rVV10.

The phonons here are calculated in the learned interatomic potential that was used for the structure search.

A powder pattern is how a laboratory would recognise the phase. The lines' places follow from the cell by Bragg's law, λ = 2d sin θ, and their strengths from the structure factor F = Σ f·exp(−2π² g·U·g)·exp(2πi g·r), summed over the atoms. Here g is the reciprocal vector of length 1/d, r an atom's place, U its tensor of mean square displacements, and f its scattering strength. For X-rays f starts at the atomic number and falls with sin θ/λ, and for neutrons it's a fixed length, which doesn't grow with the atomic number. Both come from standard tables for neutral, natural atoms. The wavelength is set to λ = 1.5406 Å (copper Kα₁) throughout.

Polymorph F1 is an ensemble of orderings. Patterns were simulated for ordering F1-1 (P1, 20 atoms) and ordering S9 (P1, 20 atoms), which stand for 69% and 29% of its weight at 300 K, each for itself and for any uncalculated orderings that are assigned to it. The drawn pattern is their sum with those weights. Each is a periodic ordering, so disorder within a crystal isn't included.

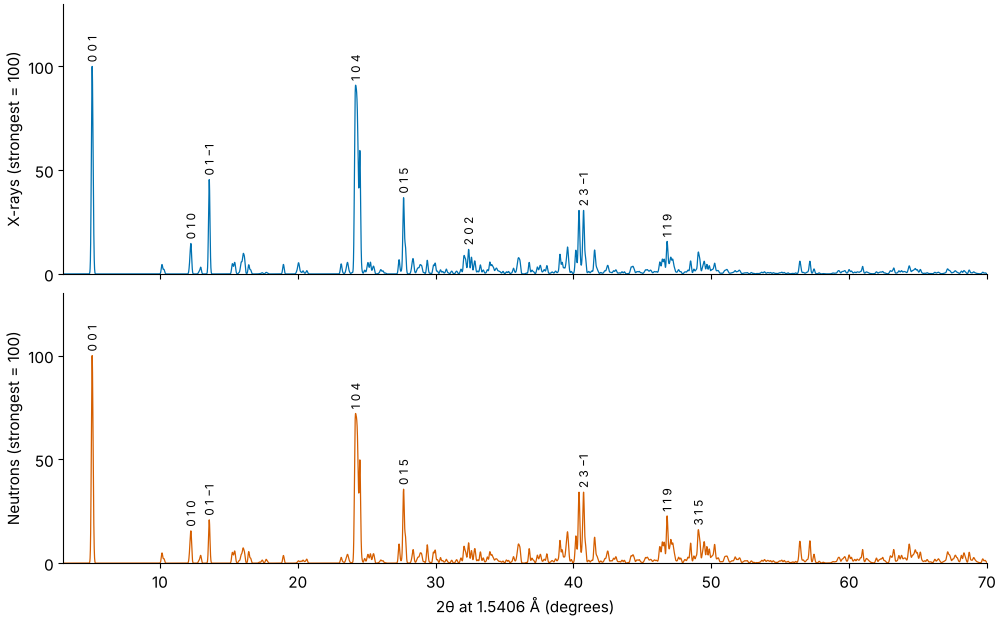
The calculated powder pattern of ordering F1-1 and ordering S9, added by their weights as separate crystallites, for X-rays (top) and neutrons (bottom). Lines are given a full width of 0.12°, and some strong peaks are labelled, in the conventional cell of ordering F1-1, by the reflection that adds the most at their top.

### Ordering F1-1

DFT's static cell, in P1, has a = 6.016, b = 7.699 and c = 17.568 Å, with α = 83.3°, β = 80.2° and γ = 67.7°. The thermal strain comes from the learned potential's phonons in twelve strained cells. To first order it is the elastic compliance times Σ E·γ/V, where E is a mode's energy with its zero-point part, γ its Grüneisen tensor and V the volume. At 300 K that gives 0.95%, 1.58% and 0.83% along a, b and c. The cell then has a = 6.073, b = 7.821 and c = 17.714 Å, with α = 82.8°, β = 80.1° and γ = 67.6°, which is 3.3% larger in volume. The fractional coordinates are left as DFT's.

#### Thermal motion

An atom of mass m has U = Σ E·e·e*/(m·ω²), averaged over the mesh's wave vectors and summed over the branches, where E is a mode's energy with its zero-point part and e the atom's part of its eigenvector. These come from the learned potential's harmonic phonons, on a mesh of 14×12×4. A finite mesh misses a little of the longest waves' motion. At 300 K the distinct sites have the following, in Å², with B = 8π²U for the mean.

| Element and Wyckoff letter | x | y | z | Least U | Middle | Greatest | Mean U | B |
| --- | --- | --- | --- | --- | --- | --- | --- | --- |
| Li a | 0.3886 | 0.0938 | 0.0753 | 0.0407 | 0.0441 | 0.0488 | 0.0445 | 3.51 |
| Li a | 0.0578 | 0.4320 | 0.4021 | 0.0417 | 0.0483 | 0.0573 | 0.0491 | 3.88 |
| Ag a | 0.9653 | 0.6149 | 0.5841 | 0.0336 | 0.0438 | 0.0533 | 0.0436 | 3.44 |
| Ag a | 0.6939 | 0.7465 | 0.7403 | 0.0405 | 0.0522 | 0.0613 | 0.0513 | 4.05 |
| In a | 0.0505 | 0.9261 | 0.9136 | 0.0286 | 0.0295 | 0.0300 | 0.0293 | 2.32 |
| In a | 0.7241 | 0.2629 | 0.2373 | 0.0286 | 0.0296 | 0.0307 | 0.0296 | 2.34 |
| I a | 0.8081 | 0.7900 | 0.0380 | 0.0281 | 0.0375 | 0.0492 | 0.0383 | 3.02 |
| I a | 0.5019 | 0.9462 | 0.6033 | 0.0322 | 0.0340 | 0.0409 | 0.0357 | 2.82 |
| I a | 0.1124 | 0.7596 | 0.4316 | 0.0287 | 0.0405 | 0.0433 | 0.0375 | 2.96 |
| I a | 0.4741 | 0.6234 | 0.8808 | 0.0285 | 0.0360 | 0.0440 | 0.0362 | 2.85 |
| I a | 0.1336 | 0.2305 | 0.9518 | 0.0277 | 0.0339 | 0.0534 | 0.0383 | 3.03 |
| I a | 0.4833 | 0.1291 | 0.3631 | 0.0279 | 0.0363 | 0.0527 | 0.0390 | 3.08 |
| I a | 0.8714 | 0.2889 | 0.5415 | 0.0304 | 0.0354 | 0.0446 | 0.0368 | 2.91 |
| I a | 0.4648 | 0.4007 | 0.1150 | 0.0282 | 0.0371 | 0.0501 | 0.0385 | 3.04 |
| I a | 0.8118 | 0.0566 | 0.7867 | 0.0274 | 0.0385 | 0.0518 | 0.0393 | 3.10 |
| I a | 0.1429 | 0.9603 | 0.1999 | 0.0285 | 0.0338 | 0.0514 | 0.0379 | 2.99 |
| I a | 0.1590 | 0.4372 | 0.7246 | 0.0286 | 0.0370 | 0.0400 | 0.0352 | 2.78 |
| I a | 0.8035 | 0.5667 | 0.2765 | 0.0283 | 0.0391 | 0.0477 | 0.0384 | 3.03 |
| Au a | 0.4700 | 0.5282 | 0.4993 | 0.0321 | 0.0388 | 0.0420 | 0.0377 | 2.97 |
| Au a | 0.3359 | 0.6847 | 0.6575 | 0.0339 | 0.0367 | 0.0399 | 0.0368 | 2.91 |

| T (K) | Mean U of Li | Mean U of Ag | Mean U of In | Mean U of I | Mean U of Au |
| --- | --- | --- | --- | --- | --- |
| 0 | 0.0105 | 0.0034 | 0.0022 | 0.0028 | 0.0023 |
| 100 | 0.0197 | 0.0161 | 0.0101 | 0.0128 | 0.0126 |
| 200 | 0.0327 | 0.0317 | 0.0198 | 0.0251 | 0.0249 |
| 300 | 0.0468 | 0.0475 | 0.0295 | 0.0376 | 0.0372 |
| 400 | 0.0613 | 0.0632 | 0.0392 | 0.0500 | 0.0496 |
| 600 | 0.0908 | 0.0947 | 0.0588 | 0.0750 | 0.0744 |
| 900 | 0.1354 | 0.1420 | 0.0881 | 0.1125 | 0.1116 |

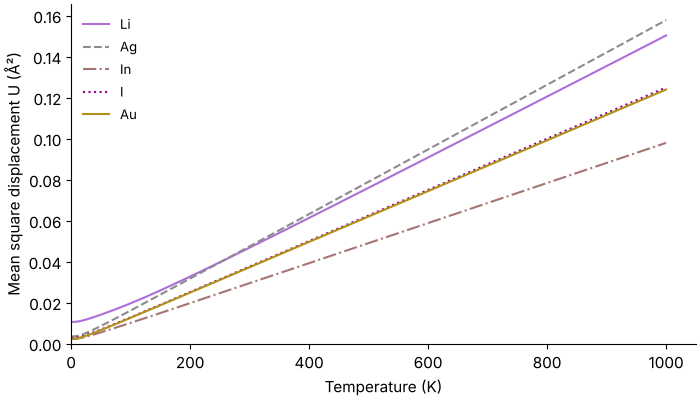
The harmonic mean square displacement along one direction in ordering F1-1, averaged over directions and over each element's atoms. What remains at 0 K is zero-point motion.

#### The strongest X-ray line, worked through

For 0 0 1, d = 17.4140 Å, so 2θ = 5.07° and sin θ/λ = 0.0287 per Å. Each element's sum is over its atoms in the calculated cell of 20, and holds their phases and thermal factors.

| Element | f (electrons) | Sum, real part | Imaginary part |
| --- | --- | --- | --- |
| Li | 2.89 | 0.073 | 1.030 |
| Ag | 46.71 | −0.922 | −1.499 |
| In | 48.65 | 0.934 | 0.479 |
| I | 52.63 | 0.298 | 0.206 |
| Au | 78.61 | −1.545 | −0.829 |

Adding f times each sum gives |F| = 142.3 electrons. The line's strength is |F|² times the number of equivalent reflections, 2, times the Lorentz and polarisation factor (1 + cos²2θ)/(sin²θ·cos θ) = 1019.1. Neutrons have the same form without the factor 1 + cos²2θ.

#### Lines

From 2θ = 3.1° to 70°, 218 distinct reflections reach 1% of the strongest for X-rays or for neutrons. These are the 150 strongest. Reflections that overlap are listed apart.

| h k l | d (Å) | 2θ (°) | Equivalents | X-ray F (electrons) | X-ray strength (strongest = 100) | Neutron F (fm) | Neutron strength (strongest = 100) |
| --- | --- | --- | --- | --- | --- | --- | --- |
| 0 0 1 | 17.4140 | 5.07 | 2 | 142.3 | 100.0 | 18.5 | 100.0 |
| 0 0 2 | 8.7070 | 10.15 | 2 | 66.4 | 5.4 | 8.9 | 5.8 |
| 0 1 0 | 7.2167 | 12.25 | 2 | 138.9 | 16.1 | 18.3 | 16.8 |
| 0 1 1 | 6.8263 | 12.96 | 2 | 71.9 | 3.9 | 9.9 | 4.4 |
| 0 1 −1 | 6.5181 | 13.57 | 2 | 238.5 | 38.6 | 20.7 | 17.6 |
| 0 0 3 | 5.8047 | 15.25 | 2 | 99.6 | 5.3 | 13.0 | 5.5 |
| 0 1 2 | 5.7435 | 15.42 | 2 | 95.4 | 4.8 | 12.6 | 5.0 |
| 1 1 1 | 5.5331 | 16.01 | 2 | 38.5 | 0.7 | 8.1 | 2.0 |
| 1 0 1 | 5.5209 | 16.04 | 2 | 139.1 | 9.4 | 14.3 | 6.1 |
| 1 1 0 | 5.4883 | 16.14 | 2 | 130.8 | 8.2 | 13.6 | 5.4 |
| 0 1 −2 | 5.3862 | 16.44 | 2 | 106.9 | 5.3 | 15.3 | 6.6 |
| 1 1 2 | 5.0817 | 17.44 | 2 | 38.6 | 0.6 | 7.8 | 1.5 |
| 0 1 3 | 4.6745 | 18.97 | 2 | 107.7 | 4.0 | 12.2 | 3.2 |
| 1 0 −2 | 4.4244 | 20.05 | 2 | 112.0 | 3.8 | 6.6 | 0.8 |
| 1 1 3 | 4.4117 | 20.11 | 2 | 93.6 | 2.7 | 5.0 | 0.5 |
| 0 0 4 | 4.3535 | 20.38 | 2 | 76.5 | 1.7 | 9.5 | 1.7 |
| 0 1 4 | 3.8402 | 23.14 | 2 | 144.0 | 4.7 | 13.7 | 2.7 |
| 1 0 −3 | 3.7698 | 23.58 | 2 | 102.5 | 2.3 | 11.3 | 1.8 |
| 1 1 4 | 3.7628 | 23.63 | 2 | 114.8 | 2.9 | 10.6 | 1.5 |
| 1 0 4 | 3.6788 | 24.17 | 2 | 466.4 | 45.0 | 51.7 | 35.4 |
| 1 1 −3 | 3.6668 | 24.25 | 2 | 481.6 | 47.7 | 52.9 | 36.8 |
| −1 1 1 | 3.6548 | 24.33 | 2 | 548.0 | 61.3 | 61.5 | 49.5 |
| 1 2 2 | 3.6288 | 24.51 | 2 | 575.7 | 66.6 | 65.2 | 54.8 |
| 0 1 −4 | 3.6246 | 24.54 | 2 | 91.0 | 1.7 | 12.6 | 2.0 |
| 0 2 1 | 3.5800 | 24.85 | 2 | 96.4 | 1.8 | 13.2 | 2.2 |
| 1 −1 2 | 3.5468 | 25.09 | 2 | 150.3 | 4.3 | 16.3 | 3.3 |
| 1 2 −1 | 3.5209 | 25.27 | 2 | 189.0 | 6.7 | 20.9 | 5.3 |
| 0 2 −1 | 3.4883 | 25.51 | 2 | 133.5 | 3.3 | 18.2 | 4.0 |
| −1 1 2 | 3.3998 | 26.19 | 2 | 98.1 | 1.7 | 10.7 | 1.3 |
| 0 2 −2 | 3.2590 | 27.34 | 2 | 178.1 | 5.1 | 25.2 | 6.7 |
| 1 −1 3 | 3.2578 | 27.35 | 2 | 89.1 | 1.3 | 13.3 | 1.8 |
| 1 0 −4 | 3.2234 | 27.65 | 2 | 174.7 | 4.8 | 21.9 | 4.9 |
| 0 1 5 | 3.2200 | 27.68 | 2 | 465.4 | 33.7 | 56.4 | 32.6 |
| 1 1 5 | 3.2195 | 27.69 | 2 | 161.1 | 4.0 | 18.6 | 3.5 |
| 1 0 5 | 3.1501 | 28.31 | 2 | 166.0 | 4.1 | 16.0 | 2.5 |
| 1 1 −4 | 3.1420 | 28.38 | 2 | 218.4 | 7.0 | 26.3 | 6.7 |
| −1 1 3 | 3.0896 | 28.87 | 2 | 176.5 | 4.4 | 22.2 | 4.6 |
| 1 2 4 | 3.0748 | 29.02 | 2 | 135.4 | 2.6 | 15.9 | 2.4 |
| 2 1 1 | 3.0362 | 29.39 | 2 | 216.9 | 6.4 | 30.8 | 8.7 |
| 2 1 2 | 2.9915 | 29.84 | 2 | 152.9 | 3.1 | 20.9 | 3.9 |
| 2 1 0 | 2.9907 | 29.85 | 2 | 117.2 | 1.8 | 15.9 | 2.2 |
| 0 2 −3 | 2.9786 | 29.98 | 2 | 215.3 | 6.1 | 28.8 | 7.3 |
| 1 −1 4 | 2.9418 | 30.36 | 2 | 135.8 | 2.4 | 19.2 | 3.2 |
| 0 0 6 | 2.9023 | 30.78 | 2 | 142.2 | 2.5 | 15.0 | 1.9 |
| 2 0 1 | 2.8069 | 31.86 | 2 | 143.1 | 2.4 | 17.9 | 2.5 |
| 2 2 1 | 2.7904 | 32.05 | 2 | 144.5 | 2.4 | 20.7 | 3.3 |
| 2 2 2 | 2.7665 | 32.33 | 2 | 123.2 | 1.7 | 18.3 | 2.5 |
| 2 0 2 | 2.7605 | 32.41 | 2 | 342.9 | 13.0 | 36.6 | 10.2 |
| 2 2 0 | 2.7442 | 32.60 | 2 | 296.5 | 9.6 | 30.8 | 7.1 |
| 1 0 6 | 2.7292 | 32.79 | 2 | 172.2 | 3.2 | 20.5 | 3.1 |
| 1 1 −5 | 2.7236 | 32.86 | 2 | 228.9 | 5.6 | 29.4 | 6.4 |
| 2 0 −1 | 2.6909 | 33.27 | 2 | 106.5 | 1.2 | 14.9 | 1.6 |
| 2 0 3 | 2.6525 | 33.76 | 2 | 154.0 | 2.4 | 22.3 | 3.5 |
| 1 −1 5 | 2.6400 | 33.93 | 2 | 214.5 | 4.6 | 24.9 | 4.3 |
| 1 2 −4 | 2.6285 | 34.08 | 2 | 210.4 | 4.4 | 24.3 | 4.1 |
| 1 −2 0 | 2.6196 | 34.20 | 2 | 162.6 | 2.6 | 16.9 | 2.0 |
| 2 0 −2 | 2.5517 | 35.14 | 2 | 114.2 | 1.2 | 16.6 | 1.8 |
| 2 2 4 | 2.5409 | 35.30 | 2 | 124.4 | 1.4 | 15.5 | 1.6 |
| −1 2 2 | 2.4973 | 35.93 | 2 | 178.4 | 2.8 | 22.9 | 3.3 |
| −1 1 5 | 2.4920 | 36.01 | 2 | 194.7 | 3.3 | 25.3 | 4.0 |
| 2 1 5 | 2.4914 | 36.02 | 2 | 148.0 | 1.9 | 19.0 | 2.2 |
| 1 2 6 | 2.4847 | 36.12 | 2 | 196.4 | 3.4 | 26.2 | 4.3 |
| 1 3 3 | 2.4834 | 36.14 | 2 | 177.0 | 2.7 | 21.6 | 2.9 |
| 1 0 −6 | 2.4413 | 36.79 | 2 | 190.8 | 3.1 | 24.6 | 3.7 |
| 1 1 7 | 2.4401 | 36.80 | 2 | 210.5 | 3.7 | 28.4 | 4.8 |
| 1 1 −6 | 2.3911 | 37.59 | 2 | 145.5 | 1.7 | 17.0 | 1.7 |
| 0 3 −1 | 2.3621 | 38.07 | 2 | 117.0 | 1.1 | 16.6 | 1.6 |
| 1 2 −5 | 2.3617 | 38.07 | 2 | 128.0 | 1.3 | 16.7 | 1.6 |
| 2 3 1 | 2.3138 | 38.89 | 2 | 111.1 | 0.9 | 17.4 | 1.6 |
| 0 1 −7 | 2.3060 | 39.03 | 2 | 377.4 | 10.5 | 46.6 | 11.7 |
| 2 1 6 | 2.2896 | 39.32 | 2 | 187.4 | 2.5 | 21.9 | 2.6 |
| 2 3 0 | 2.2811 | 39.47 | 2 | 146.1 | 1.5 | 21.4 | 2.4 |
| 0 3 −2 | 2.2808 | 39.48 | 2 | 207.2 | 3.1 | 29.0 | 4.4 |
| 0 3 3 | 2.2754 | 39.57 | 2 | 425.5 | 13.0 | 52.6 | 14.6 |
| 2 3 3 | 2.2602 | 39.85 | 2 | 136.6 | 1.3 | 17.8 | 1.7 |
| 1 2 7 | 2.2362 | 40.30 | 2 | 161.0 | 1.8 | 22.2 | 2.5 |
| 2 −1 3 | 2.2302 | 40.41 | 2 | 601.0 | 24.7 | 72.9 | 27.0 |
| −1 2 4 | 2.2285 | 40.44 | 2 | 202.8 | 2.8 | 27.0 | 3.7 |
| 1 3 5 | 2.2190 | 40.62 | 2 | 222.2 | 3.3 | 30.0 | 4.5 |
| 2 3 −1 | 2.2130 | 40.74 | 2 | 580.7 | 22.6 | 70.1 | 24.6 |
| 2 0 −4 | 2.2122 | 40.75 | 2 | 409.9 | 11.3 | 51.1 | 13.1 |
| 2 2 6 | 2.2059 | 40.88 | 2 | 371.1 | 9.2 | 45.4 | 10.2 |
| 0 3 −3 | 2.1727 | 41.53 | 2 | 416.6 | 11.2 | 49.8 | 12.0 |
| 1 1 8 | 2.1638 | 41.71 | 2 | 150.2 | 1.4 | 21.5 | 2.2 |
| 1 −1 7 | 2.1363 | 42.27 | 2 | 152.4 | 1.4 | 19.9 | 1.9 |
| 1 2 −6 | 2.1299 | 42.40 | 2 | 145.7 | 1.3 | 20.4 | 1.9 |
| 1 0 8 | 2.1272 | 42.46 | 2 | 190.8 | 2.2 | 25.8 | 3.1 |
| 1 1 −7 | 2.1242 | 42.52 | 2 | 233.0 | 3.3 | 31.5 | 4.6 |
| −1 2 5 | 2.0773 | 43.53 | 2 | 144.3 | 1.2 | 18.9 | 1.6 |
| 1 3 6 | 2.0697 | 43.70 | 2 | 146.9 | 1.2 | 19.1 | 1.6 |
| 0 1 −8 | 2.0474 | 44.20 | 2 | 238.9 | 3.2 | 26.5 | 3.1 |
| 2 0 −5 | 2.0429 | 44.30 | 2 | 187.7 | 2.0 | 20.1 | 1.8 |
| 2 2 7 | 2.0382 | 44.41 | 2 | 203.2 | 2.3 | 24.1 | 2.5 |
| 3 1 2 | 2.0025 | 45.25 | 2 | 167.9 | 1.5 | 22.3 | 2.1 |
| 3 2 1 | 1.9978 | 45.36 | 2 | 189.2 | 1.9 | 25.2 | 2.6 |
| 1 −2 6 | 1.9606 | 46.27 | 2 | 321.2 | 5.2 | 42.7 | 7.3 |
| 1 3 −5 | 1.9530 | 46.46 | 2 | 337.9 | 5.7 | 45.9 | 8.4 |
| 1 −3 1 | 1.9475 | 46.60 | 2 | 337.1 | 5.6 | 44.8 | 7.9 |
| 1 0 −8 | 1.9400 | 46.79 | 2 | 334.4 | 5.5 | 45.8 | 8.2 |
| 1 1 9 | 1.9396 | 46.80 | 2 | 376.7 | 7.0 | 50.8 | 10.1 |
| 1 4 0 | 1.9378 | 46.84 | 2 | 293.4 | 4.2 | 38.2 | 5.7 |
| −1 2 6 | 1.9290 | 47.07 | 2 | 379.5 | 7.0 | 51.1 | 10.1 |
| 1 3 7 | 1.9231 | 47.23 | 2 | 304.2 | 4.5 | 40.7 | 6.4 |
| 1 1 −8 | 1.9072 | 47.64 | 2 | 167.2 | 1.3 | 22.7 | 2.0 |
| 1 4 −1 | 1.9016 | 47.79 | 2 | 124.1 | 0.7 | 20.0 | 1.5 |
| −1 3 3 | 1.8610 | 48.90 | 2 | 177.6 | 1.4 | 24.9 | 2.3 |
| 3 1 5 | 1.8558 | 49.05 | 2 | 387.9 | 6.6 | 53.4 | 10.4 |
| 3 0 0 | 1.8546 | 49.08 | 2 | 306.7 | 4.1 | 40.2 | 5.8 |
| 1 4 4 | 1.8529 | 49.13 | 2 | 169.5 | 1.3 | 24.7 | 2.2 |
| 3 2 −2 | 1.8512 | 49.18 | 2 | 388.5 | 6.6 | 53.7 | 10.4 |
| 3 3 3 | 1.8444 | 49.37 | 2 | 266.9 | 3.1 | 35.7 | 4.6 |
| 2 0 8 | 1.8394 | 49.51 | 2 | 295.3 | 3.8 | 42.8 | 6.5 |
| 2 2 −6 | 1.8334 | 49.69 | 2 | 289.6 | 3.6 | 41.9 | 6.2 |
| −2 2 2 | 1.8274 | 49.86 | 2 | 326.4 | 4.5 | 46.9 | 7.8 |
| 1 −2 7 | 1.8188 | 50.11 | 2 | 176.9 | 1.3 | 24.6 | 2.1 |
| 2 4 4 | 1.8144 | 50.24 | 2 | 346.7 | 5.0 | 50.6 | 8.9 |
| 0 2 −8 | 1.8123 | 50.31 | 2 | 152.5 | 1.0 | 22.5 | 1.8 |
| 3 1 −3 | 1.7875 | 51.05 | 2 | 149.9 | 0.9 | 22.2 | 1.7 |
| 3 0 −2 | 1.7658 | 51.73 | 2 | 145.5 | 0.8 | 21.7 | 1.6 |
| 1 −1 9 | 1.7647 | 51.76 | 2 | 161.8 | 1.0 | 24.1 | 1.9 |
| 1 2 −8 | 1.7609 | 51.88 | 2 | 167.4 | 1.1 | 24.0 | 1.9 |
| 3 −1 1 | 1.6648 | 55.12 | 2 | 169.1 | 1.0 | 22.9 | 1.6 |
| 0 4 −4 | 1.6295 | 56.42 | 2 | 419.5 | 5.7 | 57.0 | 9.4 |
| 0 2 10 | 1.6100 | 57.17 | 2 | 460.3 | 6.6 | 63.4 | 11.4 |
| −1 4 2 | 1.5372 | 60.15 | 2 | 162.9 | 0.7 | 25.1 | 1.6 |
| 1 −4 2 | 1.5274 | 60.57 | 2 | 170.5 | 0.8 | 24.4 | 1.5 |
| 1 5 −1 | 1.5213 | 60.84 | 2 | 193.8 | 1.0 | 28.5 | 2.1 |
| 4 2 2 | 1.5181 | 60.98 | 2 | 382.0 | 3.9 | 52.0 | 6.9 |
| 1 −1 11 | 1.4915 | 62.19 | 2 | 168.3 | 0.7 | 24.7 | 1.5 |
| 1 2 −10 | 1.4891 | 62.30 | 2 | 186.9 | 0.9 | 27.2 | 1.8 |
| −1 4 4 | 1.4743 | 63.00 | 2 | 251.7 | 1.6 | 38.1 | 3.6 |
| 1 5 5 | 1.4692 | 63.24 | 2 | 312.5 | 2.4 | 47.5 | 5.5 |
| 0 3 −9 | 1.4618 | 63.60 | 2 | 164.4 | 0.7 | 25.8 | 1.6 |
| 1 −2 10 | 1.4613 | 63.63 | 2 | 181.7 | 0.8 | 29.7 | 2.1 |
| 3 −2 2 | 1.4464 | 64.36 | 2 | 274.4 | 1.8 | 41.7 | 4.1 |
| 0 5 1 | 1.4462 | 64.37 | 2 | 226.5 | 1.2 | 35.9 | 3.1 |
| 3 4 −4 | 1.4416 | 64.60 | 2 | 190.1 | 0.9 | 26.6 | 1.7 |
| 3 1 −7 | 1.4395 | 64.70 | 2 | 195.2 | 0.9 | 28.7 | 1.9 |
| 3 2 10 | 1.4391 | 64.72 | 2 | 181.1 | 0.8 | 26.8 | 1.7 |
| −3 1 5 | 1.4374 | 64.81 | 2 | 292.7 | 2.0 | 45.8 | 4.9 |
| 3 5 1 | 1.4346 | 64.95 | 2 | 279.1 | 1.8 | 43.2 | 4.4 |
| 3 4 8 | 1.4300 | 65.19 | 2 | 296.8 | 2.1 | 45.2 | 4.8 |
| 0 1 −12 | 1.4051 | 66.49 | 2 | 170.3 | 0.6 | 27.3 | 1.7 |
| 2 0 −10 | 1.3936 | 67.11 | 2 | 219.6 | 1.1 | 30.9 | 2.1 |
| 2 2 12 | 1.3926 | 67.17 | 2 | 214.1 | 1.0 | 29.5 | 1.9 |
| 2 −3 6 | 1.3925 | 67.17 | 2 | 172.1 | 0.6 | 29.1 | 1.9 |
| 3 4 −5 | 1.3822 | 67.74 | 2 | 184.9 | 0.7 | 30.3 | 2.0 |
| 1 2 −11 | 1.3800 | 67.86 | 2 | 173.1 | 0.6 | 28.6 | 1.8 |
| 4 1 −3 | 1.3747 | 68.16 | 2 | 243.6 | 1.3 | 40.2 | 3.5 |
| 4 3 7 | 1.3716 | 68.33 | 2 | 253.1 | 1.4 | 42.1 | 3.9 |

### Ordering S9

DFT's static cell, in P1, has a = 6.088, b = 7.805 and c = 17.285 Å, with α = 82.7°, β = 80.3° and γ = 68.1°. The thermal strain comes from the learned potential's phonons in twelve strained cells. To first order it is the elastic compliance times Σ E·γ/V, where E is a mode's energy with its zero-point part, γ its Grüneisen tensor and V the volume. At 300 K that gives 1.21%, 1.30% and 1.36% along a, b and c. The cell then has a = 6.161, b = 7.905 and c = 17.520 Å, with α = 81.8°, β = 79.6° and γ = 67.2°, which is 2.9% larger in volume. The fractional coordinates are left as DFT's.

#### Thermal motion

An atom of mass m has U = Σ E·e·e*/(m·ω²), averaged over the mesh's wave vectors and summed over the branches, where E is a mode's energy with its zero-point part and e the atom's part of its eigenvector. These come from the learned potential's harmonic phonons, on a mesh of 14×12×4. A finite mesh misses a little of the longest waves' motion. At 300 K the distinct sites have the following, in Å², with B = 8π²U for the mean.

| Element and Wyckoff letter | x | y | z | Least U | Middle | Greatest | Mean U | B |
| --- | --- | --- | --- | --- | --- | --- | --- | --- |
| Li a | 0.4161 | 0.8211 | 0.8251 | 0.0427 | 0.0498 | 0.0579 | 0.0502 | 3.96 |
| Li a | 0.7245 | 0.4949 | 0.4992 | 0.0446 | 0.0459 | 0.0533 | 0.0479 | 3.78 |
| Ag a | 0.0271 | 0.1604 | 0.1669 | 0.0425 | 0.0495 | 0.0802 | 0.0574 | 4.53 |
| Ag a | 0.1757 | 0.0117 | 0.0065 | 0.0358 | 0.0542 | 0.0637 | 0.0513 | 4.05 |
| In a | 0.0686 | 0.6545 | 0.6621 | 0.0298 | 0.0321 | 0.0325 | 0.0315 | 2.49 |
| In a | 0.3805 | 0.3337 | 0.3374 | 0.0298 | 0.0317 | 0.0334 | 0.0317 | 2.50 |
| I a | 0.8271 | 0.5172 | 0.7878 | 0.0294 | 0.0376 | 0.0516 | 0.0395 | 3.12 |
| I a | 0.4663 | 0.6331 | 0.3743 | 0.0298 | 0.0389 | 0.0580 | 0.0422 | 3.34 |
| I a | 0.1362 | 0.4688 | 0.2099 | 0.0302 | 0.0461 | 0.0536 | 0.0433 | 3.42 |
| I a | 0.4795 | 0.3585 | 0.6250 | 0.0310 | 0.0371 | 0.0541 | 0.0407 | 3.22 |
| I a | 0.1403 | 0.9566 | 0.7028 | 0.0304 | 0.0405 | 0.0547 | 0.0419 | 3.31 |
| I a | 0.4716 | 0.8581 | 0.1366 | 0.0348 | 0.0355 | 0.0442 | 0.0382 | 3.02 |
| I a | 0.7908 | 0.0326 | 0.3038 | 0.0317 | 0.0395 | 0.0493 | 0.0402 | 3.17 |
| I a | 0.4423 | 0.1439 | 0.8686 | 0.0325 | 0.0387 | 0.0421 | 0.0377 | 2.98 |
| I a | 0.8049 | 0.7962 | 0.5390 | 0.0295 | 0.0401 | 0.0554 | 0.0417 | 3.29 |
| I a | 0.2152 | 0.6609 | 0.9578 | 0.0322 | 0.0363 | 0.0502 | 0.0395 | 3.12 |
| I a | 0.1372 | 0.1952 | 0.4621 | 0.0286 | 0.0418 | 0.0537 | 0.0414 | 3.27 |
| I a | 0.8085 | 0.3725 | 0.0321 | 0.0302 | 0.0383 | 0.0470 | 0.0385 | 3.04 |
| Au a | 0.6719 | 0.0950 | 0.0787 | 0.0346 | 0.0404 | 0.0444 | 0.0398 | 3.14 |
| Au a | 0.8266 | 0.9217 | 0.9233 | 0.0334 | 0.0404 | 0.0449 | 0.0396 | 3.12 |

| T (K) | Mean U of Li | Mean U of Ag | Mean U of In | Mean U of I | Mean U of Au |
| --- | --- | --- | --- | --- | --- |
| 0 | 0.0106 | 0.0036 | 0.0023 | 0.0028 | 0.0024 |
| 100 | 0.0204 | 0.0184 | 0.0108 | 0.0137 | 0.0134 |
| 200 | 0.0342 | 0.0363 | 0.0211 | 0.0270 | 0.0265 |
| 300 | 0.0490 | 0.0543 | 0.0316 | 0.0404 | 0.0397 |
| 400 | 0.0643 | 0.0724 | 0.0420 | 0.0538 | 0.0529 |
| 600 | 0.0953 | 0.1085 | 0.0630 | 0.0807 | 0.0793 |
| 900 | 0.1421 | 0.1627 | 0.0944 | 0.1209 | 0.1189 |

#### The strongest X-ray line, worked through

For 0 0 1, d = 17.1753 Å, so 2θ = 5.14° and sin θ/λ = 0.0291 per Å. Each element's sum is over its atoms in the calculated cell of 20, and holds their phases and thermal factors.

| Element | f (electrons) | Sum, real part | Imaginary part |
| --- | --- | --- | --- |
| Li | 2.89 | −0.544 | −0.883 |
| Ag | 46.70 | 1.493 | 0.905 |
| In | 48.64 | −1.044 | 0.002 |
| I | 52.62 | −0.215 | −0.061 |
| Au | 78.61 | 1.762 | 0.011 |

Adding f times each sum gives |F| = 149.3 electrons. The line's strength is |F|² times the number of equivalent reflections, 2, times the Lorentz and polarisation factor (1 + cos²2θ)/(sin²θ·cos θ) = 991.3. Neutrons have the same form without the factor 1 + cos²2θ.

#### Lines

From 2θ = 3.1° to 70°, 201 distinct reflections reach 1% of the strongest for X-rays or for neutrons. These are the 150 strongest. Reflections that overlap are listed apart.

| h k l | d (Å) | 2θ (°) | Equivalents | X-ray F (electrons) | X-ray strength (strongest = 100) | Neutron F (fm) | Neutron strength (strongest = 100) |
| --- | --- | --- | --- | --- | --- | --- | --- |
| 0 0 1 | 17.1753 | 5.14 | 2 | 149.3 | 100.0 | 19.2 | 100.0 |
| 0 0 2 | 8.5877 | 10.29 | 2 | 72.4 | 5.8 | 9.2 | 5.8 |
| 0 1 0 | 7.2657 | 12.17 | 2 | 120.4 | 11.5 | 16.7 | 13.6 |
| 0 1 1 | 6.8900 | 12.84 | 2 | 60.0 | 2.6 | 8.7 | 3.4 |
| 0 1 −1 | 6.5095 | 13.59 | 2 | 244.6 | 37.9 | 21.4 | 17.9 |
| 0 1 2 | 5.7766 | 15.33 | 2 | 84.9 | 3.6 | 11.5 | 4.1 |
| 0 0 3 | 5.7251 | 15.46 | 2 | 105.7 | 5.4 | 13.6 | 5.6 |
| 1 0 0 | 5.6257 | 15.74 | 2 | 54.2 | 1.4 | 9.1 | 2.4 |
| 1 0 1 | 5.5796 | 15.87 | 2 | 141.4 | 9.2 | 14.7 | 6.2 |
| 1 1 0 | 5.5581 | 15.93 | 2 | 130.1 | 7.7 | 13.4 | 5.2 |
| 0 1 −2 | 5.3424 | 16.58 | 2 | 112.0 | 5.3 | 15.6 | 6.4 |
| 1 1 −1 | 5.0067 | 17.70 | 2 | 62.8 | 1.5 | 10.2 | 2.4 |
| 0 1 3 | 4.6804 | 18.95 | 2 | 108.8 | 3.8 | 12.4 | 3.1 |
| 1 1 3 | 4.4508 | 19.93 | 2 | 95.8 | 2.7 | 4.7 | 0.4 |
| 1 0 −2 | 4.4329 | 20.01 | 2 | 110.6 | 3.5 | 6.4 | 0.8 |
| 1 1 −2 | 4.2955 | 20.66 | 2 | 68.9 | 1.3 | 10.1 | 1.8 |
| 0 0 4 | 4.2938 | 20.67 | 2 | 87.8 | 2.1 | 10.7 | 2.0 |
| 0 1 4 | 3.8317 | 23.20 | 2 | 135.0 | 3.8 | 12.6 | 2.2 |
| 1 1 4 | 3.7776 | 23.53 | 2 | 112.7 | 2.6 | 11.3 | 1.7 |
| 1 −1 1 | 3.7662 | 23.60 | 2 | 74.0 | 1.1 | 10.9 | 1.6 |
| 1 0 −3 | 3.7608 | 23.64 | 2 | 98.9 | 2.0 | 10.7 | 1.5 |
| −1 1 1 | 3.6836 | 24.14 | 2 | 501.8 | 48.8 | 56.3 | 40.5 |
| 1 2 2 | 3.6814 | 24.16 | 2 | 527.8 | 54.0 | 58.8 | 44.1 |
| 1 0 4 | 3.6669 | 24.25 | 2 | 524.1 | 52.8 | 58.6 | 43.5 |
| 1 1 −3 | 3.6447 | 24.40 | 2 | 525.2 | 52.3 | 58.4 | 42.6 |
| 0 2 0 | 3.6329 | 24.48 | 2 | 94.3 | 1.7 | 12.1 | 1.8 |
| 0 2 1 | 3.6125 | 24.62 | 2 | 114.1 | 2.4 | 15.3 | 2.9 |
| 1 −1 2 | 3.5562 | 25.02 | 2 | 148.1 | 3.9 | 16.1 | 3.1 |
| 1 2 −1 | 3.5395 | 25.14 | 2 | 179.7 | 5.8 | 19.7 | 4.6 |
| 0 2 −1 | 3.4987 | 25.44 | 2 | 172.7 | 5.2 | 23.0 | 6.1 |
| 1 2 3 | 3.4232 | 26.01 | 2 | 111.5 | 2.1 | 12.8 | 1.8 |
| −1 1 2 | 3.4206 | 26.03 | 2 | 131.3 | 2.9 | 12.2 | 1.6 |
| 0 2 −2 | 3.2547 | 27.38 | 2 | 181.1 | 4.9 | 25.5 | 6.5 |
| 1 2 −2 | 3.2378 | 27.53 | 2 | 97.1 | 1.4 | 11.6 | 1.3 |
| 1 1 5 | 3.2199 | 27.68 | 2 | 168.9 | 4.1 | 20.4 | 4.1 |
| 1 0 −4 | 3.2059 | 27.81 | 2 | 161.2 | 3.7 | 19.7 | 3.8 |
| 0 1 5 | 3.2050 | 27.81 | 2 | 463.9 | 31.0 | 56.2 | 30.8 |
| 1 0 5 | 3.1309 | 28.49 | 2 | 111.8 | 1.7 | 10.8 | 1.1 |
| 1 1 −4 | 3.1137 | 28.65 | 2 | 175.0 | 4.1 | 19.8 | 3.6 |
| 1 2 4 | 3.1059 | 28.72 | 2 | 164.9 | 3.7 | 20.5 | 3.8 |
| −1 1 3 | 3.1007 | 28.77 | 2 | 180.4 | 4.4 | 21.8 | 4.3 |
| 2 1 1 | 3.0805 | 28.96 | 2 | 212.3 | 5.9 | 29.7 | 8.0 |
| 2 1 2 | 3.0351 | 29.40 | 2 | 140.2 | 2.5 | 18.9 | 3.1 |
| 2 1 0 | 3.0290 | 29.46 | 2 | 130.1 | 2.2 | 19.1 | 3.2 |
| 0 2 −3 | 2.9633 | 30.13 | 2 | 174.5 | 3.7 | 23.6 | 4.7 |
| 2 0 1 | 2.8393 | 31.48 | 2 | 138.8 | 2.1 | 18.5 | 2.7 |
| 2 2 1 | 2.8329 | 31.56 | 2 | 152.7 | 2.6 | 20.8 | 3.3 |
| 2 2 2 | 2.8115 | 31.80 | 2 | 101.7 | 1.1 | 14.1 | 1.5 |
| 2 0 2 | 2.7898 | 32.06 | 2 | 336.5 | 12.0 | 35.9 | 9.6 |
| −1 1 4 | 2.7805 | 32.17 | 2 | 117.2 | 1.4 | 13.5 | 1.3 |
| 2 2 0 | 2.7791 | 32.18 | 2 | 306.5 | 9.9 | 32.3 | 7.7 |
| 1 0 6 | 2.7073 | 33.06 | 2 | 167.9 | 2.8 | 21.1 | 3.1 |
| 1 1 −5 | 2.6940 | 33.23 | 2 | 213.2 | 4.5 | 26.8 | 5.0 |
| 2 0 3 | 2.6755 | 33.47 | 2 | 173.4 | 2.9 | 23.3 | 3.7 |
| 2 2 −1 | 2.6618 | 33.64 | 2 | 103.9 | 1.0 | 15.7 | 1.7 |
| 1 −2 0 | 2.6379 | 33.96 | 2 | 173.7 | 2.8 | 19.1 | 2.4 |
| 1 −1 5 | 2.6219 | 34.17 | 2 | 166.8 | 2.6 | 17.8 | 2.1 |
| 1 −2 1 | 2.6103 | 34.33 | 2 | 126.9 | 1.5 | 18.2 | 2.2 |
| 1 2 −4 | 2.6094 | 34.34 | 2 | 169.9 | 2.6 | 17.6 | 2.0 |
| −1 2 1 | 2.6044 | 34.41 | 2 | 151.2 | 2.1 | 15.6 | 1.6 |
| 1 3 2 | 2.6012 | 34.45 | 2 | 156.1 | 2.2 | 17.6 | 2.0 |
| 1 −2 2 | 2.5270 | 35.50 | 2 | 107.7 | 1.0 | 15.9 | 1.6 |
| −1 2 2 | 2.5163 | 35.65 | 2 | 189.2 | 3.0 | 23.7 | 3.4 |
| 1 3 3 | 2.5152 | 35.67 | 2 | 197.5 | 3.3 | 25.1 | 3.8 |
| 2 1 5 | 2.5099 | 35.75 | 2 | 116.7 | 1.1 | 15.7 | 1.5 |
| 1 2 6 | 2.4948 | 35.97 | 2 | 204.0 | 3.4 | 26.7 | 4.3 |
| −1 1 5 | 2.4887 | 36.06 | 2 | 198.7 | 3.2 | 26.8 | 4.3 |
| 1 1 7 | 2.4286 | 36.98 | 2 | 209.6 | 3.4 | 27.9 | 4.4 |
| 1 0 −6 | 2.4195 | 37.13 | 2 | 171.5 | 2.3 | 22.9 | 3.0 |
| 1 −2 3 | 2.4027 | 37.40 | 2 | 143.9 | 1.6 | 17.4 | 1.7 |
| 1 3 −2 | 2.3941 | 37.54 | 2 | 138.7 | 1.4 | 16.7 | 1.6 |
| 1 3 4 | 2.3895 | 37.61 | 2 | 140.7 | 1.5 | 16.5 | 1.5 |
| 2 2 −3 | 2.3263 | 38.67 | 2 | 123.9 | 1.1 | 17.3 | 1.6 |
| 2 1 6 | 2.3000 | 39.13 | 2 | 139.1 | 1.3 | 16.9 | 1.5 |
| 0 3 3 | 2.2967 | 39.19 | 2 | 395.1 | 10.7 | 48.8 | 12.3 |
| 2 3 3 | 2.2956 | 39.21 | 2 | 129.8 | 1.1 | 16.8 | 1.4 |
| 0 3 −2 | 2.2843 | 39.41 | 2 | 165.6 | 1.9 | 24.3 | 3.0 |
| 0 1 −7 | 2.2708 | 39.66 | 2 | 413.2 | 11.4 | 51.4 | 13.3 |
| 2 −1 3 | 2.2429 | 40.17 | 2 | 608.9 | 24.0 | 74.0 | 26.9 |
| 1 3 5 | 2.2418 | 40.19 | 2 | 224.6 | 3.3 | 30.3 | 4.5 |
| −1 2 4 | 2.2402 | 40.22 | 2 | 199.8 | 2.6 | 27.1 | 3.6 |
| 2 3 −1 | 2.2317 | 40.38 | 2 | 591.7 | 22.4 | 71.9 | 25.3 |
| 2 2 6 | 2.2254 | 40.50 | 2 | 427.1 | 11.6 | 53.1 | 13.7 |
| 2 0 −4 | 2.2165 | 40.67 | 2 | 400.9 | 10.1 | 50.3 | 12.2 |
| 2 3 4 | 2.2143 | 40.72 | 2 | 142.2 | 1.3 | 17.5 | 1.5 |
| 0 3 4 | 2.1847 | 41.29 | 2 | 191.6 | 2.2 | 20.7 | 2.0 |
| 0 3 −3 | 2.1698 | 41.59 | 2 | 399.0 | 9.5 | 47.7 | 10.5 |
| 1 1 8 | 2.1504 | 41.98 | 2 | 144.2 | 1.2 | 19.6 | 1.7 |
| 1 −1 7 | 2.1147 | 42.72 | 2 | 154.0 | 1.3 | 20.5 | 1.9 |
| 1 2 −6 | 2.1060 | 42.91 | 2 | 144.2 | 1.2 | 19.9 | 1.7 |
| 1 0 8 | 2.1053 | 42.93 | 2 | 190.1 | 2.0 | 25.9 | 2.9 |
| 1 1 −7 | 2.0970 | 43.10 | 2 | 220.3 | 2.7 | 30.0 | 3.9 |
| 2 0 −5 | 2.0421 | 44.32 | 2 | 192.3 | 1.9 | 21.8 | 2.0 |
| 0 3 −4 | 2.0415 | 44.33 | 2 | 167.9 | 1.5 | 23.8 | 2.3 |
| 3 1 1 | 2.0314 | 44.57 | 2 | 125.7 | 0.8 | 18.3 | 1.4 |
| 3 1 2 | 2.0301 | 44.60 | 2 | 160.5 | 1.3 | 21.3 | 1.9 |
| 3 2 1 | 2.0270 | 44.67 | 2 | 184.8 | 1.7 | 24.6 | 2.5 |
| 0 1 −8 | 2.0160 | 44.93 | 2 | 169.4 | 1.4 | 17.8 | 1.3 |
| 3 2 0 | 1.9955 | 45.41 | 2 | 147.9 | 1.1 | 21.0 | 1.8 |
| −2 1 4 | 1.9851 | 45.67 | 2 | 209.1 | 2.1 | 26.8 | 2.8 |
| −1 3 1 | 1.9648 | 46.16 | 2 | 146.2 | 1.0 | 20.2 | 1.6 |
| 1 4 2 | 1.9623 | 46.23 | 2 | 149.8 | 1.1 | 19.2 | 1.4 |
| 1 −3 1 | 1.9577 | 46.34 | 2 | 333.2 | 5.2 | 44.2 | 7.5 |
| 1 4 0 | 1.9537 | 46.44 | 2 | 305.5 | 4.4 | 40.8 | 6.4 |
| 1 −2 6 | 1.9471 | 46.61 | 2 | 330.9 | 5.1 | 43.7 | 7.2 |
| 1 3 −5 | 1.9402 | 46.79 | 2 | 328.5 | 5.0 | 44.0 | 7.3 |
| 1 3 7 | 1.9353 | 46.91 | 2 | 319.7 | 4.7 | 43.7 | 7.2 |
| −1 2 6 | 1.9326 | 46.98 | 2 | 359.1 | 5.9 | 47.8 | 8.6 |
| 1 1 9 | 1.9254 | 47.17 | 2 | 377.6 | 6.4 | 50.5 | 9.5 |
| 1 0 −8 | 1.9192 | 47.33 | 2 | 338.2 | 5.1 | 46.4 | 8.0 |
| 3 1 5 | 1.8757 | 48.49 | 2 | 347.5 | 5.1 | 47.0 | 7.8 |
| −1 3 3 | 1.8755 | 48.50 | 2 | 181.0 | 1.4 | 25.0 | 2.2 |
| 3 0 0 | 1.8752 | 48.51 | 2 | 349.3 | 5.2 | 46.8 | 7.8 |
| 1 4 4 | 1.8748 | 48.52 | 2 | 172.8 | 1.3 | 25.5 | 2.3 |
| 3 3 3 | 1.8743 | 48.53 | 2 | 322.6 | 4.4 | 44.1 | 6.9 |
| 3 2 −2 | 1.8668 | 48.74 | 2 | 324.4 | 4.4 | 44.1 | 6.8 |
| −2 2 2 | 1.8418 | 49.45 | 2 | 305.6 | 3.8 | 44.0 | 6.6 |
| 2 4 4 | 1.8407 | 49.48 | 2 | 297.0 | 3.6 | 42.7 | 6.3 |
| 2 0 8 | 1.8334 | 49.69 | 2 | 316.1 | 4.0 | 45.4 | 7.0 |
| 2 2 −6 | 1.8224 | 50.01 | 2 | 306.1 | 3.7 | 44.4 | 6.6 |
| 0 4 0 | 1.8164 | 50.18 | 2 | 151.2 | 0.9 | 20.9 | 1.5 |
| 3 1 −3 | 1.7992 | 50.70 | 2 | 159.3 | 1.0 | 22.5 | 1.7 |
| 0 2 9 | 1.7473 | 52.32 | 2 | 144.6 | 0.7 | 21.1 | 1.4 |
| 1 −1 9 | 1.7437 | 52.43 | 2 | 158.2 | 0.9 | 23.3 | 1.7 |
| 1 2 −8 | 1.7377 | 52.63 | 2 | 165.6 | 1.0 | 23.7 | 1.7 |
| 3 3 7 | 1.6426 | 55.93 | 2 | 155.8 | 0.7 | 23.3 | 1.5 |
| 0 4 −4 | 1.6274 | 56.50 | 2 | 428.6 | 5.5 | 58.5 | 9.5 |
| 3 2 8 | 1.6243 | 56.62 | 2 | 155.0 | 0.7 | 23.2 | 1.5 |
| 3 1 −5 | 1.6161 | 56.93 | 2 | 166.1 | 0.8 | 24.0 | 1.6 |
| 0 2 10 | 1.6025 | 57.46 | 2 | 459.9 | 6.1 | 63.9 | 11.0 |
| −1 4 2 | 1.5495 | 59.62 | 2 | 160.1 | 0.7 | 25.5 | 1.7 |
| 4 2 2 | 1.5402 | 60.02 | 2 | 396.1 | 4.1 | 54.8 | 7.6 |
| 1 −3 7 | 1.5263 | 60.62 | 2 | 181.8 | 0.8 | 25.4 | 1.6 |
| −1 4 4 | 1.4861 | 62.44 | 2 | 203.0 | 1.0 | 30.7 | 2.2 |
| 1 5 5 | 1.4857 | 62.46 | 2 | 250.1 | 1.5 | 37.2 | 3.3 |
| 1 −1 11 | 1.4723 | 63.09 | 2 | 237.1 | 1.3 | 36.3 | 3.1 |
| 1 2 −10 | 1.4680 | 63.30 | 2 | 236.4 | 1.3 | 35.5 | 2.9 |
| 3 −2 2 | 1.4577 | 63.80 | 2 | 211.8 | 1.0 | 32.3 | 2.4 |
| 0 5 1 | 1.4577 | 63.80 | 2 | 195.8 | 0.9 | 30.8 | 2.2 |
| 3 −1 7 | 1.4546 | 63.95 | 2 | 245.4 | 1.4 | 36.5 | 3.1 |
| 3 5 1 | 1.4527 | 64.04 | 2 | 247.1 | 1.4 | 37.6 | 3.2 |
| 3 4 8 | 1.4478 | 64.29 | 2 | 264.3 | 1.6 | 39.5 | 3.6 |
| 3 4 −4 | 1.4459 | 64.38 | 2 | 253.3 | 1.4 | 37.2 | 3.1 |
| 3 2 10 | 1.4452 | 64.42 | 2 | 240.4 | 1.3 | 37.1 | 3.1 |
| −3 1 5 | 1.4445 | 64.45 | 2 | 232.5 | 1.2 | 35.9 | 2.9 |
| 0 3 −9 | 1.4445 | 64.45 | 2 | 203.9 | 0.9 | 32.1 | 2.3 |
| 3 1 −7 | 1.4374 | 64.81 | 2 | 228.5 | 1.2 | 34.6 | 2.7 |
| 4 3 7 | 1.3904 | 67.28 | 2 | 230.9 | 1.1 | 37.7 | 3.0 |
| 4 1 −3 | 1.3861 | 67.52 | 2 | 229.5 | 1.1 | 37.7 | 3.0 |
| 0 4 9 | 1.3710 | 68.37 | 2 | 152.0 | 0.5 | 26.7 | 1.5 |

### Limits

As a test, six supercells were drawn from the harmonic phonons' own distribution of displacements, with zero-point motion. This is the rms force that the harmonic constants miss in them, as a share of the whole, at the first of 100, 300 and 600 K where it passes 40%. The test's supercell is smaller than the phonons', and has harmonic constants of its own. A large share need not shift an element's mean frequency much.

| T (K) | All atoms of ordering F1-1 | Li | Ag | In | I | Au |
| --- | --- | --- | --- | --- | --- | --- |
| 300 | 39% | 41% | 65% | 29% | 35% | 43% |
| 600 | 63% | 53% | 84% | 38% | 49% | 76% |

| T (K) | All atoms of ordering S9 | Li | Ag | In | I | Au |
| --- | --- | --- | --- | --- | --- | --- |
| 100 | 29% | 33% | 57% | 17% | 23% | 37% |
| 300 | 54% | 42% | 83% | 31% | 37% | 71% |

Texture, absorption, anomalous scattering and diffuse scattering are left out. Each ordering is periodic, so lines that come only from its order would be weaker, broader or absent in a disordered sample. Neutrons are strongly absorbed by natural In, and that absorption is left out. In ordering F1-1 63% of the rms force at 600 K isn't harmonic, so its values at that temperature and above are rough. For Ag in ordering F1-1 65% of the rms force isn't harmonic at 300 K, so that element's motion is rough from there. In ordering S9 54% of the rms force at 300 K isn't harmonic, so its values at that temperature and above are rough. For Ag in ordering S9 57% of the rms force isn't harmonic at 100 K, so that element's motion is rough from there. No separate long-range electric term is added to the phonons, so the splitting of longitudinal from transverse optical modes is missing at Γ and rough near it.
